# Simulated properties of Ta4Se3O19, polymorph S1 (part 1 of 2)

The nominal charges in Ta4Se3O19 are Ta +5, Se +6 and O -2. A structure search gave the polymorphs and their orderings their names. “The learned potential” is the interatomic potential of that search. PET-MAD and PET-OMat are open learned potentials, and are named wherever they're used. Our DFT code, like VASP, is a plane-wave DFT code. These logs supplement a report on the compound, whose other calculations supply the inputs that aren't derived here.

S1, an ordered state, as relaxed in r²SCAN+rVV10 with no U, in fractional coordinates:
P1; a 7.092, b 7.117, c 8.221, α 74.6, β 88.9, γ 63.6
Ta 0.701 0.435 0.139
Ta 0.131 0.899 0.091
Ta 0.921 0.622 0.432
Ta 0.777 0.839 0.806
Se 0.602 0.362 0.545
Se 0.222 0.066 0.665
Se 0.497 0.072 0.154
O 0.265 0.077 0.185
O 0.880 0.156 0.100
O 0.590 0.988 0.991
O 0.488 0.979 0.672
O 0.428 0.682 0.125
O 0.153 0.336 0.553
O 0.176 0.086 0.862
O 0.759 0.146 0.713
O 0.911 0.743 0.626
O 0.013 0.792 0.955
O 0.654 0.915 0.333
O 0.287 0.460 0.810
O 0.719 0.259 0.386
O 0.459 0.324 0.126
O 0.708 0.531 0.556
O 0.371 0.578 0.786
O 0.751 0.586 0.923
O 0.093 0.738 0.309
O 0.865 0.527 0.249
Ta has 6 O at 1.86–2.20 Å; Se has 3 or 4 O at 1.62–1.74 Å; O–O contacts of 1.21 Å.
By those neighbours, the Ta polyhedra share corners with one another and form a three-dimensional network; no two Se share an anion. All the bonds between cations and anions together form isolated groups and a three-dimensional network.

A calculation below may use another cell or other axes, or relax the structure again.

## Elastic constants of Ta4Se3O19, polymorph S1

The elastic tensor says how hard the crystal is to deform in each way, and so whether it is mechanically stable, how stiff a polycrystal or a film of it would be, and how fast sound travels in it. It is found here by straining the cell a little, relaxing the atoms and reading the stress.

### The set-up

The calculations are in VASP, with the projector augmented-wave method, plane waves up to 600 eV and r²SCAN+rVV10. The cell has 26 atoms, and its k-mesh is 3×3×2, centred on Γ. There is no spin–orbit coupling. Every distorted cell keeps that mesh and the same Fourier grids, of which the finer is 108×108×120, so that the errors of the grids cancel between cells. VASP calculates one fixed geometry at a time, which is called a point, and a quasi-Newton optimiser outside it moves the atoms between points, with a first guess at the curvatures that it corrects as it goes. The spins are parallel, since no other order had been established for this structure in a cell of this size. The cell's moment is 2.00 μB, and the moments within the atoms' spheres are 0.00, 0.00, 0.00, 0.00, 0.00, 0.01, 0.00, 0.00, 0.01, 0.00, 0.00, 0.60, 0.00, 0.00, 0.00, 0.54, 0.00, 0.00, 0.00 μB on O.

These settings move the minimum a little, so the cell was relaxed again, from where an earlier relaxation had ended, and then the atoms alone. The points' volumes were 355.88, 348.81, 355.01, 355.39, 355.45, 355.45, 355.45, 355.45, 355.45, 355.45, 355.45, 355.45 and 355.45 Å³. The second is a deliberate change, which tests the stress against the energy. A soft crystal's stress depends strongly on where its atoms sit, so the limit on forces is 3 meV/Å, or 6 after eight points. VASP's input for the last of these points was:

```
ENCUT = 600
PREC = Normal
LASPH = True
GGA_COMPAT = False
LMAXMIX = 6
LREAL = False
ISIF = 2
ALGO = Normal
EDIFF = 1.3e-06
NELM = 55
NELMIN = 14
NBANDS = 117
ISMEAR = 0
SIGMA = 0.03
NGXF = 108
NGYF = 108
NGZF = 120
NGX = 48
NGY = 48
NGZ = 54
AMIX = 0.2
AMIX_MAG = 0.6
BMIX_MAG = 0.3
AMIN = 0.03
ISPIN = 2
MAGMOM = 0.0 0.0 0.0 0.0 0.0 0.0 0.0 0.0 0.0 0.0 0.0 0.9 0.0 0.0 0.0 0.808 0.0 0.0 0.0 0.0 0.0 0.0 0.0 0.0 0.0 0.0
METAGGA = R2SCAN
LUSE_VDW = True
IVDW_NL = 2
BPARAM = 11.95
CPARAM = 0.0093
```

At the first point the electrons settled in these cycles, whose columns are the step, the energy in eV, its change, the change of the band energy, the number of evaluations, and the residuals of the orbitals and of the density:

```
DAV:   1     0.242651931260E+04    0.24265E+04   -0.10751E+05  4720   0.178E+03
DAV:   2    -0.176397286400E+03   -0.26029E+04   -0.24350E+04  7632   0.916E+02
DAV:   3    -0.493968975810E+03   -0.31757E+03   -0.31277E+03  6880   0.288E+02
DAV:   4    -0.510402358716E+03   -0.16433E+02   -0.16324E+02  7320   0.695E+01
DAV:   5    -0.510897579005E+03   -0.49522E+00   -0.49298E+00  7440   0.121E+01
DAV:   6    -0.510918060685E+03   -0.20482E-01   -0.20418E-01  7208   0.255E+00    0.609E+01
DAV:   7    -0.415396456896E+03    0.95522E+02   -0.23230E+01  6544   0.225E+01    0.509E+01
DAV:   8    -0.406050720997E+03    0.93457E+01   -0.91888E+01  7040   0.465E+01    0.405E+01
DAV:   9    -0.416408731110E+03   -0.10358E+02   -0.77010E+01  6896   0.504E+01    0.218E+01
DAV:  10    -0.405103517936E+03    0.11305E+02   -0.31587E+01  7024   0.321E+01    0.907E+00
DAV:  11    -0.405565137715E+03   -0.46162E+00   -0.33373E+00  6736   0.851E+00    0.502E+00
DAV:  12    -0.405598548692E+03   -0.33411E-01   -0.36539E-01  8048   0.351E+00    0.511E+00
DAV:  13    -0.405635175343E+03   -0.36627E-01   -0.67558E-02  7248   0.136E+00    0.494E+00
DAV:  14    -0.405616056191E+03    0.19119E-01   -0.16325E-02  7040   0.100E+00    0.333E+00
DAV:  15    -0.405594867597E+03    0.21189E-01   -0.31833E-02  6880   0.101E+00    0.140E+00
DAV:  16    -0.405591424320E+03    0.34433E-02   -0.55269E-03  7248   0.461E-01    0.150E+00
DAV:  17    -0.405587873203E+03    0.35511E-02   -0.75265E-03  6816   0.500E-01    0.772E-01
DAV:  18    -0.405587768700E+03    0.10450E-03   -0.77738E-04  7152   0.149E-01    0.243E-01
DAV:  19    -0.405587543477E+03    0.22522E-03   -0.68703E-04  6928   0.143E-01    0.815E-02
DAV:  20    -0.405587534868E+03    0.86089E-05   -0.62185E-05  7072   0.455E-02    0.896E-02
DAV:  21    -0.405587532466E+03    0.24028E-05   -0.47137E-05  7040   0.364E-02    0.656E-02
DAV:  22    -0.405587534718E+03   -0.22526E-05   -0.42434E-06  4576   0.174E-02    0.173E-02
DAV:  23    -0.405587535612E+03   -0.89355E-06   -0.61656E-06  4784   0.117E-02
```

For each point the next listing has VASP's last cycle, its energy in eV and its stress, and then the largest force. The stress is in kbar, in the order xx, yy, zz, xy, yz, zx, and is positive in compression. Below, stresses are multiplied by −0.1, to be in GPa and positive in tension, and are put in the order xx, yy, zz, yz, xz, xy.

```
point 1
DAV:  23    -0.405587535612E+03   -0.89355E-06   -0.61656E-06  4784   0.117E-02
   1 F= -.40558754E+03 E0= -.40558754E+03  d E =-.900398E-14  mag=     2.0000
  in kB      -3.32493    -3.09937    -2.88314     0.02464     0.03914    -0.02652
  largest force 40.9 meV/Å
point 2
DAV:  14    -0.405554542833E+03    0.63336E-06   -0.28741E-06  3656   0.789E-03
   1 F= -.40555454E+03 E0= -.40555454E+03  d E =-.124865E-17  mag=     2.0000
  in kB       9.45755     9.07847     9.83607     0.84776    -1.05311    -0.24268
  largest force 153.7 meV/Å
point 3
DAV:  27    -0.405587740374E+03    0.31637E-06   -0.34630E-06  4072   0.108E-02
   1 F= -.40558774E+03 E0= -.40558774E+03  d E =-.573710E-44  mag=     2.0000
  in kB      -1.36444    -1.43257    -1.08982    -0.10831     0.07750    -0.19053
  largest force 29.4 meV/Å
point 4
DAV:  10    -0.405588376519E+03    0.70647E-06   -0.81887E-06  5640   0.220E-02
   1 F= -.40558838E+03 E0= -.40558838E+03  d E =-.239580E-39  mag=     2.0000
  in kB      -2.48648    -2.31774    -2.48170     0.08506    -0.08780     0.17729
  largest force 27.5 meV/Å
point 5
DAV:   9    -0.405588704515E+03    0.42380E-06   -0.10192E-05  6248   0.179E-02
   1 F= -.40558870E+03 E0= -.40558870E+03  d E =-.283000E-38  mag=     2.0000
  in kB      -2.32606    -2.44417    -2.42888    -0.03034     0.01737    -0.06350
  largest force 10.2 meV/Å
point 6
DAV:   5    -0.405588704678E+03   -0.34506E-07   -0.11345E-07  2720   0.205E-03
   1 F= -.40558870E+03 E0= -.40558870E+03  d E =-.416956E-38  mag=     2.0000
  in kB      -2.36259    -2.48535    -2.47009    -0.01817     0.01227    -0.05004
  largest force 12.4 meV/Å
point 7
DAV:   9    -0.405588529685E+03    0.22314E-06   -0.60175E-06  4560   0.166E-02
   1 F= -.40558853E+03 E0= -.40558853E+03  d E =-.470652E-39  mag=     2.0000
  in kB      -2.57517    -2.10877    -2.33682    -0.53131     0.10472     0.08922
  largest force 18.9 meV/Å
point 8
DAV:   9    -0.405588880397E+03   -0.27492E-06   -0.32043E-06  3552   0.865E-03
   1 F= -.40558888E+03 E0= -.40558888E+03  d E =-.431144E-38  mag=     2.0000
  in kB      -2.34389    -2.47805    -2.47774    -0.14067     0.03475    -0.06892
  largest force 2.7 meV/Å
point 9
DAV:   7    -0.405588880085E+03   -0.41451E-06   -0.21412E-06  3544   0.736E-03
   1 F= -.40558888E+03 E0= -.40558888E+03  d E =-.311107E-38  mag=     2.0000
  in kB      -2.50168    -2.43831    -2.50002    -0.23937     0.04116    -0.10370
  largest force 3.8 meV/Å
point 10
DAV:  14    -0.405588839374E+03   -0.28849E-08   -0.21006E-08  2684   0.861E-04
   1 F= -.40558884E+03 E0= -.40558884E+03  d E =-.235934E-38  mag=     2.0000
  in kB      -2.52032    -2.34307    -2.43987    -0.35460     0.08181    -0.00499
  largest force 5.5 meV/Å
point 11
DAV:  14    -0.405588884265E+03   -0.28631E-08   -0.13637E-08  2630   0.809E-04
   1 F= -.40558888E+03 E0= -.40558888E+03  d E =-.302123E-38  mag=     2.0000
  in kB      -2.42561    -2.38532    -2.45683    -0.28741     0.07493     0.02696
  largest force 2.4 meV/Å
point 12
DAV:  14    -0.405588887583E+03   -0.10623E-08   -0.15893E-08  2684   0.779E-04
   1 F= -.40558889E+03 E0= -.40558889E+03  d E =-.666576E-38  mag=     2.0000
  in kB      -2.46066    -2.50507    -2.52968    -0.18175     0.03715    -0.13630
  largest force 2.5 meV/Å
point 13
DAV:  14    -0.405588887584E+03   -0.14552E-09   -0.16108E-10  2594   0.966E-05
   1 F= -.40558889E+03 E0= -.40558889E+03  d E =-.681411E-38  mag=     2.0000
  in kB      -2.46026    -2.50457    -2.52924    -0.18190     0.03715    -0.13640
  largest force 2.5 meV/Å
```

The last point's cell, and its atoms' positions in Å and forces in eV/Å, follow. The atoms are in the order 19 O, 3 Se and 4 Ta.

```
  volume of cell :      355.45
      direct lattice vectors                 reciprocal lattice vectors
     7.091777635 -0.000206680 -0.002078443     0.141011672 -0.070127244  0.018240999
     3.167163404  6.368407016 -0.000448129    -0.000009231  0.157026415 -0.047112434
     0.156237661  2.361350519  7.870384303     0.000037238 -0.000009579  0.127060733

 POSITION                                       TOTAL-FORCE (eV/Angst)
 -----------------------------------------------------------------------------------
      2.14685      0.94287      1.44581         0.000836     -0.001199      0.000080
      6.75366      1.22864      0.78627        -0.000453     -0.000936      0.000071
      7.46696      8.63715      7.78701         0.000632     -0.000234      0.000378
      6.67057      7.81717      5.27428         0.000271      0.001079     -0.000395
      5.22678      4.64861      1.00484         0.000246     -0.000270     -0.000203
      2.23864      3.45099      4.35804        -0.000444     -0.001699     -0.000764
      1.65288      2.56187      6.77912         0.000957      0.000696     -0.000963
      5.96150      2.60914      5.61150         0.000456     -0.001299     -0.000690
      8.91446      6.21148      4.92921         0.000191      0.000016      0.000402
      2.74214      7.28732      7.52401         0.000098      0.000181     -0.000245
      7.58346      6.61106      2.61363        -0.001931      0.000938      0.000669
      3.61371      4.83717      6.37420        -0.000295      0.000178      0.000518
      5.97821      2.55973      3.04155        -0.001645      0.000924      0.000263
      4.30376      2.36328      0.98922        -0.001047      0.000398     -0.001477
      6.79434      4.69460      4.37522         0.001122      0.000182     -0.000433
      4.58054      5.53700      6.18415        -0.000286      0.000043     -0.000789
      7.31177      5.91528      7.25813        -0.000239      0.000182      0.000329
      3.04818      5.43375      2.43223        -0.000235      0.000459     -0.000234
      7.84856      3.93687      1.96313        -0.000350      0.000118      0.000321
      5.50241      3.58882      4.29387        -0.000520      0.001000      0.002244
      1.89270      1.98517      5.22182         0.000715     -0.000782      0.000588
      3.77555      0.82382      1.20641         0.000195     -0.000030     -0.000531
      6.37150      3.10036      1.09380         0.001282      0.000636      0.000108
      3.79059      5.93482      0.71428         0.000986      0.000480      0.000792
      8.56716      4.98274      3.40166         0.000362     -0.000450     -0.000385
      8.29653      7.24700      6.34415        -0.000906     -0.000613      0.000346
 -----------------------------------------------------------------------------------
    total drift:                               -0.000121      0.000904     -0.000795
```

This is the unstrained structure of polymorph S1. Reduced by its symmetry, with the conventional cell in Å and degrees and one atom of each site, it is:

```
P1; a 7.092, b 7.112, c 8.218, α 74.6, β 88.9, γ 63.6
Ta 0.701 0.435 0.139
Ta 0.131 0.898 0.091
Ta 0.921 0.622 0.432
Ta 0.777 0.839 0.806
Se 0.603 0.361 0.546
Se 0.223 0.066 0.664
Se 0.497 0.072 0.153
O 0.263 0.080 0.184
O 0.881 0.156 0.100
O 0.589 0.989 0.990
O 0.489 0.979 0.670
O 0.429 0.683 0.128
O 0.153 0.337 0.554
O 0.177 0.083 0.861
O 0.760 0.145 0.713
O 0.911 0.743 0.627
O 0.013 0.790 0.956
O 0.653 0.915 0.332
O 0.287 0.459 0.810
O 0.719 0.259 0.387
O 0.459 0.324 0.126
O 0.709 0.531 0.556
O 0.370 0.578 0.786
O 0.749 0.587 0.922
O 0.093 0.739 0.309
O 0.866 0.526 0.250
Ta has 6 O at 1.86–2.20 Å; Se has 3 or 4 O at 1.62–1.74 Å; O–O contacts of 1.21 Å.
```

Tensors and directions refer to the frame that has x along a and y in the plane of a and b. In it the conventional cell's vectors, in Å, are:

```
a = 7.0918 -0.0002 -0.0021
b = 3.1672 6.3684 -0.0004
c = 0.1562 2.3614 7.8704
```

### The strained cells

Hooke's law in Voigt's notation is σ = C ε, where the indices 1 to 6 stand for xx, yy, zz, yz, xz and xy, and a shear is the engineering strain, twice the tensor's entry. The symmetry of this cell leaves 21 independent constants. Each strain gives six stresses, and 6 strains fix them all. Each is taken with both signs, and half the difference of the two stresses is used, which cancels the stress at rest and the term of second order. In each run the first point has the atoms carried along by the strain, and the later ones relax them at a fixed cell. The last geometry is calculated again, from its own orbitals, since the stress settles later than the energy. The forces' change between such repeats is their noise, and can take them a little over the limit.

Strain 1 is ε₁ = 1%.

```
point 1
DAV:  23    -0.405550505010E+03   -0.12847E-05   -0.43402E-06  4096   0.113E-02
   1 F= -.40555051E+03 E0= -.40555051E+03  d E =-.120269E-51  mag=     2.0000
  in kB     -36.37148   -14.71505   -12.85613    -2.61592     0.89841    -0.64806
  largest force 569.9 meV/Å
point 2
DAV:  11    -0.405566804332E+03   -0.12527E-05   -0.52214E-06  4296   0.143E-02
   1 F= -.40556680E+03 E0= -.40556680E+03  d E =-.401140E-44  mag=     2.0000
  in kB     -11.98708    -7.02708    -8.77742     0.30020     0.20667     1.60107
  largest force 146.0 meV/Å
point 3
DAV:  12    -0.405562251002E+03   -0.31205E-06   -0.22591E-06  4280   0.145E-02
   1 F= -.40556225E+03 E0= -.40556225E+03  d E =-.116244E-39  mag=     2.0000
  in kB      -6.08817    -1.86433    -3.81040    -0.31648     0.21518    -0.44962
  largest force 264.2 meV/Å
point 4
DAV:  11    -0.405573878990E+03   -0.90015E-06   -0.25123E-06  3648   0.931E-03
   1 F= -.40557388E+03 E0= -.40557388E+03  d E =-.471504E-32  mag=     2.0000
  in kB     -14.24716    -6.68254    -7.62887    -0.07311     0.20936     0.55473
  largest force 34.7 meV/Å
point 5
DAV:  14    -0.405574876761E+03   -0.25575E-07   -0.71238E-08  2720   0.197E-03
   1 F= -.40557488E+03 E0= -.40557488E+03  d E =-.777672E-30  mag=     2.0000
  in kB     -14.62537    -6.50395    -7.56775    -0.53101     0.30648     0.29932
  largest force 14.0 meV/Å
point 6
DAV:  14    -0.405574938216E+03    0.12260E-08   -0.33444E-08  2720   0.128E-03
   1 F= -.40557494E+03 E0= -.40557494E+03  d E =-.650054E-28  mag=     2.0000
  in kB     -14.70767    -6.55043    -7.61806    -0.31026     0.28817     0.08166
  largest force 6.7 meV/Å
point 7
DAV:  14    -0.405574974701E+03   -0.42892E-08   -0.12549E-08  2690   0.706E-04
   1 F= -.40557497E+03 E0= -.40557497E+03  d E =-.200599E-27  mag=     2.0000
  in kB     -14.67799    -6.47780    -7.52767    -0.39243     0.28408     0.22509
  largest force 1.1 meV/Å
point 8
DAV:  14    -0.405574974701E+03    0.13461E-09   -0.13138E-10  2588   0.980E-05
   1 F= -.40557497E+03 E0= -.40557497E+03  d E =-.292190E-27  mag=     2.0000
  in kB     -14.67755    -6.47752    -7.52725    -0.39245     0.28405     0.22535
  largest force 1.0 meV/Å
```

The last point's cell, positions and forces are:

```
  volume of cell :      359.01
      direct lattice vectors                 reciprocal lattice vectors
     7.162695400 -0.000206700 -0.002078400     0.139615516 -0.070127243  0.018240997
     3.198835000  6.368407000 -0.000448100    -0.000009139  0.157026415 -0.047112434
     0.157800100  2.361350500  7.870384300     0.000036869 -0.000009579  0.127060733

 POSITION                                       TOTAL-FORCE (eV/Angst)
 -----------------------------------------------------------------------------------
      2.18091      0.93453      1.44294        -0.000207     -0.000107      0.000029
      6.84611      1.23708      0.78868        -0.000119     -0.000085      0.000050
      7.54213      8.62672      7.79363        -0.000307     -0.000008     -0.000163
      6.75315      7.83589      5.28031         0.000020     -0.000194     -0.000241
      5.26396      4.64201      0.99973         0.000014      0.000123      0.000182
      2.26503      3.45320      4.35151        -0.000632      0.000227      0.000193
      1.66997      2.55202      6.77427        -0.000215     -0.000067     -0.000116
      6.01645      2.60700      5.61305        -0.000496      0.000387     -0.000070
      8.98757      6.20938      4.93075         0.000004     -0.000189     -0.000375
      2.76534      7.29681      7.52197        -0.000228      0.000061     -0.000274
      7.65402      6.60899      2.61840        -0.000412      0.000429      0.000298
      3.64444      4.84510      6.37063         0.000580      0.000247      0.000336
      6.02727      2.56853      3.03923         0.000287      0.000093      0.000674
      4.35755      2.34889      0.98357        -0.000148     -0.000065     -0.000723
      6.88339      4.68174      4.38782        -0.000345     -0.000250     -0.000056
      4.61702      5.53744      6.18316         0.000798      0.000449     -0.000171
      7.38110      5.92747      7.26348         0.000247      0.000172     -0.000406
      3.05685      5.42954      2.41824         0.000019     -0.000125      0.000108
      7.90514      3.94126      1.96721         0.000154      0.000158     -0.000080
      5.57317      3.59870      4.30011         0.000662     -0.000448     -0.000620
      1.93745      1.98290      5.21780         0.000141     -0.000112      0.000208
      3.81092      0.81723      1.20895         0.000453     -0.000209      0.000493
      6.42901      3.10211      1.09423        -0.000381     -0.000230      0.000172
      3.82724      5.93082      0.71030         0.000069     -0.000339      0.000189
      8.64836      4.98138      3.39849        -0.000022     -0.000113     -0.000517
      8.38022      7.24994      6.34907         0.000062      0.000194      0.000881
 -----------------------------------------------------------------------------------
    total drift:                                0.000102      0.000005      0.000771
```

Strain 1 reversed is ε₁ = −1%.

```
point 1
DAV:  23    -0.405549626334E+03   -0.11970E-05   -0.18297E-06  3200   0.895E-03
   1 F= -.40554963E+03 E0= -.40554963E+03  d E =-.405770E-67  mag=     2.0000
  in kB      33.58965    10.50434     8.41122     2.39956    -0.88613     0.42157
  largest force 601.0 meV/Å
point 2
DAV:  12    -0.405569211323E+03   -0.61126E-06   -0.73688E-06  5712   0.190E-02
   1 F= -.40556921E+03 E0= -.40556921E+03  d E =-.107837E-59  mag=     2.0000
  in kB       7.37338     0.51718     1.57560     0.11329    -0.49094    -1.51050
  largest force 79.1 meV/Å
point 3
DAV:  14    -0.405554057536E+03   -0.38686E-06   -0.12229E-06  3072   0.744E-03
   1 F= -.40555406E+03 E0= -.40555406E+03  d E =-.213721E-49  mag=     2.0000
  in kB       2.72709    -3.13648     0.31092     0.51008     0.48343     0.99277
  largest force 241.5 meV/Å
point 4
DAV:  11    -0.405574788951E+03   -0.54878E-06   -0.25873E-06  3440   0.955E-03
   1 F= -.40557479E+03 E0= -.40557479E+03  d E =-.199825E-53  mag=     2.0000
  in kB      11.36656     2.55132     3.32878    -0.27541    -0.12542     0.15199
  largest force 31.4 meV/Å
point 5
DAV:  14    -0.405574388952E+03   -0.97425E-08   -0.10448E-07  2720   0.204E-03
   1 F= -.40557439E+03 E0= -.40557439E+03  d E =-.709496E-49  mag=     2.0000
  in kB      10.43556     0.95476     2.28625     0.64677    -0.35538    -0.73922
  largest force 23.4 meV/Å
point 6
DAV:  14    -0.405575092939E+03   -0.20427E-07   -0.52639E-08  2720   0.158E-03
   1 F= -.40557509E+03 E0= -.40557509E+03  d E =-.353033E-50  mag=     2.0000
  in kB      10.02901     1.44720     2.76788     0.17319    -0.19959    -0.19234
  largest force 5.1 meV/Å
point 7
DAV:  14    -0.405575113027E+03   -0.17753E-08   -0.19750E-08  2684   0.920E-04
   1 F= -.40557511E+03 E0= -.40557511E+03  d E =-.489089E-50  mag=     2.0000
  in kB      10.07689     1.34139     2.50203     0.16830    -0.22147    -0.31862
  largest force 4.6 meV/Å
point 8
DAV:  14    -0.405575134459E+03   -0.14406E-08   -0.12583E-08  2684   0.704E-04
   1 F= -.40557513E+03 E0= -.40557513E+03  d E =-.418481E-50  mag=     2.0000
  in kB      10.19713     1.48514     2.62823     0.14486    -0.20953    -0.26804
  largest force 0.9 meV/Å
point 9
DAV:  14    -0.405575134458E+03   -0.29104E-09   -0.15169E-10  2576   0.100E-04
   1 F= -.40557513E+03 E0= -.40557513E+03  d E =-.442499E-50  mag=     2.0000
  in kB      10.19678     1.48423     2.62743     0.14479    -0.20941    -0.26798
  largest force 0.8 meV/Å
```

The last point's cell, positions and forces are:

```
  volume of cell :      351.90
      direct lattice vectors                 reciprocal lattice vectors
     7.020859800 -0.000206700 -0.002078400     0.142436033 -0.070127245  0.018240999
     3.135491800  6.368407000 -0.000448100    -0.000009324  0.157026415 -0.047112434
     0.154675300  2.361350500  7.870384300     0.000037614 -0.000009579  0.127060733

 POSITION                                       TOTAL-FORCE (eV/Angst)
 -----------------------------------------------------------------------------------
      2.11429      0.95125      1.44868        -0.000093      0.000421     -0.000477
      6.66211      1.22035      0.78510        -0.000421     -0.000283      0.000408
      7.39334      8.64668      7.78136         0.000248     -0.000177      0.000333
      6.58993      7.80192      5.26870        -0.000365     -0.000212      0.000092
      5.19001      4.65528      1.00860         0.000212     -0.000032     -0.000172
      2.20947      3.44732      4.36343         0.000005     -0.000211     -0.000312
      1.63609      2.57191      6.78397         0.000098      0.000839      0.000095
      5.90868      2.61056      5.60935         0.000372     -0.000312     -0.000050
      8.84147      6.21338      4.92782        -0.000011      0.000031      0.000104
      2.71966      7.27769      7.52585        -0.000020      0.000053     -0.000244
      7.51301      6.61374      2.60978         0.000033      0.000019      0.000317
      3.57867      4.82666      6.37916         0.000268     -0.000023      0.000373
      5.92693      2.55372      3.04331         0.000206     -0.000182     -0.000372
      4.25070      2.37783      0.99369        -0.000164      0.000035     -0.000006
      6.70521      4.70821      4.36231         0.000042      0.000558     -0.000289
      4.53921      5.53390      6.18440        -0.000182      0.000042     -0.000408
      7.24218      5.90258      7.25178         0.000107     -0.000207     -0.000097
      3.03985      5.43783      2.44649        -0.000085     -0.000042      0.000115
      7.79233      3.93326      1.95847        -0.000052     -0.000081     -0.000211
      5.43202      3.57997      4.28913        -0.000412     -0.000325      0.000447
      1.84852      1.98668      5.22674        -0.000029     -0.000249      0.000067
      3.74154      0.83074      1.20393         0.000122     -0.000113     -0.000044
      6.31486      3.09876      1.09306        -0.000120      0.000336      0.000022
      3.75406      5.93836      0.71842         0.000089     -0.000277      0.000375
      8.48588      4.98418      3.40476        -0.000034      0.000156     -0.000099
      8.21305      7.24395      6.33927         0.000189      0.000236      0.000030
 -----------------------------------------------------------------------------------
    total drift:                                0.000250      0.002076     -0.001406
```

Strain 2 is ε₂ = 1%.

```
point 1
DAV:  23    -0.405551188133E+03   -0.38104E-06   -0.54451E-06  4592   0.115E-02
   1 F= -.40555119E+03 E0= -.40555119E+03  d E =-.293463E-43  mag=     2.0000
  in kB     -14.67668   -35.66407   -14.54201     0.09174     1.42426     0.28390
  largest force 407.4 meV/Å
point 2
DAV:  11    -0.405571385780E+03   -0.81368E-06   -0.54146E-06  4696   0.137E-02
   1 F= -.40557139E+03 E0= -.40557139E+03  d E =-.163023E-45  mag=     2.0000
  in kB      -6.93990   -14.55990    -6.74406    -1.29884     1.09808     0.71486
  largest force 56.8 meV/Å
point 3
DAV:  12    -0.405565123884E+03    0.15439E-06   -0.85395E-07  3184   0.139E-02
   1 F= -.40556512E+03 E0= -.40556512E+03  d E =-.882292E-40  mag=     2.0000
  in kB      -3.27848   -13.09375    -6.41692     0.83012     0.77493     0.53943
  largest force 119.6 meV/Å
point 4
DAV:  11    -0.405573333867E+03    0.43885E-06   -0.14755E-06  3352   0.159E-02
   1 F= -.40557333E+03 E0= -.40557333E+03  d E =-.687110E-33  mag=     2.0000
  in kB      -6.25350   -15.76041    -6.83344    -0.65779     0.98803     0.22517
  largest force 30.4 meV/Å
point 5
DAV:  14    -0.405573369060E+03   -0.88585E-08   -0.32209E-08  2720   0.158E-03
   1 F= -.40557337E+03 E0= -.40557337E+03  d E =-.119415E-27  mag=     2.0000
  in kB      -6.28190   -16.26192    -7.27626    -0.40448     1.01122     0.50648
  largest force 13.4 meV/Å
point 6
DAV:  14    -0.405573462026E+03   -0.39145E-08   -0.15994E-08  2720   0.946E-04
   1 F= -.40557346E+03 E0= -.40557346E+03  d E =-.716798E-25  mag=     2.0000
  in kB      -6.42376   -16.03809    -7.20284    -0.46299     0.98102     0.31479
  largest force 0.9 meV/Å
point 7
DAV:  14    -0.405573462027E+03   -0.20009E-09   -0.15253E-10  2624   0.106E-04
   1 F= -.40557346E+03 E0= -.40557346E+03  d E =-.315811E-24  mag=     2.0000
  in kB      -6.42402   -16.03811    -7.20245    -0.46306     0.98123     0.31461
  largest force 1.0 meV/Å
```

The last point's cell, positions and forces are:

```
  volume of cell :      359.01
      direct lattice vectors                 reciprocal lattice vectors
     7.091777600 -0.000208800 -0.002078400     0.141011672 -0.069432915  0.018240998
     3.167163400  6.432091100 -0.000448100    -0.000009230  0.155471697 -0.047112434
     0.156237700  2.384964000  7.870384300     0.000037238 -0.000009484  0.127060733

 POSITION                                       TOTAL-FORCE (eV/Angst)
 -----------------------------------------------------------------------------------
      2.15955      0.91762      1.45847        -0.000272      0.000121     -0.000004
      6.77680      1.25286      0.79673         0.000085     -0.000445      0.000247
      7.47032      8.71136      7.78761         0.000164     -0.000271     -0.000389
      6.67094      7.90747      5.27628        -0.000032      0.000121     -0.000015
      5.20293      4.67236      0.98256         0.000330     -0.000068     -0.000475
      2.24686      3.49721      4.36273        -0.000729     -0.000233      0.000269
      1.65859      2.59884      6.78337        -0.000383      0.000510      0.000609
      5.96997      2.61789      5.60107         0.000026      0.000291     -0.000270
      8.90044      6.26820      4.92875         0.000077      0.000231      0.000239
      2.74296      7.38321      7.51659        -0.000073     -0.000110      0.000000
      7.59813      6.66778      2.61505         0.000707     -0.000399     -0.000189
      3.61734      4.91259      6.37170         0.000742     -0.000233     -0.000447
      5.94966      2.60684      3.03401        -0.000602     -0.000084     -0.000125
      4.30584      2.35526      0.97731         0.000220      0.000110     -0.000359
      6.79685      4.72514      4.38539         0.000253      0.000455     -0.000355
      4.58077      5.61679      6.17916        -0.000149      0.000499      0.000770
      7.31792      5.98800      7.26410        -0.000418     -0.000251     -0.000105
      3.03909      5.48549      2.42669         0.000183     -0.000459      0.000159
      7.83019      3.97992      1.97170        -0.000013     -0.000143      0.000234
      5.49985      3.62219      4.30678         0.000254      0.000357      0.000533
      1.89620      2.02772      5.22452         0.000360     -0.000203     -0.000512
      3.78752      0.81351      1.20689        -0.000129      0.000338      0.000099
      6.36389      3.12615      1.08967        -0.000104      0.000427     -0.000220
      3.79327      5.99706      0.71730        -0.000182     -0.000480      0.000841
      8.56223      5.02548      3.40409        -0.000012     -0.000182     -0.000527
      8.29529      7.31922      6.33902        -0.000302      0.000100     -0.000009
 -----------------------------------------------------------------------------------
    total drift:                               -0.000191     -0.001044     -0.001317
```

Strain 2 reversed is ε₂ = −1%.

```
point 1
DAV:  23    -0.405550754399E+03   -0.74413E-06   -0.20239E-06  3200   0.911E-03
   1 F= -.40555075E+03 E0= -.40555075E+03  d E =-.541969E-12  mag=     2.0000
  in kB      10.54734    32.64520    10.21428    -0.55452    -1.50527    -0.59574
  largest force 454.4 meV/Å
point 2
DAV:  11    -0.405567782667E+03   -0.98963E-06   -0.39946E-06  4392   0.193E-02
   1 F= -.40556778E+03 E0= -.40556778E+03  d E =-.171297E-56  mag=     2.0000
  in kB       0.00375     7.28094    -1.02014     1.88812    -1.13551    -2.36240
  largest force 140.3 meV/Å
point 3
DAV:  13    -0.405563031510E+03   -0.10071E-05   -0.43477E-06  4720   0.968E-03
   1 F= -.40556303E+03 E0= -.40556303E+03  d E =-.193159E-58  mag=     2.0000
  in kB      -1.21015     4.59938     1.47102    -0.17968    -0.45166     2.07122
  largest force 167.3 meV/Å
point 4
DAV:  12    -0.405573696717E+03   -0.19169E-06   -0.89762E-07  3576   0.940E-03
   1 F= -.40557370E+03 E0= -.40557370E+03  d E =-.149975E-56  mag=     2.0000
  in kB       1.60507    11.04452     2.51814     0.52832    -1.09556    -1.28730
  largest force 69.4 meV/Å
point 5
DAV:  14    -0.405574224346E+03   -0.94551E-08   -0.81643E-08  2720   0.199E-03
   1 F= -.40557422E+03 E0= -.40557422E+03  d E =-.983132E-56  mag=     2.0000
  in kB       1.95241    10.82238     2.28334     0.12090    -0.77438    -0.09839
  largest force 24.0 meV/Å
point 6
DAV:  14    -0.405573906592E+03   -0.92768E-08   -0.81345E-08  2720   0.187E-03
   1 F= -.40557391E+03 E0= -.40557391E+03  d E =-.412709E-55  mag=     2.0000
  in kB       0.64708    10.22890     1.91093    -0.15267    -0.75407    -0.31088
  largest force 32.6 meV/Å
point 7
DAV:  14    -0.405574494086E+03   -0.15218E-07   -0.32063E-08  2720   0.130E-03
   1 F= -.40557449E+03 E0= -.40557449E+03  d E =-.111523E-55  mag=     2.0000
  in kB       1.58095    10.79549     2.26549     0.21028    -0.88462    -0.43096
  largest force 3.3 meV/Å
point 8
DAV:  14    -0.405574502837E+03   -0.11169E-08   -0.12693E-08  2720   0.889E-04
   1 F= -.40557450E+03 E0= -.40557450E+03  d E =-.191783E-55  mag=     2.0000
  in kB       1.48595    10.74167     2.21661     0.12856    -0.87565    -0.41778
  largest force 2.1 meV/Å
point 9
DAV:  14    -0.405574502839E+03    0.80036E-10   -0.10615E-10  2576   0.896E-05
   1 F= -.40557450E+03 E0= -.40557450E+03  d E =-.209055E-55  mag=     2.0000
  in kB       1.48623    10.74204     2.21688     0.12859    -0.87572    -0.41769
  largest force 2.1 meV/Å
```

The last point's cell, positions and forces are:

```
  volume of cell :      351.90
      direct lattice vectors                 reciprocal lattice vectors
     7.091777600 -0.000204600 -0.002078400     0.141011672 -0.070835601  0.018240998
     3.167163400  6.304722900 -0.000448100    -0.000009231  0.158612542 -0.047112435
     0.156237700  2.337737000  7.870384300     0.000037238 -0.000009676  0.127060733

 POSITION                                       TOTAL-FORCE (eV/Angst)
 -----------------------------------------------------------------------------------
      2.13420      0.96867      1.43097        -0.000160      0.000029     -0.000111
      6.73011      1.20437      0.77632        -0.000130     -0.000232     -0.000553
      7.46526      8.56224      7.78679         0.001130      0.001222     -0.001055
      6.67428      7.73157      5.27171        -0.000232     -0.000151      0.000301
      5.25157      4.62700      1.03055         0.000197     -0.000354      0.000332
      2.22726      3.40334      4.35179         0.000365     -0.000073     -0.000019
      1.64861      2.52334      6.77503        -0.000158     -0.000606     -0.000014
      5.95796      2.59760      5.62070         0.000612     -0.000530      0.000202
      8.92778      6.15322      4.93084        -0.000519     -0.000420     -0.000263
      2.74228      7.19033      7.53215        -0.000097     -0.000529      0.000245
      7.56764      6.55535      2.61235        -0.001440     -0.000238      0.001358
      3.60748      4.76252      6.37639        -0.000757      0.000012     -0.000117
      6.00329      2.51486      3.04834        -0.000343      0.000306      0.000258
      4.30192      2.37112      0.99868        -0.000367      0.000606      0.001994
      6.79060      4.66465      4.36476         0.000234     -0.000667     -0.000384
      4.57893      5.45571      6.18704        -0.000072     -0.000266     -0.000460
      7.30320      5.84388      7.25230        -0.000127      0.000418      0.000452
      3.05666      5.38263      2.43815        -0.000342      0.000304      0.000293
      7.86692      3.89400      1.95420         0.000192     -0.000351      0.000568
      5.50505      3.55443      4.28356        -0.000024      0.001694     -0.000451
      1.89122      1.94107      5.21940         0.001083      0.000814     -0.000929
      3.76362      0.83431      1.20520         0.000671     -0.000729     -0.001165
      6.37895      3.07458      1.09859         0.000015      0.000392     -0.000032
      3.78871      5.87198      0.71201         0.000442      0.000170     -0.000102
      8.57113      4.94019      3.39924         0.000080     -0.000506      0.000026
      8.29880      7.17428      6.35048        -0.000252     -0.000317     -0.000375
 -----------------------------------------------------------------------------------
    total drift:                                0.001158      0.001173      0.000748
```

Strain 3 is ε₃ = 1%.

```
point 1
DAV:  23    -0.405549281416E+03   -0.12409E-05   -0.44910E-06  4088   0.112E-02
   1 F= -.40554928E+03 E0= -.40554928E+03  d E =-.277898E-27  mag=     2.0000
  in kB     -12.76666   -14.46252   -37.40495    -0.68127    -1.75554     2.18222
  largest force 457.4 meV/Å
point 2
DAV:  11    -0.405570077202E+03   -0.45660E-06   -0.39293E-06  3944   0.136E-02
   1 F= -.40557008E+03 E0= -.40557008E+03  d E =-.240192E-26  mag=     2.0000
  in kB      -8.35990    -6.25572   -15.35722    -1.06223     2.79698     1.30446
  largest force 77.0 meV/Å
point 3
DAV:  12    -0.405557302068E+03   -0.49351E-06   -0.44442E-06  4680   0.206E-02
   1 F= -.40555730E+03 E0= -.40555730E+03  d E =-.642616E-21  mag=     2.0000
  in kB      -4.09084    -6.67598   -13.70765     1.09756     3.12156     2.92250
  largest force 213.3 meV/Å
point 4
DAV:  11    -0.405572287671E+03    0.91339E-07   -0.21801E-06  3680   0.148E-02
   1 F= -.40557229E+03 E0= -.40557229E+03  d E =-.144050E-19  mag=     2.0000
  in kB      -6.92341    -6.79339   -16.77169    -0.68736     2.23710     1.63392
  largest force 26.5 meV/Å
point 5
DAV:  14    -0.405572349793E+03   -0.40127E-08   -0.41305E-08  2720   0.140E-03
   1 F= -.40557235E+03 E0= -.40557235E+03  d E =-.227932E-18  mag=     2.0000
  in kB      -7.39288    -7.19909   -17.14196    -0.47134     2.25779     1.72512
  largest force 9.0 meV/Å
point 6
DAV:  14    -0.405572387866E+03   -0.45438E-08   -0.20616E-08  2684   0.896E-04
   1 F= -.40557239E+03 E0= -.40557239E+03  d E =-.427306E-18  mag=     2.0000
  in kB      -7.44711    -7.12494   -17.01207    -0.56776     2.30051     1.70103
  largest force 2.1 meV/Å
point 7
DAV:  14    -0.405572387871E+03    0.19281E-09   -0.12085E-10  2648   0.880E-05
   1 F= -.40557239E+03 E0= -.40557239E+03  d E =-.536431E-18  mag=     2.0000
  in kB      -7.44720    -7.12513   -17.01211    -0.56752     2.30066     1.70101
  largest force 2.2 meV/Å
```

The last point's cell, positions and forces are:

```
  volume of cell :      359.01
      direct lattice vectors                 reciprocal lattice vectors
     7.091777600 -0.000206700 -0.002099200     0.141011672 -0.070127244  0.018060394
     3.167163400  6.368407000 -0.000452600    -0.000009231  0.157026415 -0.046645975
     0.156237700  2.361350500  7.949088100     0.000037238 -0.000009579  0.125802707

 POSITION                                       TOTAL-FORCE (eV/Angst)
 -----------------------------------------------------------------------------------
      2.15299      0.93289      1.44484         0.000695     -0.000096      0.000582
      6.76174      1.23259      0.80343         0.000080      0.000111     -0.000173
      7.48667      8.63558      7.86952        -0.000221      0.000292      0.000374
      6.66768      7.83077      5.35738         0.000318     -0.001207      0.000404
      5.22461      4.64718      1.00228         0.000002     -0.000245     -0.000093
      2.22805      3.45712      4.41280        -0.000124      0.000025     -0.000203
      1.65398      2.58356      6.85904        -0.000416     -0.000120      0.000560
      5.97246      2.59266      5.64148        -0.000517      0.000337     -0.000319
      8.89452      6.20477      4.97887        -0.000192      0.000369      0.000251
      2.74943      7.29761      7.58418         0.000143      0.000001      0.000160
      7.57980      6.60587      2.62874         0.000289      0.000073     -0.002145
      3.62130      4.83809      6.44157        -0.000158      0.000550     -0.000971
      5.95380      2.56808      3.05881        -0.000321      0.000173      0.000536
      4.30966      2.35664      0.99309         0.000220      0.000243      0.000311
      6.78527      4.69253      4.40087         0.000598     -0.001041     -0.000006
      4.59385      5.53006      6.25136        -0.000291     -0.000755      0.001204
      7.32491      5.92234      7.35140        -0.000106      0.000250      0.000057
      3.03473      5.42734      2.43928        -0.000392      0.000003     -0.000142
      7.84489      3.93134      1.99738        -0.000324     -0.000110      0.000106
      5.49730      3.57998      4.33189         0.001534      0.000326     -0.000643
      1.88745      2.00130      5.30358        -0.000544      0.001181     -0.000379
      3.78336      0.81632      1.21190         0.000082     -0.000781      0.000648
      6.37649      3.10320      1.11077         0.000027      0.000333      0.000212
      3.78775      5.93181      0.72071        -0.000399     -0.000113      0.000028
      8.56377      4.98422      3.43627         0.000288     -0.000431      0.000121
      8.29697      7.24284      6.40618        -0.000271      0.000632     -0.000480
 -----------------------------------------------------------------------------------
    total drift:                                0.000228      0.000262      0.000158
```

Strain 3 reversed is ε₃ = −1%.

```
point 1
DAV:  24    -0.405548719053E+03   -0.73819E-06   -0.60103E-07  3128   0.889E-03
   1 F= -.40554872E+03 E0= -.40554872E+03  d E =-.194432E-24  mag=     2.0000
  in kB       8.55256    10.34483    34.59408     0.31472     1.99419    -2.75275
  largest force 499.9 meV/Å
point 2
DAV:  13    -0.405567017525E+03    0.20557E-06   -0.13345E-06  3560   0.119E-02
   1 F= -.40556702E+03 E0= -.40556702E+03  d E =-.808085E-20  mag=     2.0000
  in kB       1.62176    -0.29764     8.69163     0.69909    -2.42407    -3.91003
  largest force 111.6 meV/Å
point 3
DAV:  13    -0.405563254175E+03   -0.12638E-05   -0.34771E-06  4464   0.884E-03
   1 F= -.40556325E+03 E0= -.40556325E+03  d E =-.982868E-14  mag=     2.0000
  in kB       1.90125     1.48155     6.46652    -0.80835    -3.32503     1.09359
  largest force 175.0 meV/Å
point 4
DAV:  11    -0.405572327926E+03   -0.89173E-06   -0.78288E-06  4992   0.141E-02
   1 F= -.40557233E+03 E0= -.40557233E+03  d E =-.103219E-13  mag=     2.0000
  in kB       2.65113     1.93510    12.00263     0.46245    -2.36034    -2.79442
  largest force 56.4 meV/Å
point 5
DAV:  14    -0.405573020032E+03   -0.22184E-07   -0.44956E-08  2720   0.127E-03
   1 F= -.40557302E+03 E0= -.40557302E+03  d E =-.125497E-68  mag=     2.0000
  in kB       3.05984     2.29384    12.05812     0.05953    -2.08156    -1.81105
  largest force 12.0 meV/Å
point 6
DAV:  14    -0.405572752455E+03   -0.14421E-07   -0.49807E-08  2720   0.166E-03
   1 F= -.40557275E+03 E0= -.40557275E+03  d E =-.127536E-16  mag=     2.0000
  in kB       2.31495     2.48341    11.86609    -0.23919    -2.13647    -1.71718
  largest force 25.2 meV/Å
point 7
DAV:  14    -0.405573109763E+03    0.70213E-09   -0.37807E-08  2720   0.162E-03
   1 F= -.40557311E+03 E0= -.40557311E+03  d E =-.279001E-14  mag=     2.0000
  in kB       2.73449     2.28737    12.14500     0.14553    -2.14518    -1.89380
  largest force 3.3 meV/Å
point 8
DAV:  14    -0.405573115709E+03   -0.34051E-08   -0.19154E-08  2702   0.941E-04
   1 F= -.40557312E+03 E0= -.40557312E+03  d E =-.394752E-13  mag=     2.0000
  in kB       2.73701     2.34989    12.12593     0.04179    -2.13896    -1.91937
  largest force 3.6 meV/Å
point 9
DAV:  14    -0.405573121534E+03   -0.42564E-08   -0.19126E-08  2630   0.712E-04
   1 F= -.40557312E+03 E0= -.40557312E+03  d E =-.107524E-12  mag=     2.0000
  in kB       2.78344     2.33415    12.11595     0.08265    -2.13734    -1.90311
  largest force 1.1 meV/Å
point 10
DAV:  14    -0.405573121516E+03    0.25466E-10   -0.11732E-10  2558   0.868E-05
   1 F= -.40557312E+03 E0= -.40557312E+03  d E =-.126887E-12  mag=     2.0000
  in kB       2.78113     2.33047    12.11430     0.08314    -2.13682    -1.90353
  largest force 0.8 meV/Å
```

The last point's cell, positions and forces are:

```
  volume of cell :      351.90
      direct lattice vectors                 reciprocal lattice vectors
     7.091777600 -0.000206700 -0.002057600     0.141011672 -0.070127244  0.018425250
     3.167163400  6.368407000 -0.000443600    -0.000009230  0.157026416 -0.047588317
     0.156237700  2.361350500  7.791680500     0.000037237 -0.000009579  0.128344174

 POSITION                                       TOTAL-FORCE (eV/Angst)
 -----------------------------------------------------------------------------------
      2.14073      0.95259      1.44714         0.000048     -0.000073      0.000124
      6.74577      1.22505      0.76916         0.000012     -0.000086      0.000039
      7.44741      8.63852      7.70518         0.000416     -0.000179      0.000354
      6.67715      7.80802      5.19176        -0.000086      0.000011     -0.000049
      5.22856      4.65015      1.00740         0.000111     -0.000032      0.000039
      2.24775      3.44347      4.30145        -0.000277     -0.000509     -0.000239
      1.65194      2.54007      6.69851         0.000287      0.000678     -0.000053
      5.95423      2.62375      5.58066         0.000069     -0.000146      0.000326
      8.93391      6.21713      4.88048         0.000096     -0.000007      0.000032
      2.73531      7.27688      7.46474         0.000095     -0.000009     -0.000548
      7.58699      6.61639      2.59873        -0.000071      0.000211      0.000163
      3.60468      4.83557      6.30781         0.000209     -0.000235      0.000342
      6.00058      2.55287      3.02363         0.000350     -0.000441     -0.000210
      4.29751      2.37004      0.98489        -0.000319      0.000013     -0.000140
      6.80304      4.69721      4.34864        -0.000087      0.000140     -0.000005
      4.56575      5.54254      6.11563         0.000182      0.000267     -0.000230
      7.29731      5.90915      7.16395         0.000277     -0.000035     -0.000267
      3.06147      5.44062      2.42584        -0.000014     -0.000051      0.000067
      7.85156      3.94259      1.92841        -0.000040      0.000105     -0.000213
      5.50798      3.59697      4.25725        -0.000586      0.000497     -0.000088
      1.89972      1.96821      5.14011        -0.000090     -0.000174      0.000336
      3.76781      0.83138      1.20112        -0.000352      0.000123     -0.000417
      6.36603      3.09780      1.07657        -0.000172      0.000009     -0.000193
      3.79333      5.93803      0.70856         0.000106     -0.000231      0.000203
      8.57003      4.98092      3.36705        -0.000105     -0.000031      0.000365
      8.29687      7.25078      6.28277        -0.000058      0.000186      0.000264
 -----------------------------------------------------------------------------------
    total drift:                               -0.000288      0.001735     -0.000800
```

Strain 4 is ε₄ = 1.5%.

```
point 1
DAV:  23    -0.405554313448E+03   -0.10631E-05   -0.56808E-06  4672   0.102E-02
   1 F= -.40555431E+03 E0= -.40555431E+03  d E =-.125761E-16  mag=     2.0000
  in kB      -0.83739     0.15373    -4.73680     0.81876   -20.76817    -0.87678
  largest force 600.9 meV/Å
point 2
DAV:  11    -0.405574365773E+03   -0.27971E-06   -0.11827E-06  3440   0.798E-03
   1 F= -.40557437E+03 E0= -.40557437E+03  d E =-.387393E-12  mag=     2.0000
  in kB      -1.94924    -0.48272     1.57401    -0.19552    -7.81784    -1.15842
  largest force 28.8 meV/Å
point 3
DAV:   9    -0.405573542290E+03   -0.88574E-07   -0.12994E-05  6184   0.219E-02
   1 F= -.40557354E+03 E0= -.40557354E+03  d E =-.156141E-56  mag=     2.0000
  in kB      -2.11815    -2.02420     0.55744     0.89819    -7.89774    -2.58377
  largest force 50.7 meV/Å
point 4
DAV:  10    -0.405574968823E+03   -0.16603E-06   -0.12201E-06  3496   0.977E-03
   1 F= -.40557497E+03 E0= -.40557497E+03  d E =-.289882E-51  mag=     2.0000
  in kB      -2.06333    -0.85518     1.05125     0.05751    -8.31072    -1.65629
  largest force 5.9 meV/Å
point 5
DAV:  14    -0.405575004861E+03   -0.25539E-08   -0.15539E-08  2702   0.864E-04
   1 F= -.40557500E+03 E0= -.40557500E+03  d E =-.143292E-45  mag=     2.0000
  in kB      -2.04467    -0.99822     0.97497     0.11375    -8.33758    -1.58293
  largest force 2.7 meV/Å
point 6
DAV:  14    -0.405575012769E+03   -0.13133E-08   -0.19063E-08  2702   0.892E-04
   1 F= -.40557501E+03 E0= -.40557501E+03  d E =-.126686E-42  mag=     2.0000
  in kB      -2.09958    -1.20262     0.81805     0.24518    -8.34532    -1.72175
  largest force 5.6 meV/Å
point 7
DAV:  14    -0.405575023519E+03   -0.13897E-08   -0.14902E-08  2666   0.740E-04
   1 F= -.40557502E+03 E0= -.40557502E+03  d E =-.671038E-42  mag=     2.0000
  in kB      -2.12014    -1.10895     0.86741     0.20360    -8.34869    -1.74752
  largest force 1.6 meV/Å
point 8
DAV:  14    -0.405575023520E+03   -0.25466E-10   -0.14615E-10  2594   0.889E-05
   1 F= -.40557502E+03 E0= -.40557502E+03  d E =-.142174E-41  mag=     2.0000
  in kB      -2.12015    -1.10919     0.86728     0.20349    -8.34873    -1.74766
  largest force 1.6 meV/Å
```

The last point's cell, positions and forces are:

```
  volume of cell :      355.43
      direct lattice vectors                 reciprocal lattice vectors
     7.091777600 -0.000222300 -0.002080000     0.141011672 -0.070268005  0.018768008
     3.167163400  6.368403600  0.047315000    -0.000009231  0.157388613 -0.048292850
     0.156237700  2.420378400  7.888094400     0.000037239 -0.000962590  0.127067954

 POSITION                                       TOTAL-FORCE (eV/Angst)
 -----------------------------------------------------------------------------------
      2.14942      0.95232      1.43138         0.000003     -0.000077     -0.000833
      6.75520      1.23385      0.81169        -0.000196      0.000208     -0.000082
      7.47510      8.69444      7.84693         0.000174     -0.000193      0.000249
      6.67348      7.85758      5.34112         0.000079      0.000308      0.000038
      5.22793      4.65656      1.05298        -0.000070      0.000075      0.000131
      2.23615      3.48532      4.39117        -0.000032      0.000254     -0.000275
      1.65538      2.61388      6.80080         0.000114     -0.000197     -0.000431
      5.96152      2.65118      5.63555        -0.000692      0.000372     -0.000872
      8.90514      6.24384      4.97807         0.000240     -0.000153     -0.000154
      2.74767      7.33932      7.58552         0.000362     -0.000176     -0.000288
      7.58590      6.63566      2.65241        -0.000712     -0.000072      0.000423
      3.62618      4.89049      6.38944         0.000990      0.000736     -0.000467
      5.95772      2.58066      3.07398        -0.000355      0.000551      0.000410
      4.30952      2.37186      0.98043         0.000304     -0.000101      0.000049
      6.78101      4.72883      4.40192         0.000125     -0.000071      0.000260
      4.59248      5.59314      6.20743        -0.000683     -0.000024      0.000028
      7.31123      5.96938      7.31602        -0.000120     -0.000032     -0.000017
      3.05043      5.44298      2.48100        -0.000312      0.000376     -0.000223
      7.84359      3.95392      2.00760        -0.000134      0.000062     -0.000020
      5.49013      3.62477      4.31857         0.000707     -0.001245      0.000714
      1.89431      2.02156      5.24855         0.000667     -0.000321      0.000028
      3.77744      0.83233      1.18972        -0.000029      0.000017     -0.000065
      6.37063      3.10660      1.13336        -0.000124     -0.000157     -0.000275
      3.78956      5.93958      0.75908         0.000276     -0.000172      0.001011
      8.55905      5.01437      3.43843         0.000249     -0.000398      0.000030
      8.30723      7.28485      6.39650        -0.000830      0.000429      0.000630
 -----------------------------------------------------------------------------------
    total drift:                                0.000282      0.000436      0.002379
```

Strain 4 reversed is ε₄ = −1.5%.

```
point 1
DAV:  23    -0.405553938822E+03   -0.51152E-06   -0.47821E-06  4280   0.110E-02
   1 F= -.40555394E+03 E0= -.40555394E+03  d E =-.162087E-44  mag=     2.0000
  in kB      -3.62321    -4.34984     0.78139    -1.22302    20.93778     0.54097
  largest force 619.1 meV/Å
point 2
DAV:  10    -0.405574317288E+03    0.35475E-06   -0.11238E-05  5080   0.235E-02
   1 F= -.40557432E+03 E0= -.40557432E+03  d E =-.382812E-34  mag=     2.0000
  in kB      -3.14023    -3.79334    -5.86806    -0.72913     8.06628     1.17229
  largest force 36.2 meV/Å
point 3
DAV:   9    -0.405574356557E+03    0.36068E-06   -0.56541E-06  4544   0.156E-02
   1 F= -.40557436E+03 E0= -.40557436E+03  d E =-.124534E-33  mag=     2.0000
  in kB      -2.48856    -3.49942    -5.53605    -0.97817     8.27715     2.09987
  largest force 30.3 meV/Å
point 4
DAV:   7    -0.405574721218E+03   -0.52213E-06   -0.98725E-06  6152   0.176E-02
   1 F= -.40557472E+03 E0= -.40557472E+03  d E =-.633619E-33  mag=     2.0000
  in kB      -2.89345    -4.11746    -5.88671    -0.63396     8.45338     1.61969
  largest force 15.9 meV/Å
point 5
DAV:  14    -0.405549534950E+03   -0.33499E-07   -0.71719E-07  2856   0.100E-02
   1 F= -.40554953E+03 E0= -.40554953E+03  d E =-.136850E-27  mag=     2.0000
  in kB      -6.34779    -9.65593   -10.06960     2.24540     8.48298    -1.71481
  largest force 313.4 meV/Å
point 6
DAV:  14    -0.405574507908E+03   -0.15441E-06   -0.53533E-07  2776   0.510E-03
   1 F= -.40557451E+03 E0= -.40557451E+03  d E =-.127285E-32  mag=     2.0000
  in kB      -3.00686    -4.24556    -5.88507    -0.38200     8.32640     1.26006
  largest force 15.8 meV/Å
point 7
DAV:  14    -0.405574713610E+03   -0.55006E-08   -0.16372E-08  2720   0.114E-03
   1 F= -.40557471E+03 E0= -.40557471E+03  d E =-.117056E-32  mag=     2.0000
  in kB      -2.90910    -4.14288    -5.90083    -0.61092     8.39741     1.52662
  largest force 9.4 meV/Å
point 8
DAV:  14    -0.405574732077E+03   -0.36780E-08   -0.23263E-08  2720   0.106E-03
   1 F= -.40557473E+03 E0= -.40557473E+03  d E =-.939908E-33  mag=     2.0000
  in kB      -2.94625    -4.07873    -5.90289    -0.58189     8.34311     1.49596
  largest force 6.7 meV/Å
point 9
DAV:  14    -0.405574751870E+03   -0.12151E-08   -0.72119E-09  2684   0.511E-04
   1 F= -.40557475E+03 E0= -.40557475E+03  d E =-.102945E-32  mag=     2.0000
  in kB      -2.91403    -4.05962    -5.87423    -0.59705     8.35032     1.51661
  largest force 4.8 meV/Å
point 10
DAV:  14    -0.405574751870E+03   -0.17099E-09   -0.11588E-10  2606   0.909E-05
   1 F= -.40557475E+03 E0= -.40557475E+03  d E =-.103980E-32  mag=     2.0000
  in kB      -2.91487    -4.06025    -5.87544    -0.59700     8.35020     1.51668
  largest force 4.9 meV/Å
```

The last point's cell, positions and forces are:

```
  volume of cell :      355.43
      direct lattice vectors                 reciprocal lattice vectors
     7.091777600 -0.000191100 -0.002076800     0.141011672 -0.069994373  0.017716040
     3.167163400  6.368410400 -0.048211200    -0.000009231  0.156681884 -0.045937319
     0.156237700  2.302322600  7.852674200     0.000037237  0.000943431  0.127067808

 POSITION                                       TOTAL-FORCE (eV/Angst)
 -----------------------------------------------------------------------------------
      2.14388      0.93389      1.46035         0.000361      0.000050     -0.000017
      6.75166      1.22469      0.75880         0.000384     -0.000140      0.000993
      7.46031      8.58203      7.72811         0.000389     -0.001324     -0.000013
      6.66968      7.77847      5.20723         0.001102      0.001425     -0.000046
      5.22468      4.64133      0.95691        -0.000275      0.000129     -0.000920
      2.24013      3.41438      4.32183        -0.000027      0.000323      0.000461
      1.65166      2.51054      6.75676        -0.000392     -0.000232      0.000481
      5.96295      2.56680      5.58695         0.001300     -0.000390     -0.000821
      8.92469      6.17784      4.88087         0.000014     -0.000166      0.000154
      2.73740      7.23573      7.46199         0.000199     -0.000129      0.000284
      7.57971      6.58763      2.57628         0.000685     -0.000224     -0.000471
      3.59816      4.77933      6.36190        -0.000270      0.001376      0.000173
      6.00143      2.53795      3.00928        -0.003797      0.003011      0.000137
      4.29720      2.35666      1.00084         0.000055     -0.000679     -0.001519
      6.80746      4.66098      4.34773         0.000193      0.000634     -0.000200
      4.56747      5.47302      6.16201        -0.001186     -0.000374     -0.000173
      7.31127      5.86303      7.19990         0.000089     -0.000140     -0.000073
      3.04489      5.42612      2.38281         0.000374     -0.000537     -0.000186
      7.85277      3.92189      1.91710         0.000295     -0.001184      0.000488
      5.51546      3.55202      4.26865         0.000116     -0.001080      0.000876
      1.89212      1.94754      5.19540         0.000232     -0.000028     -0.000320
      3.77366      0.81655      1.22420         0.000135      0.000056      0.000551
      6.37159      3.09503      1.05396        -0.000187     -0.000199      0.000240
      3.79130      5.93150      0.66955        -0.000022     -0.000165      0.000014
      8.57515      4.95048      3.36461        -0.000037      0.000044     -0.000048
      8.28676      7.20873      6.29140         0.000269     -0.000057     -0.000044
 -----------------------------------------------------------------------------------
    total drift:                                0.000367     -0.000015     -0.000142
```

Strain 5 is ε₅ = 1.5%.

```
point 1
DAV:  23    -0.405559566838E+03   -0.83773E-06   -0.23720E-06  3344   0.904E-03
   1 F= -.40555957E+03 E0= -.40555957E+03  d E =-.700662E-13  mag=     2.0000
  in kB      -2.98292    -1.67042     1.50818     1.33479    -0.68169   -17.53584
  largest force 381.0 meV/Å
point 2
DAV:  12    -0.405564916147E+03   -0.10260E-05   -0.36874E-06  4344   0.136E-02
   1 F= -.40556492E+03 E0= -.40556492E+03  d E =-.295668E-12  mag=     2.0000
  in kB      -3.56661    -1.70476    -0.54297    -1.12306    -0.43962    -1.83845
  largest force 308.9 meV/Å
point 3
DAV:  12    -0.405573837984E+03   -0.74732E-06   -0.19827E-06  3736   0.159E-02
   1 F= -.40557384E+03 E0= -.40557384E+03  d E =-.251039E-51  mag=     2.0000
  in kB      -0.70210    -1.86676     0.30338     0.94465    -2.28981    -2.83068
  largest force 193.9 meV/Å
point 4
DAV:  11    -0.405578593817E+03   -0.46015E-06   -0.15185E-06  3392   0.768E-03
   1 F= -.40557859E+03 E0= -.40557859E+03  d E =-.134381E-50  mag=     2.0000
  in kB      -1.76885    -1.37748     0.31636     0.33874    -1.47986    -7.27999
  largest force 62.0 meV/Å
point 5
DAV:  14    -0.405579385198E+03   -0.28111E-07   -0.74842E-08  2720   0.214E-03
   1 F= -.40557939E+03 E0= -.40557939E+03  d E =-.873047E-51  mag=     2.0000
  in kB      -2.23212    -1.81497     0.34239     0.30394    -1.50606    -5.93489
  largest force 19.3 meV/Å
point 6
DAV:  14    -0.405579493427E+03   -0.33251E-08   -0.18957E-08  2720   0.108E-03
   1 F= -.40557949E+03 E0= -.40557949E+03  d E =-.157088E-49  mag=     2.0000
  in kB      -2.05067    -1.87088     0.09983     0.31920    -1.60119    -5.43950
  largest force 9.9 meV/Å
point 7
DAV:  14    -0.405579509661E+03   -0.10914E-10   -0.14774E-08  2666   0.783E-04
   1 F= -.40557951E+03 E0= -.40557951E+03  d E =-.235454E-49  mag=     2.0000
  in kB      -2.05282    -1.86630     0.09956     0.31904    -1.57582    -5.64397
  largest force 2.5 meV/Å
point 8
DAV:  14    -0.405579509661E+03    0.31287E-09   -0.13818E-10  2630   0.879E-05
   1 F= -.40557951E+03 E0= -.40557951E+03  d E =-.296028E-49  mag=     2.0000
  in kB      -2.05277    -1.86614     0.09983     0.31894    -1.57580    -5.64419
  largest force 2.4 meV/Å
```

The last point's cell, positions and forces are:

```
  volume of cell :      355.43
      direct lattice vectors                 reciprocal lattice vectors
     7.091762000 -0.000206700  0.051109900     0.140882789 -0.070127243  0.017184376
     3.167160000  6.368407000  0.023305600     0.000344132  0.157026415 -0.047115015
     0.215265600  2.361350500  7.871556100    -0.000915769 -0.000009579  0.127067601

 POSITION                                       TOTAL-FORCE (eV/Angst)
 -----------------------------------------------------------------------------------
      2.15442      0.93395      1.47260         0.000447     -0.000223     -0.000465
      6.76479      1.23225      0.84035        -0.000075     -0.000078     -0.000470
      7.53647      8.63840      7.84329         0.000616      0.000802     -0.000746
      6.75738      7.85690      5.32095         0.000589      0.000407      0.000030
      5.23021      4.64846      1.02636        -0.000106      0.000177     -0.000559
      2.25282      3.43767      4.35216         0.000248      0.000753     -0.000407
      1.71934      2.57066      6.78673        -0.000340      0.000519      0.000448
      6.04977      2.59888      5.65315         0.001077     -0.000704      0.001502
      8.95673      6.20165      4.98496        -0.000235     -0.000060      0.000365
      2.80852      7.28856      7.53656         0.000454     -0.000037     -0.000022
      7.59752      6.60933      2.67076         0.000324     -0.000584      0.000476
      3.62840      4.83237      6.42367         0.000892      0.001900      0.000980
      5.96198      2.57986      3.08787         0.000700      0.000438     -0.000584
      4.31039      2.36044      1.02538        -0.000445      0.000032      0.001805
      6.80377      4.71228      4.42724         0.000730      0.001152     -0.000387
      4.60408      5.52080      6.23814        -0.001295     -0.001860     -0.000888
      7.37011      5.91619      7.30740        -0.000260      0.000029      0.000746
      3.05765      5.42766      2.44358        -0.000749      0.000304     -0.000231
      7.85133      3.93733      2.01802         0.000063     -0.000182      0.000047
      5.52530      3.58899      4.36841        -0.001276     -0.001236     -0.001134
      1.96376      1.97503      5.23680        -0.001674     -0.001228      0.000141
      3.78446      0.82022      1.24125        -0.000470     -0.000485     -0.001132
      6.37419      3.10204      1.14583        -0.000498     -0.000323     -0.000118
      3.79904      5.93563      0.73112         0.000456      0.000593      0.000871
      8.57794      4.97619      3.46096         0.001053      0.000724      0.000019
      8.36562      7.24499      6.40676        -0.000226     -0.000828     -0.000287
 -----------------------------------------------------------------------------------
    total drift:                                0.000128      0.001016      0.001346
```

Strain 5 reversed is ε₅ = −1.5%.

```
point 1
DAV:  23    -0.405560410893E+03   -0.30560E-06   -0.42323E-06  3768   0.110E-02
   1 F= -.40556041E+03 E0= -.40556041E+03  d E =-.509017E-52  mag=     2.0000
  in kB      -1.36031    -2.97225    -5.87210    -1.56389     0.73883    17.28111
  largest force 393.3 meV/Å
point 2
DAV:  12    -0.405567060712E+03   -0.11873E-05   -0.21124E-06  3944   0.123E-02
   1 F= -.40556706E+03 E0= -.40556706E+03  d E =-.774832E-42  mag=     2.0000
  in kB      -5.49950    -7.52559    -8.73002     1.69662     1.93601     1.94018
  largest force 276.9 meV/Å
point 3
DAV:  14    -0.405568881509E+03   -0.20501E-06   -0.46897E-07  2968   0.704E-03
   1 F= -.40556888E+03 E0= -.40556888E+03  d E =-.243168E-41  mag=     2.0000
  in kB      -2.71656     0.01274    -2.36264    -1.95372     2.27815     2.03555
  largest force 200.6 meV/Å
point 4
DAV:  11    -0.405577138995E+03   -0.40799E-06   -0.64911E-06  4856   0.232E-02
   1 F= -.40557714E+03 E0= -.40557714E+03  d E =-.614945E-38  mag=     2.0000
  in kB      -1.30891    -2.10970    -4.23372    -0.85997     1.57310     7.70274
  largest force 100.7 meV/Å
point 5
DAV:  14    -0.405578990001E+03   -0.79352E-07   -0.53956E-07  2744   0.450E-03
   1 F= -.40557899E+03 E0= -.40557899E+03  d E =-.286389E-37  mag=     2.0000
  in kB      -2.98819    -3.25532    -5.91956    -0.62307     1.60012     6.30940
  largest force 48.2 meV/Å
point 6
DAV:  14    -0.405579684915E+03   -0.26812E-07   -0.58023E-08  2720   0.154E-03
   1 F= -.40557968E+03 E0= -.40557968E+03  d E =-.975396E-34  mag=     2.0000
  in kB      -2.77704    -3.01588    -5.08292    -0.54451     1.86279     5.05764
  largest force 23.3 meV/Å
point 7
DAV:  14    -0.405579792191E+03   -0.63374E-08   -0.33040E-08  2720   0.144E-03
   1 F= -.40557979E+03 E0= -.40557979E+03  d E =-.532223E-30  mag=     2.0000
  in kB      -2.62428    -2.91693    -5.15253    -0.64577     1.75371     5.53928
  largest force 15.0 meV/Å
point 8
DAV:  14    -0.405579827068E+03   -0.31032E-08   -0.16482E-08  2684   0.874E-04
   1 F= -.40557983E+03 E0= -.40557983E+03  d E =-.166003E-27  mag=     2.0000
  in kB      -2.76215    -3.02463    -5.29535    -0.59591     1.76686     5.60288
  largest force 3.3 meV/Å
point 9
DAV:  14    -0.405579830381E+03   -0.14188E-09   -0.42499E-09  2558   0.453E-04
   1 F= -.40557983E+03 E0= -.40557983E+03  d E =-.160781E-27  mag=     2.0000
  in kB      -2.74850    -3.01206    -5.26270    -0.59584     1.77891     5.52232
  largest force 1.1 meV/Å
point 10
DAV:  14    -0.405579830381E+03    0.20009E-09   -0.12907E-10  2558   0.890E-05
   1 F= -.40557983E+03 E0= -.40557983E+03  d E =-.162855E-27  mag=     2.0000
  in kB      -2.74848    -3.01202    -5.26270    -0.59586     1.77877     5.52250
  largest force 1.1 meV/Å
```

The last point's cell, positions and forces are:

```
  volume of cell :      355.43
      direct lattice vectors                 reciprocal lattice vectors
     7.091793200 -0.000206700 -0.055266700     0.141156419 -0.070127245  0.019299672
     3.167166800  6.368407000 -0.024201800    -0.000362594  0.157026416 -0.047115154
     0.097209800  2.361350500  7.869212500     0.000990248 -0.000009579  0.127068161

 POSITION                                       TOTAL-FORCE (eV/Angst)
 -----------------------------------------------------------------------------------
      2.14020      0.95034      1.41864        -0.000039     -0.000177      0.000192
      6.74295      1.22572      0.73443        -0.000080      0.000026     -0.000003
      7.39794      8.63453      7.73002        -0.000024      0.000063     -0.000069
      6.58154      7.77391      5.22932        -0.000032      0.000123     -0.000062
      5.22301      4.64879      0.97840         0.000009     -0.000070     -0.000033
      2.23201      3.46193      4.36122        -0.000095     -0.000212     -0.000143
      1.58570      2.55665      6.76893        -0.000092      0.000053     -0.000118
      5.86988      2.61776      5.56599        -0.000006      0.000078     -0.000138
      8.87315      6.22071      4.87285         0.000042     -0.000090     -0.000140
      2.67576      7.28809      7.51019        -0.000125      0.000027      0.000040
      7.56931      6.61088      2.55642        -0.000006     -0.000077     -0.000174
      3.59459      4.84541      6.33024         0.001013     -0.000133     -0.000429
      5.98274      2.54726      2.99451        -0.000078     -0.000019      0.000181
      4.29728      2.36452      0.95041        -0.000029      0.000086      0.000233
      6.79199      4.67304      4.32929        -0.000153     -0.000025     -0.000017
      4.55344      5.55386      6.13110        -0.000211      0.000443      0.000798
      7.25570      5.91350      7.21007        -0.000168     -0.000111     -0.000039
      3.03995      5.43935      2.41959         0.000088      0.000058     -0.000007
      7.84502      3.93451      1.91103        -0.000032      0.000058     -0.000011
      5.47997      3.59373      4.22346         0.000116     -0.000037      0.000254
      1.82318      1.99705      5.20557         0.000239     -0.000065      0.000121
      3.76755      0.82600      1.17113        -0.000110     -0.000078     -0.000137
      6.36830      3.09881      1.04234        -0.000033      0.000113      0.000219
      3.78297      5.93464      0.69610         0.000103     -0.000028     -0.000509
      8.55950      4.98764      3.34302        -0.000198     -0.000142     -0.000005
      8.22722      7.24809      6.28053        -0.000100      0.000137     -0.000004
 -----------------------------------------------------------------------------------
    total drift:                                0.000313     -0.000555      0.002805
```

Strain 6 is ε₆ = 1.5%.

```
point 1
DAV:  23    -0.405554913833E+03   -0.48404E-06   -0.20417E-06  3288   0.107E-02
   1 F= -.40555491E+03 E0= -.40555491E+03  d E =-.965739E-67  mag=     2.0000
  in kB      -5.75610    -1.60203    -3.06797   -20.28044     1.01749     1.33501
  largest force 618.3 meV/Å
point 2
DAV:  11    -0.405570657028E+03   -0.52529E-06   -0.76850E-06  4776   0.234E-02
   1 F= -.40557066E+03 E0= -.40557066E+03  d E =-.280155E-12  mag=     2.0000
  in kB      -4.64458    -5.52478    -4.31129    -5.32169     0.71240    -1.92693
  largest force 100.8 meV/Å
point 3
DAV:  12    -0.405566575291E+03   -0.12716E-05   -0.15890E-06  3792   0.111E-02
   1 F= -.40556658E+03 E0= -.40556658E+03  d E =-.358895E-51  mag=     2.0000
  in kB      -0.14294    -1.28967    -0.98016    -3.02047     0.51442     2.52498
  largest force 220.8 meV/Å
point 4
DAV:  12    -0.405575895101E+03   -0.54618E-06   -0.16261E-06  3816   0.835E-03
   1 F= -.40557590E+03 E0= -.40557590E+03  d E =-.108588E-39  mag=     2.0000
  in kB      -2.72005    -3.42553    -3.13986    -6.62124     0.35984    -0.52760
  largest force 53.9 meV/Å
point 5
DAV:  14    -0.405576714615E+03   -0.22130E-07   -0.63532E-08  2720   0.201E-03
   1 F= -.40557671E+03 E0= -.40557671E+03  d E =-.293213E-35  mag=     2.0000
  in kB      -2.89277    -3.08607    -3.18968    -6.95757     0.50046     0.22905
  largest force 6.7 meV/Å
point 6
DAV:  14    -0.405576747819E+03   -0.67994E-08   -0.21891E-08  2720   0.992E-04
   1 F= -.40557675E+03 E0= -.40557675E+03  d E =-.266859E-33  mag=     2.0000
  in kB      -2.74153    -2.94976    -2.97695    -7.01141     0.52769     0.35296
  largest force 4.4 meV/Å
point 7
DAV:  14    -0.405576757749E+03   -0.37835E-09   -0.86443E-09  2630   0.498E-04
   1 F= -.40557676E+03 E0= -.40557676E+03  d E =-.799390E-33  mag=     2.0000
  in kB      -2.78342    -2.95474    -3.00171    -7.00511     0.50397     0.29865
  largest force 2.2 meV/Å
point 8
DAV:  14    -0.405576757755E+03   -0.21100E-09   -0.13015E-10  2606   0.951E-05
   1 F= -.40557676E+03 E0= -.40557676E+03  d E =-.109734E-32  mag=     2.0000
  in kB      -2.78413    -2.95407    -3.00144    -7.00497     0.50427     0.29850
  largest force 2.2 meV/Å
```

The last point's cell, positions and forces are:

```
  volume of cell :      355.43
      direct lattice vectors                 reciprocal lattice vectors
     7.091776000  0.052981600 -0.002078400     0.141545589 -0.071188838  0.018240999
     3.214926500  6.392160700 -0.000448100    -0.001186995  0.157035318 -0.047112435
     0.173947800  2.362522300  7.870384300     0.000037312 -0.000009859  0.127060733

 POSITION                                       TOTAL-FORCE (eV/Angst)
 -----------------------------------------------------------------------------------
      2.13313      0.96917      1.43473         0.000069     -0.000355      0.000105
      6.73577      1.27674      0.77019        -0.000283     -0.000315      0.000212
      7.52967      8.70109      7.79334         0.000533     -0.000176      0.000126
      6.71834      7.84066      5.28431         0.000591     -0.000115      0.000425
      5.26620      4.68917      1.00335        -0.000063      0.000102      0.000139
      2.29131      3.46888      4.35594         0.000423      0.000831     -0.000250
      1.65786      2.58142      6.77219         0.000032     -0.000406     -0.000005
      5.95888      2.64860      5.60860         0.000276      0.000426     -0.000610
      8.96180      6.26934      4.92860        -0.000215     -0.000071     -0.000313
      2.80733      7.30657      7.51498        -0.000246     -0.000389      0.000036
      7.60721      6.66930      2.62016        -0.000147     -0.000092     -0.000244
      3.68213      4.86601      6.37015         0.001839      0.000649     -0.000968
      6.01584      2.59949      3.04041        -0.000193     -0.000033      0.000816
      4.30144      2.40884      1.00939         0.000004      0.000875      0.000094
      6.84383      4.72462      4.38743         0.000066      0.000419      0.000148
      4.64752      5.57327      6.20044        -0.000657     -0.000442      0.000620
      7.38750      5.96708      7.27358        -0.000214     -0.000209     -0.000020
      3.07707      5.45522      2.41794        -0.000119      0.000080      0.000288
      7.88225      3.98771      1.96934        -0.000023      0.000017      0.000311
      5.53691      3.63666      4.28771        -0.000351     -0.000753      0.000003
      1.90415      2.01039      5.21329        -0.000833     -0.000253     -0.000438
      3.76552      0.86998      1.20767        -0.000588      0.000105      0.000013
      6.40463      3.15112      1.09949        -0.000466     -0.000055     -0.000384
      3.82458      5.96493      0.70201         0.000698      0.000322      0.000065
      8.60405      5.04870      3.39585        -0.000193      0.000057      0.000047
      8.35060      7.30449      6.34646         0.000062     -0.000220     -0.000218
 -----------------------------------------------------------------------------------
    total drift:                                0.000192      0.002447      0.000308
```

Strain 6 reversed is ε₆ = −1.5%.

```
point 1
DAV:  23    -0.405555902266E+03   -0.10532E-05   -0.30700E-06  3576   0.954E-03
   1 F= -.40555590E+03 E0= -.40555590E+03  d E =-.137280E-14  mag=     2.0000
  in kB       1.76610    -2.56864    -1.57293    20.00479    -1.01752    -1.56327
  largest force 656.7 meV/Å
point 2
DAV:  11    -0.405568789126E+03   -0.75804E-06   -0.60454E-06  4272   0.181E-02
   1 F= -.40556879E+03 E0= -.40556879E+03  d E =-.543552E-12  mag=     2.0000
  in kB      -3.34450    -0.59504    -2.50231     5.37987     0.23004     1.08224
  largest force 93.6 meV/Å
point 3
DAV:  12    -0.405568926820E+03   -0.40437E-06   -0.31961E-06  4400   0.164E-02
   1 F= -.40556893E+03 E0= -.40556893E+03  d E =-.214582E-51  mag=     2.0000
  in kB      -1.40240    -2.25276    -2.62036     3.56464    -0.75018    -1.57647
  largest force 198.0 meV/Å
point 4
DAV:  11    -0.405577156782E+03   -0.28690E-06   -0.12225E-06  3504   0.813E-03
   1 F= -.40557716E+03 E0= -.40557716E+03  d E =-.314279E-47  mag=     2.0000
  in kB      -1.61052    -1.62271    -1.30438     7.74400    -0.47671    -0.72735
  largest force 27.6 meV/Å
point 5
DAV:  14    -0.405577278554E+03   -0.11540E-07   -0.43354E-08  2720   0.151E-03
   1 F= -.40557728E+03 E0= -.40557728E+03  d E =-.175452E-45  mag=     2.0000
  in kB      -1.84985    -1.86572    -2.02911     7.22298    -0.30903    -0.41040
  largest force 12.6 meV/Å
point 6
DAV:  14    -0.405577394360E+03   -0.19863E-08   -0.19675E-08  2720   0.105E-03
   1 F= -.40557739E+03 E0= -.40557739E+03  d E =-.216856E-44  mag=     2.0000
  in kB      -2.05466    -1.97616    -2.10352     7.09687    -0.37170    -0.58458
  largest force 5.2 meV/Å
point 7
DAV:  14    -0.405577413944E+03   -0.20555E-08   -0.13208E-08  2708   0.671E-04
   1 F= -.40557741E+03 E0= -.40557741E+03  d E =-.100808E-43  mag=     2.0000
  in kB      -2.00372    -1.98307    -1.98336     7.21401    -0.38993    -0.58090
  largest force 5.9 meV/Å
point 8
DAV:  14    -0.405577427244E+03   -0.12733E-08   -0.87974E-09  2630   0.563E-04
   1 F= -.40557743E+03 E0= -.40557743E+03  d E =-.157274E-43  mag=     2.0000
  in kB      -1.96362    -1.99279    -2.00927     7.21002    -0.38455    -0.59305
  largest force 3.8 meV/Å
point 9
DAV:  14    -0.405577436455E+03    0.96770E-09   -0.71660E-09  2630   0.447E-04
   1 F= -.40557744E+03 E0= -.40557744E+03  d E =-.209488E-43  mag=     2.0000
  in kB      -1.98185    -1.99645    -2.04493     7.17964    -0.38632    -0.57768
  largest force 1.8 meV/Å
point 10
DAV:  14    -0.405577436459E+03   -0.10914E-10   -0.84852E-11  2594   0.707E-05
   1 F= -.40557744E+03 E0= -.40557744E+03  d E =-.223359E-43  mag=     2.0000
  in kB      -1.98153    -1.99614    -2.04463     7.17960    -0.38641    -0.57772
  largest force 1.8 meV/Å
```

The last point's cell, positions and forces are:

```
  volume of cell :      355.43
      direct lattice vectors                 reciprocal lattice vectors
     7.091779200 -0.053395000 -0.002078400     0.140493620 -0.069073540  0.018240997
     3.119400300  6.344653300 -0.000448100     0.001168533  0.157035179 -0.047112434
     0.138527600  2.360178700  7.870384300     0.000037168 -0.000009300  0.127060733

 POSITION                                       TOTAL-FORCE (eV/Angst)
 -----------------------------------------------------------------------------------
      2.15999      0.91351      1.45937         0.000309     -0.000095     -0.000063
      6.77065      1.18125      0.80287         0.000144     -0.000090      0.000028
      7.40279      8.56939      7.78223         0.000166      0.000318      0.000173
      6.61765      7.78747      5.26689        -0.000299      0.000052      0.000226
      5.18609      4.60619      1.00083        -0.000018     -0.000072     -0.000004
      2.19240      3.43267      4.35887        -0.000016     -0.000092     -0.000067
      1.64678      2.54788      6.78515        -0.000121      0.000179      0.000026
      5.95750      2.57059      5.61294        -0.000035      0.000092     -0.000311
      8.86905      6.15445      4.92901        -0.000279      0.000115     -0.000123
      2.67714      7.27006      7.53021         0.000040      0.000007     -0.000106
      7.55930      6.55116      2.60790        -0.000180     -0.000142     -0.000408
      3.54735      4.81295      6.37959         0.000553      0.001206      0.001175
      5.93296      2.52537      3.04139        -0.000133      0.000090     -0.000012
      4.30340      2.31481      0.96703        -0.000143     -0.000155      0.000742
      6.75112      4.66104      4.36693        -0.000082     -0.000249     -0.000079
      4.51658      5.50369      6.17019        -0.000818     -0.001338     -0.000936
      7.23990      5.86107      7.24322         0.000562     -0.000037      0.000112
      3.02026      5.41235      2.44524        -0.000186     -0.000032      0.000179
      7.81545      3.88541      1.95874         0.000127     -0.000071      0.000108
      5.46723      3.54646      4.30110        -0.000007      0.000062     -0.000155
      1.87999      1.96258      5.23038         0.000275     -0.000083      0.000147
      3.78476      0.77544      1.20588        -0.000028     -0.000241     -0.000344
      6.34102      3.04854      1.08779        -0.000436     -0.000055     -0.000298
      3.75735      5.90412      0.72485         0.000419      0.000086      0.000058
      8.53300      4.91640      3.40795         0.000226      0.000520      0.000303
      8.24160      7.18912      6.34100        -0.000042      0.000027     -0.000371
 -----------------------------------------------------------------------------------
    total drift:                                0.000439      0.000277     -0.001118
```

### From the stresses to their changes

With a finite basis, VASP's normal stresses carry an offset, which its energies don't, and which falls as one over the volume. It can be read from any strain that changes the volume, provided that both its cells settled and stayed in the same state. Between the two signs, Simpson's rule gives the work per volume as (σ₊ + 4σ₀ + σ₋)·ε/3, and the excess of that over the rise in energy per volume, divided by the change in relative volume, is the offset.

| strain | work (MPa) | rise in energy (MPa) | change in relative volume | offset (GPa) |
| --- | --- | --- | --- | --- |
| 1 | 4.77 | 0.07 | 0.020 | 0.235 |
| 2 | 5.10 | 0.47 | 0.020 | 0.232 |
| 3 | 5.00 | 0.33 | 0.020 | 0.234 |

Their median, 0.234 GPa, times the unstrained volume over the cell's own, is taken off every normal stress from here on. The values span 0.003 GPa. That leaves the unstrained cell with a stress of 0.012 0.017 0.019 -0.004 0.014 0.018 GPa.

Strain 1. Less the offset, the relaxed stress is 1.236 0.416 0.521 -0.028 -0.023 0.039 GPa, and the opposite strain's -1.256 -0.384 -0.499 0.021 0.027 -0.014. Half their difference is 1.246 0.400 0.510 -0.025 -0.025 0.027 GPa. From the first points, with the atoms clamped, it is 3.500 1.263 1.066 -0.089 0.053 0.251 GPa. The atoms relaxed away from where the strain put them. Taking half the difference between the two signs, the root mean square and the largest shift of each element are, in mÅ: O 16.9 and 28.0; Se 19.1 and 26.0; Ta 6.0 and 6.9.

Strain 2. Less the offset, the relaxed stress is 0.411 1.372 0.489 -0.098 -0.031 0.046 GPa, and the opposite strain's -0.385 -1.310 -0.458 0.088 0.042 -0.013. Half their difference is 0.398 1.341 0.473 -0.093 -0.037 0.030 GPa. From the first points, with the atoms clamped, it is 1.264 3.418 1.240 -0.146 -0.044 -0.032 GPa. The atoms relaxed away from where the strain put them. Taking half the difference between the two signs, the root mean square and the largest shift of each element are, in mÅ: O 24.3 and 41.6; Se 20.0 and 23.7; Ta 7.7 and 10.2.

Strain 3. Less the offset, the relaxed stress is 0.513 0.481 1.470 -0.230 -0.170 0.057 GPa, and the opposite strain's -0.514 -0.469 -1.448 0.214 0.190 -0.008. Half their difference is 0.514 0.475 1.459 -0.222 -0.180 0.033 GPa. From the first points, with the atoms clamped, it is 1.068 1.243 3.602 0.187 -0.247 0.050 GPa. The atoms relaxed away from where the strain put them. Taking half the difference between the two signs, the root mean square and the largest shift of each element are, in mÅ: O 20.7 and 32.5; Se 22.2 and 34.4; Ta 5.5 and 8.5.

Strain 4. Less the offset, the relaxed stress is -0.022 -0.123 -0.320 0.835 0.175 -0.020 GPa, and the opposite strain's 0.058 0.172 0.354 -0.835 -0.152 0.060. Half their difference is -0.040 -0.148 -0.337 0.835 0.163 -0.040 GPa. From the first points, with the atoms clamped, it is -0.139 -0.225 0.276 2.085 0.071 -0.102 GPa. The atoms relaxed away from where the strain put them. Taking half the difference between the two signs, the root mean square and the largest shift of each element are, in mÅ: O 16.9 and 28.6; Se 17.1 and 23.5; Ta 12.1 and 16.6.

Strain 5. Less the offset, the relaxed stress is -0.028 -0.047 -0.244 0.158 0.564 -0.032 GPa, and the opposite strain's 0.041 0.067 0.293 -0.178 -0.552 0.060. Half their difference is -0.035 -0.057 -0.268 0.168 0.558 -0.046 GPa. From the first points, with the atoms clamped, it is 0.081 -0.065 -0.369 0.071 1.741 -0.145 GPa. The atoms relaxed away from where the strain put them. Taking half the difference between the two signs, the root mean square and the largest shift of each element are, in mÅ: O 27.5 and 63.9; Se 27.2 and 33.0; Ta 15.6 and 21.7.

Strain 6. Less the offset, the relaxed stress is 0.045 0.062 0.066 -0.050 -0.030 0.700 GPa, and the opposite strain's -0.036 -0.034 -0.029 0.039 0.058 -0.718. Half their difference is 0.040 0.048 0.048 -0.045 -0.044 0.709 GPa. From the first points, with the atoms clamped, it is 0.376 -0.048 0.075 -0.102 -0.145 2.014 GPa. The atoms relaxed away from where the strain put them. Taking half the difference between the two signs, the root mean square and the largest shift of each element are, in mÅ: O 23.2 and 33.2; Se 17.4 and 24.7; Ta 10.5 and 15.9.

### Checks

The energies give a second estimate of each strain's stiffness, ε·Cε/|ε|², which owes nothing to the stresses. It can be much noisier, since the number of plane waves changes in steps with the cell, and so is only a check against gross errors. The sag is the work done on a cell, by the trapezoid rule, less its rise in energy, as a mean over the two signs. It is near zero if the response is linear, and large if the atoms or electrons fell into another state.

| strain | stiffness from the stresses (GPa) | from the energies (GPa) | mean sag (meV/atom) | largest shift of an atom (mÅ) | largest stress that the fit misses (GPa) |
| --- | --- | --- | --- | --- | --- |
| 1 | 124.6 | 124.7 | 0.000 | 28.3 | 0.002 |
| 2 | 134.1 | 134.4 | -0.001 | 43.5 | 0.004 |
| 3 | 145.9 | 145.4 | 0.002 | 34.7 | 0.002 |
| 4 | 55.7 | 56.1 | -0.004 | 30.3 | 0.003 |
| 5 | 37.2 | 36.9 | 0.003 | 65.9 | 0.002 |
| 6 | 47.3 | 47.2 | 0.000 | 35.1 | 0.002 |

To test the k-mesh, strain 1's relaxed cells were calculated again on a 4×4×3 mesh, without relaxing further. Less the offset, the stress came out, in GPa, as:

```
strain 1          1.2351 0.4157 0.5234 -0.0276 -0.0217 0.0384
strain 1 reversed -1.2560 -0.3846 -0.4959 0.0218 0.0276 -0.0153
```

Divided by the strain's smallest component, 1%, the change in half their difference moves a constant by at most 0.06 GPa.

To test the strain's size, strain 6 was repeated at half of it.

For ε₆ = 0.75%, the points were:

```
point 1
DAV:  23    -0.405580321603E+03   -0.47544E-06   -0.19736E-06  3176   0.107E-02
   1 F= -.40558032E+03 E0= -.40558032E+03  d E =-.351514E-68  mag=     2.0000
  in kB      -4.23579    -2.17101    -2.85948   -10.24515     0.53544     0.59194
  largest force 314.3 meV/Å
point 2
DAV:  10    -0.405584193049E+03    0.21027E-06   -0.17736E-06  3392   0.149E-02
   1 F= -.40558419E+03 E0= -.40558419E+03  d E =-.190977E-11  mag=     2.0000
  in kB      -2.93591    -3.78671    -3.14850    -2.79069     0.31906    -0.48188
  largest force 32.5 meV/Å
point 3
DAV:  10    -0.405583707529E+03   -0.12996E-05   -0.49019E-06  4432   0.198E-02
   1 F= -.40558371E+03 E0= -.40558371E+03  d E =-.705519E-53  mag=     2.0000
  in kB      -2.17975    -1.99560    -2.09365    -2.30442     0.28815     0.55054
  largest force 80.1 meV/Å
point 4
DAV:  10    -0.405585425518E+03   -0.24931E-06   -0.27759E-06  3984   0.141E-02
   1 F= -.40558543E+03 E0= -.40558543E+03  d E =-.821205E-45  mag=     2.0000
  in kB      -2.46742    -3.00369    -2.89661    -3.38067     0.17133    -0.13956
  largest force 7.7 meV/Å
point 5
DAV:  14    -0.405585678038E+03   -0.16131E-07   -0.56419E-08  2720   0.176E-03
   1 F= -.40558568E+03 E0= -.40558568E+03  d E =-.835132E-39  mag=     2.0000
  in kB      -2.55489    -2.68742    -2.79050    -3.75894     0.28671     0.22981
  largest force 6.6 meV/Å
point 6
DAV:  14    -0.405585704699E+03   -0.49804E-08   -0.29222E-08  2720   0.111E-03
   1 F= -.40558570E+03 E0= -.40558570E+03  d E =-.227601E-36  mag=     2.0000
  in kB      -2.69031    -2.69416    -2.72941    -3.74486     0.29571     0.15082
  largest force 4.1 meV/Å
point 7
DAV:  14    -0.405585713641E+03    0.16917E-08   -0.10784E-08  2666   0.692E-04
   1 F= -.40558571E+03 E0= -.40558571E+03  d E =-.108901E-35  mag=     2.0000
  in kB      -2.60349    -2.70036    -2.72859    -3.70854     0.27943     0.16619
  largest force 1.2 meV/Å
point 8
DAV:  14    -0.405585713641E+03   -0.12369E-09   -0.17008E-10  2576   0.970E-05
   1 F= -.40558571E+03 E0= -.40558571E+03  d E =-.183659E-35  mag=     2.0000
  in kB      -2.60322    -2.70029    -2.72843    -3.70846     0.27948     0.16634
  largest force 1.2 meV/Å
```

For ε₆ = −0.75%, the points were:

```
point 1
DAV:  23    -0.405580684602E+03   -0.88391E-06   -0.25176E-06  3376   0.908E-03
   1 F= -.40558068E+03 E0= -.40558068E+03  d E =-.310512E-13  mag=     2.0000
  in kB      -0.48146    -2.66262    -2.11877     9.89792    -0.48214    -0.85634
  largest force 323.3 meV/Å
point 2
DAV:  10    -0.405584339274E+03   -0.44309E-06   -0.35389E-06  4256   0.154E-02
   1 F= -.40558434E+03 E0= -.40558434E+03  d E =-.217834E-52  mag=     2.0000
  in kB      -2.83894    -1.48413    -2.22858     2.59450     0.03557     0.18874
  largest force 43.3 meV/Å
point 3
DAV:  10    -0.405583350713E+03   -0.67873E-06   -0.92065E-06  5704   0.210E-02
   1 F= -.40558335E+03 E0= -.40558335E+03  d E =-.408567E-46  mag=     2.0000
  in kB      -1.42448    -2.40465    -2.62467     1.76339    -0.22033     0.04341
  largest force 91.7 meV/Å
point 4
DAV:  10    -0.405585895019E+03   -0.17541E-06   -0.30793E-06  3928   0.150E-02
   1 F= -.40558590E+03 E0= -.40558590E+03  d E =-.949286E-44  mag=     2.0000
  in kB      -2.22864    -1.86370    -2.01018     3.09941    -0.09484    -0.11948
  largest force 11.7 meV/Å
point 5
DAV:  14    -0.405586104803E+03   -0.77853E-08   -0.34264E-08  2720   0.138E-03
   1 F= -.40558610E+03 E0= -.40558610E+03  d E =-.577022E-42  mag=     2.0000
  in kB      -2.20940    -2.19456    -2.20913     3.50079    -0.14355    -0.31748
  largest force 6.2 meV/Å
point 6
DAV:  14    -0.405586122412E+03   -0.21828E-09   -0.21941E-08  2720   0.967E-04
   1 F= -.40558612E+03 E0= -.40558612E+03  d E =-.528676E-41  mag=     2.0000
  in kB      -2.25960    -2.29378    -2.32143     3.46827    -0.17479    -0.29542
  largest force 3.0 meV/Å
point 7
DAV:  14    -0.405586132409E+03   -0.28158E-08   -0.11454E-08  2666   0.706E-04
   1 F= -.40558613E+03 E0= -.40558613E+03  d E =-.677965E-41  mag=     2.0000
  in kB      -2.20660    -2.21770    -2.26379     3.41760    -0.17816    -0.30489
  largest force 2.0 meV/Å
point 8
DAV:  14    -0.405586132412E+03   -0.15098E-08   -0.15373E-10  2612   0.109E-04
   1 F= -.40558613E+03 E0= -.40558613E+03  d E =-.810853E-41  mag=     2.0000
  in kB      -2.20737    -2.21837    -2.26452     3.41732    -0.17836    -0.30513
  largest force 2.0 meV/Å
```

Less the offset, the relaxed stress is 0.027 0.036 0.039 -0.028 -0.017 0.371 GPa, and the opposite strain's -0.013 -0.012 -0.007 0.018 0.031 -0.342. Half their difference is 0.020 0.024 0.023 -0.023 -0.024 0.356 GPa. Doubled, that is 0.040 0.048 0.046 -0.046 -0.047 0.713 GPa, against the whole strain's 0.040 0.048 0.048 -0.045 -0.044 0.709. The difference has a part of 0.0006 GPa that is common to the three normal stresses, and at most 0.0033 GPa besides. The first is read as noise in the pressure, which any strain would have, and over a normal strain of 1% it is 0.06 GPa in a constant. The second holds noise as well as any curvature, and over the whole strain's smallest component, 1.5%, it is 0.22 GPa.

### The tensor

A least-squares fit of a tensor with the crystal's symmetry to all these stresses has 15 to spare. It leaves at most 0.38 GPa unexplained in a constant, and a standard deviation of 0.19 GPa. With the atoms relaxed it is, in GPa:

```
   124.6     39.9     51.2     -2.6     -2.4      2.7
    39.9    134.1     47.4     -9.7     -3.8      3.1
    51.2     47.4    145.9    -22.4    -17.9      3.2
    -2.6     -9.7    -22.4     55.7     11.0     -2.8
    -2.4     -3.8    -17.9     11.0     37.2     -3.0
     2.7      3.1      3.2     -2.8     -3.0     47.3
```

With the atoms clamped it is:

```
   350.0    126.3    106.7     -9.2      5.4     25.1
   126.3    341.8    124.1    -14.9     -4.4     -3.2
   106.7    124.1    360.2     18.5    -24.6      5.0
    -9.2    -14.9     18.5    139.0      4.7     -6.8
     5.4     -4.4    -24.6      4.7    116.1     -9.7
    25.1     -3.2      5.0     -6.8     -9.7    134.3
```

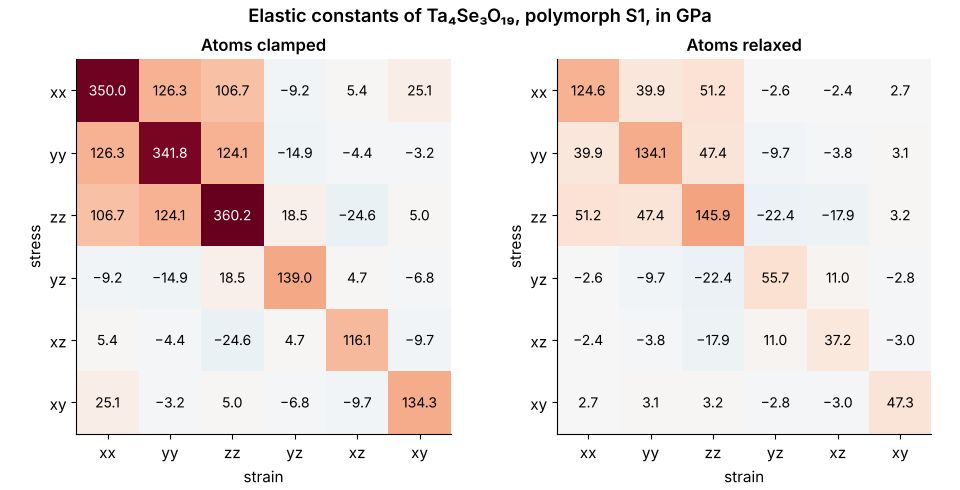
The elastic constants of polymorph S1 in GPa, with the atoms carried along by the strain (left) and after they relax (right). The atoms' own relaxation lowers the six diagonal constants by 60 to 68%.

The error bar of a constant is taken as the root of the summed squares of the fit's scatter, the change with the mesh and the change with the size of the strain, which is √(0.19² + 0.06² + 0.22²) = 0.30 GPa. A constant with an index of 1, 2 or 3 also has the noise in the pressure, which makes √(0.30² + 0.06²) = 0.30 GPa. It covers those alone, as far as the runs here test them. It leaves out the cutoff, the Fourier grids, the limit on forces, the stress left in the unstrained cell, the functional's error and the effect of temperature.

A crystal is mechanically stable if every strain costs energy, which needs all six eigenvalues to be positive in Kelvin's form, where each shear's row and column is multiplied by √2. They are 60.1, 74.3, 92.7, 94.4, 123.1 and 240.4 GPa. It is mechanically stable, since the tensor's least eigenvalue is 60.1 GPa, for a strain in the proportions ε₁ = −0.15, ε₂ = −0.08, ε₃ = 0.28, ε₄ = −0.22, ε₅ = 1, ε₆ = 0.12. This tests uniform strains only. The atoms relax within each strained cell's own size and symmetry, so an unstable vibration need not show.

### A polycrystal's moduli

The compliance is the tensor's inverse. In 1/TPa it is:

```
    9.88    -1.94    -3.08    -0.97    -0.79    -0.33
   -1.94     8.83    -2.14     0.66    -0.48    -0.32
   -3.08    -2.14     9.45     2.62     3.36     0.04
   -0.97     0.66     2.62    20.04    -4.61     0.74
   -0.79    -0.48     3.36    -4.61    29.87     1.46
   -0.33    -0.32     0.04     0.74     1.46    21.32
```

Voigt's bound gives every grain the same strain. With A = C₁₁ + C₂₂ + C₃₃ = 404.6, B = C₁₂ + C₁₃ + C₂₃ = 138.5 and D = C₄₄ + C₅₅ + C₆₆ = 140.2 GPa, the bulk modulus is (A + 2B)/9 = 75.7 GPa and the shear modulus (A − B + 3D)/15 = 45.8 GPa. Reuss's bound gives every grain the same stress. The same sums of the compliance are A′ = 28.16, B′ = -7.16 and D′ = 71.23 per TPa, so the bulk modulus is 1/(A′ + 2B′) = 72.2 GPa and the shear modulus 15/(4A′ − 4B′ + 3D′) = 42.3 GPa.

Hill's means of the two bounds are K = 74.0 GPa and G = 44.0 GPa. Young's modulus is then 9KG/(3K + G) = 110.2 GPa, and Poisson's ratio (3K − 2G)/(6K + 2G) = 0.252. The universal index of anisotropy comes from the ratios of the bounds, as 5 × 45.772/42.259 + 75.740/72.222 − 6 = 0.46, where an isotropic solid has 0.

Pugh's ratio K/G is 1.68. The larger it is, the more easily the crystal shears for its resistance to compression.

### How it depends on direction

Written with four indices, C_ijkl is the entry of Voigt's matrix, and S_ijkl is that of the compliance above, halved for each of its two pairs of indices that is a shear. Along a unit vector n, Young's modulus is 1/(S_ijkl n_i n_j n_k n_l), and the linear compressibility, by which a pressure shortens that direction, is S_ijkk n_i n_j. The shear modulus and Poisson's ratio also depend on a second direction at right angles, so the table has their ranges. The squares of the three sound speeds are the eigenvalues of C_ijkl n_j n_l over the density. The directions are those of the conventional cell.

| direction | Young's modulus (GPa) | linear compressibility (1/TPa) | shear modulus (GPa) | Poisson's ratio | sound speeds (km/s) |
| --- | --- | --- | --- | --- | --- |
| [1 0 0] | 101.2 | 4.87 | 33.2 to 47.4 | 0.18 to 0.33 | 2.48, 2.85, 4.60 |
| [0 1 0] | 116.5 | 4.53 | 45.1 to 54.8 | 0.20 to 0.27 | 2.77, 3.16, 4.88 |
| [0 0 1] | 94.1 | 4.94 | 31.1 to 60.1 | 0.22 to 0.31 | 2.30, 3.19, 4.64 |
| [1 1 0] | 110.6 | 4.56 | 40.9 to 47.8 | 0.19 to 0.31 | 2.72, 2.99, 4.79 |
| [1 −1 0] | 109.2 | 5.05 | 36.9 to 45.2 | 0.15 to 0.30 | 2.58, 2.81, 4.66 |
| [1 0 1] | 86.1 | 5.80 | 37.4 to 46.1 | 0.14 to 0.37 | 2.52, 2.88, 4.34 |
| [1 0 −1] | 96.7 | 3.99 | 35.8 to 56.1 | 0.18 to 0.44 | 2.48, 3.07, 4.87 |
| [0 1 1] | 102.4 | 5.85 | 36.6 to 43.4 | 0.09 to 0.31 | 2.54, 2.72, 4.51 |
| [0 1 −1] | 176.6 | 2.90 | 33.8 to 43.3 | 0.16 to 0.33 | 2.44, 2.72, 5.80 |
| [1 1 1] | 105.0 | 5.79 | 37.4 to 40.3 | 0.06 to 0.33 | 2.54, 2.64, 4.57 |
| [1 1 −1] | 118.1 | 3.17 | 42.9 to 48.5 | 0.14 to 0.49 | 2.72, 2.87, 5.36 |
| [1 −1 1] | 92.3 | 4.48 | 40.3 to 52.9 | 0.14 to 0.44 | 2.63, 2.96, 4.91 |
| [1 −1 −1] | 96.1 | 5.31 | 36.3 to 48.1 | 0.14 to 0.35 | 2.52, 2.90, 4.47 |

Over all directions, given as Cartesian unit vectors, Young's modulus runs from 80.4 GPa along (0.56, -0.02, 0.83) to 180.4 GPa along (-0.31, -0.53, 0.79), and the linear compressibility runs from 2.80 per TPa along (-0.45, -0.51, 0.74) to 5.93 per TPa along (0.51, 0.53, 0.67). The shear modulus runs from 30.2 to 60.4 GPa, and Poisson's ratio from 0.06 to 0.49.

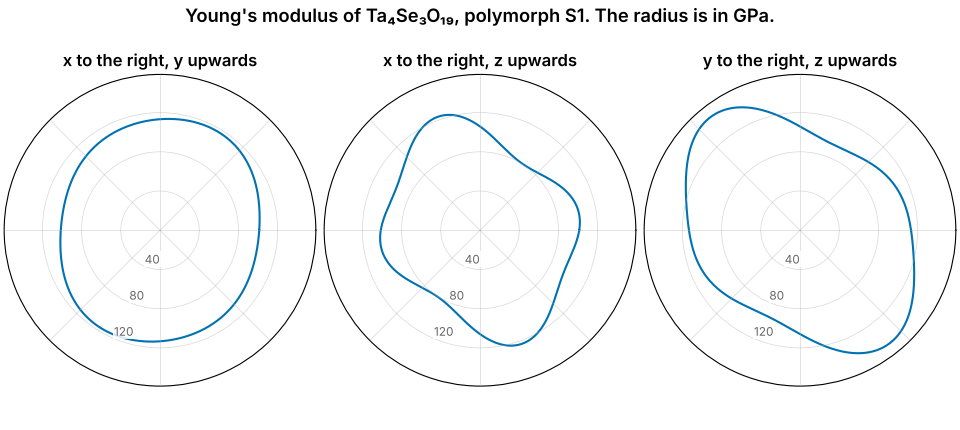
Young's modulus of polymorph S1 along each direction in the three Cartesian planes. An isotropic solid would give three equal circles. Over all directions, in these planes or not, it runs from 80.4 to 180.4 GPa.

### Sound and the Debye temperature

With the standard atomic masses, the cell's 1264.69 u in 355.45 Å³ make a density ρ of 5.908 g/cm³. In a polycrystal the longitudinal speed is √((K + 4G/3)/ρ) = 4.739 km/s and the transverse √(G/ρ) = 2.729 km/s. With these as v_l and v_t, Debye's mean speed is v = [(2/v_t³ + 1/v_l³)/3]^(−1/3) = 3.031 km/s. Averaging the single crystal's own 1/v³ over directions gives 3.002 km/s instead. With 26 atoms in the cell, Debye's wave number is k_D = (6π² N/V)^(1/3) = 1.6301 per Å, and the Debye temperature is ħ k_D v/k_B = 377 K. It governs the lattice's heat capacity at low temperatures, and ignores the optical branches.

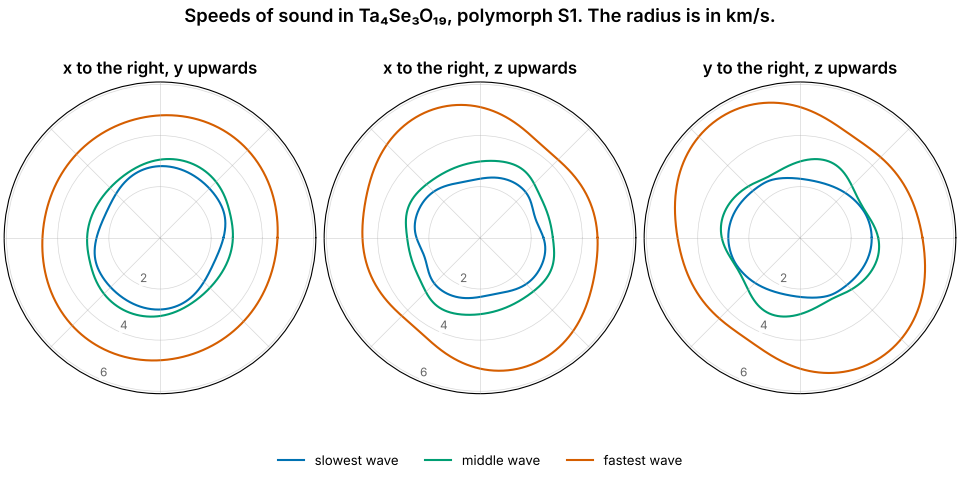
The phase speeds of the three sound waves of polymorph S1 along each direction in the three Cartesian planes. In these planes the slowest falls to 2.27 km/s, and the fastest reaches 5.64 km/s.

For error bars, the working above was repeated on 1,000 tensors. In each, every independent constant was shifted by a Gaussian draw with a standard deviation of 0.30 GPa. The noise in the pressure, 0.06 GPa, was drawn once for all the constants whose indices are both at most 3, and separately for each that has one such index. Half the range that holds the middle 68% of the results gives K = 74.0 ± 0.1 GPa, G = 44.0 ± 0.1 GPa, a Young's modulus of 110.2 ± 0.3 GPa, a Poisson's ratio of 0.252 ± 0.001, a longitudinal speed of 4.739 ± 0.004 km/s, a transverse speed of 2.729 ± 0.004 km/s and a Debye temperature of 377 ± 1 K. These leave out the uncertainty of Hill's mean itself, which the bounds put within ±1.8 GPa for K and ±1.8 GPa for G.

### Films

A film that is held to a substrate has an equal strain e in its plane and no stress on its faces. Its energy per volume is M e², where M is the plane's biaxial modulus, and its strain along the normal is proportional to e. The tensor gives these for the low-index planes:

| plane | biaxial modulus (GPa) | normal strain over e | energy at a misfit of 2% (meV/atom) |
| --- | --- | --- | --- |
| (1 0 0) | 164.6 | -0.69 | 5.6 |
| (0 1 0) | 143.9 | -0.60 | 4.9 |
| (0 0 1) | 135.4 | -0.70 | 4.6 |
| (1 1 0) | 136.3 | -0.66 | 4.7 |
| (1 0 1) | 133.1 | -0.86 | 4.5 |
| (1 0 −1) | 131.1 | -0.81 | 4.5 |
| (1 −1 0) | 152.6 | -0.66 | 5.2 |
| (0 1 1) | 180.4 | -0.61 | 6.2 |
| (0 1 −1) | 143.2 | -0.49 | 4.9 |
| (1 1 1) | 180.3 | -0.63 | 6.2 |
| (1 1 −1) | 134.6 | -0.53 | 4.6 |
| (1 −1 1) | 137.5 | -0.69 | 4.7 |
| (1 −1 −1) | 169.8 | -0.66 | 5.8 |

### How far to trust it

These are the constants of a perfect crystal at 0 K without vibrations. Warming usually softens a crystal, and pores soften a polycrystal much more. No error bar here covers the functional's own error. The cell has no centre of inversion, so a strain may polarise it. These constants are at zero electric field, and the sound speeds leave out the stiffening that such a polarisation would bring.

## Compression and biaxial strain of Ta4Se3O19, polymorph S1

The elastic constants hold for small strains. These calculations go further, to see how the crystal stiffens under pressure, which of its bonds give way, and what it would cost to hold it to a substrate. They also follow its gap.

### The set-up

The settings and the unstrained structure are those of the elastic constants: VASP with plane waves up to 600 eV and r²SCAN+rVV10, in a cell of 26 atoms with a 3×3×2 k-mesh. There is no spin–orbit coupling. The spins are parallel, since no other order had been established for this structure in a cell of this size. Normal stresses first have the finite basis's offset taken off, which the strained cells put at 0.234 GPa, with tension positive, times the unstrained volume over the cell's own. The unstrained cell keeps a stress of 0.012 0.017 0.019 -0.004 0.014 0.018 GPa, with tension positive and in the order xx, yy, zz, yz, xz, xy. All pressures, stresses and energies here are counted from the unstrained cell's. A gap is the least over the k-mesh and the two k-points at which an earlier k-mesh had its band edges, so an edge that moved elsewhere, or to another k-point that was equivalent before the strain, would be missed. The k-points are in the calculated cell's reciprocal vectors. A relaxation starts from a guess in the open learned potential PET-OMat, as far as that stays near the start, and DFT takes it to forces under 10 meV/Å, or 20 after eight points. One that doesn't get there may end by repeating its best geometry. For each point the listings have VASP's last cycle, its energy in eV and its stress, and then the largest force. The stress is in kbar, in the order xx, yy, zz, xy, yz, zx, and is positive in compression, so a tenth of the mean of the first three is a pressure in GPa. The unstrained cell's last point was:

```
DAV:  14    -0.405588887584E+03   -0.14552E-09   -0.16108E-10  2594   0.966E-05
   1 F= -.40558889E+03 E0= -.40558889E+03  d E =-.681411E-38  mag=     2.0000
  in kB      -2.46026    -2.50457    -2.52924    -0.18190     0.03715    -0.13640
```

The levels, in eV, are:

```
on the mesh  k = 0.3333 0.3333 0.0000  spin 1  highest filled 1.9099  lowest empty 5.6197
on the mesh  k = -0.3333 0.3333 0.0000  spin 2  highest filled 1.8808  lowest empty 4.7379
at an edge   k = 0.5000 0.5000 0.0000  spin 1  highest filled 1.9359  lowest empty 5.5793
at an edge   k = 0.5000 0.5000 0.0000  spin 2  highest filled 1.9245  lowest empty 4.7277
```

The gap is 4.7277 − 1.9359 = 2.7918 eV.

### Under pressure

At each pressure the cell and the atoms relax to the least enthalpy, E + PV. The cell keeps its atoms and whatever symmetry it has, so a transition that needs a larger or less symmetric one would not show. Space groups are those found within 0.01 Å.

At a target of -1.50 GPa the points were:

```
point 1
DAV:  23    -0.405588886260E+03   -0.10076E-05   -0.37576E-06  3840   0.103E-02
   1 F= -.40558889E+03 E0= -.40558889E+03  d E =-.116458E-59  mag=     2.0000
  in kB      -2.49445    -2.53673    -2.55829    -0.18284     0.03760    -0.13781
  largest force 2.5 meV/Å
point 2
DAV:   5    -0.405542977880E+03    0.71559E-08   -0.13400E-07  3200   0.188E-03
   1 F= -.40554298E+03 E0= -.40554298E+03  d E =-.164876E-32  mag=     2.0000
  in kB     -17.32819   -17.47949   -18.66649    -0.25821     0.63595     0.01889
  largest force 228.2 meV/Å
point 3
DAV:  14    -0.405532264061E+03   -0.33946E-06   -0.24986E-06  3680   0.109E-02
   1 F= -.40553226E+03 E0= -.40553226E+03  d E =-.378816E-18  mag=     2.0000
  in kB     -20.58820   -20.14851   -19.64437    -0.00072    -0.08319     0.11441
  largest force 213.1 meV/Å
point 4
DAV:  12    -0.405549461790E+03   -0.65051E-06   -0.16115E-06  3488   0.117E-02
   1 F= -.40554946E+03 E0= -.40554946E+03  d E =-.204656E-16  mag=     2.0000
  in kB     -17.32940   -17.30052   -17.23641    -0.20047     0.16144    -0.37009
  largest force 49.8 meV/Å
point 5
DAV:  10    -0.405553260277E+03   -0.37882E-07   -0.52207E-06  4752   0.198E-02
   1 F= -.40555326E+03 E0= -.40555326E+03  d E =-.563224E-16  mag=     2.0000
  in kB     -17.39299   -17.25046   -17.19928    -0.23193     0.03579    -0.01889
  largest force 20.5 meV/Å
point 6
DAV:   9    -0.405553648790E+03   -0.54335E-06   -0.36920E-06  3912   0.123E-02
   1 F= -.40555365E+03 E0= -.40555365E+03  d E =-.232118E-14  mag=     2.0000
  in kB     -17.34344   -17.51757   -17.47347    -0.24267     0.00907    -0.20007
  largest force 12.7 meV/Å
point 7
DAV:   9    -0.405553080982E+03    0.92208E-06   -0.43318E-06  4624   0.104E-02
   1 F= -.40555308E+03 E0= -.40555308E+03  d E =-.616845E-14  mag=     2.0000
  in kB     -17.43278   -17.48574   -17.48904    -0.14746     0.02533    -0.18295
  largest force 4.2 meV/Å
```

The last point's cell, positions and forces are:

```
  volume of cell :      362.90
      direct lattice vectors                 reciprocal lattice vectors
     7.143724192 -0.002285266  0.008891680     0.139938301 -0.069631944  0.018021838
     3.188501117  6.411766069  0.014998932     0.000108490  0.156019414 -0.047063531
     0.168881651  2.390757105  7.925942627    -0.000157194 -0.000217132  0.126236803

 POSITION                                       TOTAL-FORCE (eV/Angst)
 -----------------------------------------------------------------------------------
      2.18690      0.91184      1.45539        -0.000510     -0.000850     -0.000434
      6.84490      1.25369      0.82406         0.001415      0.000159     -0.000641
      7.54998      8.69156      7.87015        -0.000579     -0.000823      0.000086
      6.74190      7.91435      5.35992         0.001943      0.000746     -0.000895
      5.23578      4.65918      0.99808        -0.000325     -0.000740      0.002127
      2.25903      3.49398      4.39933        -0.000765      0.001651      0.001521
      1.68253      2.60952      6.83783        -0.000390     -0.002578      0.000419
      6.02897      2.60928      5.63872         0.000591      0.000351     -0.000835
      8.94983      6.24939      4.98451        -0.000351     -0.000447     -0.000131
      2.77607      7.37892      7.57317        -0.000310      0.000469      0.000503
      7.64598      6.64780      2.64771         0.000169      0.000273      0.001208
      3.64931      4.90687      6.42704        -0.000640     -0.000279     -0.000365
      5.97380      2.60952      3.06286        -0.003436      0.002384      0.000541
      4.35157      2.34271      0.98672         0.000512     -0.000076     -0.001662
      6.85320      4.71374      4.42450         0.000016      0.000082      0.000573
      4.62341      5.59746      6.23969         0.001081     -0.000295      0.000442
      7.38582      5.98790      7.34985         0.000414      0.001802     -0.001138
      3.04122      5.46242      2.43633         0.000448     -0.000414     -0.000489
      7.87396      3.96882      2.01460         0.000556     -0.000824      0.000207
      5.55015      3.61871      4.35041         0.000794     -0.000953     -0.000185
      1.93662      2.03008      5.28384         0.000447     -0.000030     -0.001362
      3.81715      0.80636      1.21599        -0.000451     -0.000010      0.000697
      6.41156      3.12053      1.12139        -0.000232      0.000570     -0.000313
      3.81738      5.97296      0.73114         0.000179     -0.001119     -0.000201
      8.62034      5.01570      3.44393        -0.001351     -0.000766     -0.000915
      8.37044      7.30267      6.40886         0.000774      0.001718      0.001244
 -----------------------------------------------------------------------------------
    total drift:                                0.002486     -0.000825      0.000003
```

The levels, in eV, are:

```
on the mesh  k = 0.3333 0.3333 0.0000  spin 1  highest filled 1.7132  lowest empty 5.3703
on the mesh  k = 0.3333 0.3333 0.0000  spin 2  highest filled 1.6926  lowest empty 4.5581
at an edge   k = 0.5000 0.5000 0.0000  spin 1  highest filled 1.7376  lowest empty 5.3271
at an edge   k = 0.5000 0.5000 0.0000  spin 2  highest filled 1.7298  lowest empty 4.5488
```

The gap is 4.5488 − 1.7376 = 2.8112 eV.

At a target of 1.50 GPa the points were:

```
point 1
DAV:  23    -0.405118768531E+03   -0.10743E-05   -0.11574E-06  3200   0.929E-03
   1 F= -.40511877E+03 E0= -.40511877E+03  d E =-.125942E-70  mag=     2.0000
  in kB      19.60216    -3.65308    11.14948    -5.58358    -4.68631    -2.29983
  largest force 3533.5 meV/Å
point 2
DAV:  12    -0.405358478046E+03   -0.92406E-06   -0.41612E-06  4896   0.182E-02
   1 F= -.40535848E+03 E0= -.40535848E+03  d E =-.277687E-15  mag=     2.0000
  in kB      12.28553    10.96807    11.18598    -0.95614    -1.03792     0.22388
  largest force 337.5 meV/Å
point 3
DAV:  12    -0.405413840176E+03   -0.11569E-05   -0.25964E-06  4376   0.136E-02
   1 F= -.40541384E+03 E0= -.40541384E+03  d E =-.381620E-49  mag=     2.0000
  in kB       4.99514     0.54077     8.63449    -4.54349     0.51702     0.24803
  largest force 1513.2 meV/Å
point 4
DAV:  11    -0.405459331912E+03   -0.35856E-06   -0.12369E-05  5704   0.166E-02
   1 F= -.40545933E+03 E0= -.40545933E+03  d E =-.977801E-38  mag=     2.0000
  in kB       8.38459     7.02004    11.50710    -0.86896     0.79307     0.49001
  largest force 619.7 meV/Å
point 5
DAV:  13    -0.405501687285E+03   -0.90356E-06   -0.21119E-06  3608   0.119E-02
   1 F= -.40550169E+03 E0= -.40550169E+03  d E =-.221049E-52  mag=     2.0000
  in kB       7.99910     1.54761     9.92314    -1.20363     1.71015    -1.50494
  largest force 675.7 meV/Å
point 6
DAV:  12    -0.405446380158E+03   -0.46050E-06   -0.45335E-06  4544   0.151E-02
   1 F= -.40544638E+03 E0= -.40544638E+03  d E =-.516241E-13  mag=     2.0000
  in kB      14.72907     9.16994    15.65418    -5.62968    -2.27740    -1.09216
  largest force 2858.0 meV/Å
point 7
DAV:  13    -0.405477307027E+03   -0.10846E-06   -0.80559E-07  2984   0.818E-03
   1 F= -.40547731E+03 E0= -.40547731E+03  d E =-.126076E-32  mag=     2.0000
  in kB      22.90474    24.99903    15.45821     5.51597    -2.14091     0.53997
  largest force 2008.3 meV/Å
point 8
DAV:  11    -0.405515968756E+03    0.43508E-06   -0.60960E-06  4320   0.145E-02
   1 F= -.40551597E+03 E0= -.40551597E+03  d E =-.447966E-43  mag=     2.0000
  in kB      11.38682     6.98431    12.22757    -0.20214     0.88812    -0.35082
  largest force 181.8 meV/Å
point 9
DAV:  10    -0.405520629058E+03   -0.50146E-06   -0.99205E-07  3344   0.104E-02
   1 F= -.40552063E+03 E0= -.40552063E+03  d E =-.279448E-44  mag=     2.0000
  in kB      12.73276     9.86731    12.94995     0.09675     0.20739     0.07308
  largest force 156.2 meV/Å
point 10
DAV:  10    -0.405525078249E+03   -0.79860E-06   -0.20299E-06  3864   0.107E-02
   1 F= -.40552508E+03 E0= -.40552508E+03  d E =-.867279E-48  mag=     2.0000
  in kB      13.21588    11.00134    13.32268    -0.48751    -0.53259     0.42410
  largest force 231.3 meV/Å
point 11
DAV:  10    -0.405531255478E+03   -0.11372E-05   -0.65069E-06  4968   0.138E-02
   1 F= -.40553126E+03 E0= -.40553126E+03  d E =-.625833E-55  mag=     2.0000
  in kB      13.43926    11.95255    13.08207    -0.58932    -0.75240     0.38309
  largest force 341.4 meV/Å
point 12
DAV:  10    -0.405536561872E+03   -0.10187E-05   -0.11930E-05  5704   0.171E-02
   1 F= -.40553656E+03 E0= -.40553656E+03  d E =-.207587E-11  mag=     2.0000
  in kB      12.26582    11.74265    13.06201    -1.69559    -0.98284     0.39731
  largest force 580.3 meV/Å
point 13
DAV:  11    -0.405543079400E+03   -0.94350E-06   -0.50004E-06  4768   0.156E-02
   1 F= -.40554308E+03 E0= -.40554308E+03  d E =-.841103E-15  mag=     2.0000
  in kB      10.93282    11.29600    10.54141    -0.19673     0.33179    -0.61322
  largest force 277.9 meV/Å
point 14
DAV:  11    -0.405542742080E+03   -0.67940E-06   -0.28662E-06  4256   0.110E-02
   1 F= -.40554274E+03 E0= -.40554274E+03  d E =-.697450E-67  mag=     2.0000
  in kB      13.99068    13.50931    13.02748    -1.09099    -0.98732    -0.65953
  largest force 604.2 meV/Å
point 15
DAV:  10    -0.405538894297E+03   -0.56326E-06   -0.48780E-06  4480   0.192E-02
   1 F= -.40553889E+03 E0= -.40553889E+03  d E =-.552583E-13  mag=     2.0000
  in kB      15.80244    14.72996    14.39353     0.29154    -1.37281    -0.35730
  largest force 477.3 meV/Å
point 16
DAV:  11    -0.405549352720E+03    0.17879E-06   -0.51979E-06  4272   0.112E-02
   1 F= -.40554935E+03 E0= -.40554935E+03  d E =-.373094E-16  mag=     2.0000
  in kB      13.05272    12.98449    12.50148    -0.54320    -0.26429    -0.41227
  largest force 113.2 meV/Å
point 17
DAV:   8    -0.405549868505E+03   -0.80789E-06   -0.12787E-05  5960   0.237E-02
   1 F= -.40554987E+03 E0= -.40554987E+03  d E =-.136917E-16  mag=     2.0000
  in kB      13.02981    12.80144    13.12392    -0.88817    -0.08487    -0.05449
  largest force 114.4 meV/Å
point 18
DAV:   9    -0.405552457431E+03   -0.89448E-06   -0.60252E-06  4824   0.138E-02
   1 F= -.40555246E+03 E0= -.40555246E+03  d E =-.240292E-17  mag=     2.0000
  in kB      13.15256    12.58680    13.12098    -0.33092    -0.21019     0.13284
  largest force 62.3 meV/Å
point 19
DAV:   9    -0.405554384609E+03   -0.13303E-06   -0.91247E-06  4736   0.159E-02
   1 F= -.40555438E+03 E0= -.40555438E+03  d E =-.771150E-67  mag=     2.0000
  in kB      12.41633    12.39554    12.35300    -0.62285     0.07695     0.19274
  largest force 94.2 meV/Å
point 20
DAV:   8    -0.405555288937E+03    0.41777E-06   -0.10337E-05  5048   0.232E-02
   1 F= -.40555529E+03 E0= -.40555529E+03  d E =-.625437E-67  mag=     2.0000
  in kB      13.01665    13.01022    12.40893    -0.00313    -0.36838    -0.13725
  largest force 62.1 meV/Å
point 21
DAV:   8    -0.405555310043E+03   -0.13754E-06   -0.97988E-06  5560   0.212E-02
   1 F= -.40555531E+03 E0= -.40555531E+03  d E =-.474455E-18  mag=     2.0000
  in kB      12.80499    13.07798    12.66070    -0.01429    -0.32664    -0.22957
  largest force 47.6 meV/Å
point 22
DAV:  10    -0.405554050749E+03   -0.87020E-07   -0.59468E-06  4760   0.122E-02
   1 F= -.40555405E+03 E0= -.40555405E+03  d E =-.234990E-15  mag=     2.0000
  in kB      13.05295    12.87044    12.28799     0.21770     0.08502    -0.47441
  largest force 146.8 meV/Å
point 23
DAV:   8    -0.405554807025E+03   -0.44826E-06   -0.79152E-06  4744   0.171E-02
   1 F= -.40555481E+03 E0= -.40555481E+03  d E =-.119376E-16  mag=     2.0000
  in kB      12.28670    12.49706    12.63831    -0.33831     0.10038    -0.15680
  largest force 40.8 meV/Å
point 24
DAV:  10    -0.405555158973E+03    0.88521E-06   -0.58951E-06  4632   0.114E-02
   1 F= -.40555516E+03 E0= -.40555516E+03  d E =-.422616E-66  mag=     2.0000
  in kB      12.47898    12.40511    12.55475    -0.41208     0.03916     0.08500
  largest force 86.2 meV/Å
point 25
DAV:   9    -0.405555460080E+03   -0.98714E-06   -0.74232E-06  4768   0.146E-02
   1 F= -.40555546E+03 E0= -.40555546E+03  d E =-.370366E-17  mag=     2.0000
  in kB      12.72136    12.58845    12.46297    -0.17256    -0.03145    -0.09429
  largest force 21.5 meV/Å
point 26
DAV:   7    -0.405555527945E+03   -0.79500E-06   -0.80666E-06  4704   0.143E-02
   1 F= -.40555553E+03 E0= -.40555553E+03  d E =-.814525E-17  mag=     2.0000
  in kB      12.71938    12.55690    12.44297    -0.08352     0.02450    -0.12241
  largest force 32.0 meV/Å
point 27
DAV:   7    -0.405555499560E+03   -0.48767E-06   -0.33055E-06  3520   0.104E-02
   1 F= -.40555550E+03 E0= -.40555550E+03  d E =-.103344E-16  mag=     2.0000
  in kB      12.54058    12.48821    12.44519    -0.15580     0.03482    -0.15184
  largest force 8.7 meV/Å
```

The last point's cell, positions and forces are:

```
  volume of cell :      348.15
      direct lattice vectors                 reciprocal lattice vectors
     7.039658386  0.004217536 -0.012884498     0.142128461 -0.070691830  0.018445978
     3.147636217  6.324266623 -0.015976957    -0.000180983  0.158092102 -0.047134360
     0.144779641  2.331160686  7.818328037     0.000233856  0.000206566  0.127838663

 POSITION                                       TOTAL-FORCE (eV/Angst)
 -----------------------------------------------------------------------------------
      2.10640      0.97559      1.43400         0.000131     -0.000213      0.000073
      6.65969      1.20467      0.74959         0.000252     -0.000575      0.000461
      7.38948      8.58417      7.70792        -0.000097      0.000072     -0.000081
      6.60208      7.72115      5.19507        -0.003418      0.001560      0.001487
      5.22114      4.64050      1.01207        -0.000524      0.000609      0.000214
      2.21852      3.40674      4.31750        -0.000110     -0.003329      0.002105
      1.62270      2.51679      6.72372         0.000674      0.000663     -0.001479
      5.89702      2.60581      5.58222        -0.000158     -0.002239      0.002391
      8.87929      6.17389      4.87741        -0.000613      0.000728      0.000531
      2.71191      7.19303      7.47858        -0.000900      0.000636     -0.000623
      7.51990      6.57479      2.58105        -0.000130      0.000126      0.000101
      3.57937      4.76887      6.32639        -0.005998     -0.006184      0.000773
      5.98313      2.51300      3.01989         0.000854     -0.000755     -0.001306
      4.25722      2.38644      0.99508        -0.000535      0.000442     -0.000940
      6.73646      4.67489      4.32619         0.003911      0.001541      0.001561
      4.54065      5.47416      6.12996         0.006252      0.005342     -0.000541
      7.24073      5.84222      7.17083         0.001935      0.001405     -0.000131
      3.05568      5.40541      2.42843         0.000882      0.000251     -0.000782
      7.82602      3.90604      1.91161         0.000284     -0.000270     -0.000109
      5.45691      3.55748      4.23868        -0.005301      0.001067     -0.000739
      1.84904      1.94090      5.16403         0.006401     -0.000266     -0.001354
      3.73399      0.84375      1.19733        -0.000808      0.000485     -0.000818
      6.33424      3.08080      1.06745         0.000913      0.000523     -0.002624
      3.76511      5.89495      0.69747        -0.000079      0.000125      0.001873
      8.51463      4.95123      3.36021        -0.001247      0.000140     -0.000153
      8.22480      7.19113      6.28337        -0.002569     -0.001882      0.000107
 -----------------------------------------------------------------------------------
    total drift:                               -0.000979      0.001993     -0.000448
```

The levels, in eV, are:

```
on the mesh  k = 0.3333 0.3333 0.0000  spin 1  highest filled 2.1119  lowest empty 5.8760
on the mesh  k = -0.3333 0.3333 0.0000  spin 2  highest filled 2.0750  lowest empty 4.9204
at an edge   k = 0.5000 0.5000 0.0000  spin 1  highest filled 2.1388  lowest empty 5.8401
at an edge   k = 0.5000 0.5000 0.0000  spin 2  highest filled 2.1231  lowest empty 4.9101
```

The gap is 4.9101 − 2.1388 = 2.7713 eV.

At a target of 4.00 GPa the points were:

```
point 1
DAV:  23    -0.404909952454E+03   -0.60422E-06   -0.19650E-06  3256   0.108E-02
   1 F= -.40490995E+03 E0= -.40490995E+03  d E =-.387873E-35  mag=     2.0000
  in kB      27.44859    -3.60834    19.74384    -1.81006    -0.96500    -2.61474
  largest force 3061.3 meV/Å
point 2
DAV:  12    -0.405150493096E+03   -0.47314E-06   -0.46798E-06  4712   0.176E-02
   1 F= -.40515049E+03 E0= -.40515049E+03  d E =-.136138E-16  mag=     2.0000
  in kB      36.06792    32.12324    35.14063    -1.35868     0.19061     0.29277
  largest force 590.8 meV/Å
point 3
DAV:  13    -0.405173480332E+03   -0.47332E-06   -0.10031E-06  3224   0.109E-02
   1 F= -.40517348E+03 E0= -.40517348E+03  d E =-.736969E-25  mag=     2.0000
  in kB      31.64371    19.72398    36.08907    -6.31717     1.52168     0.57685
  largest force 2692.7 meV/Å
point 4
DAV:  11    -0.405178357235E+03   -0.11560E-05   -0.83540E-06  4776   0.188E-02
   1 F= -.40517836E+03 E0= -.40517836E+03  d E =-.197475E-11  mag=     2.0000
  in kB      39.96016    39.11660    38.37115     0.28515    -0.83057     1.13693
  largest force 292.2 meV/Å
point 5
DAV:  11    -0.405216671336E+03   -0.45529E-06   -0.21484E-06  3720   0.970E-03
   1 F= -.40521667E+03 E0= -.40521667E+03  d E =-.100548E-12  mag=     2.0000
  in kB      39.59494    36.53022    38.39609    -0.52307    -0.67654     1.41904
  largest force 406.4 meV/Å
point 6
DAV:  12    -0.405245439884E+03   -0.63119E-06   -0.13197E-06  3720   0.790E-03
   1 F= -.40524544E+03 E0= -.40524544E+03  d E =-.887576E-24  mag=     2.0000
  in kB      35.04473    28.48334    37.76261    -4.76791    -0.02637     1.47684
  largest force 1754.1 meV/Å
point 7
DAV:  12    -0.405263551481E+03   -0.10828E-05   -0.19565E-06  3976   0.136E-02
   1 F= -.40526355E+03 E0= -.40526355E+03  d E =-.151337E-20  mag=     2.0000
  in kB      27.28116    25.10941    31.25837    -1.21008     3.11166    -0.21541
  largest force 1003.2 meV/Å
point 8
DAV:  12    -0.405281170608E+03   -0.18136E-06   -0.12166E-06  3560   0.948E-03
   1 F= -.40528117E+03 E0= -.40528117E+03  d E =-.180012E-19  mag=     2.0000
  in kB      38.58433    36.93635    37.79752     1.63232    -0.18772    -0.37547
  largest force 235.3 meV/Å
point 9
DAV:  11    -0.405304974972E+03   -0.62140E-06   -0.11995E-06  3648   0.701E-03
   1 F= -.40530497E+03 E0= -.40530497E+03  d E =-.921655E-24  mag=     2.0000
  in kB      35.80685    33.66601    36.80723    -0.21680     0.30149    -0.33290
  largest force 314.6 meV/Å
point 10
DAV:  12    -0.405320931314E+03   -0.86477E-06   -0.22166E-06  3952   0.987E-03
   1 F= -.40532093E+03 E0= -.40532093E+03  d E =-.660463E-36  mag=     2.0000
  in kB      30.87874    29.10834    35.87038    -4.47011     1.00262    -0.05277
  largest force 1401.5 meV/Å
point 11
DAV:  10    -0.405330362775E+03    0.24808E-06   -0.10241E-05  5576   0.197E-02
   1 F= -.40533036E+03 E0= -.40533036E+03  d E =-.243547E-31  mag=     2.0000
  in kB      34.89556    32.47030    36.20528    -1.62681     0.03481    -0.35828
  largest force 311.7 meV/Å
point 12
DAV:  11    -0.405343891765E+03   -0.59602E-06   -0.20792E-06  3992   0.104E-02
   1 F= -.40534389E+03 E0= -.40534389E+03  d E =-.790712E-37  mag=     2.0000
  in kB      36.99099    36.36706    36.08368    -0.19035     0.67034    -0.85820
  largest force 125.6 meV/Å
point 13
DAV:  12    -0.405343844078E+03   -0.62185E-06   -0.18140E-06  3936   0.837E-03
   1 F= -.40534384E+03 E0= -.40534384E+03  d E =-.158735E-41  mag=     2.0000
  in kB      33.02506    34.98690    36.44133    -3.17838     0.96866     0.08604
  largest force 948.8 meV/Å
point 14
DAV:  10    -0.405347049233E+03   -0.27642E-06   -0.42889E-06  4376   0.105E-02
   1 F= -.40534705E+03 E0= -.40534705E+03  d E =-.591106E-36  mag=     2.0000
  in kB      37.68601    37.61524    37.56443    -0.51831     0.12754    -0.02934
  largest force 79.2 meV/Å
point 15
DAV:  10    -0.405353912258E+03    0.10815E-05   -0.53188E-06  4488   0.132E-02
   1 F= -.40535391E+03 E0= -.40535391E+03  d E =-.597993E-40  mag=     2.0000
  in kB      37.68654    36.34269    37.11786    -0.12831     0.29819    -0.38995
  largest force 64.6 meV/Å
point 16
DAV:  10    -0.405354025062E+03   -0.77553E-06   -0.83326E-06  5488   0.133E-02
   1 F= -.40535403E+03 E0= -.40535403E+03  d E =-.360950E-43  mag=     2.0000
  in kB      36.36530    36.58542    37.23469    -0.97557     0.50758     0.04004
  largest force 334.8 meV/Å
point 17
DAV:   8    -0.405356905858E+03    0.11644E-05   -0.21428E-06  4032   0.125E-02
   1 F= -.40535691E+03 E0= -.40535691E+03  d E =-.309570E-41  mag=     2.0000
  in kB      37.17494    37.18903    37.43295    -0.28905    -0.03209     0.02582
  largest force 79.5 meV/Å
point 18
DAV:   8    -0.405354769686E+03   -0.90346E-06   -0.11285E-06  3432   0.867E-03
   1 F= -.40535477E+03 E0= -.40535477E+03  d E =-.999872E-42  mag=     2.0000
  in kB      38.28032    37.87578    37.75640    -0.15291    -0.14655    -0.14481
  largest force 43.2 meV/Å
point 19
DAV:   8    -0.405356093723E+03    0.22600E-06   -0.30793E-06  4024   0.128E-02
   1 F= -.40535609E+03 E0= -.40535609E+03  d E =-.491387E-42  mag=     2.0000
  in kB      37.74364    37.53464    37.49658    -0.14199    -0.05505    -0.16849
  largest force 16.9 meV/Å
```

The last point's cell, positions and forces are:

```
  volume of cell :      336.47
      direct lattice vectors                 reciprocal lattice vectors
     6.953730768  0.013413367 -0.027274240     0.144019358 -0.071721504  0.018692236
     3.117231965  6.248873310 -0.040827275    -0.000493302  0.159967207 -0.047099014
     0.130505115  2.279220334  7.739782717     0.000504908  0.000591086  0.129020016

 POSITION                                       TOTAL-FORCE (eV/Angst)
 -----------------------------------------------------------------------------------
      2.04210      1.03081      1.41221        -0.000938     -0.000754      0.000500
      6.51205      1.16719      0.69372        -0.000184     -0.000726      0.000778
      7.27391      8.49741      7.58601         0.000849     -0.000413     -0.001232
      6.51659      7.59135      5.07034         0.007423     -0.005992     -0.003342
      5.21824      4.62976      1.03807         0.000552      0.001099      0.000017
      2.15477      3.33136      4.26183         0.006962     -0.000457      0.000983
      1.58086      2.42322      6.64521        -0.000309      0.001778      0.000078
      5.82421      2.58935      5.53238        -0.006841     -0.002532      0.002617
      8.81937      6.10555      4.80475         0.000843     -0.000492     -0.002201
      2.66825      7.02877      7.41871         0.002925     -0.000799     -0.000398
      7.42107      6.51915      2.52964        -0.002169      0.003044      0.002102
      3.52372      4.64164      6.24993        -0.000697      0.014648      0.002898
      5.99655      2.43759      2.98391         0.001735     -0.003086      0.000623
      4.18754      2.42683      1.00771         0.001023      0.000260     -0.000337
      6.61769      4.65546      4.23232         0.007822      0.006278      0.007296
      4.47081      5.36587      6.05409        -0.001747     -0.016578     -0.002771
      7.12101      5.72747      7.03376         0.000347     -0.000424     -0.000689
      3.06312      5.35480      2.42780         0.003319      0.001421     -0.002020
      7.79381      3.85769      1.82570        -0.000254     -0.000747     -0.001615
      5.38365      3.49074      4.15443        -0.009593      0.000963     -0.005154
      1.78767      1.85700      5.07995        -0.012806      0.000396      0.001060
      3.66786      0.88023      1.18322        -0.000968      0.000835     -0.002563
      6.27893      3.04837      1.02738         0.001274      0.000165      0.000140
      3.72495      5.82039      0.67842        -0.001381      0.000611     -0.000440
      8.41874      4.90013      3.29877         0.000681      0.001507     -0.000402
      8.11714      7.09884      6.19638         0.002134     -0.000005      0.004074
 -----------------------------------------------------------------------------------
    total drift:                               -0.000187     -0.001096     -0.000237
```

The levels, in eV, are:

```
on the mesh  k = 0.3333 0.3333 0.0000  spin 1  highest filled 2.4552  lowest empty 6.3060
on the mesh  k = -0.3333 0.3333 0.0000  spin 2  highest filled 2.4046  lowest empty 5.2281
at an edge   k = 0.5000 0.5000 0.0000  spin 1  highest filled 2.4820  lowest empty 6.2779
at an edge   k = 0.5000 0.5000 0.0000  spin 2  highest filled 2.4580  lowest empty 5.2167
```

The gap is 5.2167 − 2.4820 = 2.7347 eV.

At a target of 7.00 GPa the points were:

```
point 1
DAV:  23    -0.404642910442E+03    0.17020E-06   -0.17723E-06  3360   0.991E-03
   1 F= -.40464291E+03 E0= -.40464291E+03  d E =-.152385E-25  mag=     2.0000
  in kB      63.07236    58.53576    63.47103    -0.53637    -0.90688    -0.28349
  largest force 494.6 meV/Å
point 2
DAV:  12    -0.404791705803E+03   -0.78935E-06   -0.32181E-06  4536   0.159E-02
   1 F= -.40479171E+03 E0= -.40479171E+03  d E =-.141676E-16  mag=     2.0000
  in kB      66.44102    59.25803    65.16877    -2.93278    -1.30224     2.36922
  largest force 999.3 meV/Å
point 3
DAV:  14    -0.404851227463E+03   -0.32716E-06   -0.83838E-07  3136   0.864E-03
   1 F= -.40485123E+03 E0= -.40485123E+03  d E =-.252009E-14  mag=     2.0000
  in kB      66.38264    63.58332    63.01365     2.01588     0.36370     1.22334
  largest force 455.6 meV/Å
point 4
DAV:  11    -0.404880083375E+03   -0.84993E-06   -0.84684E-06  5544   0.200E-02
   1 F= -.40488008E+03 E0= -.40488008E+03  d E =-.244593E-72  mag=     2.0000
  in kB      63.01165    60.08744    69.95418    -3.36491    -0.76251    -0.63134
  largest force 1788.1 meV/Å
point 5
DAV:  13    -0.404870891665E+03   -0.43152E-06   -0.18929E-06  3688   0.916E-03
   1 F= -.40487089E+03 E0= -.40487089E+03  d E =-.593567E-17  mag=     2.0000
  in kB      71.21438    71.82109    70.91135     1.67312    -1.30556    -0.86630
  largest force 456.3 meV/Å
point 6
DAV:  12    -0.404883968532E+03   -0.31206E-06   -0.30259E-06  4392   0.109E-02
   1 F= -.40488397E+03 E0= -.40488397E+03  d E =-.264003E-72  mag=     2.0000
  in kB      68.42636    64.24969    66.26680    -1.35493     0.09554     0.51775
  largest force 571.7 meV/Å
point 7
DAV:  12    -0.404896629492E+03    0.13166E-07   -0.73018E-07  3120   0.928E-03
   1 F= -.40489663E+03 E0= -.40489663E+03  d E =-.539578E-11  mag=     2.0000
  in kB      65.03064    62.63005    66.95228    -1.60045     0.27462    -0.44138
  largest force 785.8 meV/Å
point 8
DAV:  10    -0.404905074481E+03   -0.92897E-06   -0.10787E-05  5608   0.152E-02
   1 F= -.40490507E+03 E0= -.40490507E+03  d E =-.284965E-12  mag=     2.0000
  in kB      66.93162    64.70839    68.70313    -2.06363    -1.02938    -0.51018
  largest force 829.9 meV/Å
point 9
DAV:  10    -0.404909087700E+03    0.43401E-07   -0.80480E-06  5400   0.141E-02
   1 F= -.40490909E+03 E0= -.40490909E+03  d E =-.469817E-11  mag=     2.0000
  in kB      68.80454    67.77251    68.77145    -0.43460    -0.51556    -0.62837
  largest force 204.3 meV/Å
point 10
DAV:  12    -0.404906710917E+03   -0.54422E-06   -0.40081E-06  4408   0.132E-02
   1 F= -.40490671E+03 E0= -.40490671E+03  d E =-.171441E-16  mag=     2.0000
  in kB      63.88022    63.52416    67.00079    -4.96304     0.62189    -0.43371
  largest force 1424.6 meV/Å
point 11
DAV:  11    -0.404917934237E+03   -0.72253E-06   -0.44467E-06  4368   0.133E-02
   1 F= -.40491793E+03 E0= -.40491793E+03  d E =-.871488E-12  mag=     2.0000
  in kB      68.50747    67.14148    67.47977     0.07154    -0.47559    -0.17670
  largest force 158.0 meV/Å
point 12
DAV:  10    -0.404923192646E+03   -0.66678E-06   -0.52544E-06  4208   0.108E-02
   1 F= -.40492319E+03 E0= -.40492319E+03  d E =-.717148E-15  mag=     2.0000
  in kB      65.85525    65.14147    66.91507    -1.79176     0.17650     0.26949
  largest force 476.0 meV/Å
point 13
DAV:  11    -0.404924365062E+03   -0.34800E-06   -0.25589E-06  4216   0.121E-02
   1 F= -.40492437E+03 E0= -.40492437E+03  d E =-.166608E-17  mag=     2.0000
  in kB      64.59885    64.76654    66.65293    -2.37417    -0.03996     0.13684
  largest force 769.9 meV/Å
point 14
DAV:   9    -0.404923554610E+03   -0.11589E-05   -0.64239E-06  4520   0.114E-02
   1 F= -.40492355E+03 E0= -.40492355E+03  d E =-.630740E-16  mag=     2.0000
  in kB      67.07600    66.86663    67.07760    -0.30317    -0.28843    -0.55963
  largest force 149.8 meV/Å
point 15
DAV:  10    -0.404917247784E+03   -0.12699E-06   -0.66888E-06  5080   0.126E-02
   1 F= -.40491725E+03 E0= -.40491725E+03  d E =-.398634E-17  mag=     2.0000
  in kB      67.04711    67.77434    67.97239    -0.74243     0.15411    -0.48233
  largest force 180.9 meV/Å
point 16
DAV:   9    -0.404922526447E+03   -0.45620E-06   -0.90556E-06  4560   0.151E-02
   1 F= -.40492253E+03 E0= -.40492253E+03  d E =-.353827E-17  mag=     2.0000
  in kB      66.75372    67.05572    67.48766    -0.90333     0.39924    -0.25952
  largest force 202.8 meV/Å
point 17
DAV:   8    -0.404927642896E+03    0.58326E-06   -0.10939E-05  5032   0.226E-02
   1 F= -.40492764E+03 E0= -.40492764E+03  d E =-.906239E-17  mag=     2.0000
  in kB      67.07742    66.76269    67.18965    -0.55899     0.14827    -0.02076
  largest force 121.1 meV/Å
point 18
DAV:   8    -0.404928873445E+03    0.22507E-06   -0.55337E-06  4496   0.166E-02
   1 F= -.40492887E+03 E0= -.40492887E+03  d E =-.111261E-15  mag=     2.0000
  in kB      67.71879    67.08759    67.20668    -0.12745     0.06070    -0.08574
  largest force 69.0 meV/Å
point 19
DAV:   8    -0.404928213767E+03   -0.49792E-06   -0.10312E-05  4776   0.207E-02
   1 F= -.40492821E+03 E0= -.40492821E+03  d E =-.274749E-15  mag=     2.0000
  in kB      67.36408    67.10903    67.08164    -0.19161     0.15767    -0.02546
  largest force 26.0 meV/Å
point 20
DAV:   7    -0.404927279573E+03   -0.88104E-06   -0.16710E-06  3544   0.765E-03
   1 F= -.40492728E+03 E0= -.40492728E+03  d E =-.135199E-15  mag=     2.0000
  in kB      67.41781    67.36131    67.27447    -0.14776     0.05333    -0.12597
  largest force 21.1 meV/Å
point 21
DAV:   9    -0.404922982595E+03    0.99437E-07   -0.97386E-06  5840   0.198E-02
   1 F= -.40492298E+03 E0= -.40492298E+03  d E =-.527152E-18  mag=     2.0000
  in kB      67.17107    68.00244    67.84440    -0.25412    -0.53641    -0.44043
  largest force 115.2 meV/Å
point 22
DAV:   9    -0.404927620254E+03    0.66241E-06   -0.45871E-06  4408   0.134E-02
   1 F= -.40492762E+03 E0= -.40492762E+03  d E =-.347056E-16  mag=     2.0000
  in kB      67.41699    67.38364    67.36958    -0.18209    -0.01540    -0.16614
  largest force 17.0 meV/Å
```

The last point's cell, positions and forces are:

```
  volume of cell :      323.88
      direct lattice vectors                 reciprocal lattice vectors
     6.856648790  0.029608351 -0.049690507     0.146297777 -0.073050685  0.019109595
     3.088262942  6.166506627 -0.070041814    -0.001041142  0.162153440 -0.047044182
     0.109447194  2.222660336  7.658716757     0.000939673  0.001008993  0.130263925

 POSITION                                       TOTAL-FORCE (eV/Angst)
 -----------------------------------------------------------------------------------
      1.97178      1.08522      1.38411         0.000467     -0.000960      0.000817
      6.34638      1.12764      0.63947        -0.000730      0.000567     -0.000362
      4.05138      2.23092      7.52238        -0.001404      0.001213     -0.000530
      6.39401      7.41990      4.94744         0.012920     -0.000840      0.002010
      5.21909      4.61569      1.04592        -0.001303     -0.000027     -0.000943
      2.11110      3.25520      4.20587         0.003705      0.015975     -0.004395
      1.51881      2.34300      6.56155         0.000023     -0.002285      0.005154
      5.70405      2.58017      5.46814         0.005069     -0.004944      0.011928
      8.75079      6.04776      4.71592        -0.001300     -0.000321     -0.004736
      2.62077      6.85568      7.34624        -0.002155     -0.000038     -0.001669
      7.31524      6.46378      2.47018         0.001563     -0.001980      0.003865
      3.45176      4.53427      6.17572         0.005129      0.005847      0.002231
      5.99719      2.37108      2.93890         0.003090      0.001896      0.000792
      4.11669      2.46860      1.01370        -0.000707     -0.001574     -0.000901
      6.50677      4.62300      4.13984        -0.000079     -0.000168     -0.000662
      4.40442      5.24576      5.96300        -0.002317     -0.005131     -0.001002
      7.00690      5.59293      6.89160         0.001803     -0.000267      0.000482
      3.07818      5.29442      2.42214        -0.001477      0.000813      0.000383
      7.75709      3.81181      1.73409        -0.000480     -0.000751      0.003032
      5.29911      3.43522      4.05261        -0.004760     -0.001410     -0.006804
      1.70209      1.78018      4.99265        -0.013626     -0.009199     -0.003476
      3.59587      0.92010      1.16296        -0.004002      0.002798     -0.002633
      6.22410      3.01172      0.97937        -0.000834      0.000868     -0.000561
      3.68471      5.73451      0.65224         0.002983      0.001354     -0.002371
      8.31916      4.85050      3.22719         0.001554     -0.001206     -0.001334
      7.98776      7.00142      6.09572        -0.003133     -0.000229      0.001684
 -----------------------------------------------------------------------------------
    total drift:                                0.004258      0.003465     -0.000488
```

The levels, in eV, are:

```
on the mesh  k = 0.0000 0.3333 0.5000  spin 1  highest filled 2.8682  lowest empty 6.8120
on the mesh  k = -0.3333 0.3333 0.0000  spin 2  highest filled 2.7868  lowest empty 5.5899
at an edge   k = 0.5000 0.5000 0.0000  spin 1  highest filled 2.8860  lowest empty 6.7884
at an edge   k = 0.5000 0.5000 0.0000  spin 2  highest filled 2.8514  lowest empty 5.5789
```

The gap is 5.5789 − 2.8860 = 2.6929 eV.

At a target of 10.00 GPa the points were:

```
point 1
DAV:  23    -0.404189601979E+03   -0.90284E-07   -0.16503E-06  3184   0.116E-02
   1 F= -.40418960E+03 E0= -.40418960E+03  d E =-.358311E-70  mag=     2.0000
  in kB      85.18648    60.37114    86.07921    -7.48642    -5.17133     0.05257
  largest force 2907.4 meV/Å
point 2
DAV:  12    -0.404285897598E+03    0.93318E-07   -0.43665E-06  4792   0.190E-02
   1 F= -.40428590E+03 E0= -.40428590E+03  d E =-.223305E-25  mag=     2.0000
  in kB      96.85938    89.71452    95.31436    -0.91580    -1.61048     2.15615
  largest force 540.7 meV/Å
point 3
DAV:  12    -0.404242656828E+03   -0.60241E-06   -0.52431E-06  4560   0.148E-02
   1 F= -.40424266E+03 E0= -.40424266E+03  d E =-.601771E-39  mag=     2.0000
  in kB      94.21179    85.37454    98.53490    -5.49077    -1.65776     0.68184
  largest force 2304.9 meV/Å
point 4
DAV:  11    -0.404274806755E+03   -0.11791E-05   -0.77605E-06  4864   0.174E-02
   1 F= -.40427481E+03 E0= -.40427481E+03  d E =-.719092E-30  mag=     2.0000
  in kB     100.07031    98.68585    99.59554     1.18152    -0.39688     1.69109
  largest force 373.7 meV/Å
point 5
DAV:  11    -0.404298368705E+03   -0.10377E-05   -0.20182E-06  3816   0.885E-03
   1 F= -.40429837E+03 E0= -.40429837E+03  d E =-.245536E-30  mag=     2.0000
  in kB      98.33232    95.56199    99.51094    -1.09541    -0.37214     0.84607
  largest force 478.2 meV/Å
point 6
DAV:  12    -0.404319650701E+03   -0.54141E-06   -0.22402E-06  3984   0.105E-02
   1 F= -.40431965E+03 E0= -.40431965E+03  d E =-.575086E-43  mag=     2.0000
  in kB      94.31756    90.49922    98.14191    -4.31489    -0.38619     0.15881
  largest force 1449.6 meV/Å
point 7
DAV:  11    -0.404340597731E+03   -0.43568E-06   -0.27416E-06  3904   0.128E-02
   1 F= -.40434060E+03 E0= -.40434060E+03  d E =-.197919E-40  mag=     2.0000
  in kB      95.24709    92.36731    94.93741    -0.36254     0.00740    -0.87285
  largest force 422.0 meV/Å
point 8
DAV:  11    -0.404340628032E+03   -0.71468E-06   -0.34906E-06  4296   0.114E-02
   1 F= -.40434063E+03 E0= -.40434063E+03  d E =-.279623E-39  mag=     2.0000
  in kB      97.32640    96.29381    96.54595    -0.77678    -0.51508    -1.55143
  largest force 347.5 meV/Å
point 9
DAV:  12    -0.404333136415E+03   -0.23266E-06   -0.16320E-06  3576   0.944E-03
   1 F= -.40433314E+03 E0= -.40433314E+03  d E =-.373627E-43  mag=     2.0000
  in kB      94.16590    94.57754    96.54494    -3.47221     0.87781    -1.57775
  largest force 1027.9 meV/Å
point 10
DAV:  10    -0.404338833768E+03    0.12787E-06   -0.60511E-06  4888   0.182E-02
   1 F= -.40433883E+03 E0= -.40433883E+03  d E =-.128328E-35  mag=     2.0000
  in kB      96.03411    95.44487    97.11480    -1.18067     0.90318    -0.78010
  largest force 290.4 meV/Å
point 11
DAV:  11    -0.404349320127E+03   -0.30141E-06   -0.25775E-06  4152   0.117E-02
   1 F= -.40434932E+03 E0= -.40434932E+03  d E =-.302594E-36  mag=     2.0000
  in kB      96.59019    94.65403    96.51298    -0.85572    -0.09085     0.13918
  largest force 234.2 meV/Å
point 12
DAV:  11    -0.404342551144E+03   -0.63031E-06   -0.27636E-06  3816   0.972E-03
   1 F= -.40434255E+03 E0= -.40434255E+03  d E =-.206720E-38  mag=     2.0000
  in kB      95.74783    96.35553    97.75217    -1.18533    -0.50392     0.37804
  largest force 402.9 meV/Å
point 13
DAV:  10    -0.404341000136E+03   -0.13217E-06   -0.37107E-06  4352   0.970E-03
   1 F= -.40434100E+03 E0= -.40434100E+03  d E =-.215841E-35  mag=     2.0000
  in kB      97.76336    97.85790    97.71408    -0.12881    -0.25934    -0.23514
  largest force 59.7 meV/Å
point 14
DAV:  10    -0.404341801534E+03    0.13609E-06   -0.80473E-06  4984   0.130E-02
   1 F= -.40434180E+03 E0= -.40434180E+03  d E =-.357818E-33  mag=     2.0000
  in kB      96.11044    96.80459    96.86575    -0.78509     0.43835    -0.21755
  largest force 265.0 meV/Å
point 15
DAV:   9    -0.404348543255E+03   -0.93152E-06   -0.69217E-06  4720   0.164E-02
   1 F= -.40434854E+03 E0= -.40434854E+03  d E =-.141057E-35  mag=     2.0000
  in kB      98.65809    98.80280    97.73103    -0.34209    -0.72159    -0.05280
  largest force 124.6 meV/Å
point 16
DAV:   9    -0.404348227500E+03   -0.98807E-06   -0.42001E-06  4024   0.122E-02
   1 F= -.40434823E+03 E0= -.40434823E+03  d E =-.377973E-32  mag=     2.0000
  in kB      96.96250    97.00080    96.78635    -0.04356     0.13834    -0.30301
  largest force 30.2 meV/Å
point 17
DAV:   8    -0.404343819352E+03    0.24027E-06   -0.78492E-06  5408   0.211E-02
   1 F= -.40434382E+03 E0= -.40434382E+03  d E =-.208367E-32  mag=     2.0000
  in kB      97.09263    96.95448    97.44107    -0.61463     0.10970    -0.05564
  largest force 128.2 meV/Å
point 18
DAV:   8    -0.404344363715E+03    0.14317E-06   -0.42442E-06  4304   0.151E-02
   1 F= -.40434436E+03 E0= -.40434436E+03  d E =-.309667E-33  mag=     2.0000
  in kB      97.58693    97.35227    97.40971    -0.25971    -0.10304    -0.15885
  largest force 20.3 meV/Å
point 19
DAV:   8    -0.404347560135E+03    0.49521E-06   -0.94420E-06  4832   0.234E-02
   1 F= -.40434756E+03 E0= -.40434756E+03  d E =-.169778E-34  mag=     2.0000
  in kB      97.72072    97.68179    97.33426    -0.18908    -0.12776    -0.16056
  largest force 46.5 meV/Å
point 20
DAV:   8    -0.404347748813E+03   -0.22977E-06   -0.68482E-06  4560   0.193E-02
   1 F= -.40434775E+03 E0= -.40434775E+03  d E =-.850481E-36  mag=     2.0000
  in kB      97.84212    97.68757    97.47164    -0.20708    -0.13286    -0.11923
  largest force 39.6 meV/Å
point 21
DAV:   9    -0.404349175920E+03   -0.10438E-05   -0.60296E-06  4760   0.180E-02
   1 F= -.40434918E+03 E0= -.40434918E+03  d E =-.776943E-38  mag=     2.0000
  in kB      97.01004    96.81363    97.06483    -0.44070     0.10921    -0.07931
  largest force 92.4 meV/Å
point 22
DAV:   7    -0.404350397054E+03   -0.42473E-06   -0.17991E-06  3840   0.769E-03
   1 F= -.40435040E+03 E0= -.40435040E+03  d E =-.510588E-38  mag=     2.0000
  in kB      97.20383    97.19796    97.30489    -0.34056     0.01833    -0.16422
  largest force 54.4 meV/Å
point 23
DAV:  13    -0.404313717935E+03   -0.61136E-06   -0.13556E-06  3376   0.940E-03
   1 F= -.40431372E+03 E0= -.40431372E+03  d E =-.124423E-24  mag=     2.0000
  in kB      97.03620   100.34717    98.25991    -0.72590     0.00951    -0.84866
  largest force 320.1 meV/Å
point 24
DAV:  13    -0.404352045553E+03   -0.57722E-06   -0.18604E-06  3400   0.939E-03
   1 F= -.40435205E+03 E0= -.40435205E+03  d E =-.570400E-37  mag=     2.0000
  in kB      97.85398    97.85724    97.65255    -0.02775    -0.13648    -0.25435
  largest force 60.3 meV/Å
point 25
DAV:   7    -0.404350483639E+03   -0.63341E-06   -0.25653E-06  3456   0.856E-03
   1 F= -.40435048E+03 E0= -.40435048E+03  d E =-.627327E-37  mag=     2.0000
  in kB      97.57084    97.65787    97.52161    -0.17225    -0.05736    -0.19433
  largest force 13.3 meV/Å
```

The last point's cell, positions and forces are:

```
  volume of cell :      312.95
      direct lattice vectors                 reciprocal lattice vectors
     6.766540720  0.042097271 -0.053553188     0.148399049 -0.074292260  0.019059700
     3.059084903  6.086853239 -0.092299722    -0.001392640  0.164278344 -0.046826103
     0.108820641  2.166393680  7.597045100     0.001029177  0.001472185  0.131195571

 POSITION                                       TOTAL-FORCE (eV/Angst)
 -----------------------------------------------------------------------------------
      1.91465      1.12269      1.36842         0.004582     -0.001821      0.002370
      6.21949      1.09301      0.60918        -0.000448     -0.001953      0.000400
      3.98999      2.20960      7.45108        -0.001611     -0.000203     -0.002779
      6.34613      7.33348      4.84192         0.009951     -0.006259      0.003056
      5.22318      4.59846      1.07255        -0.001453      0.005023      0.002596
      1.99843      3.17927      4.17635        -0.001108      0.003545     -0.002713
      1.50265      2.23224      6.51566        -0.000732      0.002391      0.001705
      5.67188      2.55760      5.42478         0.003067     -0.001399      0.006914
      8.69185      5.97695      4.65910         0.000177      0.000576     -0.000226
      2.60084      6.68755      7.29152         0.000502      0.003022     -0.001345
      7.23276      6.41924      2.43253         0.006955      0.000637      0.005070
      3.37451      4.41077      6.12286        -0.010823     -0.006325      0.004461
      5.99578      2.31702      2.90855         0.005555     -0.004529     -0.002345
      4.06184      2.50018      1.02331        -0.000111      0.000513     -0.001285
      6.35326      4.62206      4.03941        -0.001667      0.006439     -0.001405
      4.33804      5.10671      5.91148         0.009496     -0.000001     -0.004741
      6.90121      5.48309      6.77764        -0.000030      0.001018     -0.002081
      3.07745      5.21829      2.42615         0.002252     -0.000495      0.002101
      7.72341      3.77354      1.66045        -0.000611      0.000551     -0.003256
      5.22165      3.36088      3.99110        -0.008046      0.001880     -0.004764
      1.65596      1.68347      4.94179        -0.007453     -0.003788     -0.001680
      3.53722      0.95260      1.15503        -0.004936      0.001040     -0.003523
      6.17977      2.97593      0.94805         0.000703      0.000463      0.000904
      3.64895      5.63824      0.64956        -0.002194     -0.000811     -0.001114
      8.20313      4.79749      3.18837        -0.000091      0.002964      0.002598
      7.89758      6.90972      6.03139        -0.001924     -0.002477      0.001083
 -----------------------------------------------------------------------------------
    total drift:                               -0.001242      0.002580      0.001314
```

The levels, in eV, are:

```
on the mesh  k = 0.0000 0.3333 0.5000  spin 1  highest filled 3.2481  lowest empty 7.2207
on the mesh  k = -0.3333 0.3333 0.0000  spin 2  highest filled 3.1569  lowest empty 5.9233
at an edge   k = 0.5000 0.5000 0.0000  spin 1  highest filled 3.2611  lowest empty 7.2556
at an edge   k = 0.5000 0.5000 0.0000  spin 2  highest filled 3.2145  lowest empty 5.9129
```

The gap is 5.9129 − 3.2611 = 2.6518 eV.

Together, the points are:

| pressure (GPa) | volume (Å³/atom) | energy (meV/atom) | a, b, c (Å) | space group | gap (eV) | cell's moment (μB) | largest atom's moment (μB) | Se–O (Å) | Ta–O (Å) |
| --- | --- | --- | --- | --- | --- | --- | --- | --- | --- |
| -1.502 | 13.958 | 1.38 | 7.1437, 7.1608, 8.2804 | P1 | 2.811 | 2.00 | 0.60 | 1.6793 | 1.9956 |
| 0.000 | 13.671 | 0.00 | 7.0918, 7.1125, 8.2185 | P1 | 2.792 | 2.00 | 0.60 | 1.6778 | 1.9900 |
| 1.504 | 13.390 | 1.28 | 7.0397, 7.0643, 8.1598 | P1 | 2.771 | 2.00 | 0.60 | 1.6765 | 1.9850 |
| 4.022 | 12.941 | 8.95 | 6.9538, 6.9834, 8.0695 | P1 | 2.735 | 2.00 | 0.60 | 1.6745 | 1.9778 |
| 7.012 | 12.457 | 25.43 | 6.8569, 6.8970, 7.9755 | P1 | 2.693 | 2.00 | 0.60 | 1.6726 | 1.9708 |
| 10.040 | 12.037 | 47.63 | 6.7669, 6.8130, 7.9006 | P1 | 2.652 | 2.00 | 0.60 | 1.6709 | 1.9650 |

By 10.04 GPa the crystal's lengths have changed by -4.16% on average, and its mean bond lengths by -0.41% for Se–O and -1.26% for Ta–O. The columns of bonds follow the same pairs of atoms at every pressure, those that at rest are within 1.2 times an atom's nearest distance and under 1 Å longer than the sum of the covalent radii, or else under 1.1 times that sum, counting only a cation's distances to anions. No kind of bond shortens nearly as much as the cell, so the volume is lost largely by bending or from the spaces between the polyhedra.

The Birch–Murnaghan equation of third order is P = (3K/2)(x⁷ − x⁵)[1 + (3/4)(K′ − 4)(x² − 1)], with x = (V₀/V)^(1/3). With V₀ held at 13.671 Å³/atom, a fit to 6 points gives K = 69.5 ± 1.4 GPa and K′ = 2.14 ± 0.32, where the error bars are the standard errors of the fit. It returns the pressures -1.408 0.000 1.473 4.033 7.087 10.000 GPa, and misses none by more than 0.094. The same equation fitted to the energies, with V₀ free, gives V₀ = 13.668 Å³/atom, K = 69.6 GPa and K′ = 2.00. A single crystal under pressure has the same stress everywhere, so K should equal Reuss's bound from the elastic tensor, which is 72.2 GPa.

The parabola through the three points nearest to zero pressure gives the gap a slope of -13.3 ± 0.6 meV/GPa. Against the logarithm of the volume the slope, which is the gap's deformation potential, is +0.96 ± 0.01 eV. The error bar is the largest change as further points join the fit.

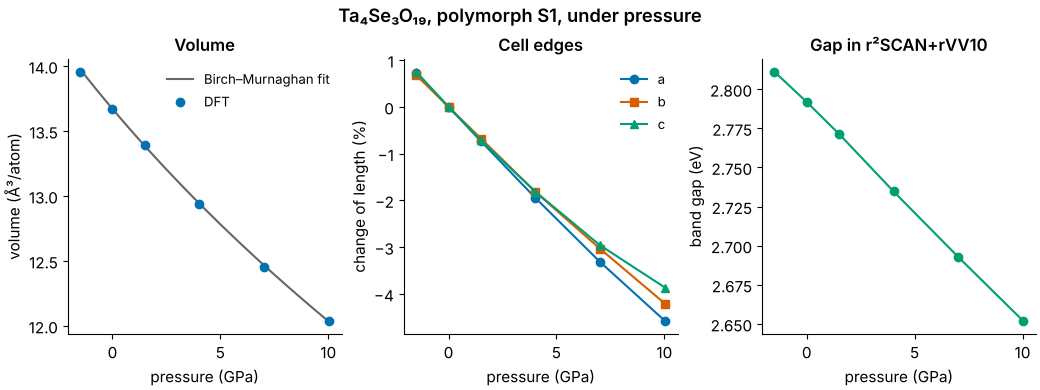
The volume of polymorph S1 against pressure (left), and the change in its cell's edges (middle) and its gap in DFT (right). That is the conventional P1 cell of these runs, whose a, b and c at rest are 7.09, 7.11 and 8.22 Å. At 10.04 GPa the volume is 12.0% smaller than at rest.

### As a strained film

The (0 0 1) planes are the lattice's most widely spaced, with the normal (0.00, 0.00, 1.00), and are the one orientation tried for a film. That plane is stretched or squeezed equally in all directions, as a substrate would hold it, with a positive misfit for a stretch, while the atoms, the thickness and the tilt of the cell's third axis relax. The cell is bulk crystal, with no surface or interface.

At a misfit of -3.0% the points were:

```
point 1
DAV:  21    -0.404565710623E+03   -0.11020E-05   -0.12984E-05  6760   0.224E-02
   1 F= -.40456571E+03 E0= -.40456571E+03  d E =-.362648E-14  mag=     2.0000
  in kB     164.75111   161.22555    77.92780     7.19441    -8.80060     0.52625
  largest force 3026.0 meV/Å
point 2
DAV:  15    -0.405285806599E+03   -0.25281E-06   -0.24521E-06  3768   0.128E-02
   1 F= -.40528581E+03 E0= -.40528581E+03  d E =-.975294E-36  mag=     2.0000
  in kB      56.91785    59.04637    10.72931     2.38440    -2.67077     0.62772
  largest force 588.5 meV/Å
point 3
DAV:  14    -0.405276418042E+03    0.10078E-05   -0.64038E-06  5080   0.217E-02
   1 F= -.40527642E+03 E0= -.40527642E+03  d E =-.116095E-10  mag=     2.0000
  in kB      29.73437    31.27830    -1.36393     6.41609    -0.21944    -1.05006
  largest force 220.8 meV/Å
point 4
DAV:  12    -0.405312311220E+03    0.47009E-06   -0.43273E-06  4432   0.207E-02
   1 F= -.40531231E+03 E0= -.40531231E+03  d E =-.185122E-15  mag=     2.0000
  in kB      41.58664    44.31686    -0.94475     1.25608     0.12227     0.62846
  largest force 78.1 meV/Å
point 5
DAV:  13    -0.405321386281E+03   -0.75181E-06   -0.34300E-06  4184   0.170E-02
   1 F= -.40532139E+03 E0= -.40532139E+03  d E =-.148394E-17  mag=     2.0000
  in kB      34.23757    35.63424    -2.87042     3.73972     0.25142     0.19408
  largest force 129.1 meV/Å
point 6
DAV:  11    -0.405309909451E+03   -0.97300E-06   -0.30156E-06  4080   0.165E-02
   1 F= -.40530991E+03 E0= -.40530991E+03  d E =-.108622E-15  mag=     2.0000
  in kB      34.35421    35.79815    -2.25209     3.05624     0.03728    -0.89670
  largest force 143.1 meV/Å
point 7
DAV:  11    -0.405324087217E+03   -0.10577E-05   -0.27127E-06  3776   0.111E-02
   1 F= -.40532409E+03 E0= -.40532409E+03  d E =-.238633E-18  mag=     2.0000
  in kB      37.18745    38.96488    -2.61522     3.19539     0.05245    -0.06261
  largest force 39.5 meV/Å
point 8
DAV:  10    -0.405324975555E+03    0.41509E-08   -0.27328E-06  4224   0.163E-02
   1 F= -.40532498E+03 E0= -.40532498E+03  d E =-.322969E-17  mag=     2.0000
  in kB      37.19268    38.32863    -2.77601     2.99212    -0.15012    -0.11624
  largest force 44.5 meV/Å
point 9
DAV:   9    -0.405325374678E+03   -0.63626E-06   -0.24382E-06  3608   0.955E-03
   1 F= -.40532537E+03 E0= -.40532537E+03  d E =-.335894E-17  mag=     2.0000
  in kB      36.09223    37.26144    -2.86299     3.02053     0.01699    -0.15371
  largest force 30.2 meV/Å
point 10
DAV:  10    -0.405325061722E+03   -0.11877E-06   -0.16402E-06  3360   0.132E-02
   1 F= -.40532506E+03 E0= -.40532506E+03  d E =-.765539E-18  mag=     2.0000
  in kB      36.20924    37.19783    -2.83893     2.80162     0.29979     0.13485
  largest force 46.2 meV/Å
point 11
DAV:  10    -0.405325721742E+03    0.58522E-06   -0.14069E-06  3240   0.122E-02
   1 F= -.40532572E+03 E0= -.40532572E+03  d E =-.255910E-17  mag=     2.0000
  in kB      36.54117    37.62282    -2.60999     2.93213     0.08426     0.00091
  largest force 9.8 meV/Å
```

The last point's cell, positions and forces are:

```
  volume of cell :      341.32
      direct lattice vectors                 reciprocal lattice vectors
     6.879028080 -0.000201472  0.010881483     0.145339275 -0.072317242  0.017688631
     3.072152352  6.177353809  0.012708634     0.000078064  0.161938150 -0.046352016
     0.166424342  2.299886397  8.035299609    -0.000196943 -0.000158189  0.124500223

 POSITION                                       TOTAL-FORCE (eV/Angst)
 -----------------------------------------------------------------------------------
      2.02477      1.02689      1.39732         0.001215     -0.001169      0.000295
      6.43354      1.13545      0.81523        -0.003404     -0.000726      0.000360
      4.21012      2.27040      7.92975         0.001846      0.001220      0.001099
      6.44245      7.54096      5.43703         0.003905      0.005083      0.000778
      5.19700      4.60240      1.11671        -0.004167      0.000083      0.001869
      2.10414      3.32406      4.48593        -0.006934     -0.003154     -0.000022
      1.60076      2.51658      6.95182         0.004086      0.000216     -0.001695
      5.82041      2.55884      5.71311         0.001750      0.000890     -0.001339
      8.69830      6.03462      5.05431         0.000459     -0.002655     -0.001366
      2.70022      7.00072      7.69303         0.001651      0.000902     -0.001551
      7.31837      6.43259      2.63319         0.000822     -0.001208      0.001762
      3.52568      4.61754      6.53451        -0.000523      0.005671     -0.001533
      5.84544      2.42641      3.12404        -0.000289     -0.000203     -0.001021
      4.16250      2.41158      1.04263        -0.002005     -0.003818     -0.001010
      6.49962      4.64414      4.37405        -0.005003     -0.002065     -0.002513
      4.50194      5.30456      6.34766         0.000843     -0.009697      0.000612
      7.12001      5.68651      7.44401        -0.000114      0.003988     -0.003489
      3.02765      5.28347      2.52578        -0.000783      0.000279      0.000065
      7.73728      3.77705      2.02468        -0.002616      0.000707     -0.000772
      5.29228      3.44925      4.34544         0.004944      0.000228      0.001160
      1.75510      1.89747      5.40028         0.002571     -0.000253      0.001596
      3.65436      0.85730      1.20110         0.001626      0.002436      0.003048
      6.24413      3.01683      1.16390         0.001479      0.006890      0.000221
      3.67409      5.74020      0.74878         0.005098     -0.000486     -0.001245
      8.32962      4.86712      3.49766        -0.007406     -0.003971      0.000351
      8.06531      7.02075      6.49960         0.000948      0.000810      0.004339
 -----------------------------------------------------------------------------------
    total drift:                                0.000554     -0.002520      0.001813
```

The levels, in eV, are:

```
on the mesh  k = 0.3333 0.3333 0.0000  spin 1  highest filled 2.3410  lowest empty 6.0844
on the mesh  k = -0.3333 0.3333 0.0000  spin 2  highest filled 2.3100  lowest empty 5.1131
at an edge   k = 0.5000 0.5000 0.0000  spin 1  highest filled 2.3700  lowest empty 6.0672
at an edge   k = 0.5000 0.5000 0.0000  spin 2  highest filled 2.3556  lowest empty 5.0995
```

The gap is 5.0995 − 2.3700 = 2.7295 eV.

At a misfit of -1.5% the points were:

```
point 1
DAV:  23    -0.405344471336E+03   -0.93586E-06   -0.19950E-06  3208   0.879E-03
   1 F= -.40534447E+03 E0= -.40534447E+03  d E =-.914553E-38  mag=     2.0000
  in kB      74.83056    73.30650    34.79011     3.29274    -3.91133     0.09276
  largest force 1415.3 meV/Å
point 2
DAV:  15    -0.405489493036E+03   -0.80865E-06   -0.25119E-06  3744   0.966E-03
   1 F= -.40548949E+03 E0= -.40548949E+03  d E =-.619142E-13  mag=     2.0000
  in kB       8.54355    10.09846    -4.57584     3.87081    -2.14877    -0.79897
  largest force 216.3 meV/Å
point 3
DAV:  14    -0.405508511891E+03   -0.51844E-06   -0.14265E-06  3200   0.860E-03
   1 F= -.40550851E+03 E0= -.40550851E+03  d E =-.581818E-16  mag=     2.0000
  in kB      12.14088    13.24301    -6.71170     0.27871     1.47001     0.05400
  largest force 148.9 meV/Å
point 4
DAV:  11    -0.405516747888E+03   -0.10680E-05   -0.37342E-06  3792   0.142E-02
   1 F= -.40551675E+03 E0= -.40551675E+03  d E =-.508852E-18  mag=     2.0000
  in kB      20.03796    22.54373    -1.83207    -0.04315     0.44583     0.51839
  largest force 82.3 meV/Å
point 5
DAV:  11    -0.405520567049E+03    0.72410E-07   -0.34825E-06  4472   0.164E-02
   1 F= -.40552057E+03 E0= -.40552057E+03  d E =-.566088E-58  mag=     2.0000
  in kB      18.22359    19.30043    -1.03122     1.61134    -0.43172    -0.30620
  largest force 55.2 meV/Å
point 6
DAV:   9    -0.405521743549E+03   -0.84440E-06   -0.74952E-06  5136   0.212E-02
   1 F= -.40552174E+03 E0= -.40552174E+03  d E =-.812360E-11  mag=     2.0000
  in kB      16.03759    17.34965    -2.62523     1.04696     0.13778    -0.17967
  largest force 22.4 meV/Å
point 7
DAV:   9    -0.405521201052E+03   -0.34006E-07   -0.67074E-06  5368   0.161E-02
   1 F= -.40552120E+03 E0= -.40552120E+03  d E =-.654142E-11  mag=     2.0000
  in kB      16.62998    17.79402    -3.68604     0.41809     0.18977     0.06842
  largest force 31.8 meV/Å
point 8
DAV:   9    -0.405522313295E+03    0.11636E-05   -0.32799E-06  3768   0.134E-02
   1 F= -.40552231E+03 E0= -.40552231E+03  d E =-.187619E-58  mag=     2.0000
  in kB      17.09542    18.34575    -2.47510     0.92949     0.03982    -0.08590
  largest force 5.8 meV/Å
```

The last point's cell, positions and forces are:

```
  volume of cell :      348.46
      direct lattice vectors                 reciprocal lattice vectors
     6.985403250 -0.000204205  0.005972204     0.143138256 -0.071202867  0.017919539
     3.119657742  6.272880426  0.005842698     0.000044583  0.159437718 -0.046694617
     0.162988397  2.329305868  7.953518107    -0.000107514 -0.000063658  0.125751371

 POSITION                                       TOTAL-FORCE (eV/Angst)
 -----------------------------------------------------------------------------------
      2.08556      0.98432      1.42577        -0.000238      0.002624     -0.001264
      6.59198      1.18353      0.79861        -0.005394     -0.002012      0.000489
      7.38009      8.54332      7.86860         0.000286     -0.001567      0.002896
      6.55953      7.67888      5.35743         0.000656      0.000966      0.000728
      5.20964      4.62534      1.05640         0.000301      0.001477      0.000814
      2.17527      3.38530      4.42023        -0.001491     -0.000773     -0.001825
      1.63006      2.54181      6.86542         0.001344      0.001460     -0.000027
      5.89499      2.58091      5.66317         0.000805     -0.001269      0.000790
      8.80914      6.12143      4.99202         0.000780      0.000290      0.000207
      2.72410      7.14225      7.60762         0.000249     -0.001331     -0.000739
      7.45076      6.52153      2.62685        -0.000217     -0.001220     -0.000679
      3.56934      4.72155      6.45964         0.000380      0.001826      0.000263
      5.90953      2.49380      3.08326         0.002686     -0.002970     -0.000516
      4.23051      2.38868      1.01983        -0.000823     -0.000413     -0.000646
      6.64926      4.66888      4.37810        -0.001097      0.002734     -0.002709
      4.54016      5.41566      6.27004         0.002598     -0.002947     -0.001316
      7.21836      5.79987      7.35161         0.001069     -0.000194     -0.002011
      3.03677      5.35728      2.47525        -0.000017     -0.000900      0.001450
      7.79113      3.85622      1.99404         0.000300     -0.000565     -0.001225
      5.39794      3.51859      4.32260        -0.001994     -0.001395      0.002364
      1.82718      1.94067      5.31175        -0.001618     -0.002253      0.001380
      3.71493      0.84098      1.20734         0.000336      0.000230      0.001546
      6.30508      3.06032      1.12945        -0.000783      0.003779     -0.000094
      3.73177      5.84088      0.72887         0.003032     -0.000726     -0.000997
      8.44991      4.92306      3.45031        -0.001617      0.002842      0.001115
      8.18403      7.13163      6.42282         0.000467      0.002307      0.000006
 -----------------------------------------------------------------------------------
    total drift:                                0.002252      0.001862     -0.000792
```

The levels, in eV, are:

```
on the mesh  k = 0.3333 0.3333 0.0000  spin 1  highest filled 2.1158  lowest empty 5.8477
on the mesh  k = -0.3333 0.3333 0.0000  spin 2  highest filled 2.0884  lowest empty 4.9153
at an edge   k = 0.5000 0.5000 0.0000  spin 1  highest filled 2.1454  lowest empty 5.8188
at an edge   k = 0.5000 0.5000 0.0000  spin 2  highest filled 2.1338  lowest empty 4.9036
```

The gap is 4.9036 − 2.1454 = 2.7582 eV.

At a misfit of +1.5% the points were:

```
point 1
DAV:  23    -0.405361591520E+03   -0.58571E-06   -0.35514E-06  3816   0.108E-02
   1 F= -.40536159E+03 E0= -.40536159E+03  d E =-.187584E-67  mag=     2.0000
  in kB     -68.38332   -67.40941   -34.47871    -3.28780     3.18433    -0.18989
  largest force 1243.8 meV/Å
point 2
DAV:  12    -0.405512251073E+03    0.49279E-06   -0.74402E-06  5672   0.222E-02
   1 F= -.40551225E+03 E0= -.40551225E+03  d E =-.221796E-28  mag=     2.0000
  in kB     -18.01643   -24.03928    -2.26911     0.30290     0.83324    -0.51115
  largest force 170.5 meV/Å
point 3
DAV:  12    -0.405507092040E+03   -0.37546E-06   -0.23011E-06  3936   0.180E-02
   1 F= -.40550709E+03 E0= -.40550709E+03  d E =-.349357E-25  mag=     2.0000
  in kB     -20.31408   -19.34050     0.72020    -0.99632    -1.34752     0.37627
  largest force 287.3 meV/Å
point 4
DAV:  11    -0.405519634461E+03   -0.12879E-05   -0.77923E-06  5304   0.151E-02
   1 F= -.40551963E+03 E0= -.40551963E+03  d E =-.420628E-22  mag=     2.0000
  in kB     -21.63146   -24.53814    -2.07889    -0.22846     0.01413    -0.37304
  largest force 47.5 meV/Å
point 5
DAV:   9    -0.405519867285E+03   -0.56113E-06   -0.60600E-06  4728   0.156E-02
   1 F= -.40551987E+03 E0= -.40551987E+03  d E =-.378697E-22  mag=     2.0000
  in kB     -21.87881   -24.30362    -2.63772    -0.54477    -0.01950    -0.01231
  largest force 17.1 meV/Å
point 6
DAV:   9    -0.405519695453E+03   -0.40056E-06   -0.32976E-06  4120   0.115E-02
   1 F= -.40551970E+03 E0= -.40551970E+03  d E =-.226324E-21  mag=     2.0000
  in kB     -22.06797   -24.12367    -2.66726    -0.57479     0.03720     0.06472
  largest force 37.3 meV/Å
point 7
DAV:   8    -0.405520013861E+03   -0.76245E-07   -0.41327E-06  4648   0.105E-02
   1 F= -.40552001E+03 E0= -.40552001E+03  d E =-.242411E-21  mag=     2.0000
  in kB     -21.78637   -24.19828    -2.46348    -0.35188     0.02568    -0.17676
  largest force 13.0 meV/Å
point 8
DAV:   7    -0.405520051535E+03   -0.48647E-06   -0.23554E-06  3824   0.102E-02
   1 F= -.40552005E+03 E0= -.40552005E+03  d E =-.354314E-21  mag=     2.0000
  in kB     -21.73068   -24.23231    -2.41506    -0.29792     0.04803    -0.08025
  largest force 6.4 meV/Å
```

The last point's cell, positions and forces are:

```
  volume of cell :      362.30
      direct lattice vectors                 reciprocal lattice vectors
     7.198151817 -0.000209161 -0.010582073     0.138949876 -0.069088114  0.018593213
     3.214669505  6.463933459 -0.005214753    -0.000065476  0.154698728 -0.047596100
     0.149258397  2.395597518  7.786060458     0.000188804  0.000009712  0.128428049

 POSITION                                       TOTAL-FORCE (eV/Angst)
 -----------------------------------------------------------------------------------
      2.20698      0.90662      1.45478        -0.002805      0.000791      0.000139
      6.91548      1.27164      0.77837        -0.001069      0.000339     -0.001079
      7.54905      8.73345      7.69768         0.000890     -0.001537     -0.001946
      6.78520      7.96097      5.18789        -0.000178      0.000054      0.000937
      5.25005      4.67630      0.96685         0.000791      0.000059      0.001841
      2.29583      3.51983      4.30059         0.000740      0.002443     -0.001408
      1.67401      2.57323      6.69206        -0.000037     -0.000311     -0.000201
      6.03133      2.63804      5.55949         0.000593     -0.003851      0.002765
      9.01530      6.30047      4.86940         0.000437      0.000218      0.001891
      2.75933      7.43304      7.44331        -0.001313     -0.001442      0.000132
      7.70936      6.69545      2.59443         0.003013     -0.001760      0.001126
      3.66513      4.96856      6.28070        -0.000452     -0.002060     -0.001502
      6.04080      2.62711      3.00083         0.001575     -0.003226     -0.002260
      4.38069      2.33653      0.95310        -0.000370      0.000076     -0.001025
      6.93585      4.71988      4.36935         0.005156      0.003481     -0.000042
      4.62821      5.67494      6.09492        -0.000656      0.001742     -0.000116
      7.40056      6.03498      7.16760        -0.000932      0.001293     -0.001326
      3.05904      5.51381      2.39484        -0.000847      0.000633     -0.000162
      7.91192      4.00986      1.93698        -0.001170      0.000136     -0.000364
      5.60632      3.65903      4.26807        -0.005034      0.003753      0.000979
      1.95884      2.02884      5.12996        -0.000822     -0.000773      0.001367
      3.83475      0.80684      1.19821         0.001012      0.000416      0.001619
      6.44239      3.13586      1.06123         0.000683     -0.000567     -0.000701
      3.85115      6.02272      0.70445        -0.000093     -0.001059      0.001585
      8.68132      5.04310      3.35420        -0.000126      0.000041     -0.001521
      8.40792      7.36448      6.26721         0.001012      0.001109     -0.000727
 -----------------------------------------------------------------------------------
    total drift:                                0.001698     -0.001530     -0.001383
```

The levels, in eV, are:

```
on the mesh  k = 0.3333 0.3333 0.0000  spin 1  highest filled 1.7235  lowest empty 5.3960
on the mesh  k = 0.3333 0.3333 0.0000  spin 2  highest filled 1.6958  lowest empty 4.5745
at an edge   k = 0.5000 0.5000 0.0000  spin 1  highest filled 1.7409  lowest empty 5.3461
at an edge   k = 0.5000 0.5000 0.0000  spin 2  highest filled 1.7296  lowest empty 4.5652
```

The gap is 4.5652 − 1.7409 = 2.8243 eV.

At a misfit of +3.0% the points were:

```
point 1
DAV:  24    -0.404719623840E+03    0.57797E-07   -0.10030E-06  3160   0.108E-02
   1 F= -.40471962E+03 E0= -.40471962E+03  d E =-.352102E-21  mag=     2.0000
  in kB    -124.27892  -122.67579   -61.68234    -6.04417     5.66821    -0.09099
  largest force 2336.5 meV/Å
point 2
DAV:  17    -0.405260759051E+03    0.67189E-06   -0.15471E-06  3120   0.159E-02
   1 F= -.40526076E+03 E0= -.40526076E+03  d E =-.145495E-13  mag=     2.0000
  in kB     -53.27129   -63.04827   -14.03864     4.78846     0.27013    -1.64122
  largest force 217.0 meV/Å
point 3
DAV:  12    -0.405198164595E+03    0.37691E-06   -0.10265E-05  5664   0.264E-02
   1 F= -.40519816E+03 E0= -.40519816E+03  d E =-.510415E-11  mag=     2.0000
  in kB     -34.41487   -25.72408    -6.41454   -15.38011     1.76624     1.82731
  largest force 1406.4 meV/Å
point 4
DAV:  14    -0.405290318300E+03   -0.48538E-06   -0.90864E-07  3288   0.795E-03
   1 F= -.40529032E+03 E0= -.40529032E+03  d E =-.172514E-16  mag=     2.0000
  in kB     -47.85013   -53.81056    -3.69049     3.07109     0.09485    -0.73877
  largest force 130.8 meV/Å
point 5
DAV:  12    -0.405305010448E+03    0.12199E-06   -0.80963E-07  3184   0.807E-03
   1 F= -.40530501E+03 E0= -.40530501E+03  d E =-.766748E-68  mag=     2.0000
  in kB     -41.16668   -48.99917    -4.82194     1.00913    -0.26287     0.01360
  largest force 181.2 meV/Å
point 6
DAV:  11    -0.405307861393E+03   -0.11505E-05   -0.37378E-06  4424   0.123E-02
   1 F= -.40530786E+03 E0= -.40530786E+03  d E =-.648789E-67  mag=     2.0000
  in kB     -41.49513   -46.04554    -2.51895     0.47891    -0.67856     0.51875
  largest force 119.0 meV/Å
point 7
DAV:  10    -0.405309722895E+03    0.79388E-06   -0.88288E-06  5024   0.230E-02
   1 F= -.40530972E+03 E0= -.40530972E+03  d E =-.625411E-66  mag=     2.0000
  in kB     -41.62580   -46.68675    -0.64999     1.19655     0.34944    -0.59514
  largest force 115.7 meV/Å
point 8
DAV:  10    -0.405311446384E+03    0.23167E-06   -0.19111E-06  3632   0.801E-03
   1 F= -.40531145E+03 E0= -.40531145E+03  d E =-.443155E-18  mag=     2.0000
  in kB     -41.25120   -47.02659    -2.04373     0.68870     0.13188    -0.24073
  largest force 33.5 meV/Å
point 9
DAV:   8    -0.405312042106E+03    0.37272E-06   -0.37540E-06  4448   0.140E-02
   1 F= -.40531204E+03 E0= -.40531204E+03  d E =-.303606E-17  mag=     2.0000
  in kB     -41.06066   -46.67757    -2.72531     0.43050     0.00121    -0.12763
  largest force 17.6 meV/Å
```

The last point's cell, positions and forces are:

```
  volume of cell :      368.89
      direct lattice vectors                 reciprocal lattice vectors
     7.304524870 -0.000211349 -0.022715607     0.136958717 -0.068086728  0.019050484
     3.262175801  6.559459843 -0.008989493    -0.000145410  0.152457868 -0.048177058
     0.138637090  2.433014378  7.698934685     0.000403925 -0.000022875  0.129888056

 POSITION                                       TOTAL-FORCE (eV/Angst)
 -----------------------------------------------------------------------------------
      2.26423      0.88046      1.45435        -0.010367     -0.003324      0.000654
      7.07013      1.31158      0.77018        -0.000797      0.006068      0.001498
      7.61844      8.83254      7.59849         0.002305     -0.003503     -0.003839
      6.88940      8.09973      5.09818         0.013164     -0.000968      0.000591
      5.27961      4.71031      0.93983        -0.010106      0.008439     -0.003707
      2.34995      3.59545      4.25107        -0.001676      0.001933     -0.002943
      1.68520      2.57874      6.60284        -0.001503      0.001749      0.004569
      6.09050      2.67282      5.50553        -0.001790      0.000860     -0.001474
      9.11032      6.39250      4.80833        -0.002532      0.002947      0.002576
      2.77117      7.57772      7.36394        -0.001099     -0.000024     -0.000477
      7.83173      6.77502      2.56470        -0.002819      0.001177     -0.003995
      3.72494      5.11996      6.16748        -0.000091     -0.001112      0.006868
      6.10380      2.69277      2.95929        -0.002453      0.005313     -0.001444
      4.45999      2.30990      0.90949         0.007257      0.013094     -0.002273
      7.07498      4.74457      4.35779         0.009620      0.004234     -0.002312
      4.69080      5.82734      5.99960         0.001509      0.002296     -0.000672
      7.48384      6.15727      7.07584        -0.002352      0.001595      0.000693
      3.07207      5.59680      2.36428        -0.000316      0.001301     -0.005452
      7.98477      4.07339      1.91185         0.000783      0.001647      0.003100
      5.70868      3.73206      4.23657        -0.006247     -0.008270     -0.000419
      2.01734      2.07542      5.03484        -0.010788      0.000072     -0.001367
      3.89048      0.79232      1.18131         0.005294     -0.009574      0.003407
      6.52044      3.16425      1.02831         0.009158     -0.014787      0.002691
      3.91281      6.10184      0.69794         0.008635     -0.007291      0.002469
      8.79371      5.10549      3.30396        -0.001292     -0.005717      0.001470
      8.51316      7.48568      6.18716        -0.001495      0.001847     -0.000213
 -----------------------------------------------------------------------------------
    total drift:                               -0.002071      0.002287      0.001220
```

The levels, in eV, are:

```
on the mesh  k = 0.3333 0.3333 0.0000  spin 1  highest filled 1.5610  lowest empty 5.1783
on the mesh  k = 0.0000 0.3333 0.5000  spin 2  highest filled 1.3908  lowest empty 4.4231
at an edge   k = 0.5000 0.5000 0.0000  spin 1  highest filled 1.5650  lowest empty 5.1216
at an edge   k = 0.5000 0.5000 0.0000  spin 2  highest filled 1.5556  lowest empty 4.4180
```

The gap is 4.4180 − 1.5650 = 2.8530 eV.

The stress that the unstrained cell keeps does work on any strain, which would favour one sign. So the strain energy is the energy less V₀ σ₀:ε, where ε is the whole strain of the relaxed cell. Together, the points are:

| misfit (%) | energy (meV/atom) | strain energy (meV/atom) | from the elastic tensor (meV/atom) | mean tension in the plane (GPa) | strain along the normal (%) | space group | gap (eV) | cell's moment (μB) | largest atom's moment (μB) |
| --- | --- | --- | --- | --- | --- | --- | --- | --- | --- |
| -3.0 | 10.12 | 10.16 | 10.40 | -3.966 | 2.06 | P1 | 2.729 | 2.00 | 0.60 |
| -1.5 | 2.56 | 2.58 | 2.60 | -2.025 | 1.04 | P1 | 2.758 | 2.00 | 0.60 |
| 0.0 | 0.00 | 0.00 | 0.00 | 0.000 | 0.00 | P1 | 2.792 | 2.00 | 0.60 |
| 1.5 | 2.65 | 2.63 | 2.60 | 2.054 | -1.06 | P1 | 2.824 | 2.00 | 0.60 |
| 3.0 | 10.65 | 10.62 | 10.40 | 4.147 | -2.18 | P1 | 2.853 | 2.00 | 0.60 |

The elastic tensor gives this plane a biaxial modulus M of 135.4 GPa, an energy of M e² per volume, and a strain along the normal of -0.70 e. The strain energies depart from that as the response stops being linear.

A strain can split a band edge or change which band it is, so the gap's slope is given for each side, from the unstrained point and the nearest other. For each 1% by which the misfit rises it is +22 ± 2 meV when squeezed and +22 ± 1 meV when stretched. The error bar is the change when the further point is used instead.

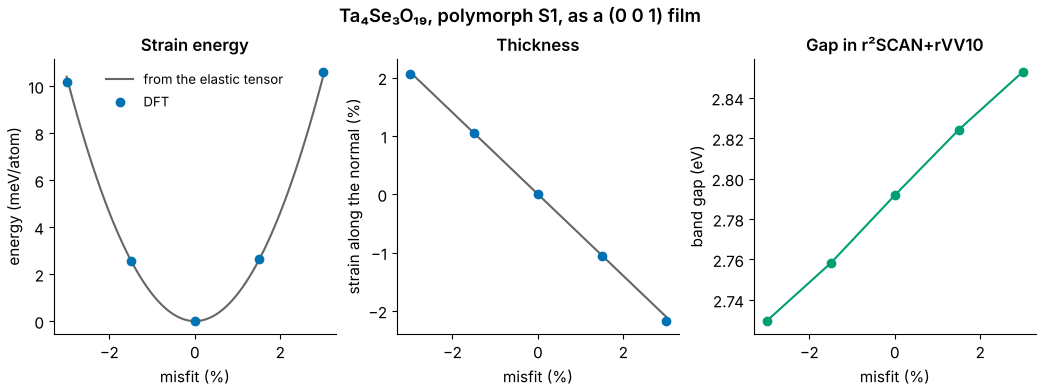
The strain energy of polymorph S1 when its (0 0 1) plane is stretched or squeezed equally in all directions (left), and its strain along the normal (middle) and its gap in DFT (right). The grey lines are what the elastic tensor predicts.

### How far to trust it

The error bars are those of the fits, and leave out the functional's error and the effect of temperature. These runs follow this polymorph alone, in its own cell and symmetry, so they would miss most transitions. These gaps are those of r²SCAN+rVV10, which are usually too small, so their changes mean more than their sizes.

## Ideal strength of Ta4Se3O19, polymorph S1

The ideal strength is the highest stress that a perfect crystal bears before it gives way. A real one fails at its flaws far sooner, but the ideal strength sets the limit, and shows which bonds go first and whether shear or tension is the easier way to fail.

The settings and the unstrained structure are those of the elastic constants: VASP with plane waves up to 600 eV and r²SCAN+rVV10, in a cell of 26 atoms with a 3×3×2 k-mesh. There is no spin–orbit coupling. The spins are parallel, since no other order had been established for this structure in a cell of this size. A load is applied in steps, each to the last one's relaxed cell. One strain is imposed, and the other five and the atoms relax until those stresses match the unstrained cell's, to forces under 10 meV/Å, or 20 after eight points. A relaxation starts from a guess in the open learned potential PET-OMat, where that stays near the start. That guess could break a bond too soon, so where the stress falls by over 3% straight after its highest, the step is done again without it. A load ends once its stress has fallen by about 2% from its highest, or after twelve steps, or at a step that doesn't settle. So only the first peak is found, which may be a slip or a change of structure rather than a fracture. The first pull is across the most widely spaced planes. The shear slides the most widely spaced planes along their shortest repeat, in one sense only. The cell keeps whatever symmetry the load leaves it, so a weaker way of failing that breaks that symmetry, or needs a larger cell, would be missed. The numbers of k-points and of points in the Fourier grids stay as they were, so along a stretch the k-mesh gets finer and the grids coarser.

For each point the listings have VASP's last cycle, its energy in eV and its stress, and then the largest force. The stress is in kbar, in the order xx, yy, zz, xy, yz, zx, and is positive in compression. In the tables it is multiplied by −0.1 and resolved on the load. It is the true stress, and the strain is the engineering one. Normal stresses first have the finite basis's offset taken off, which is 0.234 GPa, with tension positive, times the unstrained volume over the cell's own. The unstrained cell keeps a stress of 0.012 0.017 0.019 -0.004 0.014 0.018 GPa, with tension positive and in the order xx, yy, zz, yz, xz, xy. Indices are the conventional cell's, and Cartesian directions refer to the frame that has x along a and y in the plane of a and b. The unstrained cell's last point was:

```
DAV:  14    -0.405588887584E+03   -0.14552E-09   -0.16108E-10  2594   0.966E-05
   1 F= -.40558889E+03 E0= -.40558889E+03  d E =-.681411E-38  mag=     2.0000
  in kB      -2.46026    -2.50457    -2.52924    -0.18190     0.03715    -0.13640
```

Gaps are followed on the k-mesh alone, whose points are in the calculated cell's reciprocal vectors, so the true one may be smaller.

The levels, in eV, are:

```
on the mesh  k = 0.3333 0.3333 0.0000  spin 1  highest filled 1.9099  lowest empty 5.6197
on the mesh  k = -0.3333 0.3333 0.0000  spin 2  highest filled 1.8808  lowest empty 4.7379
```

The gap is 4.7379 − 1.9099 = 2.8280 eV.

### The pull across (0 0 1)

In Cartesian axes the pull is along (0.00, 0.00, 1.00). Each step adds a strain of 3% to the last cell.

Step 1:

```
point 1
DAV:  23    -0.405249929626E+03   -0.48646E-06   -0.16841E-06  3200   0.882E-03
   1 F= -.40524993E+03 E0= -.40524993E+03  d E =-.191763E-12  mag=     2.0000
  in kB     -31.23729   -35.74454  -100.65726    -1.68726    -4.85852     6.01351
  largest force 1252.8 meV/Å
point 2
DAV:  13    -0.405467761577E+03    0.67780E-06   -0.45961E-06  4464   0.168E-02
   1 F= -.40546776E+03 E0= -.40546776E+03  d E =-.764894E-26  mag=     2.0000
  in kB      -3.50317    -2.38749   -30.04916     0.13518     1.02099     0.10507
  largest force 350.2 meV/Å
point 3
DAV:  13    -0.405472192369E+03   -0.97034E-06   -0.43944E-06  4584   0.122E-02
   1 F= -.40547219E+03 E0= -.40547219E+03  d E =-.168571E-24  mag=     2.0000
  in kB       1.51888     0.09655   -31.31820     0.23601     0.60928    -1.66603
  largest force 157.7 meV/Å
point 4
DAV:  16    -0.405482245025E+03    0.18084E-06   -0.66692E-07  2856   0.842E-03
   1 F= -.40548225E+03 E0= -.40548225E+03  d E =-.272446E-22  mag=     2.0000
  in kB      -2.31460    -2.71824   -36.15815    -0.24030    -0.33381     0.22583
  largest force 73.0 meV/Å
point 5
DAV:   8    -0.405482584748E+03    0.56535E-06   -0.41640E-06  4424   0.158E-02
   1 F= -.40548258E+03 E0= -.40548258E+03  d E =-.815352E-22  mag=     2.0000
  in kB      -2.66878    -2.75006   -34.32420    -0.26439     0.00430    -0.34056
  largest force 31.8 meV/Å
point 6
DAV:   8    -0.405482697788E+03   -0.40473E-06   -0.62187E-07  2792   0.708E-03
   1 F= -.40548270E+03 E0= -.40548270E+03  d E =-.133073E-20  mag=     2.0000
  in kB      -2.47451    -2.48678   -34.55753    -0.20363     0.01037    -0.24243
  largest force 14.2 meV/Å
point 7
DAV:   5    -0.405482713143E+03   -0.10711E-05   -0.56573E-06  4464   0.109E-02
   1 F= -.40548271E+03 E0= -.40548271E+03  d E =-.101773E-19  mag=     2.0000
  in kB      -2.42043    -2.52063   -34.73281    -0.16447    -0.05632    -0.15629
  largest force 9.6 meV/Å
```

The last point's cell, positions and forces are:

```
  volume of cell :      360.06
      direct lattice vectors                 reciprocal lattice vectors
     7.023279110  0.000364626  0.030668782     0.142311317 -0.070713682  0.017401656
     3.137095452  6.324661178  0.045736855     0.000194944  0.158350993 -0.046525609
     0.192424473  2.385202876  8.118899696    -0.000538673 -0.000624934  0.123365762

 POSITION                                       TOTAL-FORCE (eV/Angst)
 -----------------------------------------------------------------------------------
      2.12992      0.94116      1.44470        -0.000424      0.001744     -0.002399
      6.68221      1.22140      0.88036         0.000435      0.000287      0.000048
      7.49305      8.63384      8.09779        -0.000235      0.000011      0.001576
      6.63222      7.82110      5.59043        -0.000766      0.000567     -0.000186
      5.20634      4.64058      1.06390        -0.000627     -0.000185      0.000657
      2.18979      3.45131      4.54531         0.000216     -0.000428     -0.001109
      1.67328      2.65103      7.03687         0.000422     -0.003008     -0.004542
      5.97853      2.58365      5.75053         0.000551     -0.000168     -0.000155
      8.81412      6.17286      5.14389        -0.000270      0.000456      0.000470
      2.78483      7.28226      7.75946        -0.000152     -0.001015      0.000069
      7.50798      6.56837      2.70829        -0.000459     -0.000215      0.000782
      3.62659      4.82088      6.61936         0.008269      0.004713     -0.001107
      5.85435      2.57014      3.15223        -0.000253      0.000914      0.002349
      4.27755      2.36690      1.03341         0.000642     -0.000612     -0.000115
      6.68426      4.70881      4.48440         0.000104      0.000223      0.000494
      4.61591      5.49204      6.44057        -0.004915     -0.003504      0.002054
      7.31993      5.91315      7.60057        -0.001388     -0.000571      0.001224
      3.01627      5.38480      2.51035         0.000116      0.000703     -0.001075
      7.79587      3.89388      2.12385        -0.000135      0.000002     -0.000522
      5.42914      3.55831      4.45277        -0.000180     -0.000792     -0.001274
      1.87378      2.02682      5.49303        -0.000815      0.001666      0.004908
      3.76267      0.81875      1.22937        -0.000890     -0.000590     -0.000826
      6.33904      3.09411      1.20685         0.000021      0.000139     -0.001823
      3.75015      5.88946      0.77309         0.000398     -0.000205      0.001268
      8.48738      4.97611      3.56772         0.000068      0.000494     -0.000140
      8.26580      7.20772      6.60106         0.000267     -0.000625     -0.000626
 -----------------------------------------------------------------------------------
    total drift:                                0.001597      0.001577      0.000127
```

The levels, in eV, are:

```
on the mesh  k = 0.3333 0.3333 0.0000  spin 1  highest filled 1.8080  lowest empty 5.4419
on the mesh  k = 0.3333 0.3333 0.0000  spin 2  highest filled 1.7927  lowest empty 4.6303
```

The gap is 4.6303 − 1.8080 = 2.8223 eV.

Step 2:

```
point 1
DAV:  23    -0.404928778974E+03   -0.10695E-05   -0.17034E-06  3232   0.813E-03
   1 F= -.40492878E+03 E0= -.40492878E+03  d E =-.729427E-13  mag=     2.0000
  in kB     -29.79147   -34.50631  -130.83314    -1.62758    -4.39307     5.23142
  largest force 1226.1 meV/Å
point 2
DAV:  13    -0.405143048883E+03    0.32681E-06   -0.42512E-06  4760   0.128E-02
   1 F= -.40514305E+03 E0= -.40514305E+03  d E =-.860492E-41  mag=     2.0000
  in kB      -2.33473    -2.05231   -63.65904    -0.80915     0.68009    -1.01415
  largest force 167.8 meV/Å
point 3
DAV:  13    -0.405146107275E+03   -0.11946E-05   -0.20226E-06  3608   0.793E-03
   1 F= -.40514611E+03 E0= -.40514611E+03  d E =-.153671E-41  mag=     2.0000
  in kB      -1.33723    -0.64280   -68.11704     0.06412     0.00519    -0.37972
  largest force 105.1 meV/Å
point 4
DAV:  11    -0.405151757236E+03   -0.48724E-06   -0.21193E-06  3760   0.947E-03
   1 F= -.40515176E+03 E0= -.40515176E+03  d E =-.267749E-37  mag=     2.0000
  in kB      -2.20527    -2.51608   -70.38430    -0.10555    -0.28177    -0.01863
  largest force 44.7 meV/Å
point 5
DAV:   8    -0.405152050321E+03   -0.59920E-06   -0.92936E-06  4736   0.204E-02
   1 F= -.40515205E+03 E0= -.40515205E+03  d E =-.525999E-37  mag=     2.0000
  in kB      -2.46706    -2.65300   -68.95951    -0.27287    -0.21717    -0.22191
  largest force 21.6 meV/Å
point 6
DAV:   7    -0.405152195750E+03   -0.52531E-06   -0.16847E-06  3696   0.851E-03
   1 F= -.40515220E+03 E0= -.40515220E+03  d E =-.192894E-37  mag=     2.0000
  in kB      -2.53058    -2.51193   -68.95992    -0.24202    -0.13171    -0.24907
  largest force 29.3 meV/Å
point 7
DAV:   8    -0.405151873087E+03   -0.42109E-06   -0.39722E-06  4712   0.138E-02
   1 F= -.40515187E+03 E0= -.40515187E+03  d E =-.617130E-39  mag=     2.0000
  in kB      -2.64631    -2.36479   -69.27359    -0.22236    -0.03072    -0.30086
  largest force 55.3 meV/Å
point 8
DAV:   8    -0.405152280143E+03   -0.59543E-06   -0.10119E-05  4744   0.187E-02
   1 F= -.40515228E+03 E0= -.40515228E+03  d E =-.405839E-37  mag=     2.0000
  in kB      -2.43113    -2.51013   -69.17950    -0.15778    -0.19319    -0.20158
  largest force 5.1 meV/Å
```

The last point's cell, positions and forces are:

```
  volume of cell :      364.36
      direct lattice vectors                 reciprocal lattice vectors
     6.954373604  0.001572885  0.052550611     0.143682652 -0.071395216  0.016925608
     3.107323005  6.276515963  0.097178208     0.000312952  0.159884440 -0.046200536
     0.215829274  2.420613292  8.378386404    -0.000904831 -0.001406646  0.119784429

 POSITION                                       TOTAL-FORCE (eV/Angst)
 -----------------------------------------------------------------------------------
      2.10559      0.94943      1.43860        -0.000627     -0.000542     -0.001106
      6.60781      1.21543      0.96547        -0.001157     -0.000590     -0.000646
      7.49410      8.64068      8.42281         0.000358      0.001217      0.001830
      6.57798      7.82157      5.92198        -0.003259     -0.000088      0.000548
      5.18438      4.63390      1.13540        -0.000862      0.000193      0.001184
      2.14088      3.45548      4.74029         0.001255      0.000903     -0.001135
      1.67151      2.74710      7.29718         0.000118      0.000165     -0.001488
      5.96576      2.57110      5.89121         0.001283     -0.001015      0.000810
      8.70121      6.13786      5.36631         0.000619     -0.001492      0.000762
      2.81157      7.28590      8.01368        -0.000903      0.000294      0.000070
      7.42605      6.52153      2.80081        -0.000543     -0.000613      0.000477
      3.65796      4.81928      6.85454         0.004727      0.001552      0.001006
      5.73837      2.57226      3.26276         0.003121     -0.002747     -0.001649
      4.24949      2.37526      1.07974        -0.000226      0.001008      0.001358
      6.57521      4.71644      4.59034        -0.001681     -0.000540     -0.000463
      4.67137      5.46129      6.70497         0.000272      0.001528     -0.000656
      7.31337      5.92433      7.95233        -0.002310     -0.000233      0.000793
      2.98057      5.33791      2.59922        -0.000076      0.001121      0.000387
      7.73821      3.84944      2.28650        -0.001152     -0.000137     -0.000708
      5.35276      3.52939      4.59699        -0.001491      0.000229     -0.000144
      1.84079      2.07830      5.76883         0.000744      0.000679      0.001854
      3.74254      0.81874      1.24764         0.000017     -0.000638     -0.000952
      6.30438      3.08826      1.31490         0.000090      0.000579     -0.000879
      3.70399      5.84115      0.83736         0.000763     -0.001437     -0.000353
      8.40272      4.97087      3.73062         0.000175     -0.000391      0.000281
      8.22097      7.17107      6.85950         0.000745      0.000996     -0.001182
 -----------------------------------------------------------------------------------
    total drift:                                0.003323     -0.000730      0.001668
```

The levels, in eV, are:

```
on the mesh  k = 0.3333 0.3333 0.0000  spin 1  highest filled 1.7276  lowest empty 5.2753
on the mesh  k = 0.3333 0.3333 0.0000  spin 2  highest filled 1.7152  lowest empty 4.5406
```

The gap is 4.5406 − 1.7276 = 2.8130 eV.

Step 3:

```
point 1
DAV:  23    -0.404364307589E+03    0.10496E-05   -0.32978E-06  4040   0.143E-02
   1 F= -.40436431E+03 E0= -.40436431E+03  d E =-.947241E-34  mag=     2.0000
  in kB     -28.21249   -32.92326  -162.77742    -1.45192    -3.84932     4.44597
  largest force 1191.9 meV/Å
point 2
DAV:  13    -0.404573570741E+03    0.61628E-06   -0.59984E-06  5168   0.134E-02
   1 F= -.40457357E+03 E0= -.40457357E+03  d E =-.298057E-17  mag=     2.0000
  in kB      -2.16792    -1.22103   -99.28350    -0.47813     1.38930    -1.36828
  largest force 185.1 meV/Å
point 3
DAV:  11    -0.404577481229E+03   -0.78812E-06   -0.11365E-06  3416   0.110E-02
   1 F= -.40457748E+03 E0= -.40457748E+03  d E =-.105444E-66  mag=     2.0000
  in kB      -1.91444    -1.91222  -105.04075    -0.15751    -0.50747     0.03036
  largest force 48.2 meV/Å
point 4
DAV:   9    -0.404578313034E+03    0.17490E-06   -0.10559E-05  6392   0.202E-02
   1 F= -.40457831E+03 E0= -.40457831E+03  d E =-.566173E-16  mag=     2.0000
  in kB      -2.52578    -2.77049  -105.57702    -0.12217    -0.60183    -0.14995
  largest force 31.6 meV/Å
point 5
DAV:   9    -0.404578663040E+03   -0.78399E-06   -0.24708E-06  4120   0.120E-02
   1 F= -.40457866E+03 E0= -.40457866E+03  d E =-.825988E-15  mag=     2.0000
  in kB      -2.54765    -2.62163  -104.42888    -0.25784    -0.30172    -0.15019
  largest force 36.4 meV/Å
point 6
DAV:   7    -0.404578852479E+03   -0.13606E-06   -0.55011E-06  4600   0.135E-02
   1 F= -.40457885E+03 E0= -.40457885E+03  d E =-.222974E-15  mag=     2.0000
  in kB      -2.55640    -2.45755  -104.29806    -0.27648    -0.22856    -0.28717
  largest force 33.6 meV/Å
point 7
DAV:   8    -0.404578822924E+03   -0.98054E-06   -0.12197E-05  5016   0.182E-02
   1 F= -.40457882E+03 E0= -.40457882E+03  d E =-.801690E-16  mag=     2.0000
  in kB      -2.46996    -2.36399  -104.34476    -0.28336    -0.33147    -0.24231
  largest force 47.1 meV/Å
point 8
DAV:   8    -0.404578688674E+03   -0.19132E-07   -0.72668E-06  4472   0.137E-02
   1 F= -.40457869E+03 E0= -.40457869E+03  d E =-.185557E-15  mag=     2.0000
  in kB      -2.61787    -2.49254  -104.38838    -0.30737    -0.36998    -0.24020
  largest force 54.7 meV/Å
point 9
DAV:   8    -0.404578791282E+03   -0.12640E-06   -0.25024E-06  4216   0.117E-02
   1 F= -.40457879E+03 E0= -.40457879E+03  d E =-.899524E-15  mag=     2.0000
  in kB      -2.40386    -2.46306  -104.42157    -0.17873    -0.46656    -0.23956
  largest force 13.8 meV/Å
```

The last point's cell, positions and forces are:

```
  volume of cell :      368.61
      direct lattice vectors                 reciprocal lattice vectors
     6.885765045  0.008326724  0.067153539     0.145151232 -0.072235018  0.016740763
     3.082523282  6.230333858  0.156278736     0.000254755  0.161536648 -0.046151743
     0.232046557  2.470854555  8.649568823    -0.001131528 -0.002357795  0.116316588

 POSITION                                       TOTAL-FORCE (eV/Angst)
 -----------------------------------------------------------------------------------
      2.06777      0.96854      1.43753        -0.000054      0.001453     -0.000732
      6.52598      1.22145      1.03449        -0.000239      0.000681     -0.000534
      7.48604      8.66861      8.79319        -0.001459      0.003092      0.008996
      6.53031      7.84381      6.27308        -0.003111      0.000186     -0.001535
      5.15582      4.63602      1.21420         0.001585     -0.000637      0.000896
      2.09143      3.46137      4.93290         0.003042      0.002777     -0.001914
      1.65701      2.86030      7.55608         0.001867     -0.000487      0.001991
      5.94281      2.56868      6.03634         0.002095     -0.000324      0.002767
      8.58740      6.10944      5.60107         0.000896      0.004031      0.005975
      2.83294      7.30462      8.28466         0.000156     -0.000147      0.002527
      7.33464      6.49172      2.91726        -0.000485     -0.000203     -0.002298
      3.72357      4.82899      7.07156         0.003533     -0.001264      0.003046
      5.64865      2.56988      3.37553        -0.000496     -0.003325      0.000971
      4.21172      2.39821      1.14614         0.001444      0.002650      0.002106
      6.46917      4.72552      4.70130         0.001118     -0.004814     -0.002384
      4.76251      5.44458      7.00831        -0.009736     -0.000835     -0.004790
      7.29895      5.96170      8.31284        -0.006150     -0.001120      0.003836
      2.93901      5.30190      2.69216        -0.000517      0.003014      0.001144
      7.67303      3.82383      2.44282         0.003396      0.003197      0.001620
      5.28224      3.50112      4.73197        -0.001115      0.003960     -0.001679
      1.80597      2.14276      6.04758         0.002233     -0.000119      0.004488
      3.71038      0.83244      1.27950         0.001687     -0.008297     -0.007384
      6.26466      3.09277      1.41295        -0.000520     -0.000413     -0.005927
      3.65172      5.80118      0.90159        -0.000823      0.000711      0.000224
      8.31303      4.97145      3.88409        -0.000414      0.001464      0.001152
      8.17693      7.14209      7.11712         0.002068     -0.005231     -0.012563
 -----------------------------------------------------------------------------------
    total drift:                                0.001049      0.001147      0.001482
```

The levels, in eV, are:

```
on the mesh  k = 0.3333 0.0000 0.0000  spin 1  highest filled 1.6753  lowest empty 5.2433
on the mesh  k = 0.3333 0.3333 0.0000  spin 2  highest filled 1.6470  lowest empty 4.4654
```

The gap is 4.4654 − 1.6753 = 2.7901 eV.

Step 4:

```
point 1
DAV:  23    -0.403548128236E+03    0.11374E-05   -0.14197E-06  3512   0.973E-03
   1 F= -.40354813E+03 E0= -.40354813E+03  d E =-.657214E-55  mag=     2.0000
  in kB     -26.81783   -31.41935  -194.89413    -1.19731    -3.36797     3.69232
  largest force 1182.9 meV/Å
point 2
DAV:  14    -0.403754036684E+03    0.17237E-06   -0.10544E-06  3448   0.806E-03
   1 F= -.40375404E+03 E0= -.40375404E+03  d E =-.107769E-13  mag=     2.0000
  in kB      -2.60007    -0.14810  -124.52443     0.48350     3.36181    -2.00288
  largest force 479.8 meV/Å
point 3
DAV:  12    -0.403748175678E+03   -0.71332E-06   -0.10350E-06  3200   0.855E-03
   1 F= -.40374818E+03 E0= -.40374818E+03  d E =-.424887E-11  mag=     2.0000
  in kB       0.23596    -0.19592  -132.68837    -0.56740    -1.27364    -0.98295
  largest force 332.1 meV/Å
point 4
DAV:  11    -0.403767277250E+03   -0.10611E-05   -0.12533E-05  7072   0.258E-02
   1 F= -.40376728E+03 E0= -.40376728E+03  d E =-.737017E-14  mag=     2.0000
  in kB      -2.83317    -2.98957  -136.74496     0.05618    -1.86243     0.79967
  largest force 196.0 meV/Å
point 5
DAV:  13    -0.403769927953E+03   -0.98998E-06   -0.10919E-06  3072   0.657E-03
   1 F= -.40376993E+03 E0= -.40376993E+03  d E =-.107365E-14  mag=     2.0000
  in kB      -1.94381    -2.12638  -133.86863    -0.44378    -0.37390     0.04166
  largest force 67.4 meV/Å
point 6
DAV:   8    -0.403770564557E+03    0.60510E-06   -0.11088E-06  3576   0.966E-03
   1 F= -.40377056E+03 E0= -.40377056E+03  d E =-.242516E-14  mag=     2.0000
  in kB      -2.50993    -2.17701  -133.02278    -0.19258    -0.32498    -0.29377
  largest force 24.4 meV/Å
point 7
DAV:   9    -0.403770388645E+03   -0.99591E-06   -0.27180E-06  3528   0.892E-03
   1 F= -.40377039E+03 E0= -.40377039E+03  d E =-.382164E-14  mag=     2.0000
  in kB      -2.68103    -2.61344  -132.63438    -0.01008    -0.69051    -0.17962
  largest force 24.3 meV/Å
point 8
DAV:   8    -0.403770763491E+03    0.10074E-05   -0.13470E-06  3400   0.998E-03
   1 F= -.40377076E+03 E0= -.40377076E+03  d E =-.115748E-14  mag=     2.0000
  in kB      -2.45057    -2.61331  -132.72357    -0.12362    -0.91206     0.07566
  largest force 27.0 meV/Å
point 9
DAV:   7    -0.403770885501E+03    0.10867E-05   -0.27169E-06  4376   0.965E-03
   1 F= -.40377089E+03 E0= -.40377089E+03  d E =-.589287E-15  mag=     2.0000
  in kB      -2.24606    -2.31644  -132.72642    -0.23839    -0.64027    -0.02454
  largest force 14.4 meV/Å
```

The last point's cell, positions and forces are:

```
  volume of cell :      374.30
      direct lattice vectors                 reciprocal lattice vectors
     6.819426954  0.023682864  0.060084871     0.146741254 -0.073069261  0.017296028
     3.065846294  6.211210874  0.229096634    -0.000153948  0.162797515 -0.046695206
     0.223168651  2.563730190  8.937417505    -0.000982572 -0.003681825  0.112969824

 POSITION                                       TOTAL-FORCE (eV/Angst)
 -----------------------------------------------------------------------------------
      2.01763      1.00050      1.46589        -0.005215     -0.001217     -0.001051
      6.44965      1.26992      1.06465        -0.002051     -0.002028      0.000619
      7.24739      6.18032      0.35181         0.002971     -0.003296     -0.007804
      6.48729      7.94312      6.65044        -0.002279      0.000512     -0.001268
      5.10128      4.66683      1.28065         0.001386     -0.001398      0.000069
      2.05087      3.50291      5.12856        -0.001383     -0.000447      0.000347
      1.62264      3.02078      7.81565         0.002153      0.000351      0.003732
      5.90614      2.58767      6.16697         0.000495     -0.000125     -0.000194
      8.47339      6.12138      5.84830         0.002611     -0.004443     -0.007366
      2.83158      7.39416      8.57613        -0.000195      0.000116     -0.000169
      7.23927      6.53701      3.10133         0.001494      0.000079     -0.000558
      3.76731      4.85195      7.32728         0.008334      0.003800     -0.007378
      5.60219      2.58371      3.47361        -0.000764      0.003020      0.004216
      4.16276      2.44804      1.23232         0.001751     -0.000339      0.001976
      6.37466      4.74813      4.81333         0.000204      0.001974      0.000454
      4.81541      5.45338      7.27502        -0.006801     -0.003761      0.008209
      7.25277      6.07876      8.66693         0.000057     -0.003198      0.005998
      2.88864      5.31201      2.78209         0.000308     -0.000681     -0.000134
      7.59739      3.86189      2.56708        -0.001393     -0.000538     -0.001032
      5.22084      3.49137      4.83862        -0.001170     -0.004433     -0.001841
      1.76665      2.25362      6.33003        -0.002413     -0.001472     -0.002736
      3.66580      0.87335      1.35526        -0.002086      0.006060      0.005055
      6.21726      3.13496      1.47187         0.000529      0.002784     -0.007629
      3.58646      5.80559      0.96307         0.003052     -0.000209     -0.001968
      8.21691      4.99851      4.00296         0.002385      0.000101     -0.000809
      8.13155      7.15914      7.35360        -0.001980      0.008791      0.011263
 -----------------------------------------------------------------------------------
    total drift:                                0.000713      0.002223     -0.002738
```

The levels, in eV, are:

```
on the mesh  k = 0.3333 0.0000 0.0000  spin 1  highest filled 1.5932  lowest empty 5.1253
on the mesh  k = 0.3333 0.3333 0.0000  spin 2  highest filled 1.5638  lowest empty 4.3626
```

The gap is 4.3626 − 1.5932 = 2.7694 eV.

Step 5:

```
point 1
DAV:  25    -0.402540760497E+03    0.38988E-06   -0.11607E-06  3184   0.825E-03
   1 F= -.40254076E+03 E0= -.40254076E+03  d E =-.900669E-16  mag=     2.0000
  in kB     -25.58079   -30.10198  -218.24402    -0.81131    -2.92691     3.50603
  largest force 1191.2 meV/Å
point 2
DAV:  20    -0.402727609115E+03    0.20824E-06   -0.59829E-06  5496   0.197E-02
   1 F= -.40272761E+03 E0= -.40272761E+03  d E =-.224958E-11  mag=     2.0000
  in kB       0.65633     4.54675  -124.75451     2.40266     9.43002    -3.32170
  largest force 1482.9 meV/Å
point 3
DAV:  15    -0.402683069606E+03   -0.10830E-05   -0.24643E-06  3880   0.645E-03
   1 F= -.40268307E+03 E0= -.40268307E+03  d E =-.224774E-19  mag=     2.0000
  in kB       5.12556     6.56899  -136.06717     0.64139    -4.55486    -3.50421
  largest force 882.7 meV/Å
point 4
DAV:  15    -0.402733795949E+03    0.99813E-06   -0.17948E-06  3440   0.114E-02
   1 F= -.40273380E+03 E0= -.40273380E+03  d E =-.103446E-12  mag=     2.0000
  in kB      -6.06670    -5.74684  -166.15147     0.63691    -4.68919     3.89317
  largest force 633.1 meV/Å
point 5
DAV:  16    -0.402738310623E+03    0.35723E-06   -0.28539E-07  3192   0.589E-03
   1 F= -.40273831E+03 E0= -.40273831E+03  d E =-.458458E-58  mag=     2.0000
  in kB      -7.22399   -11.67442  -158.37199     0.93376    -1.42312     0.19124
  largest force 712.7 meV/Å
point 6
DAV:  16    -0.402785104683E+03    0.10997E-05   -0.20708E-06  3392   0.779E-03
   1 F= -.40278510E+03 E0= -.40278510E+03  d E =-.232209E-66  mag=     2.0000
  in kB      -2.66548     0.78196  -148.94208    -1.17292     2.79046     0.82302
  largest force 326.7 meV/Å
point 7
DAV:  15    -0.402797303248E+03   -0.81489E-06   -0.42613E-07  3136   0.619E-03
   1 F= -.40279730E+03 E0= -.40279730E+03  d E =-.482027E-11  mag=     2.0000
  in kB      -0.02323     0.33417  -137.36726    -0.19526     2.09524    -1.04060
  largest force 387.6 meV/Å
point 8
DAV:  12    -0.402815436452E+03   -0.10415E-05   -0.17012E-06  3608   0.733E-03
   1 F= -.40281544E+03 E0= -.40281544E+03  d E =-.284342E-14  mag=     2.0000
  in kB      -1.14653    -1.07375  -138.18074     0.03909     1.98948     0.48222
  largest force 254.2 meV/Å
point 9
DAV:  15    -0.402867762760E+03   -0.20019E-06   -0.46639E-07  3248   0.568E-03
   1 F= -.40286776E+03 E0= -.40286776E+03  d E =-.101686E-26  mag=     2.0000
  in kB      -1.88631    -2.58050  -124.51547     0.95437     2.65335     0.73701
  largest force 479.4 meV/Å
point 10
DAV:  26    -0.402932784985E+03   -0.10401E-05   -0.30167E-06  4008   0.187E-02
   1 F= -.40293278E+03 E0= -.40293278E+03  d E =-.592442E-29  mag=     2.0000
  in kB      -4.29146    -7.29110  -113.90575     1.11494    -1.91022     0.85693
  largest force 699.9 meV/Å
point 11
DAV:  31    -0.403005371051E+03   -0.80002E-06   -0.16443E-07  2720   0.324E-03
   1 F= -.40300537E+03 E0= -.40300537E+03  d E =-.459191E-16  mag=     2.0000
  in kB      -5.30683    -6.25805   -96.37148     2.10662     1.33284     2.72379
  largest force 894.2 meV/Å
point 12
DAV:  18    -0.403012917552E+03   -0.75886E-06   -0.46088E-07  2864   0.517E-03
   1 F= -.40301292E+03 E0= -.40301292E+03  d E =-.596451E-52  mag=     2.0000
  in kB       2.48743    12.09382   -69.67031     1.94488     4.63340     2.05224
  largest force 1162.8 meV/Å
point 13
DAV:  17    -0.403137958152E+03    0.77511E-07   -0.10601E-06  3584   0.573E-03
   1 F= -.40313796E+03 E0= -.40313796E+03  d E =-.410470E-23  mag=     2.0000
  in kB      -1.23988     0.95015   -68.64256    -0.16236     3.18342    -0.83726
  largest force 518.7 meV/Å
point 14
DAV:  17    -0.403134274885E+03   -0.11319E-05   -0.49458E-07  3432   0.615E-03
   1 F= -.40313427E+03 E0= -.40313427E+03  d E =-.613143E-14  mag=     2.0000
  in kB      -5.22952   -15.78161   -75.27416     1.33530    -5.15768     2.59061
  largest force 1419.2 meV/Å
point 15
DAV:  19    -0.403181628112E+03    0.71533E-06   -0.16552E-07  2848   0.316E-03
   1 F= -.40318163E+03 E0= -.40318163E+03  d E =-.920870E-71  mag=     2.0000
  in kB      -2.57002    -2.15548   -71.37032     0.08987     0.22532    -0.20011
  largest force 168.9 meV/Å
point 16
DAV:  15    -0.403206168953E+03    0.11598E-06   -0.34627E-07  2792   0.470E-03
   1 F= -.40320617E+03 E0= -.40320617E+03  d E =-.249212E-12  mag=     2.0000
  in kB      -2.06245    -2.51786   -66.48437    -0.06537    -0.74770    -1.19371
  largest force 181.1 meV/Å
point 17
DAV:  15    -0.403231797161E+03   -0.12574E-05   -0.36524E-07  2920   0.563E-03
   1 F= -.40323180E+03 E0= -.40323180E+03  d E =-.227952E-12  mag=     2.0000
  in kB      -3.83117    -4.05494   -62.02879     0.22920    -0.82677    -0.21981
  largest force 287.7 meV/Å
point 18
DAV:  17    -0.403254035052E+03   -0.77778E-06   -0.19460E-07  2936   0.366E-03
   1 F= -.40325404E+03 E0= -.40325404E+03  d E =-.299996E-23  mag=     2.0000
  in kB      -2.88961    -3.21804   -57.75282    -1.61489    -1.24314    -0.16648
  largest force 297.3 meV/Å
```

The last point's cell, positions and forces are:

```
  volume of cell :      401.95
      direct lattice vectors                 reciprocal lattice vectors
     6.965493800  0.108900857  0.031808710     0.144625514 -0.074374156  0.022361443
     3.203780163  6.419631213  0.630831445    -0.002283386  0.162418787 -0.056042304
     0.215517049  3.237329186  9.373472025    -0.000337113 -0.010678341  0.110379799

 POSITION                                       TOTAL-FORCE (eV/Angst)
 -----------------------------------------------------------------------------------
      2.10148      1.12553      1.44723        -0.007642      0.001840     -0.000450
      6.58827      1.42610      1.23549        -0.000319     -0.028992     -0.007713
      4.42597      3.48554      9.30798        -0.003963      0.041719      0.034509
      6.65067      8.81692      7.44739        -0.022795      0.018751     -0.040223
      5.21596      4.90590      1.75127        -0.015099      0.011469      0.034211
      2.05078      4.13155      5.57132         0.009611     -0.046826      0.101618
      1.65713      3.67463      8.27786        -0.013689     -0.025659     -0.015514
      5.95527      3.22005      6.45648         0.012411     -0.000320     -0.009898
      8.81830      6.90909      7.30093         0.091971     -0.163289     -0.079843
      2.92499      8.37684      9.56539         0.047715      0.046286      0.032886
      7.55881      6.80157      3.29550         0.030906     -0.008656      0.040905
      4.24451      5.56340      7.47463         0.183821      0.123073     -0.058158
      5.60805      2.88539      3.76954        -0.034049      0.020508     -0.018568
      4.24631      2.62602      1.27172        -0.034542     -0.023013     -0.021961
      6.49826      5.14467      4.85360        -0.028292      0.024643      0.027246
      5.23540      6.24464      7.63183        -0.152371     -0.121878      0.029724
      7.31235      7.12010      9.62802        -0.018097     -0.015135     -0.031070
      2.96787      5.43435      3.07732         0.034697      0.031343     -0.028714
      7.82062      3.77797      2.83985         0.040095      0.067178      0.026011
      5.27942      3.95613      5.06175         0.022804     -0.044656     -0.018045
      1.82096      2.85781      6.81375        -0.062862      0.074459      0.023566
      3.73440      1.04234      1.25204        -0.004735     -0.009866     -0.063807
      6.21212      3.23689      1.75550         0.047034      0.033001      0.122108
      3.78060      6.11260      1.38954        -0.030700     -0.077124     -0.000229
      8.32868      5.07256      4.00042        -0.070842     -0.045376     -0.285141
      8.35658      8.18758      8.36411        -0.021065      0.116519      0.206546
 -----------------------------------------------------------------------------------
    total drift:                               -0.002880      0.008674      0.026263
```

The levels, in eV, are:

```
on the mesh  k = 0.0000 0.0000 0.0000  spin 1  highest filled 1.0853  lowest empty 4.5511
on the mesh  k = 0.0000 0.3333 0.5000  spin 2  highest filled 0.9578  lowest empty 4.0477
```

The gap is 4.0477 − 1.0853 = 2.9624 eV.

The table follows the longest of each kind of bond that the unstrained crystal has, which are the contacts within 1.2 times an atom's nearest distance and under 1 Å longer than the sum of the covalent radii, or else under 1.1 times that sum, counting only a cation's distances to anions. Together, the steps are:

| strain (%) | stress (GPa) | energy (meV/atom) | volume (Å³/atom) | space group | gap on the mesh (eV) | cell's moment (μB) | largest atom's moment (μB) | longest Se–O (Å) | longest Ta–O (Å) |
| --- | --- | --- | --- | --- | --- | --- | --- | --- | --- |
| 0.00 | 0.019 | 0.00 | 13.671 | P1 | 2.828 | 2.00 | 0.60 | 1.736 | 2.198 |
| 3.00 | 3.243 | 4.08 | 13.848 | P1 | 2.822 | 2.00 | 0.60 | 1.740 | 2.207 |
| 6.09 | 6.690 | 16.79 | 14.014 | P1 | 2.813 | 2.00 | 0.59 | 1.745 | 2.265 |
| 9.29 | 10.217 | 38.85 | 14.177 | P1 | 2.790 | 2.00 | 0.59 | 1.750 | 2.370 |
| 12.59 | 13.051 | 69.92 | 14.396 | P1 | 2.769 | 2.00 | 0.58 | 1.756 | 2.588 |
| 16.18 | 5.569 | 89.80 | 15.460 | P1 | 2.962 | 2.00 | 0.60 | 1.794 | 3.809 |

At step 5 the atoms were still moving when the relaxation stopped, with a force of 297 meV/Å, so that row is no relaxed state. In the relaxed steps the other five stresses stay within 0.069 GPa of the unstrained cell's. The first step's rise in stress over its strain is 107.4 GPa, where the elastic tensor, calculated separately, gives 105.8 for a very small one. The work of a step is the mean of stress times volume at its two ends, times its logarithmic strain, summed over the components. Up to step 4 that comes to 69.7 meV per atom, against a rise in energy of 69.9.

The stress was at its highest in the last relaxed step, and the next step did not settle, so that stress, 13.05 GPa at a strain of 12.6%, is only a lower bound on this path's strength.

### The pull along [0 1 0]

In Cartesian axes the pull is along (0.45, 0.90, 0.00). Each step adds a strain of 3% to the last cell. Step 2, where the stress falls, started without a guess.

Step 1:

```
point 1
DAV:  23    -0.405246392118E+03   -0.12347E-05   -0.67177E-06  4816   0.129E-02
   1 F= -.40524639E+03 E0= -.40524639E+03  d E =-.499452E-15  mag=     2.0000
  in kB     -53.88202   -83.68821   -36.37365   -29.82175     4.93147     2.55737
  largest force 1886.9 meV/Å
point 2
DAV:  14    -0.405470975107E+03    0.95686E-06   -0.10335E-06  3304   0.777E-03
   1 F= -.40547098E+03 E0= -.40547098E+03  d E =-.146241E-28  mag=     2.0000
  in kB      -8.19063   -25.90921    -1.02203   -11.65527     0.59844    -0.13102
  largest force 286.4 meV/Å
point 3
DAV:   9    -0.405474891993E+03   -0.49306E-06   -0.77129E-06  5384   0.176E-02
   1 F= -.40547489E+03 E0= -.40547489E+03  d E =-.958762E-23  mag=     2.0000
  in kB      -7.83588   -28.43686    -1.95386   -13.57746    -0.36271    -0.04206
  largest force 162.8 meV/Å
point 4
DAV:  10    -0.405475513855E+03   -0.45863E-06   -0.41392E-06  4184   0.907E-03
   1 F= -.40547551E+03 E0= -.40547551E+03  d E =-.799545E-19  mag=     2.0000
  in kB      -9.82028   -30.11096    -2.89578   -13.88511     0.24531    -0.17543
  largest force 116.9 meV/Å
point 5
DAV:   8    -0.405475766509E+03   -0.26709E-06   -0.20128E-06  4176   0.103E-02
   1 F= -.40547577E+03 E0= -.40547577E+03  d E =-.119146E-15  mag=     2.0000
  in kB      -9.12587   -28.91482    -2.62325   -13.11787     0.11125    -0.18378
  largest force 23.0 meV/Å
point 6
DAV:   8    -0.405475802344E+03   -0.28739E-06   -0.38790E-06  4136   0.115E-02
   1 F= -.40547580E+03 E0= -.40547580E+03  d E =-.550142E-14  mag=     2.0000
  in kB      -8.76991   -28.52063    -2.39192   -13.22370    -0.05387    -0.13486
  largest force 19.0 meV/Å
point 7
DAV:   8    -0.405475758021E+03   -0.21215E-06   -0.28914E-06  4032   0.958E-03
   1 F= -.40547576E+03 E0= -.40547576E+03  d E =-.457445E-14  mag=     2.0000
  in kB      -8.81221   -28.78853    -2.43534   -13.34014    -0.01523    -0.11392
  largest force 15.2 meV/Å
point 8
DAV:   6    -0.405475763664E+03   -0.11562E-05   -0.22349E-06  4032   0.136E-02
   1 F= -.40547576E+03 E0= -.40547576E+03  d E =-.262793E-14  mag=     2.0000
  in kB      -9.04050   -29.02757    -2.51571   -13.38960     0.04714    -0.14587
  largest force 5.5 meV/Å
```

The last point's cell, positions and forces are:

```
  volume of cell :      360.59
      direct lattice vectors                 reciprocal lattice vectors
     7.102695599  0.109794322 -0.007477997     0.141906070 -0.070828646  0.018593020
     3.271087000  6.555029086  0.005202655    -0.002427742  0.153803974 -0.047700842
     0.187111355  2.424560296  7.808095883     0.000137524 -0.000170316  0.128121789

 POSITION                                       TOTAL-FORCE (eV/Angst)
 -----------------------------------------------------------------------------------
      2.14003      0.95193      1.44614        -0.001901     -0.000692      0.000377
      6.77379      1.37826      0.75895        -0.000722      0.000879      0.000118
      7.59063      8.94214      7.73431        -0.000570     -0.000674     -0.000080
      6.77509      8.05449      5.23524        -0.003523      0.001574      0.000453
      5.26669      4.78489      0.96597        -0.000203     -0.000386     -0.000130
      2.37621      3.59359      4.33031        -0.001972     -0.002388      0.000653
      1.66821      2.66217      6.71052        -0.000261     -0.000408      0.001035
      5.95920      2.73458      5.55732        -0.000765      0.000286     -0.000562
      9.00394      6.46607      4.88943        -0.000507     -0.000857     -0.000724
      2.86711      7.53573      7.44982         0.001014      0.000481      0.000201
      7.67295      6.85525      2.61598         0.000714     -0.000979      0.000153
      3.77583      5.07400      6.29640         0.000127      0.000108      0.000183
      6.02987      2.73552      3.00807        -0.000473      0.000764     -0.000518
      4.29960      2.44322      1.00129        -0.001064     -0.004523      0.000194
      6.91993      4.82398      4.40023        -0.003203     -0.003060      0.000029
      4.72627      5.80831      6.15560         0.005248      0.001447      0.000565
      7.47383      6.18628      7.22887         0.001395      0.001735     -0.001255
      3.10050      5.59593      2.39269        -0.000152     -0.000083     -0.000236
      7.89466      4.14114      1.96766        -0.000375     -0.000264      0.000626
      5.57998      3.77271      4.26961         0.003595      0.002857      0.001235
      1.92879      2.12335      5.14319         0.004141      0.001260     -0.002317
      3.77276      0.90154      1.19911         0.002309      0.004828     -0.000093
      6.43120      3.26412      1.08159         0.000639     -0.000955     -0.000681
      3.87032      6.13464      0.69828        -0.000456     -0.000268      0.000009
      8.64516      5.21508      3.36820        -0.001597     -0.000172     -0.000486
      8.41295      7.53453      6.28933        -0.001438     -0.000508      0.001246
 -----------------------------------------------------------------------------------
    total drift:                               -0.001130      0.000108      0.002657
```

The levels, in eV, are:

```
on the mesh  k = 0.3333 0.3333 0.0000  spin 1  highest filled 1.7708  lowest empty 5.4886
on the mesh  k = -0.3333 0.3333 0.0000  spin 2  highest filled 1.7291  lowest empty 4.6410
```

The gap is 4.6410 − 1.7708 = 2.8702 eV.

Step 2:

```
point 1
DAV:  22    -0.404912527342E+03   -0.75505E-06   -0.41640E-06  4544   0.177E-02
   1 F= -.40491253E+03 E0= -.40491253E+03  d E =-.559625E-38  mag=     2.0000
  in kB     -57.95287  -108.54574   -35.76468   -42.38437     4.89177     2.20536
  largest force 1955.8 meV/Å
point 2
DAV:  13    -0.405161173137E+03    0.10868E-05   -0.34914E-06  4288   0.120E-02
   1 F= -.40516117E+03 E0= -.40516117E+03  d E =-.171249E-17  mag=     2.0000
  in kB     -13.18174   -46.81976    -1.90817   -21.30242     1.06903    -0.02595
  largest force 469.2 meV/Å
point 3
DAV:  12    -0.405172632187E+03   -0.81989E-06   -0.96560E-07  3048   0.690E-03
   1 F= -.40517263E+03 E0= -.40517263E+03  d E =-.177990E-13  mag=     2.0000
  in kB     -12.43637   -48.15697    -1.99430   -22.14556     0.34336    -0.14054
  largest force 177.3 meV/Å
point 4
DAV:  11    -0.405180478493E+03   -0.10270E-05   -0.26474E-06  3848   0.115E-02
   1 F= -.40518048E+03 E0= -.40518048E+03  d E =-.473826E-13  mag=     2.0000
  in kB     -12.98326   -46.24818    -2.48031   -22.10225     0.01374    -0.28859
  largest force 181.6 meV/Å
point 5
DAV:  14    -0.405192834324E+03   -0.71559E-08   -0.16873E-06  3624   0.148E-02
   1 F= -.40519283E+03 E0= -.40519283E+03  d E =-.323860E-25  mag=     2.0000
  in kB     -16.03937   -41.36626    -5.38126   -17.63799     1.50370     0.14294
  largest force 301.0 meV/Å
point 6
DAV:  14    -0.405197921077E+03    0.42864E-06   -0.11241E-06  3112   0.151E-02
   1 F= -.40519792E+03 E0= -.40519792E+03  d E =-.106577E-23  mag=     2.0000
  in kB     -12.07422   -25.82767    -3.06751   -11.44540     0.26167     2.19354
  largest force 668.4 meV/Å
point 7
DAV:  14    -0.405201821531E+03   -0.31465E-06   -0.69935E-07  3168   0.845E-03
   1 F= -.40520182E+03 E0= -.40520182E+03  d E =-.444481E-11  mag=     2.0000
  in kB      -6.88058   -30.04675    -1.03211   -13.27242    -0.90418     0.40987
  largest force 307.5 meV/Å
point 8
DAV:  12    -0.405215333483E+03   -0.15584E-06   -0.98873E-07  3168   0.139E-02
   1 F= -.40521533E+03 E0= -.40521533E+03  d E =-.449149E-11  mag=     2.0000
  in kB      -8.70938   -30.00336    -1.99655   -13.15157    -0.07834     0.09486
  largest force 77.2 meV/Å
point 9
DAV:  14    -0.405223401276E+03    0.30177E-06   -0.57135E-07  2912   0.983E-03
   1 F= -.40522340E+03 E0= -.40522340E+03  d E =-.253547E-15  mag=     2.0000
  in kB     -12.47384   -27.95818    -3.69861   -12.04060     1.17293     0.07578
  largest force 208.3 meV/Å
point 10
DAV:  12    -0.405226106886E+03    0.21351E-06   -0.74139E-07  2816   0.896E-03
   1 F= -.40522611E+03 E0= -.40522611E+03  d E =-.654371E-11  mag=     2.0000
  in kB      -8.53905   -24.25021    -2.87758   -11.18317     0.41781     0.12313
  largest force 219.2 meV/Å
point 11
DAV:  11    -0.405226793950E+03    0.11537E-06   -0.25547E-06  3944   0.878E-03
   1 F= -.40522679E+03 E0= -.40522679E+03  d E =-.303059E-12  mag=     2.0000
  in kB      -8.74844   -23.94012    -2.18636   -12.69178    -0.58207    -0.28824
  largest force 265.6 meV/Å
point 12
DAV:  10    -0.405227879008E+03   -0.48233E-06   -0.45293E-06  4512   0.105E-02
   1 F= -.40522788E+03 E0= -.40522788E+03  d E =-.178227E-52  mag=     2.0000
  in kB      -7.88103   -23.49725    -2.72889   -10.72959     0.05512    -0.21138
  largest force 227.2 meV/Å
point 13
DAV:  10    -0.405228496997E+03   -0.14796E-06   -0.21275E-06  4008   0.122E-02
   1 F= -.40522850E+03 E0= -.40522850E+03  d E =-.611902E-54  mag=     2.0000
  in kB      -8.86671   -24.10286    -2.80509   -11.05080     0.38198    -0.08784
  largest force 55.3 meV/Å
point 14
DAV:   8    -0.405228856740E+03    0.30905E-06   -0.52035E-06  4744   0.148E-02
   1 F= -.40522886E+03 E0= -.40522886E+03  d E =-.176400E-56  mag=     2.0000
  in kB      -8.09932   -23.86004    -2.55397   -11.41578    -0.09730    -0.17616
  largest force 21.1 meV/Å
point 15
DAV:   8    -0.405228868183E+03   -0.34441E-06   -0.37094E-06  4272   0.122E-02
   1 F= -.40522887E+03 E0= -.40522887E+03  d E =-.111483E-53  mag=     2.0000
  in kB      -8.12349   -23.82549    -2.42144   -11.30681    -0.04343    -0.19710
  largest force 23.0 meV/Å
point 16
DAV:   7    -0.405228857614E+03   -0.84071E-06   -0.30026E-06  4016   0.984E-03
   1 F= -.40522886E+03 E0= -.40522886E+03  d E =-.244189E-52  mag=     2.0000
  in kB      -8.38267   -23.73453    -2.55872   -11.27729     0.04863    -0.16446
  largest force 14.1 meV/Å
```

The last point's cell, positions and forces are:

```
  volume of cell :      360.70
      direct lattice vectors                 reciprocal lattice vectors
     7.199863641  0.418076595  0.015072820     0.143383419 -0.078017841  0.018335445
     3.606013117  6.634329504  0.030191375    -0.008947027  0.155812879 -0.048056138
     0.321862320  2.426185578  7.806520991    -0.000242242 -0.000451963  0.128248488

 POSITION                                       TOTAL-FORCE (eV/Angst)
 -----------------------------------------------------------------------------------
      2.00044      0.85482      1.56267        -0.005210     -0.004557      0.000127
      6.78946      1.71221      0.68649        -0.001077     -0.006021     -0.001377
      7.73151      6.77063      0.05259         0.001247     -0.001513     -0.000183
      7.12563      8.09553      5.40392        -0.002968      0.003834      0.002242
      5.57920      4.86913      0.81800        -0.000368     -0.000880     -0.002402
      2.80138      3.70682      4.39163        -0.002261     -0.000821      0.000940
      1.77681      2.84416      6.71957         0.000523     -0.000196      0.001627
      5.89353      3.04582      5.46376        -0.003431      0.009526     -0.009779
      9.48341      6.84860      4.86457         0.000762      0.001569      0.002799
      3.32364      7.69234      7.33506        -0.001204      0.000095     -0.001626
      7.91031      7.06951      2.72737        -0.001828     -0.000734     -0.000521
      4.19353      5.22256      6.39910         0.003458      0.002455     -0.002766
      6.28779      3.06927      2.93026        -0.000223      0.001426      0.001525
      3.98069      2.61840      1.20225         0.000079      0.001016      0.002140
      7.43399      4.89187      4.50385        -0.003582     -0.005054     -0.000299
      5.21986      5.85506      6.29836        -0.001546     -0.000295      0.000200
      8.21207      6.43651      7.27264         0.001850     -0.001076      0.001732
      3.35918      5.65851      2.31716         0.001828      0.001155     -0.002477
      8.33566      4.42004      2.03445        -0.004119     -0.005455     -0.005003
      5.91741      4.15335      4.18369         0.006731     -0.005252      0.007045
      2.07990      2.31549      5.15239         0.007090     -0.001616      0.000558
      3.63489      1.05847      1.28806         0.001107      0.001646      0.001088
      6.92533      3.58351      1.06114        -0.001060      0.013483      0.003473
      4.14950      6.23962      0.65094         0.007446     -0.002435      0.002011
      9.06671      5.56326      3.39681         0.000695     -0.001966      0.000766
      8.90982      7.89763      6.28270        -0.003936      0.001666     -0.001841
 -----------------------------------------------------------------------------------
    total drift:                               -0.001834     -0.002615     -0.000846
```

The levels, in eV, are:

```
on the mesh  k = 0.0000 0.3333 0.5000  spin 1  highest filled 1.8640  lowest empty 5.4728
on the mesh  k = -0.3333 0.3333 0.0000  spin 2  highest filled 1.6460  lowest empty 4.7769
```

The gap is 4.7769 − 1.8640 = 2.9129 eV.

The table follows the longest of each kind of bond that the unstrained crystal has, which are the contacts within 1.2 times an atom's nearest distance and under 1 Å longer than the sum of the covalent radii, or else under 1.1 times that sum, counting only a cation's distances to anions. Together, the steps are:

| strain (%) | stress (GPa) | energy (meV/atom) | volume (Å³/atom) | space group | gap on the mesh (eV) | cell's moment (μB) | largest atom's moment (μB) | longest Se–O (Å) | longest Ta–O (Å) |
| --- | --- | --- | --- | --- | --- | --- | --- | --- | --- |
| 0.00 | 0.030 | 0.00 | 13.671 | P1 | 2.828 | 2.00 | 0.60 | 1.736 | 2.198 |
| 3.00 | 3.344 | 4.35 | 13.869 | P1 | 2.870 | 2.00 | 0.60 | 1.739 | 2.286 |
| 6.10 | 2.738 | 13.85 | 13.873 | P1 | 2.913 | 2.00 | 0.61 | 1.742 | 3.102 |

In the relaxed steps the other five stresses stay within 0.059 GPa of the unstrained cell's. The first step's rise in stress over its strain is 110.4 GPa, where the elastic tensor, calculated separately, gives 116.5 for a very small one. The work of a step is the mean of stress times volume at its two ends, times its logarithmic strain, summed over the components. Up to step 1 that comes to 4.3 meV per atom, against a rise in energy of 4.4.

The highest stress is 3.34 GPa, at step 1, so the peak lies at a strain between 0.0 and 6.1%. If the curve bends downwards, no step rises by more than the one before it, so the peak is at most 2 × 3.344 − 0.030 = 6.66 GPa. The strength is then 3.34 to 6.66 GPa. At step 2 the bond that has stretched most in proportion, which need not be the longest, is Ta–O, from 2.20 Å at rest to 3.10.

### The pull along [1 0 0]

In Cartesian axes the pull is along (1.00, 0.00, 0.00). Each step adds a strain of 3% to the last cell.

Step 1:

```
point 1
DAV:  24    -0.405259902015E+03   -0.19114E-06   -0.96370E-07  3088   0.108E-02
   1 F= -.40525990E+03 E0= -.40525990E+03  d E =-.222740E-11  mag=     2.0000
  in kB     -97.81479   -36.53358   -31.44883    -7.04242     2.44681    -1.50168
  largest force 1620.6 meV/Å
point 2
DAV:  13    -0.405480103301E+03    0.91986E-06   -0.25933E-06  4024   0.162E-02
   1 F= -.40548010E+03 E0= -.40548010E+03  d E =-.168486E-30  mag=     2.0000
  in kB     -23.71520    -3.77878    -2.05506    -0.88918     0.98804     0.85366
  largest force 363.5 meV/Å
point 3
DAV:  11    -0.405481089954E+03   -0.11848E-05   -0.81474E-06  5096   0.164E-02
   1 F= -.40548109E+03 E0= -.40548109E+03  d E =-.223985E-35  mag=     2.0000
  in kB     -30.62760    -1.12774     0.09827    -1.26594    -0.47873    -0.68465
  largest force 638.6 meV/Å
point 4
DAV:  11    -0.405487360799E+03   -0.63238E-06   -0.35909E-06  4384   0.103E-02
   1 F= -.40548736E+03 E0= -.40548736E+03  d E =-.190183E-25  mag=     2.0000
  in kB     -32.57650    -0.36259    -1.81567     1.01355    -0.52106    -0.79253
  largest force 460.5 meV/Å
point 5
DAV:   9    -0.405491404195E+03   -0.91353E-06   -0.72688E-06  5056   0.139E-02
   1 F= -.40549140E+03 E0= -.40549140E+03  d E =-.382209E-29  mag=     2.0000
  in kB     -30.48248    -2.21956    -2.51829     0.29844    -0.06455    -0.31858
  largest force 169.2 meV/Å
point 6
DAV:  10    -0.405491798688E+03   -0.45650E-06   -0.16168E-06  3392   0.683E-03
   1 F= -.40549180E+03 E0= -.40549180E+03  d E =-.721358E-30  mag=     2.0000
  in kB     -30.79634    -2.98466    -2.77384    -0.37714     0.18622     0.23914
  largest force 54.8 meV/Å
point 7
DAV:   7    -0.405491902432E+03   -0.81208E-06   -0.11822E-05  6544   0.167E-02
   1 F= -.40549190E+03 E0= -.40549190E+03  d E =-.422634E-30  mag=     2.0000
  in kB     -31.47152    -2.75926    -2.65463    -0.25436     0.09483    -0.11877
  largest force 41.5 meV/Å
point 8
DAV:   9    -0.405491390863E+03    0.15199E-06   -0.50435E-06  4664   0.140E-02
   1 F= -.40549139E+03 E0= -.40549139E+03  d E =-.363607E-30  mag=     2.0000
  in kB     -31.39217    -1.92285    -2.16660    -0.03317    -0.05409    -0.26892
  largest force 30.4 meV/Å
point 9
DAV:   8    -0.405491896916E+03   -0.12071E-05   -0.10111E-05  4968   0.214E-02
   1 F= -.40549190E+03 E0= -.40549190E+03  d E =-.534740E-30  mag=     2.0000
  in kB     -31.14076    -2.23731    -2.30537    -0.16384     0.02005    -0.07656
  largest force 16.4 meV/Å
```

The last point's cell, positions and forces are:

```
  volume of cell :      360.51
      direct lattice vectors                 reciprocal lattice vectors
     7.304530180  0.000216048 -0.004640682     0.136915101 -0.070561578  0.018367990
     3.262542718  6.328064828 -0.009425272    -0.000034751  0.157973594 -0.047344336
     0.158276367  2.336656836  7.796594277     0.000081452  0.000148974  0.128214830

 POSITION                                       TOTAL-FORCE (eV/Angst)
 -----------------------------------------------------------------------------------
      2.23773      0.94421      1.43214         0.000295     -0.000628     -0.000345
      7.01206      1.23399      0.76676        -0.000479      0.000159     -0.002379
      7.66852      8.55101      7.72056        -0.000562     -0.001475      0.002169
      6.92103      7.80534      5.20429        -0.002302     -0.002546      0.000877
      5.35682      4.61483      1.00046         0.000718     -0.000425      0.002291
      2.31100      3.41514      4.28238         0.000285      0.004260      0.002119
      1.69550      2.47588      6.68721        -0.001415     -0.001963      0.003142
      6.10892      2.60702      5.58923        -0.006034      0.004047      0.000950
      9.15877      6.16983      4.87925         0.000282      0.000893      0.000035
      2.80223      7.23626      7.45625        -0.002152      0.000682     -0.000508
      7.78997      6.57054      2.60457        -0.001757      0.001426      0.001369
      3.69710      4.80191      6.29610        -0.009241     -0.009775     -0.001515
      6.16840      2.54456      3.01528         0.009025     -0.008551     -0.002840
      4.45857      2.33098      0.97382         0.002658      0.002914     -0.002094
      7.06537      4.63394      4.37248        -0.000656     -0.000095     -0.000236
      4.67473      5.48800      6.11580         0.012459      0.010656      0.001099
      7.49996      5.89179      7.17227        -0.001596     -0.001148     -0.001205
      3.09074      5.39003      2.38029         0.001832      0.000312      0.002476
      8.03412      3.92475      1.92861         0.000319      0.001047     -0.000497
      5.72186      3.59830      4.26185        -0.000607      0.002626     -0.001648
      2.02736      1.92851      5.13231        -0.000675     -0.001125     -0.001651
      3.86852      0.81806      1.20999        -0.002615     -0.000182      0.000878
      6.54583      3.08607      1.07224        -0.000838      0.001584      0.001396
      3.90031      5.88226      0.68824         0.000473     -0.000287     -0.001486
      8.81546      4.94515      3.35117         0.000066     -0.002425     -0.001861
      8.54365      7.20839      6.29506         0.002515      0.000020     -0.000536
 -----------------------------------------------------------------------------------
    total drift:                                0.002848      0.001354     -0.001700
```

The levels, in eV, are:

```
on the mesh  k = 0.3333 0.3333 0.0000  spin 1  highest filled 1.7616  lowest empty 5.4731
on the mesh  k = 0.3333 0.3333 0.0000  spin 2  highest filled 1.7407  lowest empty 4.5613
```

The gap is 4.5613 − 1.7616 = 2.7997 eV.

Step 2:

```
point 1
DAV:  24    -0.404970724623E+03   -0.91713E-07   -0.98134E-07  3128   0.111E-02
   1 F= -.40497072E+03 E0= -.40497072E+03  d E =-.760609E-67  mag=     2.0000
  in kB    -124.64005   -34.84939   -30.61298    -7.11573     2.50081    -0.95381
  largest force 1646.7 meV/Å
point 2
DAV:  14    -0.405202524594E+03    0.74891E-06   -0.18060E-06  4008   0.103E-02
   1 F= -.40520252E+03 E0= -.40520252E+03  d E =-.232126E-14  mag=     2.0000
  in kB     -50.07020    -3.60018    -2.26089    -0.57564     0.59734     0.98644
  largest force 375.9 meV/Å
point 3
DAV:  13    -0.405197402579E+03   -0.67649E-06   -0.19924E-06  3744   0.863E-03
   1 F= -.40519740E+03 E0= -.40519740E+03  d E =-.428867E-19  mag=     2.0000
  in kB     -57.92784    -1.76975    -0.65003    -0.22176    -0.22364    -0.86632
  largest force 663.5 meV/Å
point 4
DAV:  13    -0.405208511515E+03   -0.82535E-07   -0.76108E-07  3144   0.100E-02
   1 F= -.40520851E+03 E0= -.40520851E+03  d E =-.342445E-12  mag=     2.0000
  in kB     -57.68972    -1.05686    -1.88351     0.33664    -0.20049    -0.08874
  largest force 233.4 meV/Å
point 5
DAV:   9    -0.405211216453E+03   -0.49725E-06   -0.86172E-06  5752   0.190E-02
   1 F= -.40521122E+03 E0= -.40521122E+03  d E =-.186788E-14  mag=     2.0000
  in kB     -55.86018    -2.16266    -2.32725     0.29855    -0.02604    -0.16007
  largest force 118.1 meV/Å
point 6
DAV:  10    -0.405211457994E+03   -0.10038E-05   -0.12482E-05  5936   0.169E-02
   1 F= -.40521146E+03 E0= -.40521146E+03  d E =-.512469E-16  mag=     2.0000
  in kB     -56.03090    -3.58641    -2.88200    -0.15357     0.27496    -0.12424
  largest force 109.9 meV/Å
point 7
DAV:   8    -0.405212028774E+03   -0.80164E-06   -0.25453E-06  4224   0.116E-02
   1 F= -.40521203E+03 E0= -.40521203E+03  d E =-.142799E-15  mag=     2.0000
  in kB     -55.56775    -2.58635    -2.45276    -0.14699     0.05724    -0.12053
  largest force 27.8 meV/Å
point 8
DAV:   9    -0.405211884606E+03   -0.51146E-06   -0.76848E-06  4936   0.144E-02
   1 F= -.40521188E+03 E0= -.40521188E+03  d E =-.237989E-15  mag=     2.0000
  in kB     -55.97014    -2.21156    -2.45815    -0.40943    -0.07242    -0.11802
  largest force 36.7 meV/Å
point 9
DAV:   7    -0.405211971265E+03   -0.65618E-07   -0.17064E-06  3384   0.856E-03
   1 F= -.40521197E+03 E0= -.40521197E+03  d E =-.228792E-15  mag=     2.0000
  in kB     -55.77180    -2.35733    -2.45512    -0.23140     0.02925    -0.20412
  largest force 18.9 meV/Å
point 10
DAV:  11    -0.405199193623E+03   -0.12293E-05   -0.52721E-06  4736   0.156E-02
   1 F= -.40519919E+03 E0= -.40519919E+03  d E =-.273270E-15  mag=     2.0000
  in kB     -53.55965    -5.24728    -3.03173     1.86367     1.41181    -0.79188
  largest force 426.3 meV/Å
point 11
DAV:  12    -0.405211989251E+03   -0.88778E-06   -0.18324E-06  3744   0.826E-03
   1 F= -.40521199E+03 E0= -.40521199E+03  d E =-.116144E-15  mag=     2.0000
  in kB     -55.65880    -2.51790    -2.44380    -0.21941     0.06286    -0.15426
  largest force 16.4 meV/Å
```

The last point's cell, positions and forces are:

```
  volume of cell :      365.10
      direct lattice vectors                 reciprocal lattice vectors
     7.523667305  0.020133960  0.008508807     0.133084656 -0.071511835  0.018233082
     3.377157581  6.282841294 -0.008245762    -0.000372451  0.159301363 -0.047617569
     0.182794653  2.311244186  7.730681669    -0.000146877  0.000248625  0.129283840

 POSITION                                       TOTAL-FORCE (eV/Angst)
 -----------------------------------------------------------------------------------
      2.35608      0.98040      1.42485        -0.010925      0.001576      0.001053
      7.29406      1.25445      0.76453         0.001499     -0.000964     -0.000242
      7.93430      8.47310      7.69612        -0.001262     -0.001431     -0.000269
      3.85319      1.55672      5.17652        -0.000495      0.004321      0.000332
      5.51841      4.59923      1.02455        -0.000412      0.002316      0.000449
      2.36122      3.36399      4.21527         0.000358     -0.010684      0.003866
      1.75799      2.37328      6.60895         0.003152     -0.001514     -0.005151
      6.29248      2.62075      5.58343         0.001400      0.000930      0.001196
      9.43341      6.13603      4.85671         0.000304      0.000289      0.000226
      2.90510      7.17037      7.39910        -0.000923     -0.001003      0.000547
      8.03370      6.55539      2.62418        -0.001002      0.000436      0.000603
      3.77382      4.70935      6.23866         0.007588      0.006901      0.000804
      6.39722      2.53731      3.00518         0.001070     -0.000300     -0.000209
      4.64611      2.32127      0.96541        -0.003179     -0.001861     -0.000810
      7.34013      4.60158      4.37597         0.000749      0.002328      0.000946
      4.73438      5.41719      6.05415        -0.007424     -0.007198     -0.000357
      7.72316      5.88107      7.10213        -0.000631      0.000637     -0.001704
      3.14920      5.33216      2.33913         0.001956      0.000762     -0.001442
      8.24393      3.93621      1.90748         0.003091      0.002336      0.001411
      5.96642      3.61397      4.24240        -0.006106     -0.001163     -0.000984
      2.19284      1.86160      5.06212        -0.001313      0.006331      0.001277
      3.98376      0.84135      1.22676         0.016248      0.001181     -0.001570
      6.74714      3.09209      1.06577        -0.002210     -0.002386     -0.002131
      4.01857      5.81579      0.67020        -0.000517      0.000253      0.001382
      9.08008      4.92386      3.32216        -0.002960     -0.000148      0.000331
      8.83562      7.18333      6.27426         0.001944     -0.001943      0.000446
 -----------------------------------------------------------------------------------
    total drift:                                0.001499      0.001096      0.000517
```

The levels, in eV, are:

```
on the mesh  k = 0.3333 0.3333 0.5000  spin 1  highest filled 1.6587  lowest empty 5.3239
on the mesh  k = 0.3333 0.3333 0.0000  spin 2  highest filled 1.6186  lowest empty 4.4311
```

The gap is 4.4311 − 1.6587 = 2.7724 eV.

Step 3:

```
point 1
DAV:  24    -0.404522944345E+03    0.29046E-06   -0.11172E-06  3032   0.121E-02
   1 F= -.40452294E+03 E0= -.40452294E+03  d E =-.246775E-26  mag=     2.0000
  in kB    -147.28910   -33.91934   -30.19153    -7.01532     2.60799    -0.34597
  largest force 1623.8 meV/Å
point 2
DAV:  14    -0.404795765531E+03   -0.47715E-06   -0.25493E-06  3760   0.117E-02
   1 F= -.40479577E+03 E0= -.40479577E+03  d E =-.797272E-17  mag=     2.0000
  in kB     -63.20987    -4.82049    -1.76032     1.08041     1.32523     1.23619
  largest force 733.0 meV/Å
point 3
DAV:  13    -0.404823168313E+03   -0.56712E-06   -0.14106E-06  3200   0.100E-02
   1 F= -.40482317E+03 E0= -.40482317E+03  d E =-.127814E-58  mag=     2.0000
  in kB     -63.67844     0.04879    -0.53826     2.74679     0.69609    -0.18942
  largest force 368.5 meV/Å
point 4
DAV:  12    -0.404845523576E+03   -0.50206E-06   -0.66263E-06  4888   0.154E-02
   1 F= -.40484552E+03 E0= -.40484552E+03  d E =-.150915E-12  mag=     2.0000
  in kB     -61.54902    -4.93128    -2.62173    -1.01123     0.93469     0.19357
  largest force 868.6 meV/Å
point 5
DAV:  14    -0.404843178194E+03    0.17080E-06   -0.86974E-07  3240   0.114E-02
   1 F= -.40484318E+03 E0= -.40484318E+03  d E =-.550558E-41  mag=     2.0000
  in kB     -43.03113    -5.22665    -3.02916     1.72233    -1.90580    -2.10984
  largest force 1361.5 meV/Å
point 6
DAV:  12    -0.404878443715E+03    0.85504E-06   -0.25436E-06  4096   0.127E-02
   1 F= -.40487844E+03 E0= -.40487844E+03  d E =-.154690E-46  mag=     2.0000
  in kB     -41.84389    -6.77879    -4.13188    -0.65896     1.30391    -1.72522
  largest force 467.1 meV/Å
point 7
DAV:  13    -0.404763540327E+03   -0.36594E-06   -0.26489E-06  4216   0.925E-03
   1 F= -.40476354E+03 E0= -.40476354E+03  d E =-.246795E-11  mag=     2.0000
  in kB     -34.83837    -0.09963    -3.32230    -7.83308     2.96499     7.59782
  largest force 2925.8 meV/Å
point 8
DAV:  12    -0.404886346435E+03   -0.12222E-05   -0.99241E-06  5064   0.223E-02
   1 F= -.40488635E+03 E0= -.40488635E+03  d E =-.712129E-12  mag=     2.0000
  in kB     -34.93056     0.72230    -1.08726     0.47540    -0.65528    -0.02161
  largest force 436.6 meV/Å
point 9
DAV:  12    -0.404896763370E+03   -0.73645E-06   -0.20114E-06  3680   0.834E-03
   1 F= -.40489676E+03 E0= -.40489676E+03  d E =-.110618E-10  mag=     2.0000
  in kB     -35.29354    -5.30551    -3.02271    -0.12900     0.19778     0.34796
  largest force 363.7 meV/Å
point 10
DAV:  11    -0.404890345566E+03   -0.91787E-06   -0.12871E-05  6544   0.215E-02
   1 F= -.40489035E+03 E0= -.40489035E+03  d E =-.680613E-14  mag=     2.0000
  in kB     -33.70269    -6.20855    -3.25287    -3.70175    -0.64077     0.00050
  largest force 496.9 meV/Å
point 11
DAV:  11    -0.404904559588E+03   -0.50841E-06   -0.62058E-06  4520   0.137E-02
   1 F= -.40490456E+03 E0= -.40490456E+03  d E =-.194020E-11  mag=     2.0000
  in kB     -33.43208    -3.33047    -2.86652    -0.54289    -0.03084    -0.48657
  largest force 53.1 meV/Å
point 12
DAV:  10    -0.404906929753E+03    0.36849E-07   -0.10410E-06  3048   0.101E-02
   1 F= -.40490693E+03 E0= -.40490693E+03  d E =-.892404E-12  mag=     2.0000
  in kB     -32.74738    -3.23951    -2.72556    -0.51052    -0.15730    -0.12429
  largest force 44.8 meV/Å
point 13
DAV:  10    -0.404909588978E+03    0.10199E-06   -0.21054E-06  3712   0.154E-02
   1 F= -.40490959E+03 E0= -.40490959E+03  d E =-.310142E-12  mag=     2.0000
  in kB     -31.33442    -3.07420    -2.88826    -0.80406     0.01459    -0.05774
  largest force 64.5 meV/Å
point 14
DAV:  10    -0.404913072348E+03    0.93947E-06   -0.45563E-06  4848   0.250E-02
   1 F= -.40491307E+03 E0= -.40491307E+03  d E =-.314124E-12  mag=     2.0000
  in kB     -29.67407    -3.03290    -3.06865    -0.77686     0.13938    -0.00580
  largest force 49.4 meV/Å
point 15
DAV:  12    -0.404916329411E+03    0.24930E-06   -0.64381E-07  2960   0.655E-03
   1 F= -.40491633E+03 E0= -.40491633E+03  d E =-.382051E-54  mag=     2.0000
  in kB     -27.11146    -4.06630    -3.64593    -0.70164    -0.25789     0.13204
  largest force 139.0 meV/Å
point 16
DAV:  12    -0.404915250798E+03   -0.18559E-06   -0.90099E-07  3096   0.804E-03
   1 F= -.40491525E+03 E0= -.40491525E+03  d E =-.160575E-42  mag=     2.0000
  in kB     -21.07033    -0.21397    -1.69894    -0.81191    -0.42400    -0.22438
  largest force 164.5 meV/Å
point 17
DAV:  12    -0.404917710272E+03   -0.65501E-06   -0.11007E-06  3112   0.105E-02
   1 F= -.40491771E+03 E0= -.40491771E+03  d E =-.649513E-37  mag=     2.0000
  in kB     -25.38498    -1.90383    -2.26854    -0.50463     0.08811    -0.30261
  largest force 41.3 meV/Å
point 18
DAV:  10    -0.404918532127E+03   -0.58542E-07   -0.46166E-06  4648   0.201E-02
   1 F= -.40491853E+03 E0= -.40491853E+03  d E =-.377424E-31  mag=     2.0000
  in kB     -24.55823    -2.37387    -2.74260    -0.37605    -0.16295    -0.36589
  largest force 63.2 meV/Å
```

The last point's cell, positions and forces are:

```
  volume of cell :      363.18
      direct lattice vectors                 reciprocal lattice vectors
     7.750329298  0.286542566  0.153543366     0.131619128 -0.078790684  0.016186295
     3.694866714  6.190973456  0.091181991    -0.005153536  0.165313686 -0.048375976
     0.412489553  2.282168981  7.754840668    -0.002545421 -0.000383740  0.129200039

 POSITION                                       TOTAL-FORCE (eV/Angst)
 -----------------------------------------------------------------------------------
      2.85941      1.65673      1.64923         0.008236      0.001625      0.003538
      7.85244      1.40679      1.02910        -0.006697      0.022792      0.005642
      8.10965      6.26138      0.19483        -0.000604      0.014511      0.015688
      4.22031      1.89247      5.27916         0.050901      0.002349      0.008283
      5.93941      4.79608      1.36479        -0.032069      0.000075     -0.015138
      2.27311      3.18739      4.35860        -0.005323      0.014971     -0.009025
      5.65058      8.16960      6.75393         0.001843      0.000512     -0.001748
      6.65929      2.84902      5.71851        -0.004023     -0.002720     -0.001335
      9.95463      6.24851      5.06121         0.004405      0.002573      0.002805
      3.26434      6.97932      7.50789         0.000158      0.002960      0.004155
      8.79526      6.79325      2.75187        -0.004296     -0.005190     -0.004480
      3.86207      4.48637      6.41145        -0.049257     -0.035650      0.017270
      6.78435      2.71661      3.15329        -0.002427      0.004458      0.003009
      5.28936      2.45895      0.77195         0.010713     -0.007720      0.001086
      7.62192      4.91476      4.45434        -0.004954     -0.007403     -0.002683
      4.70633      5.25665      6.02540         0.044279      0.031215     -0.017848
      8.27656      6.03801      7.25668        -0.001910     -0.000957     -0.000385
      3.38794      4.98028      2.42310        -0.003937      0.001694      0.002500
      8.64391      4.14761      2.07730        -0.000076     -0.005711     -0.001974
      6.31519      3.82293      4.34832         0.013581      0.009925      0.002129
      2.55310      1.67261      5.11490        -0.044175     -0.012715     -0.001170
      4.34900      1.19246      1.29428         0.008380     -0.002213     -0.008896
      7.19361      3.28448      1.22475        -0.007411     -0.001031     -0.000491
      4.24318      5.52306      0.77918         0.031080     -0.029004      0.000499
      9.49766      5.05819      3.53975        -0.004075     -0.000832     -0.001966
      9.47650      7.34221      6.49424        -0.002342      0.001485      0.000534
 -----------------------------------------------------------------------------------
    total drift:                               -0.004597     -0.001805     -0.001215
```

The levels, in eV, are:

```
on the mesh  k = 0.3333 0.3333 0.5000  spin 1  highest filled 1.8695  lowest empty 5.4790
on the mesh  k = 0.0000 0.3333 0.5000  spin 2  highest filled 1.5653  lowest empty 4.5821
```

The gap is 4.5821 − 1.8695 = 2.7126 eV.

The table follows the longest of each kind of bond that the unstrained crystal has, which are the contacts within 1.2 times an atom's nearest distance and under 1 Å longer than the sum of the covalent radii, or else under 1.1 times that sum, counting only a cation's distances to anions. Together, the steps are:

| strain (%) | stress (GPa) | energy (meV/atom) | volume (Å³/atom) | space group | gap on the mesh (eV) | cell's moment (μB) | largest atom's moment (μB) | longest Se–O (Å) | longest Ta–O (Å) |
| --- | --- | --- | --- | --- | --- | --- | --- | --- | --- |
| 0.00 | 0.012 | 0.00 | 13.671 | P1 | 2.828 | 2.00 | 0.60 | 1.736 | 2.198 |
| 3.00 | 2.884 | 3.73 | 13.866 | P1 | 2.800 | 2.00 | 0.60 | 1.736 | 2.243 |
| 6.09 | 5.338 | 14.50 | 14.042 | P1 | 2.772 | 2.00 | 0.60 | 1.733 | 2.365 |
| 9.29 | 2.227 | 25.78 | 13.969 | P1 | 2.713 | 2.00 | 0.58 | 1.716 | 3.416 |

At step 3 the atoms were still moving when the relaxation stopped, with a force of 63 meV/Å, so that row is no relaxed state. In the relaxed steps the other five stresses stay within 0.023 GPa of the unstrained cell's. The first step's rise in stress over its strain is 95.7 GPa, where the elastic tensor, calculated separately, gives 101.2 for a very small one. The work of a step is the mean of stress times volume at its two ends, times its logarithmic strain, summed over the components. Up to step 2 that comes to 14.3 meV per atom, against a rise in energy of 14.5.

The stress was at its highest in the last relaxed step, and the next step did not settle, so that stress, 5.34 GPa at a strain of 6.1%, is only a lower bound on this path's strength.

### The shear on (0 0 1) along [1 0 0]

In Cartesian axes the plane's normal is (0.00, 0.00, 1.00), and the side that it faces slides along (1.00, 0.00, 0.00). Each step adds a strain of 4% to the last cell. Step 6, where the stress falls, started without a guess.

Step 1:

```
point 1
DAV:  23    -0.405383140528E+03   -0.11766E-05   -0.15445E-06  3200   0.961E-03
   1 F= -.40538314E+03 E0= -.40538314E+03  d E =-.489010E-19  mag=     2.0000
  in kB      -4.18574     0.25134     9.85918     4.16810    -2.14150   -46.02550
  largest force 995.2 meV/Å
point 2
DAV:  14    -0.405518478544E+03   -0.32553E-06   -0.89315E-07  3208   0.758E-03
   1 F= -.40551848E+03 E0= -.40551848E+03  d E =-.508491E-12  mag=     2.0000
  in kB      -3.92250    -4.09382    -4.71307     1.00229     0.69607   -13.27360
  largest force 346.3 meV/Å
point 3
DAV:  12    -0.405510944982E+03   -0.58520E-06   -0.17286E-06  3920   0.107E-02
   1 F= -.40551094E+03 E0= -.40551094E+03  d E =-.213141E-56  mag=     2.0000
  in kB       0.22921    -1.10305    -0.95206    -0.81553    -0.74374   -12.73950
  largest force 379.8 meV/Å
point 4
DAV:  11    -0.405527180928E+03   -0.77596E-06   -0.24508E-06  3760   0.111E-02
   1 F= -.40552718E+03 E0= -.40552718E+03  d E =-.360640E-55  mag=     2.0000
  in kB      -2.39710    -2.31470    -2.32837    -0.23179     0.07146   -14.73876
  largest force 35.1 meV/Å
point 5
DAV:   9    -0.405527688228E+03    0.10238E-06   -0.33027E-06  4056   0.104E-02
   1 F= -.40552769E+03 E0= -.40552769E+03  d E =-.241233E-53  mag=     2.0000
  in kB      -2.73425    -2.60460    -2.65510    -0.19359    -0.07020   -13.84238
  largest force 30.6 meV/Å
point 6
DAV:  10    -0.405527869076E+03   -0.35030E-06   -0.90905E-07  2840   0.687E-03
   1 F= -.40552787E+03 E0= -.40552787E+03  d E =-.199696E-53  mag=     2.0000
  in kB      -2.42567    -2.68579    -2.50246    -0.22133     0.00583   -13.24415
  largest force 37.1 meV/Å
point 7
DAV:   7    -0.405527975221E+03   -0.18800E-06   -0.24982E-06  3936   0.872E-03
   1 F= -.40552798E+03 E0= -.40552798E+03  d E =-.191767E-52  mag=     2.0000
  in kB      -2.53728    -2.53753    -2.53281    -0.27487     0.05289   -13.47210
  largest force 24.8 meV/Å
point 8
DAV:   7    -0.405527986004E+03   -0.62542E-06   -0.29703E-06  3672   0.923E-03
   1 F= -.40552799E+03 E0= -.40552799E+03  d E =-.983164E-52  mag=     2.0000
  in kB      -2.38352    -2.41025    -2.41028    -0.21162     0.05048   -13.74513
  largest force 9.0 meV/Å
```

The last point's cell, positions and forces are:

```
  volume of cell :      356.23
      direct lattice vectors                 reciprocal lattice vectors
     7.079496901  0.011604376 -0.002073910     0.141371902 -0.070345301  0.012359008
     3.172280290  6.372188921 -0.017618623    -0.000270866  0.156938236 -0.046494721
     0.474176969  2.340347822  7.896845293     0.000036523  0.000331670  0.126532358

 POSITION                                       TOTAL-FORCE (eV/Angst)
 -----------------------------------------------------------------------------------
      2.18810      0.91871      1.47355        -0.000660     -0.000220     -0.000219
      6.78034      1.24666      0.79243        -0.000301      0.000209      0.000556
      7.81157      8.63962      7.79240        -0.000744     -0.000699      0.001922
      6.98943      7.89894      5.27780         0.002462     -0.002741      0.002230
      5.25705      4.65398      0.93586        -0.000869      0.000099     -0.000134
      2.37993      3.41118      4.31489         0.000848     -0.000054     -0.002275
      1.95700      2.58329      6.78791        -0.001394      0.003766      0.003410
      6.29251      2.56718      5.59636         0.000676      0.000480      0.000968
      9.11614      6.18285      4.90138         0.001262      0.000925     -0.000315
      3.07696      7.28137      7.50259        -0.000799      0.002020     -0.001310
      7.66206      6.60115      2.60244        -0.000268      0.001832     -0.001697
      3.79683      4.82371      6.46215         0.003897      0.003664     -0.000699
      5.98283      2.62230      3.04422         0.003536     -0.004827     -0.006044
      4.33154      2.36234      1.01267         0.002735      0.000923     -0.000132
      6.91124      4.73077      4.38653         0.000241     -0.000898     -0.000172
      4.78945      5.48294      6.26130        -0.007614     -0.004222      0.002198
      7.63010      5.90759      7.27104        -0.000096     -0.001925      0.000228
      3.12077      5.41493      2.38458         0.000685      0.002155     -0.000451
      7.89477      3.93187      1.95909        -0.001435      0.000562     -0.000695
      5.64976      3.58390      4.38750        -0.004773      0.002496      0.004061
      2.17418      1.96151      5.24379        -0.003126     -0.001599     -0.001951
      3.81718      0.81847      1.22884         0.002557     -0.002855      0.002924
      6.39982      3.11313      1.10300         0.002547      0.001765     -0.000510
      3.82701      5.93997      0.66572        -0.002081     -0.001786     -0.003217
      8.66417      4.96592      3.39070        -0.001113     -0.001542     -0.000821
      8.59790      7.23594      6.34875         0.003828      0.002474      0.002145
 -----------------------------------------------------------------------------------
    total drift:                               -0.000859      0.001515     -0.000922
```

The levels, in eV, are:

```
on the mesh  k = 0.3333 0.3333 0.0000  spin 1  highest filled 1.8668  lowest empty 5.5759
on the mesh  k = 0.3333 0.3333 0.0000  spin 2  highest filled 1.8538  lowest empty 4.6794
```

The gap is 4.6794 − 1.8668 = 2.8126 eV.

Step 2:

```
point 1
DAV:  23    -0.405200408502E+03   -0.74155E-06   -0.12472E-06  3200   0.881E-03
   1 F= -.40520041E+03 E0= -.40520041E+03  d E =-.400202E-12  mag=     2.0000
  in kB      -4.12255    -0.36843     9.85385     5.05055    -2.84659   -59.70903
  largest force 984.1 meV/Å
point 2
DAV:  14    -0.405337514446E+03   -0.35438E-06   -0.76612E-07  3288   0.699E-03
   1 F= -.40533751E+03 E0= -.40533751E+03  d E =-.116352E-56  mag=     2.0000
  in kB      -3.48817    -3.17541    -4.47763     0.80488    -0.06452   -28.36189
  largest force 326.3 meV/Å
point 3
DAV:  12    -0.405317757807E+03   -0.12612E-05   -0.35692E-06  4400   0.180E-02
   1 F= -.40531776E+03 E0= -.40531776E+03  d E =-.225278E-43  mag=     2.0000
  in kB      -1.40486    -3.89063    -3.69736    -1.09459     0.47743   -24.73763
  largest force 378.5 meV/Å
point 4
DAV:  12    -0.405346155287E+03   -0.12903E-05   -0.15504E-06  3712   0.129E-02
   1 F= -.40534616E+03 E0= -.40534616E+03  d E =-.294286E-48  mag=     2.0000
  in kB      -1.95666    -2.23311    -2.26142    -0.34447    -0.23054   -28.23995
  largest force 93.0 meV/Å
point 5
DAV:  10    -0.405346939845E+03    0.76801E-07   -0.14469E-06  3464   0.115E-02
   1 F= -.40534694E+03 E0= -.40534694E+03  d E =-.243212E-47  mag=     2.0000
  in kB      -2.57805    -3.33086    -3.39448    -0.35735     0.18646   -27.04086
  largest force 58.3 meV/Å
point 6
DAV:  10    -0.405348032799E+03    0.15950E-06   -0.15299E-06  3680   0.111E-02
   1 F= -.40534803E+03 E0= -.40534803E+03  d E =-.558656E-47  mag=     2.0000
  in kB      -2.92520    -2.82243    -2.95180    -0.20321     0.10585   -26.41031
  largest force 47.1 meV/Å
point 7
DAV:   9    -0.405348104296E+03    0.42470E-06   -0.25312E-06  3600   0.888E-03
   1 F= -.40534810E+03 E0= -.40534810E+03  d E =-.520785E-46  mag=     2.0000
  in kB      -2.59135    -2.48126    -2.66129    -0.18592    -0.04136   -26.49592
  largest force 25.3 meV/Å
point 8
DAV:   7    -0.405348206452E+03   -0.12340E-05   -0.24048E-06  3704   0.775E-03
   1 F= -.40534821E+03 E0= -.40534821E+03  d E =-.929359E-47  mag=     2.0000
  in kB      -2.36917    -2.45940    -2.41270    -0.15129    -0.01532   -26.58195
  largest force 11.2 meV/Å
point 9
DAV:   9    -0.405347016077E+03   -0.31343E-06   -0.45644E-06  3960   0.134E-02
   1 F= -.40534702E+03 E0= -.40534702E+03  d E =-.398652E-47  mag=     2.0000
  in kB      -2.62693    -2.94027    -2.83954    -0.11492     0.13416   -26.55211
  largest force 34.2 meV/Å
point 10
DAV:   9    -0.405348157727E+03   -0.56877E-06   -0.36462E-06  3768   0.113E-02
   1 F= -.40534816E+03 E0= -.40534816E+03  d E =-.190024E-46  mag=     2.0000
  in kB      -2.50319    -2.52150    -2.49027    -0.17367     0.05658   -26.46654
  largest force 8.7 meV/Å
```

The last point's cell, positions and forces are:

```
  volume of cell :      356.72
      direct lattice vectors                 reciprocal lattice vectors
     7.055214069  0.026316587 -0.002087955     0.142004150 -0.070526128  0.006548612
     3.173927849  6.387936876 -0.029697165    -0.000597860  0.156628117 -0.046032707
     0.792210074  2.330429489  7.919089968     0.000035199  0.000568772  0.126106236

 POSITION                                       TOTAL-FORCE (eV/Angst)
 -----------------------------------------------------------------------------------
      2.23255      0.88432      1.49939        -0.002158      0.000870     -0.001329
      6.80009      1.27382      0.82378        -0.000776      0.001177     -0.002153
      8.14496      8.66953      7.78147        -0.000521      0.004957     -0.006877
      7.26462      7.95065      5.29674         0.003864      0.000333     -0.002172
      5.27572      4.66436      0.83384         0.000936     -0.000443      0.003007
      2.55533      3.37827      4.27205         0.002496      0.002758      0.002169
      2.24128      2.64288      6.78394        -0.003135     -0.007455     -0.003281
      6.59267      2.51925      5.53204         0.003185     -0.001059      0.001157
      9.30525      6.16549      4.87278        -0.000938      0.000293     -0.000331
      3.40530      7.31616      7.47441        -0.002092     -0.000891      0.002561
      7.74024      6.59673      2.58579        -0.002904     -0.003392     -0.001462
      3.98389      4.85440      6.56734         0.005484      0.002326      0.000889
      5.91223      2.75539      3.04795        -0.000828     -0.002752      0.000035
      4.35554      2.35794      1.02773         0.000712      0.001765      0.005571
      7.03762      4.77189      4.42044         0.002899     -0.001557      0.002853
      5.00297      5.46736      6.35507        -0.002271     -0.000856     -0.001711
      7.96938      5.90738      7.30031        -0.002656     -0.000051      0.002756
      3.19797      5.40028      2.33714         0.000362      0.002093     -0.000485
      7.92788      3.92221      1.97999         0.000525     -0.002028     -0.000051
      5.79059      3.60827      4.49275        -0.002165      0.001391      0.001006
      2.43541      1.95829      5.26196        -0.001614      0.002124     -0.000404
      3.86101      0.80809      1.24302        -0.001656      0.000262      0.001664
      6.41710      3.13229      1.12123         0.002664      0.000719     -0.002560
      3.86206      5.95901      0.61719         0.000103     -0.000309     -0.000464
      8.76407      4.95264      3.38688        -0.000209      0.000356      0.000253
      8.88248      7.23875      6.34391         0.000693     -0.000633     -0.000642
 -----------------------------------------------------------------------------------
    total drift:                                0.000684      0.002235      0.004199
```

The levels, in eV, are:

```
on the mesh  k = 0.0000 0.0000 0.0000  spin 1  highest filled 1.8537  lowest empty 5.5803
on the mesh  k = 0.0000 0.0000 0.5000  spin 2  highest filled 1.7562  lowest empty 4.6226
```

The gap is 4.6226 − 1.8537 = 2.7689 eV.

Step 3:

```
point 1
DAV:  23    -0.404904723106E+03   -0.74171E-06   -0.70431E-07  3192   0.834E-03
   1 F= -.40490472E+03 E0= -.40490472E+03  d E =-.989051E-50  mag=     2.0000
  in kB      -4.27952    -1.18684     9.51969     5.69020    -4.25759   -72.87015
  largest force 961.4 meV/Å
point 2
DAV:  13    -0.405050244359E+03   -0.44297E-06   -0.81627E-07  3200   0.839E-03
   1 F= -.40505024E+03 E0= -.40505024E+03  d E =-.410139E-45  mag=     2.0000
  in kB      -3.19445    -2.89622    -4.30312     0.87882    -0.08165   -41.78744
  largest force 253.4 meV/Å
point 3
DAV:  11    -0.405049295171E+03   -0.83119E-06   -0.34096E-06  3928   0.150E-02
   1 F= -.40504930E+03 E0= -.40504930E+03  d E =-.230435E-38  mag=     2.0000
  in kB      -3.07467    -4.64173    -5.80960    -0.09768     0.70745   -38.07678
  largest force 162.6 meV/Å
point 4
DAV:  11    -0.405057282823E+03   -0.77195E-06   -0.19690E-06  3616   0.948E-03
   1 F= -.40505728E+03 E0= -.40505728E+03  d E =-.340736E-39  mag=     2.0000
  in kB      -2.23840    -1.56854    -2.00758    -0.04808     0.12850   -40.53889
  largest force 70.1 meV/Å
point 5
DAV:   9    -0.405060404057E+03    0.40651E-06   -0.38504E-06  4384   0.174E-02
   1 F= -.40506040E+03 E0= -.40506040E+03  d E =-.170292E-36  mag=     2.0000
  in kB      -3.04173    -2.47947    -3.22667    -0.13189     0.06816   -40.17870
  largest force 51.5 meV/Å
point 6
DAV:  10    -0.405063181058E+03   -0.65137E-06   -0.10676E-05  6344   0.164E-02
   1 F= -.40506318E+03 E0= -.40506318E+03  d E =-.305342E-33  mag=     2.0000
  in kB      -3.06109    -2.85901    -3.97813    -0.15647     0.02842   -38.54916
  largest force 96.0 meV/Å
point 7
DAV:   9    -0.405064105541E+03    0.83316E-06   -0.11556E-05  6208   0.276E-02
   1 F= -.40506411E+03 E0= -.40506411E+03  d E =-.234747E-31  mag=     2.0000
  in kB      -2.97770    -3.30086    -3.79918    -0.17457     0.03494   -37.44224
  largest force 87.9 meV/Å
point 8
DAV:  11    -0.405063844542E+03   -0.19541E-06   -0.14981E-06  3576   0.766E-03
   1 F= -.40506384E+03 E0= -.40506384E+03  d E =-.493850E-28  mag=     2.0000
  in kB      -2.42496    -2.63762    -3.37675    -0.05203    -0.11302   -36.46702
  largest force 70.1 meV/Å
point 9
DAV:  10    -0.405064406891E+03   -0.24385E-06   -0.13940E-06  3336   0.966E-03
   1 F= -.40506441E+03 E0= -.40506441E+03  d E =-.149654E-29  mag=     2.0000
  in kB      -2.14768    -2.39065    -2.22434    -0.19691     0.01081   -36.88902
  largest force 27.8 meV/Å
point 10
DAV:   9    -0.405064377985E+03    0.25343E-06   -0.31660E-06  4056   0.103E-02
   1 F= -.40506438E+03 E0= -.40506438E+03  d E =-.262950E-31  mag=     2.0000
  in kB      -2.65115    -2.33283    -2.49227    -0.12262    -0.00173   -37.33411
  largest force 23.2 meV/Å
point 11
DAV:   8    -0.405064520426E+03    0.38759E-06   -0.54058E-06  4952   0.182E-02
   1 F= -.40506452E+03 E0= -.40506452E+03  d E =-.763448E-30  mag=     2.0000
  in kB      -2.36876    -2.47451    -2.50323    -0.17139    -0.02527   -36.99900
  largest force 5.8 meV/Å
```

The last point's cell, positions and forces are:

```
  volume of cell :      356.10
      direct lattice vectors                 reciprocal lattice vectors
     7.024293443  0.043626322 -0.002117972     0.142802167 -0.070661783  0.000760971
     3.174422623  6.414845828 -0.039403572    -0.000983269  0.156093723 -0.045786354
     1.109806763  2.328051943  7.912904705     0.000033326  0.000758380  0.126148046

 POSITION                                       TOTAL-FORCE (eV/Angst)
 -----------------------------------------------------------------------------------
      2.27463      0.85793      1.50151         0.000036      0.000918     -0.000930
      6.81528      1.31497      0.87056        -0.000600     -0.000405     -0.000294
      5.29876      2.34070      7.74436        -0.000204     -0.000069      0.000627
      7.52145      7.97924      5.29160         0.000313      0.000099      0.000241
      5.28897      4.69084      0.72854        -0.000782     -0.000311      0.000087
      2.75522      3.34646      4.21517         0.001052      0.000693     -0.001072
      2.51371      2.70581      6.74182        -0.000285      0.000810      0.000767
      6.88036      2.44064      5.36873        -0.000797      0.000803     -0.000906
      9.48970      6.13975      4.83903         0.000775      0.000087      0.001287
      3.72556      7.38807      7.42189        -0.000961     -0.000045     -0.000083
      7.79662      6.57848      2.54877        -0.000422      0.000328     -0.000263
      4.18329      4.91684      6.67327        -0.004072     -0.003714      0.000641
      5.78791      2.98270      3.05219        -0.000712      0.000562      0.001261
      4.37884      2.35988      1.05780         0.000299      0.000223     -0.000679
      7.17377      4.81895      4.46916         0.000590     -0.000677     -0.000225
      5.22341      5.48330      6.43808         0.002784      0.004327     -0.002575
      8.31441      5.93290      7.32398         0.000089      0.000075     -0.000067
      3.26725      5.39887      2.28335        -0.000089     -0.000308      0.000433
      7.95955      3.88771      2.02286        -0.000455     -0.000466     -0.000159
      5.94327      3.63818      4.59356         0.001882     -0.002406      0.001311
      2.68806      1.95221      5.24892         0.000025     -0.002326     -0.000514
      3.90339      0.79942      1.24021        -0.000033     -0.000721     -0.000158
      6.42268      3.16210      1.14976         0.002286      0.001814     -0.000277
      3.89838      5.99762      0.57069         0.000263     -0.001311      0.000176
      8.86840      4.92956      3.38304        -0.001670      0.001811      0.000205
      9.16045      7.25396      6.31023         0.000691      0.000209      0.001165
 -----------------------------------------------------------------------------------
    total drift:                                0.000397     -0.000321     -0.000804
```

The levels, in eV, are:

```
on the mesh  k = 0.0000 0.0000 0.0000  spin 1  highest filled 1.9024  lowest empty 5.5850
on the mesh  k = 0.0000 0.0000 0.5000  spin 2  highest filled 1.7728  lowest empty 4.6130
```

The gap is 4.6130 − 1.9024 = 2.7106 eV.

Step 4:

```
point 1
DAV:  21    -0.404525249218E+03   -0.31292E-06   -0.43362E-06  4680   0.141E-02
   1 F= -.40452525E+03 E0= -.40452525E+03  d E =-.889205E-37  mag=     2.0000
  in kB      -4.16207    -1.81170     9.20923     5.63255    -6.24650   -84.13839
  largest force 933.5 meV/Å
point 2
DAV:  13    -0.404674071575E+03   -0.19652E-06   -0.45159E-06  5024   0.119E-02
   1 F= -.40467407E+03 E0= -.40467407E+03  d E =-.229822E-38  mag=     2.0000
  in kB      -2.75988    -3.66493    -5.65857     0.77622     0.10790   -51.24288
  largest force 272.2 meV/Å
point 3
DAV:  12    -0.404677938457E+03    0.23777E-06   -0.61840E-07  3192   0.672E-03
   1 F= -.40467794E+03 E0= -.40467794E+03  d E =-.681684E-36  mag=     2.0000
  in kB      -1.89005    -2.24681    -2.13464    -0.28798     0.20966   -49.41305
  largest force 129.3 meV/Å
point 4
DAV:  11    -0.404682248416E+03    0.67339E-07   -0.56339E-06  4656   0.213E-02
   1 F= -.40468225E+03 E0= -.40468225E+03  d E =-.682817E-25  mag=     2.0000
  in kB      -4.60887    -3.86639    -5.53652    -0.28247    -0.11172   -48.68678
  largest force 240.1 meV/Å
point 5
DAV:  10    -0.404685400746E+03   -0.37089E-06   -0.48763E-06  4456   0.160E-02
   1 F= -.40468540E+03 E0= -.40468540E+03  d E =-.830144E-25  mag=     2.0000
  in kB      -2.26342    -2.47352    -2.41948    -0.25737    -0.16683   -48.81869
  largest force 32.2 meV/Å
point 6
DAV:  10    -0.404685536848E+03    0.11978E-06   -0.20515E-06  3520   0.122E-02
   1 F= -.40468554E+03 E0= -.40468554E+03  d E =-.216591E-21  mag=     2.0000
  in kB      -2.75499    -2.68840    -3.28492     0.11002     0.02845   -48.51290
  largest force 82.5 meV/Å
point 7
DAV:  10    -0.404685892762E+03   -0.18259E-07   -0.61267E-07  3048   0.723E-03
   1 F= -.40468589E+03 E0= -.40468589E+03  d E =-.141281E-19  mag=     2.0000
  in kB      -2.53106    -2.44588    -2.33883    -0.17604     0.06491   -48.15053
  largest force 49.4 meV/Å
point 8
DAV:   9    -0.404686018291E+03   -0.82440E-06   -0.52892E-06  4440   0.171E-02
   1 F= -.40468602E+03 E0= -.40468602E+03  d E =-.892202E-17  mag=     2.0000
  in kB      -2.50861    -2.64201    -2.82455    -0.10785    -0.08462   -48.18944
  largest force 33.5 meV/Å
point 9
DAV:  10    -0.404686293161E+03   -0.10216E-06   -0.63757E-07  2736   0.808E-03
   1 F= -.40468629E+03 E0= -.40468629E+03  d E =-.119167E-14  mag=     2.0000
  in kB      -2.55643    -2.60301    -2.78530    -0.09376    -0.06953   -48.10503
  largest force 19.9 meV/Å
```

The last point's cell, positions and forces are:

```
  volume of cell :      354.00
      direct lattice vectors                 reciprocal lattice vectors
     7.003922920  0.062029434 -0.002271396     0.143404097 -0.070984428 -0.005232587
     3.180372215  6.429678935 -0.062813715    -0.001394315  0.155775364 -0.045354202
     1.428250521  2.305022974  7.873015990     0.000030248  0.001222352  0.126652766

 POSITION                                       TOTAL-FORCE (eV/Angst)
 -----------------------------------------------------------------------------------
      2.30215      0.85866      1.47473        -0.000029      0.000522      0.001358
      6.82667      1.35608      0.88418        -0.000489      0.000290      0.000246
      5.63234      2.38343      7.65614        -0.000626     -0.001499      0.000706
      7.78547      7.96939      5.22272        -0.000814     -0.002600      0.001038
      5.30490      4.71368      0.65670         0.000144     -0.000774     -0.000810
      2.95117      3.28789      4.12485         0.003215     -0.001468      0.001231
      2.79789      2.73172      6.65858        -0.000083     -0.002072     -0.001172
      7.12811      2.38034      5.18457        -0.010071      0.010421     -0.002994
      9.70261      6.08962      4.78364         0.000098     -0.000257     -0.000248
      4.06047      7.42994      7.30371         0.000308     -0.000032      0.000662
      7.81253      6.53469      2.50482        -0.003470      0.002288     -0.002282
      4.40529      4.92367      6.76022        -0.003368     -0.000904      0.004405
      5.76952      3.18171      3.05711         0.002961      0.002766      0.012460
      4.40936      2.36802      1.12082         0.001768     -0.000247     -0.000537
      7.33358      4.84931      4.50127         0.000415     -0.003517      0.003574
      5.46509      5.44184      6.50422         0.005024      0.003213     -0.004370
      8.66101      5.95702      7.30552         0.002860     -0.004098      0.001191
      3.30881      5.40951      2.20247         0.000320     -0.000567     -0.000371
      8.01907      3.84046      2.04016        -0.000531      0.002050      0.001257
      6.11847      3.64591      4.63764         0.008774     -0.012472     -0.012784
      2.94550      1.91422      5.19477        -0.000718      0.004625      0.000205
      3.93750      0.79780      1.24009         0.001971     -0.001414      0.001211
      6.44275      3.19253      1.16272        -0.000319      0.004156      0.006924
      3.93836      6.03359      0.50694        -0.005580     -0.002144     -0.001783
      8.98644      4.87734      3.35999        -0.002000     -0.000338     -0.004674
      9.45656      7.25511      6.23072         0.000241      0.004073     -0.004443
 -----------------------------------------------------------------------------------
    total drift:                               -0.003116     -0.000177     -0.000631
```

The levels, in eV, are:

```
on the mesh  k = 0.0000 0.0000 0.0000  spin 1  highest filled 2.0127  lowest empty 5.6423
on the mesh  k = 0.0000 0.0000 0.5000  spin 2  highest filled 1.8275  lowest empty 4.6802
```

The gap is 4.6802 − 2.0127 = 2.6675 eV.

Step 5:

```
point 1
DAV:  21    -0.404051413476E+03   -0.10092E-07   -0.51786E-06  4976   0.152E-02
   1 F= -.40405141E+03 E0= -.40405141E+03  d E =-.243815E-13  mag=     2.0000
  in kB      -4.67595    -2.11119     8.89025     4.99078    -7.75183   -95.34935
  largest force 924.0 meV/Å
point 2
DAV:  13    -0.404202006155E+03   -0.23525E-06   -0.96020E-06  6264   0.242E-02
   1 F= -.40420201E+03 E0= -.40420201E+03  d E =-.224463E-14  mag=     2.0000
  in kB      -2.06849    -4.22521    -7.02884    -0.39460     0.01314   -56.81503
  largest force 391.5 meV/Å
point 3
DAV:  12    -0.404197192276E+03   -0.64322E-06   -0.15011E-06  3512   0.118E-02
   1 F= -.40419719E+03 E0= -.40419719E+03  d E =-.918877E-12  mag=     2.0000
  in kB      -1.59608    -1.99847    -1.97249     0.22222     0.81841   -58.53295
  largest force 221.5 meV/Å
point 4
DAV:  12    -0.404218497918E+03   -0.65021E-06   -0.14944E-06  3728   0.130E-02
   1 F= -.40421850E+03 E0= -.40421850E+03  d E =-.437357E-11  mag=     2.0000
  in kB      -2.70852    -2.70212    -2.64180     0.22467    -0.26542   -59.54520
  largest force 63.0 meV/Å
point 5
DAV:  11    -0.404221358508E+03   -0.12786E-05   -0.28416E-06  4024   0.103E-02
   1 F= -.40422136E+03 E0= -.40422136E+03  d E =-.320220E-47  mag=     2.0000
  in kB      -2.96845    -2.77195    -4.25700     0.05254    -0.21715   -57.81640
  largest force 118.7 meV/Å
point 6
DAV:  12    -0.404216726541E+03    0.28662E-06   -0.83266E-07  3232   0.888E-03
   1 F= -.40421673E+03 E0= -.40421673E+03  d E =-.160277E-29  mag=     2.0000
  in kB      -3.11313    -3.36197    -4.49568    -0.45882     0.30726   -54.72279
  largest force 161.6 meV/Å
point 7
DAV:  11    -0.404222829127E+03   -0.12122E-05   -0.59174E-06  4368   0.120E-02
   1 F= -.40422283E+03 E0= -.40422283E+03  d E =-.904635E-45  mag=     2.0000
  in kB      -2.33810    -2.35099    -2.38772    -0.29834    -0.03209   -56.59199
  largest force 36.1 meV/Å
point 8
DAV:   9    -0.404223534681E+03   -0.60508E-06   -0.43106E-06  4264   0.163E-02
   1 F= -.40422353E+03 E0= -.40422353E+03  d E =-.183025E-39  mag=     2.0000
  in kB      -2.83047    -2.80412    -2.96073     0.04851     0.13280   -56.33412
  largest force 29.9 meV/Å
point 9
DAV:  10    -0.404223663327E+03   -0.55086E-06   -0.68787E-06  4896   0.149E-02
   1 F= -.40422366E+03 E0= -.40422366E+03  d E =-.144146E-31  mag=     2.0000
  in kB      -2.94620    -2.93698    -3.76149     0.01593     0.32120   -54.86384
  largest force 49.4 meV/Å
point 10
DAV:   8    -0.404224012665E+03    0.36398E-06   -0.62595E-06  5216   0.189E-02
   1 F= -.40422401E+03 E0= -.40422401E+03  d E =-.927977E-32  mag=     2.0000
  in kB      -2.43014    -2.59627    -2.64659     0.00335    -0.07558   -55.11895
  largest force 23.9 meV/Å
point 11
DAV:   9    -0.404224056448E+03    0.21019E-06   -0.23498E-06  3560   0.905E-03
   1 F= -.40422406E+03 E0= -.40422406E+03  d E =-.166888E-35  mag=     2.0000
  in kB      -2.48429    -2.46498    -2.35402    -0.00140     0.06055   -55.48402
  largest force 13.4 meV/Å
```

The last point's cell, positions and forces are:

```
  volume of cell :      350.84
      direct lattice vectors                 reciprocal lattice vectors
     7.005014661  0.058761030 -0.002751671     0.143346855 -0.071114457 -0.011606387
     3.175458276  6.419127569 -0.112077180    -0.001323222  0.155663232 -0.044430927
     1.742391033  2.239887244  7.795527636     0.000031575  0.002212886  0.127635795

 POSITION                                       TOTAL-FORCE (eV/Angst)
 -----------------------------------------------------------------------------------
      2.31406      0.88002      1.41233        -0.001740      0.000170     -0.002185
      6.84205      1.37689      0.86896        -0.003322      0.002216     -0.001979
      5.96340      2.37917      7.52099         0.000910     -0.001378     -0.003978
      8.04691      7.87177      5.06679        -0.000162     -0.000161     -0.000416
      5.30671      4.71298      0.59461         0.001670      0.001027      0.003150
      3.14994      3.16271      4.00178         0.002504     -0.002487      0.000182
      3.10456      2.69132      6.53875         0.001333     -0.005298     -0.003200
      7.34957      2.30141      4.97575         0.002995     -0.004605      0.002412
      9.95309      5.96348      4.69769         0.002187     -0.002981     -0.000686
      4.38395      7.41396      7.10729         0.000849      0.000105      0.000532
      7.75905      6.41566      2.41237         0.000405     -0.002407      0.008757
      4.63950      4.87511      6.82917         0.013385     -0.000590      0.000103
      5.81146      3.36945      3.04881        -0.005573     -0.001643     -0.010887
      4.45206      2.35697      1.19398        -0.001890      0.005352      0.002064
      7.54028      4.82539      4.50999         0.002110      0.001886      0.004350
      5.71367      5.34278      6.53848        -0.010731     -0.003165      0.003527
      9.00408      5.93745      7.24072        -0.005980      0.000349      0.001244
      3.29738      5.40766      2.09042         0.005152      0.007282     -0.006966
      8.10438      3.72993      2.03917         0.005675     -0.000916     -0.000318
      6.31299      3.61800      4.63619         0.002248      0.002669      0.008366
      3.21514      1.80754      5.10937        -0.001014      0.003787      0.000703
      3.96123      0.78344      1.22832        -0.002444      0.001697     -0.004264
      6.47240      3.20205      1.15521        -0.004134     -0.007036     -0.000771
      3.96889      6.04983      0.42731        -0.000966      0.004440     -0.000539
      9.13809      4.72752      3.32082        -0.004988     -0.002320      0.004259
      9.76430      7.19569      6.09227         0.001521      0.004006     -0.003460
 -----------------------------------------------------------------------------------
    total drift:                                0.000906     -0.000495      0.000290
```

The levels, in eV, are:

```
on the mesh  k = 0.0000 0.0000 0.0000  spin 1  highest filled 2.1851  lowest empty 5.7701
on the mesh  k = 0.0000 0.0000 0.5000  spin 2  highest filled 1.9136  lowest empty 4.8183
```

The gap is 4.8183 − 2.1851 = 2.6332 eV.

Step 6:

```
point 1
DAV:  20    -0.403532195736E+03    0.73048E-06   -0.11906E-05  6144   0.222E-02
   1 F= -.40353220E+03 E0= -.40353220E+03  d E =-.306340E-47  mag=     2.0000
  in kB      -5.23577    -1.94883     8.89404     3.72061    -8.58991  -102.16505
  largest force 1103.1 meV/Å
point 2
DAV:  14    -0.403706552072E+03    0.38277E-06   -0.59862E-06  4848   0.175E-02
   1 F= -.40370655E+03 E0= -.40370655E+03  d E =-.523258E-23  mag=     2.0000
  in kB       0.26932    -3.76725    -4.16176    -3.60787    -1.84873   -59.60895
  largest force 637.8 meV/Å
point 3
DAV:  14    -0.403679848580E+03   -0.88847E-07   -0.64859E-06  5176   0.194E-02
   1 F= -.40367985E+03 E0= -.40367985E+03  d E =-.646748E-11  mag=     2.0000
  in kB      -2.98221    -6.60030   -10.90435    -1.06543     1.85809   -52.18573
  largest force 984.4 meV/Å
point 4
DAV:  14    -0.403730366197E+03   -0.10632E-05   -0.13044E-06  3368   0.897E-03
   1 F= -.40373037E+03 E0= -.40373037E+03  d E =-.152595E-20  mag=     2.0000
  in kB      -1.17348    -3.45558    -1.48417     0.92217    -0.47591   -62.27801
  largest force 415.6 meV/Å
point 5
DAV:  13    -0.403757033363E+03    0.77191E-06   -0.36945E-06  4408   0.187E-02
   1 F= -.40375703E+03 E0= -.40375703E+03  d E =-.225715E-11  mag=     2.0000
  in kB      -2.74077    -3.15448    -4.63301    -1.41615    -1.02207   -57.97394
  largest force 102.9 meV/Å
point 6
DAV:  14    -0.403781146338E+03    0.81334E-06   -0.13644E-06  3224   0.182E-02
   1 F= -.40378115E+03 E0= -.40378115E+03  d E =-.297095E-50  mag=     2.0000
  in kB      -4.44458    -5.25546    -9.27298    -1.64410    -0.07017   -50.27504
  largest force 446.4 meV/Å
point 7
DAV:  11    -0.403787349881E+03    0.32280E-06   -0.19491E-06  3584   0.989E-03
   1 F= -.40378735E+03 E0= -.40378735E+03  d E =-.921073E-54  mag=     2.0000
  in kB      -4.00050    -2.64739    -4.36661    -0.84595    -0.51903   -48.79240
  largest force 155.7 meV/Å
point 8
DAV:  12    -0.403780713081E+03   -0.76291E-06   -0.70504E-07  3200   0.867E-03
   1 F= -.40378071E+03 E0= -.40378071E+03  d E =-.344503E-54  mag=     2.0000
  in kB      -2.41826    -1.87089    -2.31591     1.41032     1.65634   -49.07565
  largest force 340.9 meV/Å
point 9
DAV:  22    -0.403791989744E+03    0.11318E-05   -0.68812E-06  5184   0.217E-02
   1 F= -.40379199E+03 E0= -.40379199E+03  d E =-.533009E-57  mag=     2.0000
  in kB      -2.23833    -2.05570    -1.89109     0.44477     0.46602   -49.49229
  largest force 48.1 meV/Å
point 10
DAV:  10    -0.403791687071E+03    0.25671E-06   -0.90058E-06  5680   0.262E-02
   1 F= -.40379169E+03 E0= -.40379169E+03  d E =-.853686E-57  mag=     2.0000
  in kB      -2.85425    -2.55908    -3.85641     0.74599     0.65089   -48.40955
  largest force 123.3 meV/Å
point 11
DAV:  10    -0.403792858859E+03    0.10936E-05   -0.21774E-06  3416   0.168E-02
   1 F= -.40379286E+03 E0= -.40379286E+03  d E =-.853686E-57  mag=     2.0000
  in kB      -2.61986    -2.61141    -2.70433     0.27912     0.26854   -49.00640
  largest force 27.7 meV/Å
point 12
DAV:  10    -0.403793028247E+03   -0.16635E-06   -0.10347E-06  3320   0.848E-03
   1 F= -.40379303E+03 E0= -.40379303E+03  d E =-.297649E-55  mag=     2.0000
  in kB      -2.71714    -2.68078    -2.98140     0.37690     0.30471   -48.95737
  largest force 47.2 meV/Å
point 13
DAV:   8    -0.403793026901E+03    0.13079E-06   -0.47961E-06  4528   0.150E-02
   1 F= -.40379303E+03 E0= -.40379303E+03  d E =-.346453E-57  mag=     2.0000
  in kB      -2.52416    -2.34810    -2.19620     0.31301     0.45471   -48.54104
  largest force 30.3 meV/Å
point 14
DAV:   7    -0.403793097683E+03   -0.41398E-06   -0.35618E-06  4168   0.134E-02
   1 F= -.40379310E+03 E0= -.40379310E+03  d E =-.318779E-58  mag=     2.0000
  in kB      -2.49861    -2.49713    -2.46680     0.30985     0.33480   -48.68547
  largest force 16.9 meV/Å
```

The last point's cell, positions and forces are:

```
  volume of cell :      346.18
      direct lattice vectors                 reciprocal lattice vectors
     7.058959602 -0.025416730 -0.003937778     0.141399414 -0.070532222 -0.018931656
     3.119113588  6.317035719 -0.238422476     0.000540103  0.156461781 -0.041693614
     2.043467445  2.037375866  7.672041609     0.000089360  0.004826129  0.129037981

 POSITION                                       TOTAL-FORCE (eV/Angst)
 -----------------------------------------------------------------------------------
      2.26967      0.99310      1.24557         0.003861     -0.004439      0.001465
      6.84727      1.33309      0.83402         0.002217     -0.004251      0.001146
      6.26638      2.23839      7.28053        -0.002035      0.000194      0.000283
      8.32260      7.48540      4.76241        -0.001980      0.000890     -0.000030
      5.26238      4.67046      0.58117         0.001375     -0.000784      0.000089
      3.37378      2.76143      3.83634        -0.002539      0.005949      0.000729
      3.44144      2.38467      6.39279         0.000410      0.001494      0.003234
      7.61985      2.02870      4.73559         0.001973     -0.000916      0.001025
     10.29990      5.52810      4.59370         0.000410     -0.001567     -0.003445
      4.59108      7.19596      6.86894         0.004934     -0.000759      0.001474
      7.53004      6.18276      2.13923         0.003012      0.000031      0.005153
      4.87317      4.66198      6.73309         0.000095      0.001258     -0.002383
      5.92647      3.38052      3.04461        -0.010420      0.001628     -0.013158
      4.48548      2.34332      1.17616         0.001662      0.000156      0.001372
      7.86894      4.57487      4.43498        -0.000689      0.004459      0.000264
      5.93484      5.14051      6.41573         0.000084      0.002081      0.001662
      9.26510      5.70621      7.08764         0.004379     -0.000328      0.000058
      3.17490      5.35476      1.98629         0.003677     -0.000960     -0.006518
      8.22416      3.50029      1.99380        -0.001195     -0.003845     -0.002206
      6.59536      3.39180      4.59229         0.001383      0.001221      0.012457
      3.53993      1.44546      4.99935        -0.001331     -0.000841     -0.000645
      3.92636      0.78188      1.13999        -0.001263      0.002701     -0.002193
      6.50373      3.15220      1.12734        -0.003579      0.000537     -0.005554
      3.92127      5.98775      0.34606        -0.000041      0.002211      0.001126
      9.42287      4.26901      3.26876         0.005189     -0.010147      0.003386
     10.06093      6.87921      5.86770        -0.009589      0.004026      0.001207
 -----------------------------------------------------------------------------------
    total drift:                               -0.001897     -0.000104     -0.000569
```

The levels, in eV, are:

```
on the mesh  k = 0.0000 0.0000 0.0000  spin 1  highest filled 2.3618  lowest empty 5.9824
on the mesh  k = 0.0000 0.0000 0.0000  spin 2  highest filled 2.2619  lowest empty 4.9030
```

The gap is 4.9030 − 2.3618 = 2.5412 eV.

The table follows the longest of each kind of bond that the unstrained crystal has, which are the contacts within 1.2 times an atom's nearest distance and under 1 Å longer than the sum of the covalent radii, or else under 1.1 times that sum, counting only a cation's distances to anions. Together, the steps are:

| strain (%) | stress (GPa) | energy (meV/atom) | volume (Å³/atom) | space group | gap on the mesh (eV) | cell's moment (μB) | largest atom's moment (μB) | longest Se–O (Å) | longest Ta–O (Å) |
| --- | --- | --- | --- | --- | --- | --- | --- | --- | --- |
| 0.00 | 0.014 | 0.00 | 13.671 | P1 | 2.828 | 2.00 | 0.60 | 1.736 | 2.198 |
| 3.99 | 1.375 | 2.34 | 13.701 | P1 | 2.813 | 2.00 | 0.60 | 1.734 | 2.202 |
| 7.98 | 2.647 | 9.26 | 13.720 | P1 | 2.769 | 2.00 | 0.59 | 1.735 | 2.204 |
| 11.96 | 3.700 | 20.17 | 13.696 | P1 | 2.711 | 2.00 | 0.58 | 1.737 | 2.198 |
| 15.94 | 4.810 | 34.72 | 13.616 | P1 | 2.667 | 2.00 | 0.58 | 1.741 | 2.204 |
| 19.96 | 5.548 | 52.49 | 13.494 | P1 | 2.633 | 2.00 | 0.57 | 1.751 | 2.362 |
| 24.15 | 4.869 | 69.07 | 13.315 | P1 | 2.541 | 2.00 | 0.57 | 1.764 | 2.919 |

In the relaxed steps the other five stresses stay within 0.049 GPa of the unstrained cell's. The first step's rise in stress over its strain is 34.1 GPa, where the elastic tensor, calculated separately, gives 33.5 for a very small one. The work of a step is the mean of stress times volume at its two ends, times its logarithmic strain, summed over the components. Up to step 5 that comes to 52.2 meV per atom, against a rise in energy of 52.5.

The highest stress is 5.55 GPa, at step 5, so the peak lies at a strain between 15.9 and 24.1%. The curve doesn't bend steadily downwards before it, so the steps set no upper limit, and the strength is at least that. At step 6 the bond that has stretched most in proportion, which need not be the longest, is Ta–O, from 2.06 Å at rest to 2.92.

### All the loads

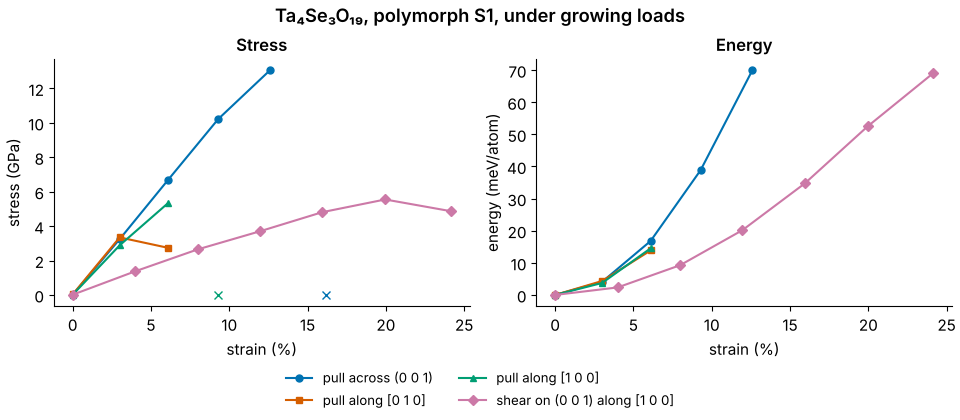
The stress (left) and the energy (right) of polymorph S1 along each load, with the other strains and the atoms relaxed at every step. A curve's peak, which lies near its highest point, is its ideal strength. A curve that ends without a peak gives only a lower bound on its strength. A cross at zero stress marks the strain of a further step, which isn't drawn since its atoms didn't settle.

In the pull across (0 0 1), the atoms were still moving when the last step stopped, with a force of 297 meV/Å. By then the volume had changed by +7.4% in that step, so the structure may have been changing into another. In the pull along [1 0 0], the atoms were still moving when the last step stopped, with a force of 63 meV/Å. These strengths are for a perfect crystal at 0 K, with its symmetry kept, and along these loads alone. The weakest direction may be another, and vibrations and flaws would lower them all. Their ranges come from the steps' size alone, and leave out the k-mesh and the functional's error.

## Vibrations at the zone centre, in DFT: polymorph S1 of Ta4Se3O19

### The relaxed cell

A calculation with spin can converge on a state that isn't the lowest. No Hubbard U was used, and no other start of the spins was tried here. The relaxed cell has a net moment of 2.00 μB, with parallel moments on 2 O. An atom's moment is a sum in a sphere about it, so the atoms' needn't add up to the cell's.

Frequencies are curvatures of the energy at its minimum, and a low one moves a lot with a small error in the structure. So the cell and the atoms were relaxed again with the settings that give the forces: r²SCAN+rVV10 in our DFT code, with projector-augmented waves up to 500 eV and a mesh of 5×5×4 k-points through Γ. All the runs here are without spin–orbit coupling. Our DFT code's steps follow, between which the energy can also shift slightly as the basis follows the cell. The aim was forces under 0.004 eV/Å and stresses under 0.01 GPa.

| Step | Energy above the lowest (meV/atom) | Largest force component (eV/Å) | Pressure (GPa) |
| --- | --- | --- | --- |
| 1 | 0.183 | 0.1334 | -0.640 |
| 2 | 0.040 | 0.0492 | 0.180 |
| 3 | 0.012 | 0.0310 | 0.022 |
| 4 | 0.002 | 0.0148 | 0.000 |
| 5 | 0.000 | 0.0055 | -0.004 |
| 6 | 0.000 | 0.0018 | -0.001 |

The volume went from 13.688 to 13.644 Å³ per atom. The total energy at rest is -2576.7079 eV per atom, which compares only with runs of the same build and settings. The space group is P1 and the point group 1. The gap on this mesh is 2.79 eV. The primitive cell that it returned, averaged over that symmetry, has these vectors, as rows in Å. They fix the Cartesian axes x, y and z of every tensor below:

```
 7.0897  -0.0001  -0.0039
 3.1664   6.3629  -0.0016
 0.1543   2.3589   7.8639
```

| Atom | Fractional coordinates in the primitive cell | Moment (μB) |
| --- | --- | --- |
| O1 | 0.26349 0.07983 0.18373 | 0.00 |
| O2 | 0.88081 0.15595 0.10012 | 0.00 |
| O3 | 0.58940 0.98910 0.99007 | 0.00 |
| O4 | 0.48852 0.97890 0.67036 | 0.00 |
| O5 | 0.42938 0.68257 0.12775 | 0.00 |
| O6 | 0.15292 0.33647 0.55368 | 0.01 |
| O7 | 0.17714 0.08261 0.86105 | 0.00 |
| O8 | 0.75940 0.14568 0.71329 | 0.00 |
| O9 | 0.91133 0.74324 0.62671 | 0.01 |
| O10 | 0.01281 0.78991 0.95611 | 0.00 |
| O11 | 0.65348 0.91499 0.33199 | 0.00 |
| O12 | 0.28643 0.45901 0.81026 | 0.59 |
| O13 | 0.71860 0.25906 0.38679 | 0.00 |
| O14 | 0.45949 0.32399 0.12581 | 0.00 |
| O15 | 0.70880 0.53107 0.55612 | 0.00 |
| O16 | 0.36999 0.57777 0.78608 | 0.53 |
| O17 | 0.74868 0.58699 0.92245 | 0.00 |
| O18 | 0.09311 0.73863 0.30910 | 0.00 |
| O19 | 0.86643 0.52564 0.24967 | 0.00 |
| Se1 | 0.60270 0.36154 0.54584 | 0.00 |
| Se2 | 0.22321 0.06552 0.66348 | 0.00 |
| Se3 | 0.49662 0.07249 0.15343 | 0.00 |
| Ta1 | 0.70096 0.43547 0.13912 | 0.00 |
| Ta2 | 0.13117 0.89818 0.09081 | 0.00 |
| Ta3 | 0.92098 0.62203 0.43229 | 0.00 |
| Ta4 | 0.77754 0.83881 0.80619 | 0.00 |

The spins are collinear and parallel, with 2.0 μB in the cell: parallel moments on 2 O; the lowest order of the magnetic calculations needs a larger cell.

### Displaced cells and force constants

Each atom that symmetry doesn't relate to an earlier one was moved by 0.015 Å, in as many directions as its site's symmetry needs, and in both senses unless symmetry turns one into the other. That takes 156 cells, where there would be 156 without symmetry. Our DFT code returned these energies in eV (at zero smearing) and forces along x, y and z in eV/Å, with the shifts in Å:

```
at rest; energy -66994.405443
O1 -0.00111 -0.00029 -0.00009
O2 -0.00011 0.00015 0.00046
O3 -0.00012 -0.00037 -0.00003
O4 -0.00002 0.00008 -0.00022
O5 0.00039 -0.00063 0.00034
O6 0.00033 0.00182 -0.00143
O7 0.00019 0.00004 0.00039
O8 -0.00067 0.00043 -0.00081
O9 0.00015 -0.00049 -0.00110
O10 0.00073 0.00016 0.00043
O11 0.00012 -0.00074 0.00015
O12 0.00042 -0.00010 -0.00029
O13 -0.00002 -0.00027 0.00029
O14 0.00025 0.00030 0.00018
O15 -0.00118 -0.00092 -0.00026
O16 -0.00064 0.00005 0.00040
O17 0.00020 0.00082 -0.00025
O18 -0.00056 -0.00029 0.00044
O19 0.00029 0.00044 0.00091
Se1 0.00079 0.00033 0.00030
Se2 -0.00068 -0.00127 -0.00004
Se3 0.00093 0.00015 0.00013
Ta1 -0.00054 0.00034 -0.00109
Ta2 0.00051 0.00119 -0.00023
Ta3 0.00086 -0.00058 -0.00014
Ta4 -0.00048 -0.00035 0.00156

O1 moved by 0.01500 0.00000 -0.00001; energy -66994.401203
O1 -0.57233 -0.00686 0.04652
O2 0.03920 -0.01625 0.00493
O3 0.01326 -0.01999 -0.02132
O4 -0.00265 -0.00090 -0.00103
O5 -0.00927 0.01669 0.00089
O6 0.00030 -0.00525 0.00244
O7 -0.00516 0.00257 0.01765
O8 0.00054 -0.00063 -0.00157
O9 0.00220 -0.00137 0.00138
O10 0.03414 0.01614 0.03156
O11 0.03463 -0.02823 0.02046
O12 0.00110 0.00013 0.00021
O13 0.00206 0.00114 0.00157
O14 0.04933 0.02006 -0.00763
O15 -0.00096 -0.00165 0.00061
O16 -0.00108 -0.00005 0.00002
O17 0.00113 -0.00133 -0.00067
O18 0.01990 0.00800 -0.01458
O19 0.00401 -0.00248 0.00235
Se1 0.00262 -0.00161 -0.00040
Se2 0.00802 0.00103 -0.00307
Se3 0.45051 -0.01060 -0.05604
Ta1 -0.02542 0.00095 -0.00344
Ta2 -0.00736 -0.00629 -0.02045
Ta3 -0.02207 0.02316 -0.00658
Ta4 -0.01665 0.01365 0.00616

O1 moved by -0.01500 0.00000 0.00001; energy -66994.401473
O1 0.52279 0.01183 -0.03823
O2 -0.04025 0.01687 -0.00412
O3 -0.01291 0.01874 0.02048
O4 0.00247 0.00107 0.00051
O5 0.01006 -0.01715 -0.00013
O6 0.00039 0.00868 -0.00522
O7 0.00566 -0.00236 -0.01658
O8 -0.00186 0.00152 -0.00007
O9 -0.00186 0.00037 -0.00355
O10 -0.03323 -0.01606 -0.03114
O11 -0.03287 0.02584 -0.01919
O12 -0.00025 -0.00032 -0.00079
O13 -0.00207 -0.00167 -0.00099
O14 -0.04721 -0.01831 0.00754
O15 -0.00148 -0.00023 -0.00111
O16 -0.00023 0.00014 0.00077
O17 -0.00078 0.00289 0.00023
O18 -0.02126 -0.00879 0.01567
O19 -0.00349 0.00323 -0.00062
Se1 -0.00102 0.00225 0.00103
Se2 -0.00924 -0.00352 0.00297
Se3 -0.40119 0.00743 0.04899
Ta1 0.02412 -0.00035 0.00121
Ta2 0.00623 0.00577 0.01908
Ta3 0.02375 -0.02367 0.00607
Ta4 0.01573 -0.01419 -0.00284

O1 moved by 0.00668 0.01343 0.00000; energy -66994.403807
O1 -0.25368 -0.11581 -0.00931
O2 0.01802 -0.01335 0.00199
O3 -0.00116 -0.01325 -0.00702
O4 -0.00025 -0.00077 0.00030
O5 -0.00840 0.04689 0.00651
O6 -0.00030 -0.00173 0.00174
O7 -0.00288 0.00055 0.01662
O8 -0.00030 -0.00130 0.00056
O9 0.00101 0.00055 0.00107
O10 0.02591 0.01495 0.02568
O11 0.01200 -0.02238 0.01077
O12 0.00087 0.00001 0.00046
O13 0.00137 0.00121 0.00286
O14 0.06945 0.02013 -0.01000
O15 -0.00074 -0.00080 0.00024
O16 -0.00095 0.00012 -0.00004
O17 0.00077 0.00161 -0.00149
O18 0.01488 0.00669 -0.01119
O19 0.00099 0.00401 0.00438
Se1 0.00147 -0.00118 -0.00152
Se2 0.00489 0.00021 -0.00548
Se3 0.14996 0.05691 -0.01270
Ta1 -0.01541 -0.01641 -0.00387
Ta2 0.00726 0.02555 -0.00643
Ta3 -0.01276 0.00454 -0.00375
Ta4 -0.01204 0.00306 -0.00041

O1 moved by -0.00668 -0.01343 0.00000; energy -66994.403808
O1 0.25045 0.12045 0.01231
O2 -0.01865 0.01401 -0.00116
O3 0.00053 0.01276 0.00729
O4 0.00019 0.00095 -0.00076
O5 0.00953 -0.04950 -0.00604
O6 0.00096 0.00539 -0.00462
O7 0.00337 -0.00038 -0.01595
O8 -0.00106 0.00216 -0.00214
O9 -0.00075 -0.00150 -0.00330
O10 -0.02514 -0.01513 -0.02552
O11 -0.01236 0.02109 -0.01072
O12 -0.00002 -0.00021 -0.00103
O13 -0.00142 -0.00177 -0.00220
O14 -0.06743 -0.01873 0.00997
O15 -0.00164 -0.00103 -0.00077
O16 -0.00034 -0.00002 0.00083
O17 -0.00030 0.00012 0.00089
O18 -0.01650 -0.00748 0.01248
O19 -0.00030 -0.00302 -0.00245
Se1 0.00007 0.00185 0.00207
Se2 -0.00630 -0.00271 0.00546
Se3 -0.14344 -0.05875 0.01223
Ta1 0.01404 0.01703 0.00154
Ta2 -0.00975 -0.02548 0.00463
Ta3 0.01489 -0.00605 0.00346
Ta4 0.01137 -0.00406 0.00348

O1 moved by 0.00028 0.00431 0.01436; energy -66994.404597
O1 0.02797 -0.06819 -0.09763
O2 0.00523 -0.00415 -0.00243
O3 -0.01968 0.00701 0.00473
O4 -0.00111 0.00014 0.00148
O5 -0.00183 0.01621 -0.00271
O6 0.00014 -0.00383 0.00341
O7 0.00118 0.00701 0.02941
O8 -0.00075 -0.00202 0.00242
O9 -0.00015 0.00295 0.00557
O10 0.00540 0.00483 0.00913
O11 0.03162 -0.01833 0.00373
O12 0.00088 0.00036 -0.00062
O13 -0.00024 0.00058 0.00029
O14 0.01413 0.00429 -0.01134
O15 -0.00223 -0.00246 0.00102
O16 -0.00111 -0.00008 0.00038
O17 0.00099 0.00244 -0.00133
O18 0.00251 -0.00088 -0.00677
O19 -0.00173 0.00092 -0.00029
Se1 0.00132 0.00248 -0.00286
Se2 0.00630 -0.00001 -0.01122
Se3 -0.07418 0.02983 0.07502
Ta1 0.00099 -0.00504 0.00255
Ta2 0.01256 0.02413 0.01921
Ta3 -0.00743 0.00967 -0.00968
Ta4 -0.00077 -0.00783 -0.01150

O1 moved by -0.00028 -0.00431 -0.01436; energy -66994.404604
O1 -0.02684 0.06865 0.09691
O2 -0.00558 0.00456 0.00329
O3 0.02004 -0.00796 -0.00498
O4 0.00116 0.00001 -0.00187
O5 0.00264 -0.01764 0.00350
O6 0.00052 0.00758 -0.00631
O7 -0.00092 -0.00710 -0.02938
O8 -0.00060 0.00288 -0.00403
O9 0.00045 -0.00392 -0.00780
O10 -0.00393 -0.00454 -0.00831
O11 -0.03116 0.01672 -0.00344
O12 -0.00005 -0.00057 0.00004
O13 0.00020 -0.00113 0.00025
O14 -0.01391 -0.00370 0.01164
O15 -0.00013 0.00061 -0.00156
O16 -0.00017 0.00018 0.00042
O17 -0.00060 -0.00081 0.00084
O18 -0.00364 0.00032 0.00769
O19 0.00227 -0.00004 0.00206
Se1 0.00023 -0.00180 0.00349
Se2 -0.00779 -0.00261 0.01101
Se3 0.07347 -0.02896 -0.07330
Ta1 -0.00187 0.00571 -0.00471
Ta2 -0.01278 -0.02255 -0.01957
Ta3 0.00924 -0.01102 0.00951
Ta4 -0.00024 0.00715 0.01457

O2 moved by 0.01500 0.00000 -0.00001; energy -66994.404363
O1 0.03904 0.00034 0.00468
O2 -0.14407 0.12696 0.01405
O3 0.00910 0.00383 0.00001
O4 0.00467 -0.00108 -0.00037
O5 0.04846 -0.03632 0.00964
O6 0.00027 0.00527 -0.00406
O7 0.00862 -0.00527 -0.01957
O8 -0.00061 0.00318 -0.00180
O9 -0.00076 -0.00047 -0.00071
O10 -0.01854 -0.00468 -0.01148
O11 0.00802 0.00102 -0.00078
O12 -0.00039 -0.00044 -0.00048
O13 0.00282 -0.00602 -0.01279
O14 0.03629 -0.00896 -0.00555
O15 -0.00438 -0.00317 -0.00073
O16 -0.00021 0.00015 0.00024
O17 -0.00925 -0.00319 0.00663
O18 -0.01492 -0.00829 0.01499
O19 -0.01563 -0.00347 -0.00828
Se1 -0.00026 0.00294 0.00419
Se2 -0.00402 -0.00112 0.00903
Se3 -0.03435 -0.01661 0.00957
Ta1 0.01889 0.02203 0.00121
Ta2 0.04759 -0.06814 -0.01082
Ta3 0.01632 0.00242 0.00248
Ta4 0.00730 -0.00087 0.00065

O2 moved by -0.01500 0.00000 0.00001; energy -66994.404371
O1 -0.04043 -0.00107 -0.00462
O2 0.14287 -0.12181 -0.01293
O3 -0.00952 -0.00477 -0.00024
O4 -0.00469 0.00122 -0.00009
O5 -0.04712 0.03469 -0.00888
O6 0.00039 -0.00160 0.00119
O7 -0.00817 0.00530 0.02015
O8 -0.00073 -0.00231 0.00017
O9 0.00106 -0.00051 -0.00146
O10 0.01976 0.00508 0.01220
O11 -0.00771 -0.00269 0.00130
O12 0.00123 0.00023 -0.00010
O13 -0.00278 0.00544 0.01325
O14 -0.03668 0.01011 0.00599
O15 0.00198 0.00130 0.00023
O16 -0.00107 -0.00005 0.00055
O17 0.00955 0.00455 -0.00696
O18 0.01375 0.00792 -0.01419
O19 0.01622 0.00431 0.01009
Se1 0.00189 -0.00225 -0.00352
Se2 0.00267 -0.00146 -0.00911
Se3 0.03649 0.01707 -0.00931
Ta1 -0.02043 -0.02184 -0.00375
Ta2 -0.04558 0.06630 0.01030
Ta3 -0.01469 -0.00348 -0.00278
Ta4 -0.00824 0.00033 0.00249

O2 moved by 0.00668 0.01343 0.00000; energy -66994.403555
O1 0.00154 -0.00625 0.00010
O2 0.04752 -0.30572 -0.02366
O3 0.00658 0.00273 0.00220
O4 -0.00352 0.00269 -0.00057
O5 -0.10824 0.11092 -0.02442
O6 0.00087 0.00162 0.00049
O7 -0.00691 0.00084 0.01440
O8 0.00087 -0.00043 0.00291
O9 0.00202 0.00073 -0.00210
O10 0.02436 0.02797 0.02812
O11 0.00405 0.00133 -0.00060
O12 -0.00002 -0.00019 0.00006
O13 -0.00808 0.00502 0.02251
O14 -0.00615 -0.00628 0.00093
O15 0.00458 0.00268 -0.00017
O16 -0.00036 0.00076 0.00051
O17 0.01951 0.04662 -0.03990
O18 0.01574 0.03178 -0.03981
O19 0.02854 0.02580 0.02682
Se1 0.00112 -0.00355 -0.00898
Se2 0.00284 -0.00344 -0.00852
Se3 -0.00780 0.00871 0.00287
Ta1 0.01586 0.07833 0.02926
Ta2 0.03042 0.02386 0.02047
Ta3 -0.03416 -0.02233 -0.00225
Ta4 -0.03118 -0.02420 -0.00069

O2 moved by -0.00668 -0.01343 0.00000; energy -66994.403576
O1 -0.00420 0.00572 -0.00027
O2 -0.04748 0.30079 0.02310
O3 -0.00690 -0.00336 -0.00220
O4 0.00333 -0.00246 0.00007
O5 0.10825 -0.11114 0.02497
O6 -0.00019 0.00189 -0.00326
O7 0.00718 -0.00055 -0.01338
O8 -0.00217 0.00138 -0.00447
O9 -0.00171 -0.00170 -0.00017
O10 -0.02294 -0.02808 -0.02754
O11 -0.00400 -0.00261 0.00076
O12 0.00084 -0.00002 -0.00064
O13 0.00801 -0.00574 -0.02178
O14 0.00672 0.00664 -0.00059
O15 -0.00701 -0.00454 -0.00031
O16 -0.00092 -0.00066 0.00029
O17 -0.01885 -0.04421 0.03846
O18 -0.01677 -0.03243 0.04109
O19 -0.02739 -0.02436 -0.02444
Se1 0.00047 0.00421 0.00948
Se2 -0.00412 0.00095 0.00829
Se3 0.00959 -0.00848 -0.00258
Ta1 -0.02044 -0.06778 -0.02908
Ta2 -0.02527 -0.02727 -0.02160
Ta3 0.03577 0.02080 0.00170
Ta4 0.03019 0.02303 0.00407

O2 moved by 0.00028 0.00431 0.01436; energy -66994.404527
O1 -0.00089 -0.00276 -0.00343
O2 0.04618 -0.14493 -0.08545
O3 0.00422 -0.00109 -0.00274
O4 -0.00403 0.00170 0.00185
O5 -0.06309 0.06068 -0.00653
O6 0.00080 -0.00445 0.00392
O7 -0.01295 0.00854 0.02306
O8 0.00207 -0.00416 0.00726
O9 -0.00001 0.00342 0.00473
O10 0.01058 0.01789 0.01189
O11 -0.00162 -0.00107 0.00046
O12 0.00037 0.00025 -0.00023
O13 -0.01152 0.01501 0.03055
O14 -0.00729 0.00051 -0.00413
O15 0.00267 0.00186 0.00165
O16 -0.00093 0.00040 0.00076
O17 0.00536 -0.00192 -0.01174
O18 0.00511 -0.00696 -0.00748
O19 0.01186 0.01363 0.01148
Se1 -0.00167 -0.00045 -0.01417
Se2 0.00197 -0.00095 -0.01555
Se3 0.00435 0.00576 0.00766
Ta1 0.00861 0.04230 0.03320
Ta2 0.02055 0.00842 0.03218
Ta3 -0.01039 -0.00582 -0.01233
Ta4 -0.01029 -0.00581 -0.00691

O2 moved by -0.00028 -0.00431 -0.01436; energy -66994.404515
O1 -0.00153 0.00220 0.00321
O2 -0.04563 0.14330 0.08655
O3 -0.00449 0.00039 0.00274
O4 0.00407 -0.00158 -0.00231
O5 0.06354 -0.06159 0.00718
O6 -0.00013 0.00814 -0.00681
O7 0.01363 -0.00861 -0.02254
O8 -0.00343 0.00492 -0.00884
O9 0.00031 -0.00440 -0.00694
O10 -0.00907 -0.01785 -0.01100
O11 0.00177 -0.00036 -0.00021
O12 0.00047 -0.00046 -0.00035
O13 0.01119 -0.01513 -0.02930
O14 0.00786 0.00000 0.00442
O15 -0.00493 -0.00364 -0.00219
O16 -0.00036 -0.00030 0.00005
O17 -0.00494 0.00348 0.01128
O18 -0.00617 0.00646 0.00822
O19 -0.01123 -0.01256 -0.00962
Se1 0.00312 0.00113 0.01476
Se2 -0.00335 -0.00159 0.01553
Se3 -0.00247 -0.00548 -0.00740
Ta1 -0.01008 -0.04011 -0.03646
Ta2 -0.01949 -0.00600 -0.03207
Ta3 0.01197 0.00449 0.01215
Ta4 0.00939 0.00515 0.00991

O3 moved by 0.01500 0.00000 -0.00001; energy -66994.404624
O1 0.01161 -0.00751 -0.01846
O2 0.00926 0.00312 0.00399
O3 -0.10911 0.09293 0.12272
O4 -0.00682 0.00204 0.00006
O5 0.00778 0.00801 -0.00201
O6 0.00040 0.00046 -0.00118
O7 0.01183 0.00176 0.00824
O8 0.00436 0.00586 -0.01545
O9 0.00383 -0.00981 -0.01537
O10 0.02972 -0.00561 0.00429
O11 -0.01032 0.00501 -0.00147
O12 0.00114 -0.00027 -0.00029
O13 -0.00017 -0.00087 -0.00392
O14 -0.01195 -0.00289 0.00259
O15 -0.00016 -0.00007 -0.00119
O16 -0.00122 -0.00077 0.00067
O17 -0.00475 -0.00351 0.00292
O18 0.00204 0.00063 -0.00060
O19 -0.00050 -0.00155 0.00060
Se1 0.00237 -0.00344 0.00647
Se2 0.00224 -0.00296 -0.00415
Se3 0.07360 -0.06293 -0.08214
Ta1 0.00689 -0.00386 -0.00413
Ta2 -0.02880 -0.01292 -0.01283
Ta3 0.00100 0.00130 0.00518
Ta4 0.00574 -0.00212 0.00545

O3 moved by -0.01500 0.00000 0.00001; energy -66994.404633
O1 -0.01458 0.00742 0.01906
O2 -0.00937 -0.00267 -0.00301
O3 0.10788 -0.09315 -0.12241
O4 0.00683 -0.00185 -0.00040
O5 -0.00712 -0.00955 0.00280
O6 0.00027 0.00320 -0.00170
O7 -0.01176 -0.00165 -0.00771
O8 -0.00562 -0.00492 0.01360
O9 -0.00347 0.00871 0.01292
O10 -0.02767 0.00563 -0.00347
O11 0.01056 -0.00645 0.00172
O12 -0.00030 0.00005 -0.00029
O13 0.00012 0.00032 0.00446
O14 0.01253 0.00341 -0.00233
O15 -0.00219 -0.00176 0.00066
O16 -0.00006 0.00088 0.00013
O17 0.00509 0.00523 -0.00340
O18 -0.00322 -0.00123 0.00152
O19 0.00105 0.00246 0.00120
Se1 -0.00079 0.00409 -0.00582
Se2 -0.00376 0.00045 0.00407
Se3 -0.07032 0.06292 0.08200
Ta1 -0.00787 0.00454 0.00196
Ta2 0.02986 0.01538 0.01235
Ta3 0.00085 -0.00258 -0.00539
Ta4 -0.00697 0.00111 -0.00256

O3 moved by 0.00668 0.01343 0.00000; energy -66994.404194
O1 -0.01261 -0.00807 0.00016
O2 0.00797 0.00256 0.00094
O3 0.03623 -0.20369 -0.20107
O4 0.00631 0.00102 0.01298
O5 0.01139 0.01242 -0.00579
O6 0.00027 -0.00036 0.00036
O7 0.00529 -0.00200 0.00046
O8 -0.00005 -0.00501 -0.00156
O9 -0.00410 0.01150 0.01727
O10 -0.01263 -0.00159 -0.00440
O11 0.00291 -0.01310 0.01036
O12 0.00068 0.00225 -0.00081
O13 0.00204 0.00112 0.00289
O14 0.00416 0.02438 0.02368
O15 -0.00088 -0.00141 0.00087
O16 -0.00110 -0.00041 0.00042
O17 0.00560 0.02588 -0.00503
O18 -0.00069 -0.00079 0.00036
O19 0.00182 0.00354 0.00029
Se1 0.00054 0.00039 -0.00301
Se2 -0.00569 0.00123 -0.00380
Se3 -0.02803 0.15554 0.15364
Ta1 -0.02539 -0.01906 0.00940
Ta2 0.00309 0.01099 0.01014
Ta3 -0.00398 0.00418 -0.00831
Ta4 0.00682 -0.00150 -0.01047

O3 moved by -0.00668 -0.01343 0.00000; energy -66994.404209
O1 0.01039 0.00733 -0.00042
O2 -0.00803 -0.00227 0.00004
O3 -0.03348 0.20083 0.19492
O4 -0.00645 -0.00083 -0.01364
O5 -0.01088 -0.01377 0.00660
O6 0.00039 0.00401 -0.00323
O7 -0.00488 0.00215 0.00035
O8 -0.00134 0.00581 0.00009
O9 0.00446 -0.01269 -0.01980
O10 0.01411 0.00205 0.00532
O11 -0.00273 0.01149 -0.01013
O12 0.00014 -0.00240 0.00020
O13 -0.00207 -0.00166 -0.00221
O14 -0.00361 -0.02232 -0.02244
O15 -0.00150 -0.00045 -0.00140
O16 -0.00019 0.00051 0.00038
O17 -0.00528 -0.02485 0.00447
O18 -0.00044 0.00024 0.00052
O19 -0.00119 -0.00265 0.00161
Se1 0.00100 0.00031 0.00353
Se2 0.00438 -0.00380 0.00368
Se3 0.02694 -0.15341 -0.14760
Ta1 0.02406 0.01962 -0.01170
Ta2 -0.00217 -0.00871 -0.01064
Ta3 0.00578 -0.00546 0.00812
Ta4 -0.00743 0.00092 0.01335

O3 moved by 0.00028 0.00431 0.01436; energy -66994.401105
O1 -0.02668 0.00055 0.00685
O2 0.00133 0.00279 -0.00329
O3 0.14757 -0.36117 -0.50598
O4 0.01643 0.00636 0.02845
O5 -0.00059 0.00258 -0.00452
O6 0.00150 -0.00597 0.00520
O7 0.00900 -0.00144 -0.00474
O8 -0.01233 -0.01239 0.02534
O9 -0.00737 0.02575 0.04459
O10 -0.02636 -0.00028 -0.01423
O11 0.01176 -0.01192 0.03815
O12 0.00184 -0.00051 0.00054
O13 0.00032 0.00268 0.01003
O14 0.01147 0.02470 0.00709
O15 -0.00598 -0.00545 0.00470
O16 -0.00157 0.00015 0.00019
O17 0.00921 0.02795 -0.01390
O18 -0.00030 -0.00191 0.00096
O19 0.00207 -0.00079 0.00385
Se1 0.00099 0.00834 -0.01726
Se2 -0.01192 0.00494 -0.00785
Se3 -0.11071 0.28260 0.40748
Ta1 -0.02478 -0.01223 0.01540
Ta2 0.02251 0.01833 0.02912
Ta3 -0.01806 0.02218 -0.03368
Ta4 0.01067 -0.01583 -0.02249

O3 moved by -0.00028 -0.00431 -0.01436; energy -66994.401318
O1 0.02398 -0.00098 -0.00710
O2 -0.00172 -0.00262 0.00415
O3 -0.13653 0.33304 0.47010
O4 -0.01706 -0.00634 -0.02979
O5 0.00157 -0.00366 0.00510
O6 -0.00084 0.00956 -0.00805
O7 -0.00852 0.00162 0.00580
O8 0.01139 0.01363 -0.02750
O9 0.00801 -0.02733 -0.04775
O10 0.02808 0.00074 0.01548
O11 -0.01125 0.01043 -0.03629
O12 -0.00101 0.00027 -0.00110
O13 -0.00036 -0.00323 -0.00960
O14 -0.01093 -0.02353 -0.00690
O15 0.00359 0.00359 -0.00524
O16 0.00029 -0.00003 0.00060
O17 -0.00908 -0.02694 0.01388
O18 -0.00069 0.00135 -0.00022
O19 -0.00157 0.00166 -0.00223
Se1 0.00069 -0.00777 0.01803
Se2 0.01076 -0.00763 0.00751
Se3 0.09981 -0.25300 -0.36957
Ta1 0.02391 0.01285 -0.01777
Ta2 -0.02168 -0.01599 -0.02954
Ta3 0.01958 -0.02280 0.03370
Ta4 -0.01041 0.01314 0.02424

O4 moved by 0.01500 0.00000 -0.00001; energy -66994.402140
O1 -0.00362 0.00076 -0.00151
O2 0.00453 -0.00594 -0.00200
O3 -0.00700 0.01011 0.01430
O4 -0.43642 0.14423 -0.06418
O5 -0.00339 0.00582 -0.00128
O6 0.00355 -0.07635 0.03588
O7 0.02501 -0.01483 -0.07363
O8 0.04176 0.02508 -0.00505
O9 0.02669 -0.03947 -0.03195
O10 0.05694 0.02048 0.04130
O11 0.00234 -0.00486 0.00422
O12 0.00227 0.00142 -0.00065
O13 0.00301 -0.00083 -0.00138
O14 -0.00086 0.00087 0.00117
O15 0.00428 0.00026 -0.00213
O16 -0.00177 -0.00031 0.00078
O17 -0.01340 -0.02021 0.02770
O18 0.00057 -0.00117 0.00023
O19 0.00521 0.00162 0.00729
Se1 -0.00299 -0.01505 0.01356
Se2 0.30753 -0.03112 0.03833
Se3 0.01124 -0.00535 -0.00566
Ta1 0.00429 0.00371 -0.01814
Ta2 -0.03063 -0.02444 0.02602
Ta3 -0.01686 0.04871 -0.00281
Ta4 0.01771 -0.02311 -0.00043

O4 moved by -0.01500 0.00000 0.00001; energy -66994.402015
O1 0.00150 -0.00129 0.00138
O2 -0.00482 0.00637 0.00295
O3 0.00663 -0.01092 -0.01459
O4 0.46152 -0.15460 0.06099
O5 0.00423 -0.00713 0.00197
O6 -0.00268 0.08048 -0.03895
O7 -0.02474 0.01519 0.07509
O8 -0.04229 -0.02351 0.00346
O9 -0.02582 0.03754 0.02902
O10 -0.05437 -0.01986 -0.03974
O11 -0.00222 0.00352 -0.00390
O12 -0.00144 -0.00161 0.00007
O13 -0.00310 0.00032 0.00199
O14 0.00133 -0.00031 -0.00082
O15 -0.00677 -0.00199 0.00166
O16 0.00046 0.00043 0.00001
O17 0.01324 0.02181 -0.02824
O18 -0.00172 0.00060 0.00070
O19 -0.00473 -0.00082 -0.00555
Se1 0.00484 0.01561 -0.01289
Se2 -0.34214 0.04070 -0.04044
Se3 -0.00950 0.00579 0.00596
Ta1 -0.00528 -0.00301 0.01592
Ta2 0.03139 0.02664 -0.02670
Ta3 0.01902 -0.04965 0.00284
Ta4 -0.01255 0.01974 0.00777

O4 moved by 0.00668 0.01343 0.00000; energy -66994.404935
O1 -0.00313 -0.00026 -0.00053
O2 0.00095 0.00049 -0.00003
O3 -0.00142 0.00435 0.01230
O4 -0.06703 -0.04247 -0.00402
O5 0.00016 -0.00006 -0.00059
O6 -0.03145 -0.00040 -0.00689
O7 -0.00845 -0.00725 -0.01218
O8 0.02592 0.00797 -0.00159
O9 0.00057 -0.00556 -0.00546
O10 0.00711 0.00251 0.00435
O11 -0.00093 -0.00043 0.00266
O12 0.00108 0.00060 -0.00055
O13 0.00234 -0.00057 -0.00263
O14 0.00049 0.00142 0.00017
O15 0.00206 0.00384 -0.00024
O16 -0.00100 -0.00043 0.00070
O17 -0.00612 0.00560 -0.01089
O18 0.00036 -0.00012 0.00023
O19 -0.00029 -0.00052 -0.00068
Se1 -0.00681 -0.00767 0.00837
Se2 0.09072 0.02663 0.01390
Se3 0.00566 -0.00399 -0.00349
Ta1 -0.00332 -0.00140 0.00539
Ta2 -0.00502 -0.00173 0.00490
Ta3 -0.00119 0.00374 0.00098
Ta4 -0.00125 0.01571 -0.00420

O4 moved by -0.00668 -0.01343 0.00000; energy -66994.404937
O1 0.00091 -0.00032 0.00034
O2 -0.00116 -0.00020 0.00092
O3 0.00116 -0.00514 -0.01234
O4 0.06539 0.04262 0.00400
O5 0.00062 -0.00121 0.00124
O6 0.03194 0.00431 0.00379
O7 0.00902 0.00727 0.01291
O8 -0.02692 -0.00716 0.00006
O9 -0.00040 0.00467 0.00335
O10 -0.00569 -0.00214 -0.00356
O11 0.00117 -0.00105 -0.00235
O12 -0.00028 -0.00084 -0.00002
O13 -0.00235 0.00001 0.00313
O14 0.00001 -0.00082 0.00018
O15 -0.00427 -0.00575 -0.00033
O16 -0.00033 0.00049 0.00011
O17 0.00663 -0.00383 0.01021
O18 -0.00143 -0.00043 0.00058
O19 0.00084 0.00139 0.00243
Se1 0.00829 0.00849 -0.00780
Se2 -0.09051 -0.02925 -0.01410
Se3 -0.00380 0.00430 0.00380
Ta1 0.00216 0.00207 -0.00736
Ta2 0.00604 0.00408 -0.00520
Ta3 0.00283 -0.00498 -0.00121
Ta4 0.00011 -0.01655 0.00721

O4 moved by 0.00028 0.00431 0.01436; energy -66994.404715
O1 -0.00220 0.00052 0.00135
O2 -0.00048 0.00074 0.00278
O3 0.00060 0.01415 0.02734
O4 -0.02717 -0.00599 -0.09889
O5 -0.00015 -0.00006 0.00163
O6 0.00648 -0.02114 0.00428
O7 -0.03050 0.00311 -0.00777
O8 0.00892 0.00598 -0.00792
O9 0.00036 -0.00871 -0.01539
O10 0.01194 0.00397 0.01052
O11 -0.00088 0.00030 0.01182
O12 0.00072 0.00003 -0.00017
O13 -0.00047 -0.00079 0.00402
O14 -0.00015 0.00199 0.00218
O15 -0.00213 0.00161 0.00078
O16 -0.00079 0.00024 0.00037
O17 0.00071 -0.01197 0.01229
O18 -0.00369 -0.00187 0.00524
O19 0.00257 0.00213 0.00531
Se1 0.00256 -0.00188 0.00383
Se2 0.00453 0.02360 0.04575
Se3 0.00738 -0.00735 -0.01710
Ta1 0.00182 0.00119 -0.01459
Ta2 -0.00323 -0.00054 -0.00748
Ta3 0.00059 0.01134 -0.00712
Ta4 0.02266 -0.01059 0.03692

O4 moved by -0.00028 -0.00431 -0.01436; energy -66994.404722
O1 -0.00007 -0.00111 -0.00156
O2 0.00027 -0.00046 -0.00186
O3 -0.00072 -0.01455 -0.02673
O4 0.02382 0.00735 0.09787
O5 0.00091 -0.00117 -0.00098
O6 -0.00581 0.02446 -0.00684
O7 0.03035 -0.00273 0.00869
O8 -0.01024 -0.00509 0.00627
O9 -0.00014 0.00773 0.01313
O10 -0.01038 -0.00364 -0.00965
O11 0.00123 -0.00192 -0.01154
O12 0.00012 -0.00024 -0.00041
O13 0.00046 0.00027 -0.00342
O14 0.00065 -0.00134 -0.00182
O15 -0.00021 -0.00351 -0.00130
O16 -0.00049 -0.00014 0.00043
O17 -0.00031 0.01341 -0.01272
O18 0.00256 0.00128 -0.00433
O19 -0.00197 -0.00124 -0.00346
Se1 -0.00099 0.00251 -0.00325
Se2 -0.00354 -0.02679 -0.04625
Se3 -0.00536 0.00754 0.01737
Ta1 -0.00291 -0.00051 0.01232
Ta2 0.00421 0.00289 0.00711
Ta3 0.00097 -0.01227 0.00663
Ta4 -0.02242 0.00928 -0.03371

O5 moved by 0.01500 0.00000 -0.00001; energy -66994.403614
O1 -0.01067 -0.00561 -0.00069
O2 0.04740 -0.14420 -0.02318
O3 0.00730 0.00848 -0.00390
O4 -0.00385 0.00173 -0.00120
O5 -0.24389 0.16434 -0.01106
O6 0.00136 -0.00036 0.00291
O7 -0.00241 -0.00541 0.01745
O8 0.00044 -0.00007 0.00093
O9 0.00243 0.00061 -0.00211
O10 0.04015 0.00863 0.02898
O11 0.00271 0.00114 0.00041
O12 0.00014 -0.00054 -0.00059
O13 -0.00186 -0.00525 0.01484
O14 -0.00322 0.00665 0.00058
O15 0.00357 0.00108 0.00021
O16 -0.00040 0.00054 0.00065
O17 0.03558 0.00433 -0.03748
O18 0.04709 -0.00387 -0.03905
O19 0.04026 0.00970 0.02994
Se1 0.00487 -0.00411 -0.00947
Se2 0.00478 -0.00318 -0.01020
Se3 0.00678 -0.00831 -0.00405
Ta1 0.05239 0.00586 0.02567
Ta2 0.03913 0.00557 0.02361
Ta3 -0.03815 -0.02052 -0.00738
Ta4 -0.03193 -0.01718 0.00415

O5 moved by -0.01500 0.00000 0.00001; energy -66994.403593
O1 0.00867 0.00478 0.00048
O2 -0.04815 0.14515 0.02413
O3 -0.00761 -0.00898 0.00389
O4 0.00376 -0.00155 0.00074
O5 0.24661 -0.16643 0.01276
O6 -0.00066 0.00390 -0.00568
O7 0.00295 0.00542 -0.01667
O8 -0.00178 0.00104 -0.00261
O9 -0.00213 -0.00158 -0.00010
O10 -0.03954 -0.00851 -0.02880
O11 -0.00264 -0.00243 -0.00028
O12 0.00069 0.00034 0.00000
O13 0.00166 0.00480 -0.01427
O14 0.00382 -0.00575 -0.00029
O15 -0.00605 -0.00291 -0.00072
O16 -0.00089 -0.00044 0.00017
O17 -0.03507 -0.00276 0.03651
O18 -0.04884 0.00344 0.04080
O19 -0.03905 -0.00891 -0.02770
Se1 -0.00325 0.00472 0.01028
Se2 -0.00615 0.00072 0.01004
Se3 -0.00467 0.00871 0.00448
Ta1 -0.04963 -0.01168 -0.02718
Ta2 -0.04369 0.00345 -0.02592
Ta3 0.04020 0.01922 0.00679
Ta4 0.03142 0.01627 -0.00088

O5 moved by 0.00668 0.01343 0.00000; energy -66994.404313
O1 0.00964 0.03852 0.00309
O2 -0.01049 0.06237 0.00964
O3 0.01124 0.01271 -0.00193
O4 0.00408 -0.00150 0.00044
O5 0.03801 -0.18649 0.01607
O6 0.00056 0.00484 -0.00443
O7 -0.00221 0.00554 -0.01754
O8 -0.00089 0.00144 -0.00323
O9 -0.00005 -0.00112 -0.00106
O10 -0.00577 -0.01078 -0.00654
O11 0.00246 0.00305 -0.00171
O12 0.00003 -0.00043 -0.00078
O13 -0.00197 0.00327 -0.01251
O14 0.02206 0.04286 -0.00203
O15 -0.00339 -0.00268 -0.00024
O16 -0.00020 0.00025 0.00121
O17 -0.01215 -0.00789 0.01350
O18 -0.00958 -0.00699 0.00775
O19 -0.00902 -0.01522 -0.00860
Se1 0.00085 0.00507 0.00785
Se2 -0.00501 0.00089 0.00914
Se3 -0.02612 -0.02055 0.00055
Ta1 -0.03283 0.05564 -0.01116
Ta2 0.01626 0.00406 -0.00181
Ta3 0.00936 0.00413 0.00248
Ta4 0.00512 0.00903 0.00179

O5 moved by -0.00668 -0.01343 0.00000; energy -66994.404318
O1 -0.01204 -0.03816 -0.00306
O2 0.01049 -0.06240 -0.00874
O3 -0.01112 -0.01345 0.00152
O4 -0.00412 0.00165 -0.00088
O5 -0.03944 0.18777 -0.01560
O6 0.00010 -0.00118 0.00156
O7 0.00255 -0.00545 0.01822
O8 -0.00044 -0.00057 0.00161
O9 0.00035 0.00014 -0.00112
O10 0.00728 0.01105 0.00737
O11 -0.00210 -0.00467 0.00215
O12 0.00080 0.00021 0.00020
O13 0.00198 -0.00379 0.01315
O14 -0.02197 -0.04346 0.00238
O15 0.00102 0.00083 -0.00028
O16 -0.00109 -0.00015 -0.00043
O17 0.01237 0.00963 -0.01392
O18 0.00876 0.00636 -0.00704
O19 0.00960 0.01628 0.01050
Se1 0.00073 -0.00445 -0.00720
Se2 0.00364 -0.00342 -0.00927
Se3 0.02764 0.02056 -0.00031
Ta1 0.03420 -0.05692 0.00896
Ta2 -0.01524 -0.00155 0.00162
Ta3 -0.00783 -0.00525 -0.00278
Ta4 -0.00612 -0.00958 0.00136

O5 moved by 0.00028 0.00431 0.01436; energy -66994.404907
O1 0.00405 0.01921 -0.00415
O2 -0.00046 0.00729 0.00855
O3 0.00024 -0.00274 -0.00320
O4 0.00021 -0.00083 0.00152
O5 0.03149 -0.05862 -0.05789
O6 0.00067 -0.00318 0.00260
O7 0.00319 -0.00758 0.00936
O8 -0.00057 -0.00349 0.00250
O9 -0.00057 0.00258 0.00575
O10 0.00376 -0.00730 -0.00232
O11 0.00025 0.00198 -0.00222
O12 0.00091 0.00021 -0.00084
O13 0.00368 -0.00781 0.00251
O14 0.00767 0.01133 -0.00457
O15 -0.00139 -0.00144 0.00177
O16 -0.00091 0.00046 0.00229
O17 -0.02431 0.00279 0.01319
O18 -0.02695 0.00502 0.01001
O19 0.00156 -0.00904 -0.00398
Se1 0.00088 0.00357 -0.01098
Se2 -0.00003 0.00036 -0.00994
Se3 -0.01172 -0.00598 0.00823
Ta1 -0.01927 0.03595 0.02547
Ta2 0.01278 0.00409 0.02512
Ta3 0.00636 0.00240 -0.01031
Ta4 0.00848 0.01078 -0.00849

O5 moved by -0.00028 -0.00431 -0.01436; energy -66994.404906
O1 -0.00628 -0.01962 0.00384
O2 0.00040 -0.00702 -0.00765
O3 -0.00048 0.00200 0.00318
O4 -0.00025 0.00099 -0.00194
O5 -0.03141 0.05728 0.05787
O6 -0.00001 0.00682 -0.00548
O7 -0.00286 0.00784 -0.00859
O8 -0.00076 0.00432 -0.00409
O9 0.00086 -0.00355 -0.00796
O10 -0.00230 0.00774 0.00332
O11 0.00001 -0.00344 0.00251
O12 -0.00009 -0.00043 0.00026
O13 -0.00364 0.00713 -0.00196
O14 -0.00710 -0.01061 0.00497
O15 -0.00095 -0.00042 -0.00229
O16 -0.00038 -0.00038 -0.00157
O17 0.02519 -0.00132 -0.01383
O18 0.02546 -0.00547 -0.00917
O19 -0.00108 0.00987 0.00563
Se1 0.00067 -0.00281 0.01151
Se2 -0.00135 -0.00291 0.00986
Se3 0.01350 0.00619 -0.00785
Ta1 0.01704 -0.03415 -0.02720
Ta2 -0.01005 -0.00292 -0.02510
Ta3 -0.00463 -0.00352 0.01016
Ta4 -0.00952 -0.01156 0.01153

O6 moved by 0.01500 0.00000 -0.00001; energy -66994.404552
O1 -0.00117 -0.00097 -0.00009
O2 -0.00016 0.00075 0.00076
O3 -0.00006 -0.00047 0.00121
O4 0.00321 -0.03713 0.01733
O5 0.00138 -0.00086 0.00074
O6 -0.11934 0.02646 -0.02212
O7 -0.00388 -0.00324 -0.00148
O8 0.00040 0.00158 -0.00244
O9 -0.00067 -0.00484 -0.00559
O10 0.00262 0.00091 0.00251
O11 0.00386 -0.00518 0.00313
O12 0.00039 0.00138 0.00331
O13 0.00224 -0.00022 0.00033
O14 0.00139 0.00007 0.00007
O15 0.03472 -0.01006 0.00070
O16 0.00067 0.00088 -0.00090
O17 0.00011 -0.00087 0.00328
O18 -0.00752 0.00384 0.00074
O19 0.00819 0.00069 0.01500
Se1 -0.01504 -0.00453 0.00048
Se2 0.05946 0.08189 -0.03796
Se3 0.00021 0.00329 -0.00204
Ta1 -0.00749 -0.00336 -0.00611
Ta2 -0.00016 0.00051 -0.00113
Ta3 0.04786 -0.05251 0.03373
Ta4 -0.01122 0.00202 -0.00348

O6 moved by -0.01500 0.00000 0.00001; energy -66994.404549
O1 -0.00108 0.00039 -0.00010
O2 -0.00004 -0.00050 0.00016
O3 -0.00019 -0.00027 -0.00128
O4 -0.00301 0.03677 -0.01754
O5 -0.00064 -0.00037 -0.00007
O6 0.11867 -0.02471 0.02031
O7 0.00429 0.00333 0.00215
O8 -0.00175 -0.00082 0.00090
O9 0.00101 0.00378 0.00334
O10 -0.00113 -0.00057 -0.00162
O11 -0.00360 0.00368 -0.00279
O12 0.00040 -0.00158 -0.00382
O13 -0.00224 -0.00037 0.00016
O14 -0.00089 0.00052 0.00027
O15 -0.03748 0.00860 -0.00125
O16 -0.00192 -0.00076 0.00168
O17 0.00030 0.00251 -0.00378
O18 0.00637 -0.00449 0.00026
O19 -0.00759 0.00025 -0.01331
Se1 0.01667 0.00543 0.00010
Se2 -0.05973 -0.08418 0.03775
Se3 0.00168 -0.00294 0.00227
Ta1 0.00638 0.00405 0.00398
Ta2 0.00118 0.00184 0.00069
Ta3 -0.04594 0.05304 -0.03510
Ta4 0.01028 -0.00263 0.00660

O6 moved by 0.00668 0.01343 0.00000; energy -66994.403320
O1 -0.00735 -0.00103 -0.00514
O2 0.00290 -0.00117 -0.00484
O3 -0.00133 -0.00198 -0.00624
O4 -0.06842 0.01606 -0.02204
O5 -0.00103 0.00318 -0.00529
O6 -0.02758 -0.30191 0.14670
O7 0.00659 -0.01768 -0.05842
O8 -0.00078 -0.00528 0.00244
O9 -0.00888 0.04143 0.02962
O10 0.00035 0.00002 -0.00638
O11 -0.02103 0.02672 -0.02307
O12 0.00260 0.00326 0.00308
O13 -0.00035 -0.00192 0.00209
O14 -0.00015 0.00147 -0.00309
O15 -0.01347 -0.00758 0.00373
O16 -0.00166 0.00189 -0.00129
O17 0.00013 0.00468 -0.00767
O18 0.02388 0.02133 -0.03752
O19 -0.01470 -0.01664 -0.01436
Se1 0.00293 0.01195 -0.00683
Se2 0.09501 0.21373 -0.05619
Se3 0.01123 -0.00007 0.01947
Ta1 0.00731 0.00532 0.00926
Ta2 -0.02129 -0.01267 0.05594
Ta3 0.00179 0.03881 -0.02230
Ta4 0.03330 -0.02193 0.00830

O6 moved by -0.00668 -0.01343 0.00000; energy -66994.403196
O1 0.00517 0.00049 0.00501
O2 -0.00319 0.00161 0.00579
O3 0.00107 0.00126 0.00618
O4 0.06926 -0.01619 0.02184
O5 0.00190 -0.00453 0.00600
O6 0.03251 0.31903 -0.15920
O7 -0.00630 0.01810 0.05986
O8 -0.00054 0.00629 -0.00414
O9 0.00900 -0.04199 -0.03166
O10 0.00118 0.00034 0.00731
O11 0.02117 -0.02790 0.02328
O12 -0.00174 -0.00343 -0.00357
O13 0.00032 0.00141 -0.00145
O14 0.00066 -0.00081 0.00343
O15 0.01147 0.00552 -0.00415
O16 0.00039 -0.00181 0.00208
O17 0.00022 -0.00309 0.00723
O18 -0.02486 -0.02164 0.03805
O19 0.01556 0.01726 0.01648
Se1 -0.00140 -0.01147 0.00748
Se2 -0.09977 -0.23379 0.06739
Se3 -0.00935 0.00034 -0.01921
Ta1 -0.00857 -0.00475 -0.01165
Ta2 0.02231 0.01508 -0.05656
Ta3 -0.00223 -0.03647 0.01945
Ta4 -0.03425 0.02114 -0.00531

O6 moved by 0.00028 0.00431 0.01436; energy -66994.404730
O1 0.00056 0.00112 0.00259
O2 -0.00164 0.00289 0.00315
O3 -0.00026 0.00091 0.00389
O4 0.01327 -0.01372 0.00242
O5 0.00391 -0.00462 0.00401
O6 -0.01487 0.07252 -0.11994
O7 -0.01595 -0.02594 0.03745
O8 -0.00054 0.00152 -0.00174
O9 -0.00144 0.00469 -0.00825
O10 0.00148 0.00047 0.00438
O11 0.00704 -0.00957 0.00938
O12 0.00099 0.00186 0.00446
O13 0.00215 -0.00123 -0.00320
O14 0.00023 0.00037 0.00216
O15 -0.00284 -0.00021 -0.00673
O16 0.00176 0.00143 -0.00033
O17 -0.00148 -0.00138 0.00594
O18 -0.01040 -0.01137 0.01607
O19 0.02257 0.00032 0.02430
Se1 -0.00071 0.00167 0.00577
Se2 -0.00605 -0.00440 0.03478
Se3 -0.00011 -0.00142 -0.00959
Ta1 -0.01263 -0.00603 -0.01150
Ta2 0.00851 0.00595 -0.02774
Ta3 0.01253 -0.01785 0.03631
Ta4 -0.00609 0.00205 -0.00810

O6 moved by -0.00028 -0.00431 -0.01436; energy -66994.404758
O1 -0.00278 -0.00171 -0.00278
O2 0.00141 -0.00258 -0.00223
O3 0.00003 -0.00167 -0.00398
O4 -0.01346 0.01385 -0.00301
O5 -0.00313 0.00334 -0.00333
O6 0.01565 -0.06904 0.11659
O7 0.01601 0.02526 -0.03570
O8 -0.00081 -0.00067 0.00012
O9 0.00180 -0.00579 0.00589
O10 -0.00010 -0.00018 -0.00358
O11 -0.00677 0.00803 -0.00910
O12 -0.00007 -0.00196 -0.00484
O13 -0.00219 0.00071 0.00382
O14 0.00027 0.00023 -0.00182
O15 0.00062 -0.00170 0.00622
O16 -0.00297 -0.00128 0.00110
O17 0.00192 0.00308 -0.00653
O18 0.00926 0.01088 -0.01519
O19 -0.02229 0.00075 -0.02280
Se1 0.00220 -0.00105 -0.00519
Se2 0.00493 0.00232 -0.03559
Se3 0.00191 0.00180 0.00980
Ta1 0.01156 0.00674 0.00935
Ta2 -0.00743 -0.00352 0.02724
Ta3 -0.01076 0.01690 -0.03596
Ta4 0.00520 -0.00271 0.01147

O7 moved by 0.01500 0.00000 -0.00001; energy -66994.404615
O1 -0.00653 -0.00110 0.00130
O2 0.00823 -0.01183 -0.00988
O3 0.01186 -0.00056 0.00907
O4 0.02507 -0.02234 -0.02624
O5 -0.00232 -0.00189 0.00389
O6 -0.00382 0.01093 -0.02083
O7 -0.11048 -0.00084 0.08957
O8 0.00749 0.00148 0.00326
O9 0.00286 -0.00181 -0.00089
O10 0.03151 0.01820 0.00137
O11 0.00001 -0.00059 0.00015
O12 0.00031 0.00008 -0.00032
O13 0.00070 -0.00053 -0.00094
O14 0.00093 0.00127 0.00057
O15 -0.00131 -0.00150 -0.00082
O16 0.00085 0.00102 0.00002
O17 0.00215 -0.00022 0.00162
O18 0.01195 0.00602 -0.01784
O19 -0.00116 -0.00039 -0.00135
Se1 -0.00037 0.00096 -0.00045
Se2 0.03949 -0.00334 -0.00773
Se3 0.00366 -0.00519 -0.00721
Ta1 -0.00309 0.00907 0.00046
Ta2 0.01741 0.00615 -0.00812
Ta3 -0.00082 -0.00771 0.01031
Ta4 -0.03458 0.00468 -0.01901

O7 moved by -0.01500 0.00000 0.00001; energy -66994.404607
O1 0.00430 0.00050 -0.00155
O2 -0.00858 0.01230 0.01099
O3 -0.01173 -0.00019 -0.00888
O4 -0.02474 0.02197 0.02498
O5 0.00305 0.00072 -0.00330
O6 0.00437 -0.00760 0.01798
O7 0.11121 0.00116 -0.09129
O8 -0.00903 -0.00062 -0.00499
O9 -0.00254 0.00076 -0.00139
O10 -0.03066 -0.01840 -0.00046
O11 0.00023 -0.00092 0.00021
O12 0.00056 -0.00024 -0.00027
O13 -0.00073 0.00000 0.00154
O14 -0.00045 -0.00066 -0.00020
O15 -0.00103 -0.00034 0.00029
O16 -0.00212 -0.00090 0.00077
O17 -0.00182 0.00182 -0.00208
O18 -0.01318 -0.00662 0.01892
O19 0.00176 0.00128 0.00321
Se1 0.00193 -0.00032 0.00109
Se2 -0.04123 0.00188 0.00958
Se3 -0.00166 0.00543 0.00740
Ta1 0.00206 -0.00848 -0.00274
Ta2 -0.01619 -0.00400 0.00852
Ta3 0.00243 0.00678 -0.01074
Ta4 0.03381 -0.00530 0.02237

O7 moved by 0.00668 0.01343 0.00000; energy -66994.404554
O1 -0.00134 -0.00128 0.00728
O2 -0.00109 -0.00218 0.00298
O3 0.00666 -0.00331 0.00336
O4 -0.00252 -0.01034 -0.00842
O5 -0.00564 0.00668 -0.00751
O6 -0.00440 -0.01036 -0.02921
O7 -0.05015 -0.10784 -0.04935
O8 0.00002 -0.00134 -0.00017
O9 0.00087 0.00139 0.00024
O10 0.03076 0.01329 -0.00257
O11 0.00100 -0.00134 0.00111
O12 0.00040 0.00051 -0.00043
O13 0.00049 -0.00038 -0.00036
O14 0.00113 0.00117 0.00059
O15 -0.00155 -0.00066 -0.00157
O16 0.00170 0.00156 -0.00012
O17 0.00148 0.00338 -0.00014
O18 0.00683 0.00515 -0.00893
O19 -0.00078 0.00039 -0.00040
Se1 0.00134 0.00174 0.00202
Se2 0.01075 0.09305 0.12807
Se3 -0.00279 -0.00085 -0.00633
Ta1 0.00283 -0.00557 -0.00208
Ta2 0.01981 0.02491 -0.02759
Ta3 -0.00102 -0.00747 0.00607
Ta4 -0.01480 -0.00026 -0.00658

O7 moved by -0.00668 -0.01343 0.00000; energy -66994.404559
O1 -0.00094 0.00069 -0.00747
O2 0.00088 0.00246 -0.00211
O3 -0.00690 0.00253 -0.00342
O4 0.00218 0.01055 0.00806
O5 0.00647 -0.00797 0.00826
O6 0.00516 0.01424 0.02598
O7 0.05048 0.10610 0.04879
O8 -0.00135 0.00221 -0.00145
O9 -0.00059 -0.00235 -0.00246
O10 -0.03014 -0.01332 0.00356
O11 -0.00077 -0.00014 -0.00080
O12 0.00050 -0.00063 -0.00018
O13 -0.00053 -0.00016 0.00096
O14 -0.00064 -0.00058 -0.00023
O15 -0.00082 -0.00119 0.00104
O16 -0.00293 -0.00143 0.00090
O17 -0.00112 -0.00172 -0.00036
O18 -0.00794 -0.00573 0.00989
O19 0.00134 0.00048 0.00222
Se1 0.00024 -0.00104 -0.00143
Se2 -0.01110 -0.09389 -0.12846
Se3 0.00470 0.00116 0.00653
Ta1 -0.00390 0.00629 -0.00014
Ta2 -0.01915 -0.02237 0.02863
Ta3 0.00272 0.00636 -0.00638
Ta4 0.01415 -0.00054 0.01002

O7 moved by 0.00028 0.00431 0.01436; energy -66994.401833
O1 0.01611 0.00893 0.02878
O2 -0.02076 0.02554 0.01859
O3 0.00819 -0.00507 -0.00448
O4 -0.07464 0.02135 -0.01299
O5 0.01524 -0.02555 0.01416
O6 -0.00235 -0.06535 0.04699
O7 0.08139 -0.12229 -0.46157
O8 0.00002 -0.00091 -0.00274
O9 -0.00164 -0.00067 -0.00225
O10 -0.02710 -0.01573 -0.02082
O11 0.00544 -0.00711 0.00894
O12 0.00160 0.00077 -0.00024
O13 -0.00069 -0.00042 0.01095
O14 0.00106 0.00079 0.00093
O15 -0.00252 -0.00177 0.00339
O16 -0.00108 0.00074 -0.00005
O17 0.00536 0.00936 -0.01329
O18 -0.03420 -0.01977 0.06044
O19 0.00885 0.00442 0.01204
Se1 0.00259 0.00224 -0.00735
Se2 -0.00089 0.15674 0.34857
Se3 -0.01820 0.00160 -0.00819
Ta1 -0.01174 -0.00745 -0.00744
Ta2 0.01445 0.01317 -0.01944
Ta3 -0.00173 0.03855 -0.04606
Ta4 0.03725 -0.01211 0.05309

O7 moved by -0.00028 -0.00431 -0.01436; energy -66994.401633
O1 -0.01792 -0.00917 -0.02820
O2 0.01998 -0.02462 -0.01738
O3 -0.00850 0.00424 0.00417
O4 0.07550 -0.02149 0.01283
O5 -0.01424 0.02395 -0.01355
O6 0.00312 0.06965 -0.05077
O7 -0.08690 0.13776 0.49733
O8 -0.00116 0.00180 0.00124
O9 0.00195 -0.00026 0.00018
O10 0.02898 0.01617 0.02129
O11 -0.00523 0.00566 -0.00870
O12 -0.00077 -0.00097 -0.00035
O13 0.00062 -0.00010 -0.01026
O14 -0.00059 -0.00020 -0.00064
O15 0.00004 -0.00012 -0.00382
O16 -0.00022 -0.00063 0.00085
O17 -0.00487 -0.00767 0.01265
O18 0.03281 0.01912 -0.05874
O19 -0.00829 -0.00356 -0.01025
Se1 -0.00103 -0.00152 0.00777
Se2 0.00628 -0.17390 -0.38813
Se3 0.01996 -0.00115 0.00889
Ta1 0.01066 0.00792 0.00540
Ta2 -0.01546 -0.01230 0.02285
Ta3 0.00379 -0.03981 0.04557
Ta4 -0.03851 0.01123 -0.05026

O8 moved by 0.01500 0.00000 -0.00001; energy -66994.404506
O1 0.00010 -0.00046 -0.00014
O2 -0.00007 0.00186 0.00285
O3 0.00487 -0.00215 -0.01196
O4 0.04169 0.00849 0.00636
O5 0.00152 -0.00146 0.00066
O6 0.00143 0.00126 -0.00117
O7 0.00857 -0.00332 0.00201
O8 -0.12445 -0.00494 -0.05162
O9 -0.00353 -0.00189 0.00084
O10 -0.00192 -0.00485 0.00456
O11 -0.00039 0.00082 -0.00277
O12 0.00012 -0.00057 -0.00030
O13 -0.01343 0.00989 -0.00960
O14 -0.00048 -0.00010 -0.00063
O15 -0.01235 0.02264 -0.02364
O16 0.00011 0.00038 0.00020
O17 0.00861 0.00665 -0.00570
O18 0.00068 -0.00084 0.00126
O19 -0.00057 -0.00014 -0.00033
Se1 0.09488 -0.07853 0.09860
Se2 -0.02325 0.00648 0.00226
Se3 0.00064 0.00403 0.00399
Ta1 -0.00089 -0.00249 0.00072
Ta2 -0.00111 0.00342 -0.00724
Ta3 -0.00607 -0.00287 0.00499
Ta4 0.02530 0.03871 -0.01423

O8 moved by -0.01500 0.00000 0.00001; energy -66994.404533
O1 -0.00230 -0.00012 -0.00004
O2 -0.00020 -0.00147 -0.00189
O3 -0.00511 0.00138 0.01198
O4 -0.04239 -0.00871 -0.00686
O5 -0.00070 0.00014 0.00003
O6 -0.00073 0.00261 -0.00181
O7 -0.00795 0.00336 -0.00092
O8 0.12183 0.00671 0.04974
O9 0.00383 0.00112 -0.00294
O10 0.00339 0.00512 -0.00366
O11 0.00062 -0.00231 0.00308
O12 0.00068 0.00037 -0.00028
O13 0.01327 -0.01059 0.01048
O14 0.00100 0.00071 0.00099
O15 0.01007 -0.02418 0.02320
O16 -0.00139 -0.00029 0.00059
O17 -0.00813 -0.00496 0.00515
O18 -0.00182 0.00027 -0.00036
O19 0.00110 0.00100 0.00212
Se1 -0.09181 0.07978 -0.09881
Se2 0.02162 -0.00927 -0.00240
Se3 0.00117 -0.00373 -0.00370
Ta1 -0.00014 0.00322 -0.00299
Ta2 0.00218 -0.00102 0.00660
Ta3 0.00795 0.00155 -0.00529
Ta4 -0.02607 -0.04067 0.01795

O8 moved by 0.00668 0.01343 0.00000; energy -66994.403594
O1 -0.00153 -0.00160 -0.00200
O2 0.00234 -0.00121 -0.00211
O3 0.00690 -0.00887 -0.01523
O4 0.03992 0.00071 0.00830
O5 0.00040 0.00024 -0.00348
O6 0.00189 -0.00481 0.00161
O7 0.00480 -0.00367 0.00044
O8 -0.05816 -0.24516 0.14766
O9 0.00190 0.03818 0.02632
O10 -0.01955 0.00275 -0.02566
O11 -0.00081 0.00288 -0.00667
O12 0.00243 0.00073 -0.00068
O13 0.01340 -0.01636 -0.03054
O14 -0.00186 -0.00122 -0.00269
O15 0.04073 0.04864 -0.03973
O16 -0.00242 0.00029 0.00101
O17 0.03994 0.03857 -0.04089
O18 0.00405 0.00320 -0.00764
O19 0.00218 0.00071 -0.00491
Se1 -0.02868 0.09068 -0.06034
Se2 -0.01538 0.01434 -0.00207
Se3 0.00422 0.00740 0.01070
Ta1 -0.01216 -0.01111 0.03979
Ta2 0.00839 0.01112 0.01232
Ta3 -0.03972 -0.02164 0.00434
Ta4 0.00679 0.05525 -0.00788

O8 moved by -0.00668 -0.01343 0.00000; energy -66994.403554
O1 -0.00066 0.00104 0.00184
O2 -0.00263 0.00156 0.00309
O3 -0.00718 0.00833 0.01526
O4 -0.04104 -0.00043 -0.00904
O5 0.00040 -0.00154 0.00426
O6 -0.00122 0.00843 -0.00448
O7 -0.00445 0.00380 0.00036
O8 0.06184 0.25174 -0.14923
O9 -0.00150 -0.04038 -0.02944
O10 0.02173 -0.00243 0.02732
O11 0.00102 -0.00433 0.00697
O12 -0.00164 -0.00097 0.00010
O13 -0.01369 0.01581 0.03239
O14 0.00241 0.00187 0.00311
O15 -0.04341 -0.04928 0.03800
O16 0.00116 -0.00015 -0.00025
O17 -0.04079 -0.03819 0.04150
O18 -0.00514 -0.00378 0.00858
O19 -0.00175 0.00007 0.00677
Se1 0.02919 -0.08786 0.05683
Se2 0.01429 -0.01703 0.00199
Se3 -0.00242 -0.00719 -0.01050
Ta1 0.01152 0.01217 -0.04316
Ta2 -0.00765 -0.00908 -0.01303
Ta3 0.04191 0.02094 -0.00433
Ta4 -0.01031 -0.06310 0.01505

O8 moved by 0.00028 0.00431 0.01436; energy -66994.403963
O1 -0.00213 0.00112 0.00201
O2 -0.00024 0.00391 0.00610
O3 -0.01250 0.00311 0.02157
O4 0.00378 0.00037 -0.00559
O5 0.00193 -0.00367 0.00333
O6 -0.00090 0.00406 -0.00267
O7 0.00463 -0.00202 -0.00150
O8 -0.05211 0.10016 -0.23347
O9 0.00255 0.00428 -0.01115
O10 0.01003 -0.00885 0.01612
O11 0.00234 -0.00256 0.00602
O12 0.00133 0.00026 -0.00033
O13 -0.00284 -0.01057 0.06135
O14 0.00301 0.00311 0.00391
O15 -0.02185 -0.01320 0.00100
O16 -0.00132 -0.00067 -0.00051
O17 -0.01202 -0.00983 0.01963
O18 -0.00447 -0.00241 0.00669
O19 -0.00149 -0.00107 0.00364
Se1 0.05922 -0.08329 0.15681
Se2 -0.00294 0.00049 0.00745
Se3 0.00038 -0.01016 -0.01452
Ta1 0.00750 0.00489 -0.03172
Ta2 -0.00545 -0.00010 -0.01155
Ta3 0.01385 0.00486 -0.00836
Ta4 0.00968 0.01779 0.00572

O8 moved by -0.00028 -0.00431 -0.01436; energy -66994.403956
O1 -0.00013 -0.00168 -0.00218
O2 0.00006 -0.00362 -0.00513
O3 0.01202 -0.00389 -0.02138
O4 -0.00360 -0.00015 0.00520
O5 -0.00119 0.00243 -0.00269
O6 0.00156 -0.00048 -0.00016
O7 -0.00418 0.00210 0.00221
O8 0.05326 -0.10780 0.23996
O9 -0.00218 -0.00521 0.00904
O10 -0.00853 0.00897 -0.01517
O11 -0.00209 0.00104 -0.00565
O12 -0.00049 -0.00045 -0.00025
O13 0.00272 0.01050 -0.06308
O14 -0.00254 -0.00253 -0.00357
O15 0.01960 0.01145 -0.00144
O16 0.00001 0.00078 0.00132
O17 0.01283 0.01184 -0.02043
O18 0.00334 0.00183 -0.00580
O19 0.00213 0.00201 -0.00180
Se1 -0.06058 0.09132 -0.16242
Se2 0.00153 -0.00295 -0.00750
Se3 0.00148 0.01044 0.01474
Ta1 -0.00879 -0.00437 0.02987
Ta2 0.00650 0.00250 0.01117
Ta3 -0.01215 -0.00602 0.00791
Ta4 -0.01058 -0.01806 -0.00281

O9 moved by 0.01500 0.00000 -0.00001; energy -66994.404491
O1 0.00093 -0.00032 -0.00044
O2 -0.00103 0.00272 -0.00044
O3 0.00358 -0.00707 -0.00629
O4 0.02607 -0.01230 0.00331
O5 0.00269 -0.00201 -0.00004
O6 -0.00054 -0.00766 -0.00026
O7 0.00287 -0.00048 -0.00134
O8 -0.00436 0.00409 0.00062
O9 -0.12731 0.04276 0.05646
O10 -0.01247 0.00546 0.00221
O11 0.00261 -0.00327 0.00688
O12 0.00642 -0.00318 0.00303
O13 0.00060 0.00288 0.00034
O14 0.00060 -0.00095 0.00087
O15 0.01770 0.01292 0.00193
O16 -0.00066 -0.00150 0.00154
O17 0.00960 0.00648 -0.01763
O18 0.00024 -0.00476 -0.01589
O19 0.00008 -0.00290 -0.00281
Se1 -0.00517 -0.00250 0.00293
Se2 -0.01556 0.00117 -0.00555
Se3 -0.00109 0.00493 0.00216
Ta1 -0.00239 -0.00178 0.00619
Ta2 -0.00259 -0.00160 0.00737
Ta3 0.02855 0.03705 0.04308
Ta4 0.07061 -0.06816 -0.08827

O9 moved by -0.01500 0.00000 0.00001; energy -66994.404494
O1 -0.00313 -0.00026 0.00026
O2 0.00079 -0.00235 0.00138
O3 -0.00374 0.00615 0.00599
O4 -0.02648 0.01277 -0.00372
O5 -0.00187 0.00070 0.00073
O6 0.00114 0.01151 -0.00267
O7 -0.00252 0.00059 0.00220
O8 0.00300 -0.00334 -0.00224
O9 0.12607 -0.04476 -0.06041
O10 0.01403 -0.00515 -0.00123
O11 -0.00238 0.00179 -0.00667
O12 -0.00553 0.00287 -0.00351
O13 -0.00061 -0.00343 0.00019
O14 -0.00010 0.00154 -0.00051
O15 -0.02037 -0.01507 -0.00257
O16 -0.00048 0.00157 -0.00067
O17 -0.00919 -0.00481 0.01736
O18 -0.00143 0.00416 0.01668
O19 0.00081 0.00408 0.00496
Se1 0.00665 0.00318 -0.00232
Se2 0.01421 -0.00384 0.00550
Se3 0.00294 -0.00458 -0.00188
Ta1 0.00112 0.00237 -0.00844
Ta2 0.00357 0.00394 -0.00794
Ta3 -0.02616 -0.03797 -0.04297
Ta4 -0.07035 0.06836 0.09247

O9 moved by 0.00668 0.01343 0.00000; energy -66994.404152
O1 -0.00097 0.00111 0.00255
O2 -0.00050 0.00249 0.00333
O3 -0.00671 0.01282 0.01721
O4 -0.02258 0.00643 -0.00923
O5 0.00238 -0.00236 0.00332
O6 -0.00382 0.04077 -0.00897
O7 0.00026 0.00225 -0.00128
O8 -0.00368 0.04227 -0.00757
O9 -0.01618 -0.18319 -0.14846
O10 0.02345 0.01088 0.02746
O11 0.00603 -0.01019 0.00973
O12 0.00067 0.00192 -0.00160
O13 0.00365 0.00638 -0.00303
O14 0.00247 0.00270 0.00221
O15 0.04031 0.02145 -0.00221
O16 -0.00197 -0.00104 0.00095
O17 -0.00991 -0.02218 0.00920
O18 -0.01871 -0.00924 0.01867
O19 0.03348 0.03051 0.03946
Se1 -0.00521 -0.02468 0.01924
Se2 0.00276 -0.02094 0.01270
Se3 -0.00025 -0.00098 -0.01369
Ta1 -0.01309 -0.00669 -0.02076
Ta2 -0.00794 -0.00520 -0.02349
Ta3 0.00015 0.04039 0.02787
Ta4 -0.00409 0.06437 0.04637

O9 moved by -0.00668 -0.01343 0.00000; energy -66994.404147
O1 -0.00121 -0.00169 -0.00275
O2 0.00027 -0.00219 -0.00245
O3 0.00659 -0.01373 -0.01753
O4 0.02295 -0.00648 0.00888
O5 -0.00161 0.00109 -0.00270
O6 0.00465 -0.03796 0.00617
O7 0.00016 -0.00216 0.00210
O8 0.00230 -0.04094 0.00619
O9 0.01853 0.18473 0.14896
O10 -0.02221 -0.01062 -0.02666
O11 -0.00579 0.00875 -0.00937
O12 0.00011 -0.00207 0.00098
O13 -0.00369 -0.00700 0.00348
O14 -0.00199 -0.00211 -0.00188
O15 -0.04351 -0.02367 0.00161
O16 0.00069 0.00114 -0.00015
O17 0.01049 0.02383 -0.00999
O18 0.01791 0.00885 -0.01799
O19 -0.03326 -0.03004 -0.03807
Se1 0.00674 0.02547 -0.01862
Se2 -0.00430 0.01867 -0.01304
Se3 0.00212 0.00138 0.01413
Ta1 0.01209 0.00740 0.01895
Ta2 0.00895 0.00758 0.02328
Ta3 0.00131 -0.04367 -0.03238
Ta4 0.00169 -0.06455 -0.04119

O9 moved by 0.00028 0.00431 0.01436; energy -66994.402203
O1 0.00101 0.00135 0.00709
O2 0.00022 -0.00063 0.00767
O3 -0.01630 0.03142 0.04489
O4 -0.03959 0.01336 -0.02032
O5 -0.00023 -0.00049 0.00804
O6 -0.00513 0.05016 -0.02113
O7 0.00017 0.00214 -0.00167
O8 0.00070 0.04215 -0.02216
O9 0.07186 -0.25531 -0.37651
O10 0.05077 0.02189 0.05201
O11 0.02269 -0.02264 0.03554
O12 0.00436 -0.00302 0.00174
O13 0.00503 0.00149 -0.00011
O14 0.00315 0.00309 0.00538
O15 0.03713 0.01768 -0.00999
O16 -0.00063 0.00058 0.00027
O17 -0.04110 -0.03504 0.05731
O18 -0.03545 -0.00487 0.05482
O19 0.05773 0.04997 0.07226
Se1 -0.00486 -0.02227 0.02442
Se2 0.01173 -0.02616 0.02006
Se3 -0.00351 0.00326 -0.03646
Ta1 -0.01454 -0.00583 -0.05689
Ta2 -0.01206 -0.00980 -0.05468
Ta3 -0.02506 0.01555 0.02231
Ta4 -0.06811 0.13198 0.18607

O9 moved by -0.00028 -0.00431 -0.01436; energy -66994.402286
O1 -0.00329 -0.00188 -0.00727
O2 -0.00047 0.00093 -0.00680
O3 0.01593 -0.03188 -0.04471
O4 0.03994 -0.01352 0.01963
O5 0.00097 -0.00075 -0.00742
O6 0.00595 -0.04727 0.01895
O7 0.00033 -0.00205 0.00220
O8 -0.00189 -0.04144 0.02021
O9 -0.06025 0.24797 0.36608
O10 -0.04909 -0.02154 -0.05101
O11 -0.02273 0.02146 -0.03548
O12 -0.00353 0.00282 -0.00233
O13 -0.00518 -0.00211 0.00106
O14 -0.00268 -0.00243 -0.00504
O15 -0.03957 -0.01935 0.00982
O16 -0.00069 -0.00048 0.00052
O17 0.04125 0.03616 -0.05782
O18 0.03518 0.00440 -0.05494
O19 -0.05817 -0.05015 -0.07200
Se1 0.00646 0.02305 -0.02399
Se2 -0.01318 0.02401 -0.02033
Se3 0.00530 -0.00302 0.03683
Ta1 0.01399 0.00686 0.05472
Ta2 0.01291 0.01201 0.05491
Ta3 0.02495 -0.02465 -0.03183
Ta4 0.05757 -0.11712 -0.16400

O10 moved by 0.01500 0.00000 -0.00001; energy -66994.403228
O1 0.03256 0.01147 0.00061
O2 -0.01940 0.03596 0.00020
O3 0.02838 -0.02938 -0.02017
O4 0.05531 -0.02036 0.01636
O5 0.04038 -0.02777 0.01096
O6 0.00219 0.00044 -0.00024
O7 0.03132 0.01876 -0.03509
O8 -0.00322 -0.02130 0.01553
O9 -0.01282 0.03128 0.04133
O10 -0.29547 -0.08191 -0.17311
O11 0.00293 -0.00439 0.00241
O12 0.00291 0.00030 -0.00064
O13 -0.00123 0.00086 0.00742
O14 0.00381 -0.00139 -0.00104
O15 -0.00577 -0.00239 0.00302
O16 0.00042 -0.00446 -0.00134
O17 0.04282 0.03311 -0.03315
O18 -0.02896 -0.00964 0.04101
O19 0.00503 0.00341 0.00281
Se1 0.00085 0.00662 -0.01120
Se2 -0.02432 0.01105 0.02567
Se3 -0.01975 0.01919 0.01986
Ta1 -0.02747 -0.00666 0.02032
Ta2 0.08654 0.04250 0.05390
Ta3 0.01961 -0.00959 -0.03829
Ta4 0.08337 0.00430 0.05280

O10 moved by -0.01500 0.00000 0.00001; energy -66994.403185
O1 -0.03477 -0.01200 -0.00076
O2 0.01888 -0.03588 0.00049
O3 -0.02898 0.02904 0.02028
O4 -0.05596 0.02070 -0.01707
O5 -0.03929 0.02643 -0.01007
O6 -0.00155 0.00322 -0.00265
O7 -0.03080 -0.01833 0.03579
O8 0.00207 0.02212 -0.01696
O9 0.01364 -0.03287 -0.04416
O10 0.30112 0.07686 0.17639
O11 -0.00270 0.00293 -0.00214
O12 -0.00215 -0.00055 0.00006
O13 0.00116 -0.00138 -0.00676
O14 -0.00335 0.00204 0.00138
O15 0.00333 0.00052 -0.00356
O16 -0.00163 0.00455 0.00209
O17 -0.04313 -0.03211 0.03311
O18 0.02765 0.00890 -0.04038
O19 -0.00440 -0.00256 -0.00106
Se1 0.00084 -0.00600 0.01178
Se2 0.02318 -0.01360 -0.02591
Se3 0.02158 -0.01898 -0.01960
Ta1 0.02642 0.00762 -0.02288
Ta2 -0.07963 -0.03422 -0.04789
Ta3 -0.01792 0.00866 0.03847
Ta4 -0.09360 -0.00508 -0.05801

O10 moved by 0.00668 0.01343 0.00000; energy -66994.403522
O1 0.02843 0.01290 0.00196
O2 -0.01314 0.04674 0.00822
O3 0.00781 -0.01285 -0.00973
O4 0.04288 -0.01579 0.01240
O5 0.02590 -0.02765 0.00221
O6 0.00183 0.00069 -0.00045
O7 0.03071 0.01358 -0.03242
O8 -0.00630 -0.00456 -0.00314
O9 -0.00100 0.02220 0.03559
O10 -0.20720 -0.18532 -0.14370
O11 0.00311 -0.00376 0.00328
O12 -0.00267 0.00264 0.00251
O13 -0.00057 0.00070 0.00364
O14 0.00228 0.00340 -0.00154
O15 -0.00292 -0.00106 0.00235
O16 0.00034 0.00165 0.00087
O17 0.04061 0.02514 -0.02557
O18 -0.02373 -0.01199 0.03536
O19 0.00529 0.00336 0.00185
Se1 -0.00041 0.00188 -0.00704
Se2 -0.01730 0.01162 0.02167
Se3 -0.01583 0.00666 0.00922
Ta1 -0.01943 -0.01747 0.01986
Ta2 0.11138 0.10890 0.09429
Ta3 0.01410 -0.00648 -0.03200
Ta4 -0.00420 0.02489 0.00028

O10 moved by -0.00668 -0.01343 0.00000; energy -66994.403554
O1 -0.03039 -0.01328 -0.00213
O2 0.01265 -0.04567 -0.00711
O3 -0.00769 0.01181 0.00945
O4 -0.04280 0.01583 -0.01289
O5 -0.02493 0.02596 -0.00163
O6 -0.00116 0.00291 -0.00240
O7 -0.02971 -0.01325 0.03272
O8 0.00500 0.00516 0.00176
O9 0.00127 -0.02315 -0.03788
O10 0.20079 0.17922 0.13721
O11 -0.00287 0.00227 -0.00300
O12 0.00349 -0.00295 -0.00311
O13 0.00047 -0.00121 -0.00287
O14 -0.00181 -0.00282 0.00187
O15 0.00044 -0.00082 -0.00284
O16 -0.00157 -0.00148 -0.00009
O17 -0.04066 -0.02358 0.02500
O18 0.02220 0.01113 -0.03427
O19 -0.00467 -0.00244 -0.00001
Se1 0.00205 -0.00116 0.00746
Se2 0.01587 -0.01399 -0.02170
Se3 0.01754 -0.00617 -0.00868
Ta1 0.01837 0.01798 -0.02222
Ta2 -0.10131 -0.10043 -0.08579
Ta3 -0.01223 0.00535 0.03159
Ta4 0.00166 -0.02522 0.00153

O10 moved by 0.00028 0.00431 0.01436; energy -66994.403454
O1 0.03436 0.01503 0.00493
O2 -0.01332 0.04615 0.00394
O3 0.00269 -0.00790 -0.01354
O4 0.04544 -0.01745 0.01548
O5 0.03133 -0.02721 0.00260
O6 0.00256 -0.00673 0.00521
O7 0.00670 -0.00178 -0.02550
O8 0.00182 -0.02865 0.02108
O9 0.00296 0.03076 0.04811
O10 -0.19654 -0.11858 -0.23873
O11 0.00411 -0.00545 0.00607
O12 -0.00242 0.00176 0.00262
O13 -0.00343 0.00229 0.01127
O14 0.00479 0.00227 -0.00100
O15 -0.00899 -0.00294 0.00468
O16 -0.00054 0.00369 0.00148
O17 0.03141 0.02738 -0.03593
O18 -0.02332 -0.00638 0.05965
O19 0.00347 0.00294 0.00703
Se1 0.00566 0.00494 -0.01540
Se2 -0.01280 0.01274 0.00937
Se3 -0.01787 0.00845 0.00810
Ta1 -0.01838 -0.01265 0.01532
Ta2 0.07429 0.06958 0.10050
Ta3 0.02356 -0.00399 -0.05576
Ta4 0.02245 0.01175 0.05838

O10 moved by -0.00028 -0.00431 -0.01436; energy -66994.403460
O1 -0.03621 -0.01533 -0.00500
O2 0.01287 -0.04540 -0.00310
O3 -0.00258 0.00686 0.01323
O4 -0.04586 0.01774 -0.01618
O5 -0.03041 0.02567 -0.00201
O6 -0.00190 0.01025 -0.00798
O7 -0.00670 0.00164 0.02652
O8 -0.00311 0.02965 -0.02261
O9 -0.00294 -0.03207 -0.05094
O10 0.19518 0.11262 0.23723
O11 -0.00390 0.00401 -0.00586
O12 0.00323 -0.00209 -0.00322
O13 0.00338 -0.00284 -0.01064
O14 -0.00434 -0.00164 0.00129
O15 0.00651 0.00105 -0.00517
O16 -0.00066 -0.00359 -0.00071
O17 -0.03102 -0.02591 0.03576
O18 0.02208 0.00577 -0.05784
O19 -0.00289 -0.00208 -0.00533
Se1 -0.00409 -0.00418 0.01593
Se2 0.01157 -0.01530 -0.00988
Se3 0.01960 -0.00802 -0.00739
Ta1 0.01734 0.01324 -0.01753
Ta2 -0.06459 -0.06080 -0.09557
Ta3 -0.02145 0.00313 0.05567
Ta4 -0.02912 -0.01236 -0.05869

O11 moved by 0.01500 0.00000 -0.00001; energy -66994.404216
O1 0.03192 -0.00325 0.03244
O2 0.00772 0.00078 -0.00165
O3 -0.01052 0.00798 0.00973
O4 0.00229 -0.00224 -0.00067
O5 0.00311 0.00051 0.00002
O6 0.00413 -0.02373 0.01341
O7 0.00011 0.00109 0.00563
O8 -0.00117 -0.00031 0.00174
O9 0.00268 0.00491 0.02111
O10 0.00349 0.00208 0.00393
O11 -0.16380 0.11498 -0.16844
O12 0.00000 -0.00030 -0.00052
O13 0.00044 0.00537 -0.00003
O14 -0.01359 -0.00898 0.00540
O15 -0.00803 0.00157 -0.00218
O16 -0.00033 0.00018 0.00077
O17 -0.00109 0.00035 0.00102
O18 0.03165 -0.00807 -0.01453
O19 -0.00955 -0.01059 -0.00881
Se1 0.00152 0.00109 -0.00094
Se2 0.00057 0.00708 -0.00516
Se3 0.10497 -0.05400 0.10897
Ta1 0.01170 0.00560 0.00612
Ta2 -0.02783 -0.01954 0.00582
Ta3 0.02351 -0.01153 0.00111
Ta4 0.00609 -0.01102 -0.01435

O11 moved by -0.01500 0.00000 0.00001; energy -66994.404213
O1 -0.03561 0.00315 -0.03372
O2 -0.00801 -0.00037 0.00254
O3 0.01036 -0.00869 -0.00965
O4 -0.00226 0.00238 0.00025
O5 -0.00224 -0.00193 0.00060
O6 -0.00334 0.02710 -0.01610
O7 0.00032 -0.00100 -0.00488
O8 -0.00017 0.00122 -0.00336
O9 -0.00233 -0.00580 -0.02296
O10 -0.00213 -0.00179 -0.00316
O11 0.16391 -0.11755 0.17313
O12 0.00082 0.00008 -0.00006
O13 -0.00048 -0.00584 0.00064
O14 0.01429 0.00959 -0.00501
O15 0.00573 -0.00326 0.00156
O16 -0.00094 -0.00007 0.00004
O17 0.00148 0.00131 -0.00152
O18 -0.03195 0.00719 0.01515
O19 0.00999 0.01163 0.01059
Se1 -0.00004 -0.00042 0.00154
Se2 -0.00199 -0.00957 0.00503
Se3 -0.10328 0.05651 -0.11325
Ta1 -0.01272 -0.00482 -0.00835
Ta2 0.02895 0.02197 -0.00588
Ta3 -0.02148 0.00891 -0.00051
Ta4 -0.00689 0.01012 0.01733

O11 moved by 0.00668 0.01343 0.00000; energy -66994.404542
O1 -0.01023 -0.01140 0.00170
O2 0.00511 0.00150 -0.00121
O3 0.00035 -0.01146 -0.00175
O4 -0.00275 0.00123 0.00004
O5 0.00313 0.00301 0.00178
O6 -0.00197 0.01967 -0.01173
O7 0.00030 -0.00017 -0.00301
O8 0.00049 0.00298 -0.00223
O9 -0.00100 -0.00637 -0.00928
O10 -0.00129 -0.00035 -0.00192
O11 0.03011 -0.14828 0.07777
O12 0.00153 0.00058 -0.00017
O13 0.00732 0.01359 0.00619
O14 -0.00076 0.01953 -0.02851
O15 0.01281 0.01675 -0.01337
O16 -0.00158 -0.00031 -0.00032
O17 0.00221 0.00206 -0.00141
O18 -0.00693 -0.00471 0.00612
O19 0.00853 0.03442 0.01624
Se1 -0.00681 -0.01060 -0.00613
Se2 -0.00019 -0.00582 0.00473
Se3 0.00809 0.06332 -0.02725
Ta1 -0.03349 -0.01836 -0.00806
Ta2 0.00232 0.00493 -0.00054
Ta3 -0.01271 0.03137 -0.00722
Ta4 -0.00259 0.00289 0.00949

O11 moved by -0.00668 -0.01343 0.00000; energy -66994.404558
O1 0.00811 0.01083 -0.00178
O2 -0.00521 -0.00130 0.00208
O3 -0.00061 0.01081 0.00180
O4 0.00272 -0.00107 -0.00047
O5 -0.00245 -0.00420 -0.00112
O6 0.00264 -0.01625 0.00899
O7 0.00010 0.00026 0.00385
O8 -0.00185 -0.00216 0.00067
O9 0.00133 0.00554 0.00721
O10 0.00276 0.00070 0.00281
O11 -0.03218 0.14859 -0.07983
O12 -0.00069 -0.00079 -0.00040
O13 -0.00715 -0.01379 -0.00551
O14 0.00113 -0.01807 0.02807
O15 -0.01529 -0.01882 0.01322
O16 0.00030 0.00042 0.00111
O17 -0.00179 -0.00037 0.00086
O18 0.00571 0.00429 -0.00526
O19 -0.00800 -0.03444 -0.01482
Se1 0.00843 0.01131 0.00668
Se2 -0.00121 0.00331 -0.00487
Se3 -0.00569 -0.06416 0.02936
Ta1 0.03260 0.01913 0.00603
Ta2 -0.00138 -0.00264 -0.00003
Ta3 0.01591 -0.03331 0.00789
Ta4 0.00174 -0.00381 -0.00655

O11 moved by 0.00028 0.00431 0.01436; energy -66994.403272
O1 0.01047 -0.00136 -0.00102
O2 -0.00043 0.00033 0.00063
O3 -0.00026 0.00661 0.03088
O4 0.00266 0.00149 0.01132
O5 0.00128 -0.00185 -0.00085
O6 0.00195 -0.01535 0.01045
O7 0.00019 0.00087 0.00716
O8 -0.00301 -0.00454 0.00603
O9 0.00605 0.00382 0.02680
O10 0.00194 0.00202 0.00447
O11 -0.12796 0.09732 -0.32633
O12 -0.00007 -0.00037 -0.00056
O13 0.00356 0.00495 -0.00549
O14 -0.00281 -0.00906 -0.00035
O15 -0.01426 -0.01668 0.00834
O16 -0.00032 0.00037 0.00074
O17 -0.00178 0.00061 0.00363
O18 0.00857 0.00142 -0.01304
O19 -0.00298 0.00956 -0.00721
Se1 0.00740 0.00704 -0.00160
Se2 0.00204 0.00196 -0.00819
Se3 0.10875 -0.08623 0.27755
Ta1 0.00531 0.00295 0.00659
Ta2 -0.00960 -0.00787 0.00149
Ta3 -0.00717 0.02074 0.00004
Ta4 0.01046 -0.01874 -0.03151

O11 moved by -0.00028 -0.00431 -0.01436; energy -66994.403198
O1 -0.01323 0.00088 0.00090
O2 0.00020 0.00003 0.00031
O3 -0.00014 -0.00762 -0.03305
O4 -0.00281 -0.00131 -0.01172
O5 -0.00051 0.00059 0.00155
O6 -0.00133 0.01922 -0.01333
O7 0.00015 -0.00079 -0.00636
O8 0.00171 0.00542 -0.00773
O9 -0.00560 -0.00499 -0.02901
O10 -0.00043 -0.00171 -0.00361
O11 0.13908 -0.11024 0.34556
O12 0.00089 0.00015 -0.00001
O13 -0.00353 -0.00546 0.00600
O14 0.00344 0.01020 0.00065
O15 0.01181 0.01474 -0.00890
O16 -0.00095 -0.00027 0.00005
O17 0.00217 0.00096 -0.00409
O18 -0.00993 -0.00189 0.01397
O19 0.00366 -0.00842 0.00924
Se1 -0.00586 -0.00644 0.00230
Se2 -0.00336 -0.00454 0.00823
Se3 -0.11676 0.09696 -0.29485
Ta1 -0.00668 -0.00239 -0.00900
Ta2 0.01078 0.01034 -0.00210
Ta3 0.00896 -0.02203 -0.00033
Ta4 -0.01176 0.01861 0.03529

O12 moved by 0.01500 0.00000 -0.00001; energy -66994.399879
O1 -0.00045 -0.00013 0.00034
O2 -0.00092 0.00008 0.00045
O3 0.00060 -0.00046 0.00148
O4 0.00185 -0.00009 0.00010
O5 0.00012 -0.00092 0.00097
O6 0.00035 0.00432 -0.00163
O7 0.00007 0.00008 0.00163
O8 -0.00093 0.00283 -0.00058
O9 0.00615 -0.00315 0.00363
O10 0.00324 -0.00452 -0.00116
O11 -0.00027 0.00068 -0.00075
O12 -0.75029 -0.53539 0.13800
O13 -0.00223 0.00064 0.00247
O14 0.00298 0.00309 0.00068
O15 -0.00207 -0.00183 -0.00095
O16 0.73061 0.54316 -0.14112
O17 0.00106 0.00140 0.00102
O18 -0.00001 -0.00013 0.00026
O19 -0.00039 0.00013 0.00036
Se1 0.00798 -0.00391 -0.00623
Se2 -0.00010 0.00069 0.00016
Se3 -0.00168 -0.00396 -0.00008
Ta1 0.00317 0.00322 -0.00133
Ta2 0.00295 0.00295 -0.00127
Ta3 0.00234 -0.00339 0.00361
Ta4 -0.00418 -0.00537 -0.00011

O12 moved by -0.01500 0.00000 0.00001; energy -66994.400105
O1 -0.00180 -0.00046 -0.00051
O2 0.00070 0.00024 0.00047
O3 -0.00084 -0.00036 -0.00149
O4 -0.00185 0.00024 -0.00054
O5 0.00067 -0.00033 -0.00026
O6 0.00037 -0.00054 -0.00127
O7 0.00032 0.00006 -0.00084
O8 -0.00037 -0.00200 -0.00105
O9 -0.00580 0.00217 -0.00597
O10 -0.00183 0.00489 0.00202
O11 0.00054 -0.00221 0.00111
O12 0.70341 0.48481 -0.12492
O13 0.00219 -0.00117 -0.00184
O14 -0.00242 -0.00243 -0.00025
O15 -0.00019 -0.00002 0.00040
O16 -0.68428 -0.49279 0.12832
O17 -0.00060 0.00026 -0.00158
O18 -0.00113 -0.00045 0.00063
O19 0.00100 0.00077 0.00150
Se1 -0.00649 0.00463 0.00688
Se2 -0.00134 -0.00357 -0.00015
Se3 0.00354 0.00435 0.00010
Ta1 -0.00441 -0.00255 -0.00090
Ta2 -0.00189 -0.00062 0.00078
Ta3 -0.00067 0.00215 -0.00413
Ta4 0.00310 0.00491 0.00351

O12 moved by 0.00668 0.01343 0.00000; energy -66994.398785
O1 -0.00061 -0.00022 0.00052
O2 -0.00077 0.00017 0.00078
O3 0.00006 0.00197 -0.00046
O4 0.00214 0.00007 0.00000
O5 -0.00013 -0.00088 0.00097
O6 0.00168 0.00561 -0.00058
O7 0.00027 0.00056 0.00161
O8 -0.00121 0.00254 -0.00068
O9 0.00008 0.00166 -0.00268
O10 0.00229 0.00073 0.00075
O11 -0.00023 0.00067 -0.00075
O12 -0.81744 -0.59809 0.15960
O13 -0.00278 0.00074 0.00286
O14 0.00229 0.00239 -0.00322
O15 -0.00214 -0.00216 -0.00176
O16 0.81142 0.58637 -0.15771
O17 0.00196 0.00186 0.00074
O18 0.00009 -0.00013 0.00042
O19 -0.00035 0.00013 0.00039
Se1 0.00602 0.00015 0.00047
Se2 0.00040 -0.00065 0.00115
Se3 -0.00203 -0.00306 -0.00159
Ta1 0.00279 0.00272 -0.00309
Ta2 0.00321 0.00392 -0.00104
Ta3 0.00101 -0.00372 0.00274
Ta4 -0.00806 -0.00338 0.00055

O12 moved by -0.00668 -0.01343 0.00000; energy -66994.399127
O1 -0.00161 -0.00038 -0.00071
O2 0.00056 0.00011 0.00015
O3 -0.00028 -0.00277 0.00038
O4 -0.00223 0.00014 -0.00047
O5 0.00090 -0.00036 -0.00027
O6 -0.00096 -0.00193 -0.00233
O7 0.00009 -0.00044 -0.00081
O8 -0.00012 -0.00173 -0.00093
O9 0.00018 -0.00265 0.00041
O10 -0.00073 -0.00028 0.00014
O11 0.00047 -0.00216 0.00103
O12 0.74401 0.55785 -0.14339
O13 0.00277 -0.00129 -0.00231
O14 -0.00178 -0.00179 0.00349
O15 -0.00012 0.00029 0.00117
O16 -0.73853 -0.54627 0.14184
O17 -0.00150 -0.00015 -0.00126
O18 -0.00119 -0.00044 0.00043
O19 0.00095 0.00077 0.00145
Se1 -0.00457 0.00075 0.00036
Se2 -0.00184 -0.00230 -0.00120
Se3 0.00387 0.00349 0.00190
Ta1 -0.00398 -0.00211 0.00078
Ta2 -0.00222 -0.00152 0.00063
Ta3 0.00066 0.00268 -0.00301
Ta4 0.00717 0.00249 0.00253

O12 moved by 0.00028 0.00431 0.01436; energy -66994.405206
O1 -0.00054 0.00029 -0.00046
O2 -0.00041 0.00064 0.00049
O3 -0.00017 -0.00011 0.00063
O4 0.00011 -0.00002 -0.00003
O5 -0.00003 -0.00107 0.00002
O6 0.00409 0.00451 0.00282
O7 0.00022 0.00010 0.00073
O8 -0.00081 0.00038 -0.00070
O9 0.00249 -0.00239 0.00069
O10 0.00053 0.00416 0.00273
O11 -0.00017 -0.00023 -0.00036
O12 -0.02862 -0.01894 -0.02635
O13 -0.00033 -0.00027 0.00033
O14 0.00596 -0.00017 0.01321
O15 -0.00162 -0.00132 -0.00102
O16 0.01891 0.01139 -0.00416
O17 0.00024 0.00056 0.00042
O18 -0.00045 -0.00019 -0.00051
O19 0.00009 0.00014 0.00054
Se1 -0.00276 0.00553 0.00676
Se2 -0.00043 -0.00099 0.00041
Se3 0.00130 -0.00274 0.00284
Ta1 0.00116 0.00063 -0.00077
Ta2 -0.00035 0.00159 -0.00006
Ta3 0.00217 -0.00023 0.00232
Ta4 -0.00055 -0.00124 -0.00053

O12 moved by -0.00028 -0.00431 -0.01436; energy -66994.405212
O1 -0.00166 -0.00084 0.00026
O2 0.00018 -0.00033 0.00043
O3 -0.00010 -0.00057 -0.00069
O4 -0.00015 0.00019 -0.00042
O5 0.00079 -0.00021 0.00063
O6 -0.00360 -0.00102 -0.00584
O7 0.00019 0.00002 0.00007
O8 -0.00052 0.00044 -0.00090
O9 -0.00226 0.00144 -0.00284
O10 0.00087 -0.00368 -0.00181
O11 0.00040 -0.00125 0.00065
O12 0.03990 0.02683 0.02385
O13 0.00040 -0.00032 0.00013
O14 -0.00523 0.00069 -0.01219
O15 -0.00073 -0.00049 0.00053
O16 -0.03068 -0.01908 0.00637
O17 0.00015 0.00108 -0.00092
O18 -0.00067 -0.00039 0.00137
O19 0.00049 0.00075 0.00126
Se1 0.00429 -0.00496 -0.00626
Se2 -0.00098 -0.00163 -0.00052
Se3 0.00061 0.00288 -0.00244
Ta1 -0.00220 0.00003 -0.00132
Ta2 0.00131 0.00078 -0.00040
Ta3 -0.00046 -0.00094 -0.00262
Ta4 -0.00034 0.00059 0.00358

O13 moved by 0.01500 0.00000 -0.00001; energy -66994.404627
O1 0.00096 0.00025 -0.00052
O2 0.00270 -0.01026 -0.00839
O3 -0.00026 0.00199 -0.00040
O4 0.00307 0.00116 -0.00107
O5 -0.00134 -0.00199 0.00460
O6 0.00258 0.00034 0.00125
O7 0.00090 0.00027 -0.00035
O8 -0.01396 0.02216 -0.01006
O9 0.00073 0.00333 0.00311
O10 -0.00049 0.00018 -0.00312
O11 0.00056 0.00708 0.00147
O12 -0.00179 -0.00210 -0.00002
O13 -0.10894 0.03165 0.09452
O14 0.00782 0.00668 0.01504
O15 -0.03097 0.00946 0.01813
O16 0.00208 -0.00004 -0.00188
O17 0.01122 0.00760 -0.01245
O18 0.00190 -0.00046 0.00165
O19 0.03590 0.03795 -0.00588
Se1 0.10497 -0.08403 -0.08947
Se2 -0.00437 -0.00053 -0.00243
Se3 -0.00151 -0.00747 0.00217
Ta1 0.00358 -0.00329 0.00447
Ta2 -0.00447 0.00883 0.00339
Ta3 -0.00462 -0.01285 -0.02380
Ta4 -0.00625 -0.01587 0.01001

O13 moved by -0.01500 0.00000 0.00001; energy -66994.404635
O1 -0.00316 -0.00082 0.00033
O2 -0.00291 0.01053 0.00923
O3 0.00003 -0.00273 0.00031
O4 -0.00305 -0.00104 0.00069
O5 0.00219 0.00065 -0.00389
O6 -0.00190 0.00332 -0.00410
O7 -0.00052 -0.00017 0.00118
O8 0.01273 -0.02142 0.00836
O9 -0.00048 -0.00427 -0.00525
O10 0.00192 0.00015 0.00396
O11 -0.00036 -0.00862 -0.00122
O12 0.00263 0.00191 -0.00055
O13 0.10745 -0.03308 -0.09426
O14 -0.00727 -0.00607 -0.01490
O15 0.02873 -0.01118 -0.01872
O16 -0.00339 0.00014 0.00270
O17 -0.01089 -0.00615 0.01226
O18 -0.00295 -0.00010 -0.00082
O19 -0.03478 -0.03638 0.00733
Se1 -0.10241 0.08533 0.09103
Se2 0.00298 -0.00201 0.00226
Se3 0.00332 0.00766 -0.00189
Ta1 -0.00512 0.00393 -0.00664
Ta2 0.00543 -0.00639 -0.00383
Ta3 0.00648 0.01163 0.02335
Ta4 0.00530 0.01521 -0.00697

O13 moved by 0.00668 0.01343 0.00000; energy -66994.404080
O1 0.00107 0.00082 0.00023
O2 -0.00398 0.00345 0.00831
O3 -0.00071 0.00234 0.00207
O4 0.00082 0.00053 -0.00107
O5 -0.00492 0.00454 -0.00644
O6 0.00139 -0.00055 -0.00064
O7 0.00027 0.00015 -0.00009
O8 0.00261 -0.01050 -0.00878
O9 0.00325 0.00650 0.00087
O10 0.00118 0.00062 0.00108
O11 0.00523 0.01377 0.00209
O12 0.00024 -0.00039 -0.00035
O13 -0.01830 -0.19366 -0.08056
O14 0.00871 0.00288 0.01364
O15 0.00605 0.02533 0.01788
O16 -0.00028 0.00003 0.00034
O17 0.00201 0.00502 -0.00081
O18 0.00435 0.00327 -0.00176
O19 0.03191 0.02168 -0.01139
Se1 -0.03188 0.12786 0.10989
Se2 -0.00094 0.00150 0.00013
Se3 -0.00439 -0.00779 -0.00442
Ta1 0.01290 0.02476 -0.04197
Ta2 0.00388 -0.00773 0.00059
Ta3 -0.02036 -0.01955 -0.00174
Ta4 -0.00011 -0.00488 0.00288

O13 moved by -0.00668 -0.01343 0.00000; energy -66994.404088
O1 -0.00329 -0.00138 -0.00042
O2 0.00378 -0.00316 -0.00745
O3 0.00048 -0.00307 -0.00216
O4 -0.00087 -0.00038 0.00066
O5 0.00566 -0.00582 0.00703
O6 -0.00074 0.00417 -0.00222
O7 0.00011 -0.00006 0.00088
O8 -0.00383 0.01138 0.00710
O9 -0.00294 -0.00745 -0.00294
O10 0.00025 -0.00030 -0.00025
O11 -0.00522 -0.01561 -0.00193
O12 0.00059 0.00017 -0.00022
O13 0.02026 0.19194 0.07771
O14 -0.00821 -0.00214 -0.01337
O15 -0.00815 -0.02624 -0.01755
O16 -0.00100 0.00008 0.00046
O17 -0.00179 -0.00355 0.00057
O18 -0.00539 -0.00382 0.00259
O19 -0.03053 -0.02052 0.01269
Se1 0.03089 -0.12642 -0.10556
Se2 -0.00039 -0.00403 -0.00023
Se3 0.00622 0.00800 0.00475
Ta1 -0.01409 -0.02447 0.03921
Ta2 -0.00286 0.01011 -0.00100
Ta3 0.02191 0.01844 0.00150
Ta4 -0.00084 0.00413 0.00012

O13 moved by 0.00028 0.00431 0.01436; energy -66994.401891
O1 0.00054 0.00209 -0.00054
O2 -0.01396 0.03195 0.02496
O3 -0.00431 0.00493 0.00917
O4 -0.00177 -0.00215 0.00397
O5 0.01274 -0.01929 0.00590
O6 0.00050 0.00309 -0.00557
O7 -0.00103 -0.00008 0.01092
O8 -0.00777 -0.03453 0.06980
O9 0.00119 -0.00225 -0.00063
O10 0.00785 0.00040 0.01188
O11 0.00143 0.00944 -0.00695
O12 0.00268 0.00179 -0.00079
O13 0.10201 -0.20723 -0.43851
O14 0.02840 0.01567 0.02282
O15 0.05176 0.03958 -0.00192
O16 -0.00354 0.00000 0.00328
O17 -0.03909 -0.02803 0.05870
O18 0.00729 0.00418 -0.01217
O19 -0.03197 -0.03302 -0.01907
Se1 -0.12590 0.19390 0.23897
Se2 -0.00269 -0.00210 -0.00590
Se3 -0.00346 -0.02211 0.00155
Ta1 0.02145 0.00761 0.02491
Ta2 -0.00350 -0.01045 -0.00885
Ta3 -0.02618 -0.00273 0.05448
Ta4 0.02730 0.04937 -0.04043

O13 moved by -0.00028 -0.00431 -0.01436; energy -66994.401994
O1 -0.00279 -0.00269 0.00042
O2 0.01414 -0.03255 -0.02469
O3 0.00406 -0.00567 -0.00922
O4 0.00167 0.00238 -0.00456
O5 -0.01220 0.01838 -0.00504
O6 0.00022 0.00052 0.00272
O7 0.00146 0.00015 -0.01028
O8 0.00601 0.03564 -0.06952
O9 -0.00079 0.00126 -0.00176
O10 -0.00634 -0.00011 -0.01101
O11 -0.00115 -0.01088 0.00743
O12 -0.00188 -0.00201 0.00024
O13 -0.09320 0.18427 0.42288
O14 -0.02887 -0.01533 -0.02295
O15 -0.05419 -0.04104 0.00140
O16 0.00228 0.00011 -0.00250
O17 0.04014 0.02995 -0.06041
O18 -0.00853 -0.00484 0.01322
O19 0.03259 0.03406 0.02152
Se1 0.11781 -0.17354 -0.21612
Se2 0.00135 -0.00044 0.00600
Se3 0.00525 0.02265 -0.00167
Ta1 -0.02120 -0.00481 -0.03368
Ta2 0.00442 0.01300 0.00826
Ta3 0.02811 0.00177 -0.05481
Ta4 -0.02839 -0.05023 0.04410

O14 moved by 0.01500 0.00000 -0.00001; energy -66994.403835
O1 0.04660 0.05163 -0.00193
O2 0.03687 -0.02561 -0.00060
O3 -0.01236 0.01035 0.00893
O4 -0.00111 0.00090 -0.00086
O5 -0.00320 0.02601 0.00023
O6 0.00148 0.00083 -0.00118
O7 0.00091 0.00069 0.00100
O8 -0.00142 -0.00159 0.00274
O9 0.00050 0.00185 0.00125
O10 0.00426 0.00063 0.00493
O11 -0.01392 0.00549 -0.00477
O12 0.00312 0.00080 0.00523
O13 0.00755 0.00545 0.02864
O14 -0.21560 -0.15404 0.00003
O15 0.00100 0.00268 0.00081
O16 -0.00347 -0.00047 -0.00100
O17 0.00714 0.00875 -0.01199
O18 0.00248 0.00058 0.00030
O19 0.02113 0.01636 0.02173
Se1 0.00553 -0.00586 -0.00871
Se2 -0.00052 -0.00043 0.00080
Se3 0.11169 0.09570 -0.01562
Ta1 0.03017 -0.01489 -0.01039
Ta2 -0.02211 -0.00552 -0.01290
Ta3 -0.00475 -0.01137 -0.00289
Ta4 -0.00198 -0.00889 -0.00383

O14 moved by -0.01500 0.00000 0.00001; energy -66994.403859
O1 -0.04997 -0.05323 0.00213
O2 -0.03611 0.02510 0.00144
O3 0.01211 -0.01049 -0.00869
O4 0.00109 -0.00072 0.00042
O5 0.00385 -0.02667 0.00046
O6 -0.00080 0.00286 -0.00171
O7 -0.00047 -0.00060 -0.00031
O8 0.00006 0.00244 -0.00430
O9 -0.00021 -0.00278 -0.00343
O10 -0.00291 -0.00039 -0.00416
O11 0.01398 -0.00632 0.00475
O12 -0.00229 -0.00106 -0.00576
O13 -0.00756 -0.00593 -0.02741
O14 0.20987 0.15598 -0.00116
O15 -0.00331 -0.00442 -0.00134
O16 0.00223 0.00061 0.00182
O17 -0.00650 -0.00680 0.01106
O18 -0.00370 -0.00119 0.00069
O19 -0.01992 -0.01501 -0.01931
Se1 -0.00390 0.00645 0.00920
Se2 -0.00091 -0.00209 -0.00086
Se3 -0.10892 -0.09865 0.01640
Ta1 -0.02665 0.01731 0.00818
Ta2 0.02320 0.00812 0.01248
Ta3 0.00664 0.00971 0.00259
Ta4 0.00111 0.00778 0.00680

O14 moved by 0.00668 0.01343 0.00000; energy -66994.401384
O1 0.03652 0.03327 -0.00069
O2 0.00723 -0.01320 0.00110
O3 -0.00830 0.02818 0.01856
O4 -0.00001 0.00130 0.00074
O5 0.00442 0.05194 -0.00169
O6 0.00065 0.00257 -0.00160
O7 0.00136 0.00077 0.00101
O8 -0.00136 -0.00180 0.00379
O9 -0.00078 0.00348 0.00164
O10 0.00086 0.00423 0.00317
O11 -0.01425 0.02435 -0.01725
O12 0.00409 0.00115 0.00152
O13 0.00900 0.00183 0.02724
O14 -0.22646 -0.48324 0.05014
O15 0.00327 0.00475 -0.00053
O16 -0.00446 -0.00067 -0.00430
O17 0.00873 0.01275 -0.01443
O18 -0.00056 0.00300 0.00087
O19 0.02316 0.02229 0.02634
Se1 0.00144 -0.00662 -0.01155
Se2 -0.00228 0.00005 -0.00034
Se3 0.16394 0.38951 -0.04939
Ta1 -0.00651 -0.01626 -0.01319
Ta2 -0.01054 -0.01954 -0.00987
Ta3 0.00520 -0.02616 -0.00082
Ta4 0.00563 -0.01791 -0.01050

O14 moved by -0.00668 -0.01343 0.00000; energy -66994.401124
O1 -0.04083 -0.03519 0.00084
O2 -0.00821 0.01381 -0.00014
O3 0.00824 -0.03059 -0.01963
O4 -0.00009 -0.00113 -0.00126
O5 -0.00354 -0.05231 0.00234
O6 0.00004 0.00099 -0.00123
O7 -0.00099 -0.00068 -0.00021
O8 0.00003 0.00273 -0.00545
O9 0.00113 -0.00451 -0.00387
O10 0.00073 -0.00396 -0.00228
O11 0.01482 -0.02675 0.01842
O12 -0.00325 -0.00139 -0.00197
O13 -0.00916 -0.00258 -0.02668
O14 0.24102 0.53244 -0.05782
O15 -0.00576 -0.00668 0.00004
O16 0.00317 0.00075 0.00509
O17 -0.00830 -0.01106 0.01374
O18 -0.00044 -0.00361 -0.00010
O19 -0.02231 -0.02107 -0.02423
Se1 0.00019 0.00731 0.01227
Se2 0.00096 -0.00261 0.00023
Se3 -0.17787 -0.43643 0.05702
Ta1 0.00945 0.01733 0.01091
Ta2 0.01161 0.02244 0.00962
Ta3 -0.00370 0.02537 0.00034
Ta4 -0.00695 0.01742 0.01397

O14 moved by 0.00028 0.00431 0.01436; energy -66994.404680
O1 -0.00199 -0.00283 -0.00926
O2 -0.00776 0.00257 -0.00442
O3 0.00108 0.03076 0.00483
O4 0.00109 -0.00011 0.00230
O5 0.00251 0.01029 -0.00430
O6 0.00019 -0.00122 0.00150
O7 0.00085 0.00045 0.00123
O8 -0.00158 -0.00277 0.00482
O9 0.00046 0.00235 0.00411
O10 -0.00083 0.00018 0.00001
O11 0.00220 -0.02614 0.00429
O12 0.00160 -0.00357 0.01314
O13 0.01657 0.00708 0.02611
O14 -0.04810 -0.08691 -0.07958
O15 -0.00014 0.00123 0.00169
O16 0.00206 0.00003 0.00630
O17 0.00124 0.00491 -0.00494
O18 0.00154 0.00120 -0.00172
O19 0.00053 0.00028 0.00122
Se1 0.00413 -0.00614 -0.01300
Se2 -0.00099 0.00086 -0.00397
Se3 0.02240 0.07584 0.04788
Ta1 0.00050 -0.00002 0.01640
Ta2 0.00235 -0.00307 0.00397
Ta3 -0.00556 0.00301 -0.00533
Ta4 0.00567 -0.00821 -0.01331

O14 moved by -0.00028 -0.00431 -0.01436; energy -66994.404676
O1 -0.00027 0.00234 0.00919
O2 0.00739 -0.00219 0.00540
O3 -0.00137 -0.03250 -0.00504
O4 -0.00113 0.00027 -0.00274
O5 -0.00174 -0.01149 0.00499
O6 0.00046 0.00489 -0.00437
O7 -0.00047 -0.00036 -0.00040
O8 0.00023 0.00362 -0.00641
O9 -0.00017 -0.00336 -0.00635
O10 0.00233 0.00016 0.00089
O11 -0.00193 0.02439 -0.00389
O12 -0.00099 0.00346 -0.01427
O13 -0.01608 -0.00754 -0.02506
O14 0.04787 0.08537 0.07983
O15 -0.00218 -0.00303 -0.00223
O16 -0.00333 0.00020 -0.00576
O17 -0.00086 -0.00329 0.00445
O18 -0.00265 -0.00175 0.00257
O19 -0.00005 0.00053 0.00053
Se1 -0.00255 0.00676 0.01361
Se2 -0.00037 -0.00341 0.00386
Se3 -0.01976 -0.07255 -0.04721
Ta1 -0.00172 0.00078 -0.01873
Ta2 -0.00137 0.00532 -0.00451
Ta3 0.00734 -0.00422 0.00515
Ta4 -0.00666 0.00762 0.01647

O15 moved by 0.01500 0.00000 -0.00001; energy -66994.402893
O1 -0.00083 0.00009 -0.00130
O2 -0.00332 0.00828 0.00206
O3 0.00089 -0.00051 -0.00500
O4 0.00553 0.00077 -0.00156
O5 0.00527 -0.00554 0.00148
O6 0.03684 -0.03053 0.00572
O7 0.00006 -0.00028 -0.00084
O8 -0.01164 0.05310 -0.03800
O9 0.01947 0.03734 0.02775
O10 -0.00384 0.00054 -0.00770
O11 -0.00692 0.01840 -0.01907
O12 -0.00052 -0.00078 -0.00056
O13 -0.02952 0.02269 0.04944
O14 0.00243 0.00428 0.00003
O15 -0.33771 -0.18312 0.05317
O16 0.00305 -0.00125 -0.00235
O17 0.00032 0.00350 -0.00378
O18 0.05656 0.01917 -0.04496
O19 -0.01608 -0.02219 -0.02796
Se1 0.24912 0.10212 0.00682
Se2 -0.00188 0.01775 -0.00869
Se3 0.00423 -0.00556 0.01182
Ta1 0.02135 0.01752 -0.02542
Ta2 -0.00563 -0.00335 0.02343
Ta3 0.01998 -0.01123 0.00183
Ta4 -0.00724 -0.04118 0.00362

O15 moved by -0.01500 0.00000 0.00001; energy -66994.402896
O1 -0.00135 -0.00065 0.00113
O2 0.00304 -0.00783 -0.00116
O3 -0.00113 -0.00020 0.00494
O4 -0.00552 -0.00079 0.00113
O5 -0.00436 0.00417 -0.00077
O6 -0.03536 0.03327 -0.00840
O7 0.00033 0.00040 0.00163
O8 0.01081 -0.05204 0.03638
O9 -0.01864 -0.03735 -0.02922
O10 0.00528 -0.00024 0.00855
O11 0.00687 -0.01985 0.01937
O12 0.00136 0.00054 -0.00006
O13 0.03015 -0.02285 -0.04869
O14 -0.00187 -0.00366 0.00037
O15 0.34188 0.19503 -0.04899
O16 -0.00441 0.00142 0.00324
O17 0.00004 -0.00199 0.00321
O18 -0.05615 -0.01927 0.04489
O19 0.01614 0.02284 0.02956
Se1 -0.26417 -0.11736 -0.00674
Se2 0.00061 -0.02002 0.00842
Se3 -0.00244 0.00587 -0.01161
Ta1 -0.02237 -0.01683 0.02288
Ta2 0.00638 0.00557 -0.02347
Ta3 -0.01167 0.01148 -0.00591
Ta4 0.00654 0.04037 -0.00070

O15 moved by 0.00668 0.01343 0.00000; energy -66994.402477
O1 -0.00164 0.00031 -0.00217
O2 -0.00351 0.00834 0.00238
O3 0.00107 -0.00130 -0.00623
O4 0.00340 0.00473 0.00027
O5 0.00433 -0.00543 0.00114
O6 0.00791 -0.01477 0.00332
O7 -0.00039 0.00043 -0.00109
O8 0.01484 0.06170 -0.04041
O9 0.02148 0.03272 0.02393
O10 -0.00258 0.00085 -0.00516
O11 -0.00085 0.02464 -0.02837
O12 -0.00080 -0.00122 -0.00053
O13 -0.00421 0.03067 0.05279
O14 0.00438 0.00624 0.00076
O15 -0.31056 -0.28060 0.01924
O16 0.00124 -0.00005 -0.00054
O17 0.00198 0.00353 0.00092
O18 0.04000 0.01730 -0.03249
O19 -0.01409 -0.01880 -0.00860
Se1 0.22991 0.16274 0.01108
Se2 0.00406 0.00237 -0.00276
Se3 0.00647 -0.00834 0.01631
Ta1 0.01342 0.01507 -0.03369
Ta2 -0.00227 -0.00273 0.01815
Ta3 -0.00214 -0.00015 0.01009
Ta4 -0.01145 -0.03825 0.00164

O15 moved by -0.00668 -0.01343 0.00000; energy -66994.402378
O1 -0.00060 -0.00088 0.00201
O2 0.00333 -0.00804 -0.00152
O3 -0.00134 0.00056 0.00616
O4 -0.00354 -0.00455 -0.00071
O5 -0.00353 0.00418 -0.00043
O6 -0.00756 0.01843 -0.00612
O7 0.00078 -0.00031 0.00184
O8 -0.01706 -0.06220 0.03971
O9 -0.02056 -0.03321 -0.02579
O10 0.00409 -0.00055 0.00607
O11 0.00099 -0.02581 0.02824
O12 0.00165 0.00102 -0.00006
O13 0.00385 -0.03198 -0.05323
O14 -0.00390 -0.00557 -0.00046
O15 0.33098 0.29860 -0.01733
O16 -0.00250 0.00013 0.00131
O17 -0.00168 -0.00204 -0.00131
O18 -0.04080 -0.01751 0.03329
O19 0.01451 0.01975 0.01086
Se1 -0.25280 -0.18050 -0.01173
Se2 -0.00534 -0.00505 0.00274
Se3 -0.00445 0.00866 -0.01606
Ta1 -0.01486 -0.01472 0.03155
Ta2 0.00313 0.00512 -0.01856
Ta3 0.00639 -0.00135 -0.01183
Ta4 0.01080 0.03784 0.00131

O15 moved by 0.00028 0.00431 0.01436; energy -66994.404461
O1 -0.00049 -0.00001 0.00063
O2 -0.00127 0.00205 0.00272
O3 -0.00074 0.00101 0.00308
O4 -0.00142 0.00246 0.00088
O5 0.00147 -0.00175 0.00253
O6 -0.00081 0.00425 -0.00840
O7 -0.00051 -0.00093 0.00402
O8 -0.01656 -0.01661 0.00164
O9 0.00672 0.00235 -0.00567
O10 0.00338 0.00156 0.00413
O11 -0.00109 -0.00834 0.00613
O12 -0.00052 -0.00165 -0.00073
O13 0.01983 0.01676 0.00611
O14 0.00233 0.00088 0.00258
O15 -0.01357 -0.07516 -0.11350
O16 -0.00164 0.00203 0.00195
O17 -0.00239 -0.00025 0.01363
O18 -0.01023 -0.00237 0.01116
O19 -0.00652 0.01152 0.03067
Se1 0.06386 0.06708 0.04394
Se2 0.00092 -0.00333 0.00103
Se3 -0.00173 0.00008 -0.00672
Ta1 -0.00831 -0.00390 -0.02404
Ta2 0.00117 0.00215 -0.00917
Ta3 -0.03174 0.00002 0.03933
Ta4 -0.00016 0.00013 -0.00797

O15 moved by -0.00028 -0.00431 -0.01436; energy -66994.404481
O1 -0.00174 -0.00057 -0.00080
O2 0.00105 -0.00182 -0.00180
O3 0.00051 -0.00175 -0.00316
O4 0.00135 -0.00222 -0.00135
O5 -0.00075 0.00053 -0.00185
O6 0.00133 -0.00051 0.00556
O7 0.00089 0.00101 -0.00326
O8 0.01527 0.01750 -0.00346
O9 -0.00635 -0.00331 0.00348
O10 -0.00192 -0.00121 -0.00330
O11 0.00135 0.00689 -0.00579
O12 0.00134 0.00140 0.00014
O13 -0.02028 -0.01803 -0.00561
O14 -0.00186 -0.00029 -0.00222
O15 0.01002 0.07312 0.11222
O16 0.00030 -0.00185 -0.00109
O17 0.00286 0.00202 -0.01410
O18 0.00896 0.00173 -0.01016
O19 0.00741 -0.01100 -0.02986
Se1 -0.06224 -0.06594 -0.04184
Se2 -0.00226 0.00071 -0.00104
Se3 0.00359 0.00024 0.00695
Ta1 0.00751 0.00473 0.02184
Ta2 -0.00012 0.00025 0.00861
Ta3 0.03466 -0.00059 -0.03941
Ta4 -0.00093 -0.00102 0.01125

O16 moved by 0.01500 0.00000 -0.00001; energy -66994.400190
O1 -0.00154 -0.00042 -0.00053
O2 0.00031 0.00026 0.00013
O3 -0.00070 -0.00061 -0.00091
O4 -0.00108 0.00024 -0.00040
O5 0.00064 -0.00025 -0.00004
O6 0.00164 0.00011 0.00152
O7 0.00168 0.00190 -0.00063
O8 0.00009 -0.00198 -0.00081
O9 0.00011 -0.00197 -0.00062
O10 0.00168 0.00070 0.00032
O11 0.00043 -0.00195 0.00084
O12 0.68409 0.48826 -0.13534
O13 0.00273 -0.00123 -0.00254
O14 -0.00261 -0.00250 0.00386
O15 0.00262 -0.00070 -0.00146
O16 -0.69191 -0.48250 0.13304
O17 0.00355 0.00139 -0.00012
O18 -0.00089 -0.00028 0.00012
O19 0.00084 0.00069 0.00127
Se1 -0.00479 -0.00078 -0.00037
Se2 -0.00130 -0.00246 -0.00067
Se3 0.00296 0.00340 0.00136
Ta1 -0.00272 -0.00206 0.00099
Ta2 -0.00195 -0.00078 0.00085
Ta3 0.00057 0.00160 -0.00179
Ta4 0.00554 0.00194 0.00190

O16 moved by -0.01500 0.00000 0.00001; energy -66994.399971
O1 -0.00068 -0.00017 0.00036
O2 -0.00055 0.00006 0.00080
O3 0.00047 -0.00018 0.00088
O4 0.00115 -0.00012 -0.00003
O5 0.00015 -0.00100 0.00075
O6 -0.00095 0.00367 -0.00443
O7 -0.00129 -0.00179 0.00143
O8 -0.00141 0.00277 -0.00082
O9 0.00030 0.00090 -0.00155
O10 -0.00037 -0.00041 0.00056
O11 -0.00018 0.00045 -0.00052
O12 -0.73080 -0.53841 0.14851
O13 -0.00273 0.00069 0.00308
O14 0.00309 0.00318 -0.00358
O15 -0.00484 -0.00116 0.00086
O16 0.73823 0.53260 -0.14603
O17 -0.00299 0.00028 -0.00040
O18 -0.00025 -0.00031 0.00077
O19 -0.00026 0.00020 0.00055
Se1 0.00611 0.00157 0.00119
Se2 -0.00020 -0.00035 0.00069
Se3 -0.00117 -0.00311 -0.00125
Ta1 0.00149 0.00269 -0.00321
Ta2 0.00304 0.00315 -0.00138
Ta3 0.00119 -0.00283 0.00139
Ta4 -0.00654 -0.00237 0.00131

O16 moved by 0.00668 0.01343 0.00000; energy -66994.399173
O1 -0.00138 -0.00024 -0.00044
O2 0.00017 0.00085 0.00044
O3 -0.00111 -0.00055 -0.00031
O4 -0.00083 -0.00013 -0.00004
O5 0.00093 -0.00046 0.00058
O6 0.00167 0.00258 0.00069
O7 0.00172 0.00196 0.00024
O8 -0.00004 -0.00060 -0.00149
O9 -0.00122 -0.00156 -0.00026
O10 -0.00285 0.00399 0.00279
O11 0.00036 -0.00168 0.00087
O12 0.74246 0.54420 -0.15074
O13 0.00116 -0.00070 -0.00107
O14 -0.00152 -0.00140 0.00182
O15 -0.00069 -0.00032 0.00089
O16 -0.73672 -0.55454 0.14195
O17 0.00084 -0.00001 -0.00013
O18 -0.00111 -0.00033 0.00032
O19 0.00045 0.00048 0.00119
Se1 -0.00607 0.00206 0.00550
Se2 -0.00208 0.00201 -0.00416
Se3 0.00300 0.00223 0.00003
Ta1 -0.00220 -0.00147 0.00026
Ta2 -0.00234 -0.00057 0.00030
Ta3 0.00283 0.00101 -0.00137
Ta4 0.00458 0.00325 0.00213

O16 moved by -0.00668 -0.01343 0.00000; energy -66994.398837
O1 -0.00082 -0.00035 0.00027
O2 -0.00039 -0.00056 0.00049
O3 0.00089 -0.00017 0.00022
O4 0.00083 0.00031 -0.00041
O5 -0.00016 -0.00077 0.00015
O6 -0.00095 0.00120 -0.00358
O7 -0.00132 -0.00181 0.00055
O8 -0.00131 0.00137 -0.00008
O9 0.00161 0.00053 -0.00196
O10 0.00430 -0.00365 -0.00192
O11 -0.00013 0.00023 -0.00059
O12 -0.81579 -0.58431 0.16705
O13 -0.00111 0.00012 0.00154
O14 0.00198 0.00207 -0.00165
O15 -0.00162 -0.00153 -0.00146
O16 0.80964 0.59433 -0.15778
O17 -0.00038 0.00171 -0.00040
O18 -0.00001 -0.00024 0.00054
O19 0.00015 0.00042 0.00062
Se1 0.00748 -0.00112 -0.00468
Se2 0.00059 -0.00460 0.00406
Se3 -0.00125 -0.00200 0.00026
Ta1 0.00101 0.00207 -0.00256
Ta2 0.00334 0.00297 -0.00079
Ta3 -0.00115 -0.00221 0.00106
Ta4 -0.00544 -0.00398 0.00103

O16 moved by 0.00028 0.00431 0.01436; energy -66994.405284
O1 -0.00152 -0.00054 -0.00008
O2 -0.00022 0.00055 0.00079
O3 -0.00012 -0.00051 -0.00019
O4 0.00021 0.00012 -0.00022
O5 0.00077 0.00016 0.00217
O6 -0.00063 0.00106 -0.00142
O7 0.00015 0.00006 0.00013
O8 -0.00074 0.00116 -0.00215
O9 0.00074 -0.00058 -0.00104
O10 -0.00224 0.00270 0.00195
O11 0.00052 -0.00186 0.00093
O12 0.03890 0.02542 -0.00825
O13 -0.00211 0.00071 0.00276
O14 -0.00134 -0.00438 0.00783
O15 -0.00414 -0.00041 0.00173
O16 -0.03169 -0.03147 -0.01274
O17 0.00245 0.00162 0.00017
O18 -0.00093 -0.00040 0.00068
O19 0.00009 0.00031 0.00122
Se1 -0.00042 0.00434 0.00701
Se2 -0.00056 -0.00191 -0.00001
Se3 0.00150 0.00251 0.00061
Ta1 -0.00117 0.00069 -0.00388
Ta2 0.00057 0.00145 -0.00040
Ta3 0.00290 -0.00010 -0.00063
Ta4 -0.00095 -0.00069 0.00304

O16 moved by -0.00028 -0.00431 -0.01436; energy -66994.405280
O1 -0.00072 -0.00004 -0.00011
O2 0.00000 -0.00026 0.00012
O3 -0.00014 -0.00023 0.00011
O4 -0.00028 0.00005 -0.00024
O5 0.00002 -0.00137 -0.00145
O6 0.00133 0.00254 -0.00138
O7 0.00026 0.00004 0.00064
O8 -0.00059 -0.00033 0.00058
O9 -0.00048 -0.00040 -0.00114
O10 0.00358 -0.00227 -0.00105
O11 -0.00027 0.00032 -0.00060
O12 -0.02714 -0.01751 0.00634
O13 0.00222 -0.00132 -0.00234
O14 0.00176 0.00475 -0.00709
O15 0.00183 -0.00142 -0.00226
O16 0.01950 0.02381 0.01450
O17 -0.00206 0.00001 -0.00070
O18 -0.00019 -0.00017 0.00018
O19 0.00050 0.00058 0.00059
Se1 0.00191 -0.00389 -0.00662
Se2 -0.00079 -0.00066 -0.00006
Se3 0.00044 -0.00213 -0.00029
Ta1 0.00008 -0.00008 0.00185
Ta2 0.00040 0.00095 0.00001
Ta3 -0.00122 -0.00100 0.00030
Ta4 0.00007 0.00004 0.00006

O17 moved by 0.01500 0.00000 -0.00001; energy -66994.404215
O1 -0.00013 -0.00014 0.00067
O2 -0.00951 0.02635 -0.00184
O3 -0.00503 0.00803 0.00699
O4 -0.01336 -0.00042 0.00073
O5 0.03551 -0.03169 -0.01661
O6 0.00023 0.00182 -0.00322
O7 0.00221 0.00052 0.00552
O8 0.00780 0.04141 -0.02623
O9 0.00956 -0.01662 -0.03968
O10 0.04406 0.02440 0.02512
O11 -0.00117 0.00213 -0.00277
O12 0.00123 0.00140 -0.00071
O13 0.01100 -0.00368 -0.04032
O14 0.00707 0.00641 -0.00069
O15 -0.00105 0.00104 -0.00360
O16 0.00256 -0.00089 0.00292
O17 -0.16399 -0.11259 0.13966
O18 0.00553 0.00086 -0.00447
O19 -0.01909 -0.01125 -0.00583
Se1 0.00362 0.00055 0.02586
Se2 -0.00070 -0.00263 -0.00248
Se3 -0.00019 -0.00873 -0.00229
Ta1 0.03989 0.00950 -0.01388
Ta2 -0.02764 -0.00657 -0.02066
Ta3 0.00772 0.01622 0.02976
Ta4 0.06383 0.05461 -0.05201

O17 moved by -0.01500 0.00000 0.00001; energy -66994.404215
O1 -0.00204 -0.00040 -0.00087
O2 0.00929 -0.02590 0.00270
O3 0.00481 -0.00903 -0.00720
O4 0.01331 0.00054 -0.00113
O5 -0.03517 0.03090 0.01771
O6 0.00043 0.00181 0.00034
O7 -0.00176 -0.00041 -0.00480
O8 -0.00891 -0.04046 0.02463
O9 -0.00920 0.01553 0.03710
O10 -0.04194 -0.02361 -0.02403
O11 0.00140 -0.00363 0.00305
O12 -0.00043 -0.00164 0.00014
O13 -0.01108 0.00308 0.04087
O14 -0.00658 -0.00584 0.00106
O15 -0.00133 -0.00290 0.00309
O16 -0.00398 0.00100 -0.00223
O17 0.16320 0.11009 -0.13889
O18 -0.00681 -0.00148 0.00546
O19 0.01958 0.01209 0.00724
Se1 -0.00216 0.00020 -0.02524
Se2 -0.00074 0.00009 0.00242
Se3 0.00198 0.00913 0.00269
Ta1 -0.04094 -0.00965 0.01371
Ta2 0.02868 0.00861 0.02003
Ta3 -0.00575 -0.01715 -0.02987
Ta4 -0.06385 -0.05093 0.05199

O17 moved by 0.00668 0.01343 0.00000; energy -66994.403186
O1 -0.00258 0.00147 0.00131
O2 -0.00774 0.05864 -0.01694
O3 -0.00627 0.03100 0.02081
O4 -0.02495 0.01394 -0.01557
O5 0.01956 -0.02504 -0.00247
O6 -0.00124 0.00647 -0.00570
O7 0.00019 0.00328 0.00980
O8 0.00837 0.05489 -0.03326
O9 0.00940 -0.03365 -0.04428
O10 0.04949 0.02077 0.03303
O11 -0.00089 0.00196 -0.00173
O12 0.00130 0.00133 -0.00095
O13 0.01107 -0.00066 -0.04548
O14 0.01027 0.01151 0.00097
O15 0.00137 0.00153 -0.00337
O16 0.00130 -0.00147 0.00261
O17 -0.17698 -0.25182 0.17141
O18 0.00470 0.00306 -0.00628
O19 -0.02222 -0.02129 -0.01650
Se1 0.00019 -0.00172 0.03118
Se2 0.01078 -0.01091 -0.00350
Se3 0.00357 -0.01809 -0.01312
Ta1 0.01241 0.01802 0.02018
Ta2 -0.01340 -0.02927 -0.02211
Ta3 0.01078 0.02125 0.03847
Ta4 0.10149 0.14486 -0.09854

O17 moved by -0.00668 -0.01343 0.00000; energy -66994.403236
O1 0.00035 -0.00202 -0.00148
O2 0.00758 -0.05893 0.01828
O3 0.00592 -0.03122 -0.02060
O4 0.02457 -0.01379 0.01503
O5 -0.01828 0.02352 0.00289
O6 0.00188 -0.00281 0.00278
O7 0.00024 -0.00314 -0.00896
O8 -0.00945 -0.05316 0.03134
O9 -0.00903 0.03172 0.04137
O10 -0.04724 -0.02028 -0.03164
O11 0.00112 -0.00347 0.00202
O12 -0.00045 -0.00153 0.00038
O13 -0.01105 -0.00010 0.04586
O14 -0.00973 -0.01083 -0.00058
O15 -0.00368 -0.00334 0.00276
O16 -0.00261 0.00160 -0.00183
O17 0.16822 0.24135 -0.16344
O18 -0.00586 -0.00372 0.00719
O19 0.02257 0.02190 0.01742
Se1 0.00129 0.00231 -0.03031
Se2 -0.01215 0.00832 0.00336
Se3 -0.00164 0.01836 0.01330
Ta1 -0.01488 -0.01755 -0.01938
Ta2 0.01391 0.03175 0.02134
Ta3 -0.00873 -0.02190 -0.03809
Ta4 -0.09288 -0.13301 0.09094

O17 moved by 0.00028 0.00431 0.01436; energy -66994.403684
O1 -0.00213 -0.00081 -0.00051
O2 0.00520 -0.02958 -0.00312
O3 0.00159 0.00182 -0.00640
O4 0.02053 -0.02001 0.01417
O5 -0.03370 0.02806 0.00611
O6 0.00325 -0.00639 0.00654
O7 0.00170 0.00025 -0.01005
O8 -0.00405 -0.02903 0.02467
O9 -0.01466 0.00981 0.04226
O10 -0.02105 -0.00765 -0.02421
O11 0.00116 -0.00204 0.00428
O12 0.00184 0.00061 0.00006
O13 -0.00966 0.00522 0.04920
O14 -0.00856 -0.00656 -0.00112
O15 -0.00378 0.00246 0.01227
O16 -0.00029 -0.00024 0.00120
O17 0.10107 0.04984 -0.26328
O18 -0.00343 0.00050 0.00781
O19 0.03311 0.02612 0.06017
Se1 0.00083 -0.00781 -0.02763
Se2 -0.01390 0.01018 0.00039
Se3 0.00207 0.00635 -0.00025
Ta1 -0.06999 -0.03272 0.12332
Ta2 0.01684 0.00548 0.01922
Ta3 -0.01159 -0.02806 -0.05798
Ta4 0.00760 0.02423 0.02287

O17 moved by -0.00028 -0.00431 -0.01436; energy -66994.403727
O1 -0.00009 0.00022 0.00031
O2 -0.00524 0.02948 0.00381
O3 -0.00176 -0.00284 0.00602
O4 -0.02049 0.02021 -0.01451
O5 0.03378 -0.02873 -0.00546
O6 -0.00255 0.00994 -0.00930
O7 -0.00132 -0.00016 0.01076
O8 0.00266 0.02942 -0.02606
O9 0.01521 -0.01041 -0.04443
O10 0.02208 0.00766 0.02483
O11 -0.00095 0.00057 -0.00400
O12 -0.00101 -0.00083 -0.00064
O13 0.00958 -0.00574 -0.04804
O14 0.00879 0.00695 0.00138
O15 0.00132 -0.00433 -0.01275
O16 -0.00100 0.00036 -0.00040
O17 -0.09537 -0.04488 0.25270
O18 0.00236 -0.00105 -0.00700
O19 -0.03176 -0.02478 -0.05700
Se1 0.00073 0.00860 0.02789
Se2 0.01244 -0.01258 -0.00056
Se3 -0.00024 -0.00578 0.00079
Ta1 0.06321 0.02925 -0.11641
Ta2 -0.01555 -0.00305 -0.01933
Ta3 0.01312 0.02661 0.05717
Ta4 -0.00794 -0.02410 -0.01979

O18 moved by 0.01500 0.00000 -0.00001; energy -66994.403388
O1 0.01947 0.00703 0.00049
O2 -0.01445 0.02518 -0.00085
O3 0.00252 -0.00182 0.00054
O4 0.00112 0.00049 -0.00362
O5 0.04861 -0.03494 -0.01796
O6 -0.00649 0.03238 -0.02074
O7 0.01275 0.00205 -0.03531
O8 0.00058 0.00490 -0.00622
O9 0.00107 -0.02121 -0.03159
O10 -0.02754 -0.01142 -0.01901
O11 0.03166 -0.02343 0.01599
O12 0.00097 0.00033 -0.00032
O13 0.00239 0.00393 0.00723
O14 0.00334 -0.00129 0.00278
O15 0.05473 0.01610 -0.01640
O16 -0.00096 -0.00040 0.00016
O17 0.00642 0.00365 -0.00429
O18 -0.27134 -0.05922 0.16032
O19 0.04278 0.03416 0.03540
Se1 -0.01266 -0.01486 -0.00312
Se2 -0.00555 -0.01004 0.02134
Se3 -0.02297 0.01051 -0.02215
Ta1 -0.03716 -0.00235 -0.02161
Ta2 0.02489 0.00202 0.01326
Ta3 0.14036 0.03250 -0.08486
Ta4 0.00548 0.00578 0.03051

O18 moved by -0.01500 0.00000 0.00001; energy -66994.403342
O1 -0.02171 -0.00755 -0.00076
O2 0.01424 -0.02545 0.00199
O3 -0.00275 0.00107 -0.00063
O4 -0.00117 -0.00036 0.00321
O5 -0.04735 0.03331 0.01819
O6 0.00743 -0.02902 0.01795
O7 -0.01236 -0.00194 0.03641
O8 -0.00192 -0.00412 0.00470
O9 -0.00059 0.02057 0.02971
O10 0.02913 0.01173 0.02042
O11 -0.03197 0.02236 -0.01584
O12 -0.00014 -0.00055 -0.00026
O13 -0.00247 -0.00455 -0.00666
O14 -0.00285 0.00192 -0.00244
O15 -0.05801 -0.01809 0.01612
O16 -0.00032 0.00052 0.00064
O17 -0.00593 -0.00200 0.00370
O18 0.28266 0.06278 -0.16716
O19 -0.04285 -0.03398 -0.03426
Se1 0.01434 0.01569 0.00374
Se2 0.00431 0.00755 -0.02165
Se3 0.02485 -0.01027 0.02262
Ta1 0.03626 0.00358 0.01969
Ta2 -0.02316 0.00141 -0.01640
Ta3 -0.15102 -0.03800 0.09465
Ta4 -0.00667 -0.00659 -0.02775

O18 moved by 0.00668 0.01343 0.00000; energy -66994.404066
O1 0.01567 0.00633 -0.00155
O2 -0.01389 0.04740 -0.01720
O3 0.00189 -0.00195 -0.00103
O4 -0.00030 0.00082 -0.00337
O5 0.01840 -0.02086 -0.00120
O6 0.00094 0.03498 -0.02628
O7 0.01141 0.00360 -0.03451
O8 -0.00062 0.00617 -0.00632
O9 -0.00340 -0.01678 -0.01685
O10 -0.02021 -0.01244 -0.01151
O11 0.00759 -0.01209 0.00926
O12 0.00081 0.00017 -0.00024
O13 0.00087 0.00523 0.00656
O14 0.00242 0.00249 0.00184
O15 0.04103 0.01547 -0.01239
O16 -0.00077 -0.00020 0.00020
O17 0.00405 0.00500 -0.00225
O18 -0.17564 -0.11655 0.14104
O19 0.04450 0.02866 0.03074
Se1 -0.00502 -0.01341 -0.00229
Se2 -0.00423 -0.01175 0.02121
Se3 -0.01391 0.00232 -0.00832
Ta1 -0.02299 -0.02644 -0.02153
Ta2 0.02166 0.03098 -0.00954
Ta3 0.08571 0.04072 -0.05681
Ta4 0.00406 0.00213 0.02230

O18 moved by -0.00668 -0.01343 0.00000; energy -66994.404067
O1 -0.01771 -0.00685 0.00132
O2 0.01342 -0.04660 0.01776
O3 -0.00212 0.00120 0.00097
O4 0.00026 -0.00066 0.00292
O5 -0.01782 0.01965 0.00194
O6 -0.00030 -0.03164 0.02369
O7 -0.01107 -0.00342 0.03559
O8 -0.00074 -0.00532 0.00473
O9 0.00385 0.01595 0.01472
O10 0.02164 0.01273 0.01263
O11 -0.00711 0.01052 -0.00895
O12 0.00002 -0.00039 -0.00034
O13 -0.00097 -0.00580 -0.00589
O14 -0.00193 -0.00190 -0.00147
O15 -0.04359 -0.01745 0.01191
O16 -0.00051 0.00031 0.00060
O17 -0.00355 -0.00325 0.00163
O18 0.18019 0.11619 -0.14232
O19 -0.04475 -0.02823 -0.02937
Se1 0.00664 0.01400 0.00287
Se2 0.00287 0.00924 -0.02144
Se3 0.01564 -0.00191 0.00843
Ta1 0.02220 0.02705 0.01948
Ta2 -0.01978 -0.02883 0.00695
Ta3 -0.08966 -0.04167 0.06090
Ta4 -0.00515 -0.00292 -0.01929

O18 moved by 0.00028 0.00431 0.01436; energy -66994.403797
O1 -0.01271 -0.00449 -0.00585
O2 0.01113 -0.03789 0.00209
O3 -0.00083 -0.00025 0.00010
O4 -0.00050 0.00020 0.00396
O5 -0.03767 0.02383 0.00441
O6 0.00166 -0.03171 0.02064
O7 -0.01524 -0.00034 0.05363
O8 -0.00004 -0.00726 0.00699
O9 -0.01685 0.02421 0.04473
O10 0.03616 0.01523 0.05102
O11 -0.01549 0.01152 -0.01604
O12 0.00029 0.00002 -0.00123
O13 0.00117 -0.00194 -0.01040
O14 0.00036 0.00182 -0.00192
O15 -0.03749 -0.01146 0.01355
O16 -0.00096 0.00006 0.00061
O17 -0.00412 -0.00308 0.00863
O18 0.13219 0.04215 -0.24350
O19 -0.00941 -0.01200 -0.02490
Se1 0.00453 0.01503 0.00361
Se2 0.00203 0.00188 -0.02881
Se3 0.01075 -0.00510 0.01578
Ta1 0.01713 0.00554 0.01398
Ta2 -0.03703 -0.01843 0.09490
Ta3 -0.01702 0.00112 0.04119
Ta4 -0.01205 -0.00864 -0.04716

O18 moved by -0.00028 -0.00431 -0.01436; energy -66994.403750
O1 0.01067 0.00399 0.00584
O2 -0.01162 0.03867 -0.00091
O3 0.00057 -0.00043 -0.00008
O4 0.00041 -0.00001 -0.00449
O5 0.03908 -0.02553 -0.00359
O6 -0.00096 0.03560 -0.02371
O7 0.01580 0.00052 -0.05343
O8 -0.00133 0.00829 -0.00872
O9 0.01683 -0.02520 -0.04671
O10 -0.03546 -0.01527 -0.05138
O11 0.01613 -0.01322 0.01642
O12 0.00053 -0.00023 0.00065
O13 -0.00117 0.00141 0.01101
O14 0.00012 -0.00121 0.00232
O15 0.03537 0.00978 -0.01398
O16 -0.00033 0.00004 0.00019
O17 0.00447 0.00466 -0.00902
O18 -0.13561 -0.04550 0.25292
O19 0.01050 0.01314 0.02691
Se1 -0.00294 -0.01452 -0.00289
Se2 -0.00347 -0.00463 0.02891
Se3 -0.00914 0.00547 -0.01585
Ta1 -0.01847 -0.00494 -0.01648
Ta2 0.04313 0.02478 -0.10424
Ta3 0.01532 -0.00358 -0.04033
Ta4 0.01156 0.00792 0.05061

O19 moved by 0.01500 0.00000 -0.00001; energy -66994.403495
O1 0.00267 -0.00142 -0.00188
O2 -0.01585 0.03898 0.00112
O3 -0.00088 0.00166 0.00129
O4 0.00494 -0.00302 0.00296
O5 0.03965 -0.03046 0.00987
O6 0.00819 -0.01901 0.02810
O7 -0.00125 -0.00041 0.00945
O8 -0.00150 0.00309 -0.00348
O9 -0.00006 0.03687 0.04806
O10 0.00538 0.00335 0.00265
O11 -0.00961 0.01308 -0.00731
O12 -0.00028 -0.00048 -0.00037
O13 0.03504 0.01672 -0.03884
O14 0.02063 0.01542 -0.00444
O15 -0.01709 -0.00888 -0.00503
O16 -0.00009 -0.00005 0.00020
O17 -0.01888 -0.01441 0.03835
O18 0.04237 0.02843 -0.01922
O19 -0.25860 -0.12743 -0.12487
Se1 -0.00037 0.01521 0.01997
Se2 0.00034 0.01367 -0.01521
Se3 -0.00097 -0.01285 0.01030
Ta1 0.13432 0.04835 0.06679
Ta2 -0.01954 -0.00532 0.01763
Ta3 0.03544 -0.01189 -0.00962
Ta4 0.01600 0.00082 -0.02651

O19 moved by -0.01500 0.00000 0.00001; energy -66994.403442
O1 -0.00483 0.00088 0.00175
O2 0.01599 -0.03931 -0.00012
O3 0.00067 -0.00247 -0.00130
O4 -0.00500 0.00319 -0.00344
O5 -0.03963 0.02977 -0.00941
O6 -0.00760 0.02262 -0.03089
O7 0.00167 0.00050 -0.00877
O8 0.00018 -0.00214 0.00184
O9 0.00060 -0.03798 -0.05044
O10 -0.00404 -0.00308 -0.00187
O11 0.00993 -0.01508 0.00767
O12 0.00111 0.00027 -0.00020
O13 -0.03560 -0.01785 0.04031
O14 -0.02039 -0.01493 0.00486
O15 0.01510 0.00703 0.00414
O16 -0.00119 0.00016 0.00059
O17 0.01975 0.01636 -0.03929
O18 -0.04321 -0.02862 0.02033
O19 0.26804 0.13366 0.13122
Se1 0.00163 -0.01494 -0.01942
Se2 -0.00169 -0.01625 0.01528
Se3 0.00273 0.01349 -0.01034
Ta1 -0.14464 -0.05392 -0.07602
Ta2 0.02075 0.00768 -0.01805
Ta3 -0.03324 0.01264 0.01165
Ta4 -0.01709 -0.00165 0.02988

O19 moved by 0.00668 0.01343 0.00000; energy -66994.403201
O1 -0.00201 0.00401 -0.00183
O2 -0.01066 0.04416 0.00496
O3 -0.00227 0.00453 -0.00177
O4 0.00325 -0.00279 0.00319
O5 0.02643 -0.03372 0.00171
O6 0.00397 -0.02457 0.01648
O7 -0.00118 0.00017 0.00805
O8 -0.00154 0.00221 -0.00360
O9 -0.00303 0.04824 0.05829
O10 0.00548 0.00313 0.00328
O11 -0.01430 0.04516 -0.00633
O12 -0.00018 -0.00045 -0.00055
O13 0.04856 0.01186 -0.05020
O14 0.02330 0.02171 -0.00667
O15 -0.02837 -0.01378 0.01114
O16 -0.00018 -0.00007 0.00021
O17 -0.01865 -0.02226 0.04581
O18 0.04934 0.02582 -0.02472
O19 -0.23086 -0.21926 -0.17084
Se1 0.00626 0.02623 0.02408
Se2 0.00130 0.00942 -0.01143
Se3 0.01106 -0.02976 0.02322
Ta1 0.08458 0.06812 0.05607
Ta2 -0.01630 -0.01387 0.02042
Ta3 0.04741 0.04198 0.03351
Ta4 0.01859 0.00378 -0.03249

O19 moved by -0.00668 -0.01343 0.00000; energy -66994.403174
O1 -0.00024 -0.00454 0.00167
O2 0.01049 -0.04435 -0.00412
O3 0.00202 -0.00529 0.00169
O4 -0.00337 0.00298 -0.00367
O5 -0.02555 0.03291 -0.00081
O6 -0.00347 0.02807 -0.01962
O7 0.00160 -0.00007 -0.00737
O8 0.00023 -0.00127 0.00197
O9 0.00347 -0.04877 -0.06021
O10 -0.00407 -0.00288 -0.00239
O11 0.01430 -0.04614 0.00676
O12 0.00102 0.00025 -0.00003
O13 -0.04941 -0.01262 0.05181
O14 -0.02305 -0.02121 0.00707
O15 0.02628 0.01180 -0.01216
O16 -0.00111 0.00017 0.00060
O17 0.01942 0.02425 -0.04661
O18 -0.04978 -0.02612 0.02555
O19 0.23767 0.21953 0.17069
Se1 -0.00512 -0.02593 -0.02342
Se2 -0.00264 -0.01210 0.01147
Se3 -0.00911 0.03024 -0.02292
Ta1 -0.09499 -0.07183 -0.06497
Ta2 0.01727 0.01644 -0.02072
Ta3 -0.04225 -0.03888 -0.02584
Ta4 -0.01963 -0.00464 0.03556

O19 moved by 0.00028 0.00431 0.01436; energy -66994.402906
O1 -0.00047 0.00419 -0.00249
O2 -0.01032 0.04126 0.00303
O3 -0.00101 0.00038 0.00252
O4 0.00655 -0.00516 0.00614
O5 0.03155 -0.03146 0.00151
O6 0.01425 -0.02753 0.03115
O7 -0.00226 -0.00017 0.01307
O8 -0.00202 -0.00493 0.00302
O9 -0.00452 0.05415 0.07154
O10 0.00357 0.00079 0.00724
O11 -0.01261 0.03340 -0.01557
O12 -0.00025 -0.00047 -0.00063
O13 0.00536 -0.00814 -0.02874
O14 0.02461 0.02252 -0.00668
O15 -0.03594 -0.00073 0.03419
O16 -0.00020 0.00016 0.00063
O17 -0.00981 -0.01969 0.07235
O18 0.04355 0.02005 -0.03676
O19 -0.16557 -0.17885 -0.29930
Se1 0.01386 0.02492 0.00924
Se2 0.00003 0.01619 -0.01978
Se3 0.00807 -0.02215 0.02487
Ta1 0.03053 0.02587 0.06159
Ta2 -0.01491 -0.00855 0.01750
Ta3 0.05139 0.05155 0.10510
Ta4 0.02656 0.01245 -0.05480

O19 moved by -0.00028 -0.00431 -0.01436; energy -66994.402930
O1 -0.00182 -0.00473 0.00236
O2 0.01009 -0.04100 -0.00211
O3 0.00075 -0.00114 -0.00247
O4 -0.00664 0.00536 -0.00662
O5 -0.03048 0.03032 -0.00059
O6 -0.01331 0.03066 -0.03361
O7 0.00263 0.00026 -0.01218
O8 0.00068 0.00592 -0.00473
O9 0.00486 -0.05432 -0.07267
O10 -0.00204 -0.00048 -0.00626
O11 0.01274 -0.03486 0.01560
O12 0.00106 0.00024 0.00004
O13 -0.00463 0.00775 0.02866
O14 -0.02446 -0.02203 0.00701
O15 0.03266 -0.00110 -0.03404
O16 -0.00106 -0.00005 0.00017
O17 0.01006 0.02145 -0.07408
O18 -0.04429 -0.02062 0.03691
O19 0.16500 0.17286 0.29198
Se1 -0.01227 -0.02379 -0.00796
Se2 -0.00131 -0.01864 0.01959
Se3 -0.00618 0.02269 -0.02468
Ta1 -0.03795 -0.02893 -0.06647
Ta2 0.01574 0.01095 -0.01794
Ta3 -0.04213 -0.04314 -0.09337
Ta4 -0.02771 -0.01363 0.05742

Se1 moved by 0.01500 0.00000 -0.00001; energy -66994.401494
O1 0.00071 -0.00041 0.00048
O2 -0.00115 0.00097 -0.00233
O3 0.00144 -0.00141 0.00042
O4 -0.00403 -0.00634 0.00356
O5 0.00441 -0.00254 0.00091
O6 -0.01555 0.01210 -0.00572
O7 -0.00093 0.00124 0.00185
O8 0.09245 -0.07887 0.08418
O9 -0.00575 -0.00431 -0.00581
O10 0.00080 -0.00123 0.00600
O11 0.00089 -0.00968 0.00975
O12 0.00762 0.00219 -0.00477
O13 0.10356 -0.08781 -0.10400
O14 0.00496 -0.00134 0.00409
O15 0.26411 0.14854 0.01875
O16 -0.00604 -0.00480 0.00071
O17 0.00311 -0.00128 0.00035
O18 -0.01406 -0.00011 0.00464
O19 -0.00066 0.00731 0.01261
Se1 -0.53008 0.00588 0.02321
Se2 0.01617 -0.00778 0.00254
Se3 -0.00373 0.00588 -0.00668
Ta1 -0.00969 -0.00946 -0.00978
Ta2 -0.00174 -0.00262 -0.00160
Ta3 0.09526 0.01921 -0.02976
Ta4 -0.00207 0.01667 -0.00363

Se1 moved by -0.01500 0.00000 0.00001; energy -66994.401557
O1 -0.00294 -0.00015 -0.00066
O2 0.00101 -0.00084 0.00317
O3 -0.00171 0.00067 -0.00048
O4 0.00381 0.00662 -0.00419
O5 -0.00373 0.00138 -0.00034
O6 0.01617 -0.00852 0.00289
O7 0.00136 -0.00113 -0.00126
O8 -0.09421 0.07850 -0.08422
O9 0.00608 0.00317 0.00355
O10 0.00076 0.00151 -0.00502
O11 -0.00068 0.00812 -0.00940
O12 -0.00685 -0.00244 0.00427
O13 -0.10379 0.08564 0.10245
O14 -0.00448 0.00195 -0.00371
O15 -0.24918 -0.13488 -0.01798
O16 0.00485 0.00493 0.00001
O17 -0.00265 0.00286 -0.00092
O18 0.01293 -0.00052 -0.00357
O19 0.00135 -0.00638 -0.01061
Se1 0.51453 -0.01842 -0.02313
Se2 -0.01758 0.00491 -0.00235
Se3 0.00563 -0.00558 0.00688
Ta1 0.00809 0.00999 0.00788
Ta2 0.00275 0.00494 0.00113
Ta3 -0.09310 -0.01950 0.02897
Ta4 0.00157 -0.01683 0.00660

Se1 moved by 0.00668 0.01343 0.00000; energy -66994.401592
O1 -0.00201 -0.00100 0.00242
O2 0.00175 -0.00453 -0.00008
O3 -0.00281 0.00089 0.00729
O4 -0.01546 -0.00414 0.00005
O5 -0.00177 0.00529 0.00163
O6 -0.01125 0.02029 -0.00613
O7 0.00030 0.00167 0.00243
O8 -0.02903 0.08921 -0.07904
O9 -0.00504 -0.02597 -0.01722
O10 0.00642 -0.00178 0.00748
O11 0.00111 -0.01601 0.01418
O12 -0.00018 0.00250 0.00218
O13 -0.02809 0.12533 0.07565
O14 -0.00320 -0.00467 -0.00274
O15 0.22410 0.19397 0.03209
O16 -0.00411 0.00001 0.00380
O17 0.00165 -0.00221 -0.00712
O18 -0.02023 -0.00709 0.01840
O19 0.01331 0.02291 0.02288
Se1 -0.23642 -0.46179 -0.00872
Se2 0.00579 -0.01568 0.00578
Se3 0.00187 0.00783 -0.01168
Ta1 -0.02667 -0.02645 0.03261
Ta2 -0.00149 0.00477 -0.01491
Ta3 0.11678 0.03202 -0.05671
Ta4 0.01466 0.06465 -0.02456

Se1 moved by -0.00668 -0.01343 0.00000; energy -66994.401710
O1 -0.00019 0.00043 -0.00255
O2 -0.00194 0.00474 0.00092
O3 0.00252 -0.00161 -0.00728
O4 0.01550 0.00413 -0.00059
O5 0.00251 -0.00643 -0.00101
O6 0.01181 -0.01675 0.00335
O7 0.00017 -0.00159 -0.00179
O8 0.02970 -0.08977 0.08098
O9 0.00533 0.02498 0.01494
O10 -0.00490 0.00202 -0.00651
O11 -0.00095 0.01451 -0.01371
O12 0.00101 -0.00277 -0.00279
O13 0.03106 -0.12713 -0.07943
O14 0.00363 0.00523 0.00310
O15 -0.20139 -0.17776 -0.03130
O16 0.00284 0.00011 -0.00297
O17 -0.00121 0.00382 0.00641
O18 0.01913 0.00653 -0.01756
O19 -0.01280 -0.02192 -0.02085
Se1 0.20745 0.44694 0.00797
Se2 -0.00753 0.01330 -0.00582
Se3 -0.00003 -0.00744 0.01166
Ta1 0.02521 0.02680 -0.03420
Ta2 0.00237 -0.00247 0.01447
Ta3 -0.11433 -0.03289 0.05638
Ta4 -0.01500 -0.06498 0.02816

Se1 moved by 0.00028 0.00431 0.01436; energy -66994.401450
O1 -0.00230 -0.00207 -0.00206
O2 0.00430 -0.01318 -0.01042
O3 0.00471 -0.00623 -0.01360
O4 0.00816 0.00192 0.00200
O5 -0.01025 0.01420 -0.01414
O6 -0.00113 -0.00131 0.00540
O7 -0.00039 0.00265 -0.00730
O8 0.07452 -0.07480 0.15703
O9 0.00179 0.01083 0.01279
O10 -0.00843 -0.00256 -0.01273
O11 -0.00084 -0.01068 0.00333
O12 -0.00707 0.00374 0.00688
O13 -0.10365 0.19969 0.20903
O14 -0.01002 -0.00951 -0.01181
O15 0.04189 0.04984 0.04702
O16 -0.00190 0.00660 0.00668
O17 0.02468 0.02073 -0.03691
O18 -0.00836 -0.00356 0.00921
O19 0.02340 0.02274 0.00990
Se1 0.00968 -0.15320 -0.50668
Se2 0.00126 0.00203 -0.00412
Se3 0.00446 0.01770 0.01497
Ta1 -0.04187 -0.01408 0.12981
Ta2 0.01310 -0.00010 0.01809
Ta3 0.01255 -0.00272 -0.04975
Ta4 -0.02830 -0.05865 0.03734

Se1 moved by -0.00028 -0.00431 -0.01436; energy -66994.401322
O1 0.00011 0.00152 0.00187
O2 -0.00453 0.01346 0.01127
O3 -0.00494 0.00556 0.01350
O4 -0.00821 -0.00174 -0.00242
O5 0.01107 -0.01556 0.01494
O6 0.00196 0.00486 -0.00823
O7 0.00076 -0.00253 0.00815
O8 -0.07280 0.06782 -0.15207
O9 -0.00140 -0.01174 -0.01497
O10 0.00996 0.00288 0.01368
O11 0.00106 0.00942 -0.00314
O12 0.00765 -0.00374 -0.00720
O13 0.11407 -0.21991 -0.22992
O14 0.01051 0.01021 0.01222
O15 -0.04366 -0.05202 -0.04890
O16 0.00047 -0.00622 -0.00557
O17 -0.02442 -0.01927 0.03650
O18 0.00748 0.00311 -0.00860
O19 -0.02296 -0.02198 -0.00810
Se1 -0.02193 0.18158 0.52336
Se2 -0.00263 -0.00454 0.00389
Se3 -0.00269 -0.01757 -0.01462
Ta1 0.04121 0.01450 -0.13289
Ta2 -0.01225 0.00248 -0.01846
Ta3 -0.01147 0.00141 0.05016
Ta4 0.02757 0.05804 -0.03447

Se2 moved by 0.01500 0.00000 -0.00001; energy -66994.401544
O1 0.00760 0.00168 0.00655
O2 -0.00353 0.00579 0.00166
O3 0.00290 -0.00753 -0.00992
O4 0.34171 -0.06583 0.01678
O5 0.00592 -0.00828 0.00323
O6 0.05966 0.08118 -0.03218
O7 0.04089 -0.00829 -0.00220
O8 -0.02300 -0.00499 -0.00104
O9 -0.01472 0.01095 0.00882
O10 -0.02313 -0.00660 -0.00990
O11 0.00137 -0.00075 0.00297
O12 0.00101 0.00081 -0.00030
O13 -0.00374 0.00125 -0.00205
O14 0.00046 -0.00161 0.00042
O15 -0.00263 0.00491 -0.00028
O16 -0.00117 -0.00112 0.00088
O17 0.00019 0.01369 -0.01796
O18 -0.00553 -0.00180 0.00396
O19 0.00121 0.00210 0.00101
Se1 0.01776 -0.00038 0.00203
Se2 -0.52520 0.00606 0.00680
Se3 -0.01288 0.00665 -0.00194
Ta1 -0.00559 -0.00412 0.01146
Ta2 0.01802 0.01442 -0.03972
Ta3 0.00911 -0.01915 -0.00112
Ta4 0.11332 -0.01902 0.05200

Se2 moved by -0.01500 0.00000 0.00001; energy -66994.401742
O1 -0.00967 -0.00223 -0.00665
O2 0.00317 -0.00532 -0.00070
O3 -0.00309 0.00670 0.00960
O4 -0.30791 0.05494 -0.01501
O5 -0.00502 0.00684 -0.00247
O6 -0.05955 -0.07705 0.02913
O7 -0.03982 0.00764 0.00223
O8 0.02188 0.00581 -0.00049
O9 0.01502 -0.01172 -0.01095
O10 0.02441 0.00683 0.01059
O11 -0.00120 -0.00061 -0.00267
O12 -0.00024 -0.00106 -0.00029
O13 0.00361 -0.00179 0.00294
O14 0.00007 0.00221 -0.00007
O15 -0.00015 -0.00684 -0.00012
O16 -0.00007 0.00131 -0.00012
O17 0.00015 -0.01191 0.01722
O18 0.00435 0.00123 -0.00292
O19 -0.00083 -0.00130 0.00066
Se1 -0.01600 0.00156 -0.00196
Se2 0.48844 0.00322 -0.00806
Se3 0.01444 -0.00621 0.00233
Ta1 0.00458 0.00492 -0.01372
Ta2 -0.01641 -0.01175 0.03861
Ta3 -0.00667 0.01726 0.00100
Ta4 -0.11351 0.01735 -0.04815

Se2 moved by 0.00668 0.01343 0.00000; energy -66994.402005
O1 0.00481 0.00105 0.00392
O2 -0.00150 0.00042 0.00201
O3 -0.00030 -0.00023 0.00056
O4 0.11222 0.01691 0.01791
O5 0.00111 -0.00104 0.00230
O6 0.10362 0.23327 -0.08148
O7 0.01551 0.09079 0.12624
O8 -0.00364 0.01024 -0.00313
O9 -0.00412 -0.01653 -0.01400
O10 0.00122 0.00446 0.00658
O11 0.00815 -0.00904 0.00676
O12 0.00260 0.00023 -0.00001
O13 -0.00104 0.00288 -0.00230
O14 0.00108 0.00044 0.00195
O15 0.01521 -0.00303 -0.00108
O16 -0.00182 0.00321 -0.00103
O17 -0.00102 -0.00254 0.00531
O18 -0.01067 -0.00757 0.00728
O19 0.01421 0.00527 0.01586
Se1 0.00275 -0.01191 0.00785
Se2 -0.22686 -0.40098 -0.02546
Se3 -0.00622 0.00069 -0.00331
Ta1 -0.00932 -0.00533 -0.00933
Ta2 0.00667 0.00319 -0.02108
Ta3 -0.02392 0.07463 -0.03688
Ta4 0.00126 0.01054 -0.00548

Se2 moved by -0.00668 -0.01343 0.00000; energy -66994.402139
O1 -0.00697 -0.00158 -0.00405
O2 0.00117 0.00001 -0.00100
O3 0.00008 -0.00044 -0.00059
O4 -0.11285 -0.01714 -0.01828
O5 -0.00027 -0.00035 -0.00156
O6 -0.09818 -0.21073 0.06730
O7 -0.01591 -0.09137 -0.12375
O8 0.00226 -0.00930 0.00148
O9 0.00466 0.01521 0.01163
O10 0.00031 -0.00419 -0.00568
O11 -0.00791 0.00758 -0.00650
O12 -0.00177 -0.00036 -0.00061
O13 0.00092 -0.00335 0.00297
O14 -0.00058 0.00022 -0.00166
O15 -0.01750 0.00115 0.00061
O16 0.00056 -0.00327 0.00192
O17 0.00138 0.00408 -0.00575
O18 0.00948 0.00694 -0.00612
O19 -0.01350 -0.00443 -0.01387
Se1 -0.00093 0.01228 -0.00728
Se2 0.22222 0.37983 0.03593
Se3 0.00802 -0.00050 0.00365
Ta1 0.00820 0.00596 0.00703
Ta2 -0.00529 -0.00053 0.01991
Ta3 0.02527 -0.07464 0.03575
Ta4 -0.00290 -0.01107 0.00849

Se2 moved by 0.00028 0.00431 0.01436; energy -66994.401256
O1 -0.00327 -0.00452 -0.00947
O2 0.00857 -0.01377 -0.01096
O3 -0.00460 -0.00146 -0.00564
O4 0.03278 0.00955 0.05028
O5 -0.00978 0.01494 -0.01360
O6 -0.01115 0.01562 0.02895
O7 -0.01102 0.17958 0.38659
O8 0.00349 0.00099 0.00695
O9 -0.00468 0.00943 0.00897
O10 0.02883 0.01343 0.00962
O11 -0.00246 0.00428 -0.00857
O12 0.00116 0.00104 -0.00008
O13 -0.00210 0.00183 -0.00659
O14 0.00124 -0.00014 -0.00301
O15 -0.00404 -0.00118 0.00033
O16 -0.00159 -0.00281 0.00109
O17 -0.00256 -0.00442 0.00508
O18 0.01749 0.01021 -0.03098
O19 -0.01006 -0.00326 -0.01234
Se1 0.00160 0.00163 -0.00301
Se2 0.00134 -0.17174 -0.53900
Se3 0.00231 0.00591 0.02542
Ta1 0.01101 0.00166 0.01481
Ta2 -0.04003 -0.01862 0.10847
Ta3 0.01237 -0.04456 0.03364
Ta4 -0.01486 -0.00361 -0.03696

Se2 moved by -0.00028 -0.00431 -0.01436; energy -66994.401489
O1 0.00089 0.00396 0.00909
O2 -0.00877 0.01411 0.01180
O3 0.00416 0.00079 0.00556
O4 -0.03437 -0.00875 -0.05018
O5 0.01054 -0.01607 0.01409
O6 0.01139 -0.01135 -0.03155
O7 0.00543 -0.16401 -0.34641
O8 -0.00467 -0.00005 -0.00847
O9 0.00502 -0.01037 -0.01112
O10 -0.02677 -0.01282 -0.00860
O11 0.00247 -0.00553 0.00865
O12 -0.00038 -0.00127 -0.00049
O13 0.00212 -0.00241 0.00708
O14 -0.00083 0.00071 0.00334
O15 0.00155 -0.00066 -0.00086
O16 0.00034 0.00295 -0.00035
O17 0.00290 0.00589 -0.00538
O18 -0.01841 -0.01065 0.03164
O19 0.01052 0.00402 0.01397
Se1 -0.00007 -0.00093 0.00375
Se2 0.00568 0.15263 0.49769
Se3 0.00004 -0.00555 -0.02479
Ta1 -0.01192 -0.00094 -0.01695
Ta2 0.04017 0.02062 -0.10737
Ta3 -0.01032 0.04279 -0.03328
Ta4 0.01328 0.00292 0.03911

Se3 moved by 0.01500 0.00000 -0.00001; energy -66994.399368
O1 0.40070 -0.04646 -0.06762
O2 -0.03593 0.00801 0.00235
O3 0.07088 -0.06713 -0.09162
O4 0.01030 0.00020 0.00616
O5 0.00616 -0.03330 -0.00304
O6 -0.00041 0.01358 -0.00597
O7 0.00287 -0.00537 -0.01774
O8 -0.00092 0.00428 -0.00253
O9 -0.00184 -0.00082 -0.00555
O10 -0.01996 -0.00818 -0.01623
O11 0.10420 -0.04610 0.13155
O12 -0.00220 -0.00211 0.00073
O13 -0.00240 -0.00503 -0.00282
O14 0.10978 0.13790 -0.02095
O15 0.00209 0.00346 -0.00441
O16 0.00143 0.00141 0.00050
O17 -0.00092 0.00416 0.00001
O18 -0.02443 -0.00485 0.01261
O19 -0.00161 0.01250 0.00463
Se1 -0.00388 0.00375 0.00315
Se2 -0.01426 -0.00245 0.00164
Se3 -0.80222 0.00131 0.02686
Ta1 0.02375 0.04401 -0.00558
Ta2 0.12424 0.05317 0.03595
Ta3 0.03999 -0.04910 0.02465
Ta4 0.01458 -0.01681 -0.00674

Se3 moved by -0.01500 0.00000 0.00001; energy -66994.399074
O1 -0.45100 0.04902 0.07506
O2 0.03493 -0.00781 -0.00140
O3 -0.07302 0.06605 0.09102
O4 -0.01047 -0.00005 -0.00668
O5 -0.00530 0.03246 0.00380
O6 0.00106 -0.01011 0.00320
O7 -0.00245 0.00563 0.01891
O8 -0.00038 -0.00340 0.00090
O9 0.00220 -0.00019 0.00334
O10 0.02142 0.00851 0.01708
O11 -0.10405 0.04211 -0.12575
O12 0.00302 0.00188 -0.00128
O13 0.00244 0.00442 0.00334
O14 -0.11084 -0.13362 0.02084
O15 -0.00458 -0.00540 0.00393
O16 -0.00270 -0.00129 0.00028
O17 0.00124 -0.00275 -0.00037
O18 0.02336 0.00437 -0.01184
O19 0.00209 -0.01185 -0.00299
Se1 0.00547 -0.00303 -0.00246
Se2 0.01306 -0.00014 -0.00193
Se3 0.85735 -0.00567 -0.03932
Ta1 -0.02491 -0.04255 0.00336
Ta2 -0.12355 -0.05133 -0.03621
Ta3 -0.03864 0.04843 -0.02487
Ta4 -0.01576 0.01634 0.01003

Se3 moved by 0.00668 0.01343 0.00000; energy -66994.398781
O1 0.17786 0.04175 -0.02233
O2 -0.03124 0.01988 0.00202
O3 -0.02259 0.15164 0.15216
O4 -0.00042 -0.00154 -0.00375
O5 -0.00449 -0.03175 -0.00162
O6 0.00280 0.00547 -0.00454
O7 -0.00338 -0.00105 -0.00675
O8 0.00271 0.00776 -0.01300
O9 0.00356 -0.00397 0.00072
O10 0.00872 -0.00566 0.00105
O11 -0.00301 0.06870 -0.05404
O12 -0.00452 -0.00249 -0.00185
O13 -0.00795 -0.00697 -0.02060
O14 0.14474 0.45405 -0.05601
O15 -0.00487 -0.00493 -0.00031
O16 0.00327 0.00138 0.00230
O17 -0.00832 -0.01190 0.00997
O18 -0.00182 -0.00488 0.00147
O19 -0.01237 -0.01828 -0.01092
Se1 0.00385 0.00696 0.01655
Se2 -0.00097 -0.00409 0.00663
Se3 -0.37308 -0.81734 -0.02232
Ta1 0.09815 0.08890 0.00544
Ta2 0.05918 0.01138 0.00666
Ta3 -0.01045 0.02476 -0.01312
Ta4 -0.01536 0.03223 0.02616

Se3 moved by -0.00668 -0.01343 0.00000; energy -66994.399029
O1 -0.18489 -0.03941 0.02294
O2 0.03048 -0.01938 -0.00109
O3 0.02582 -0.15404 -0.15907
O4 0.00031 0.00168 0.00326
O5 0.00565 0.03109 0.00245
O6 -0.00212 -0.00189 0.00171
O7 0.00376 0.00113 0.00763
O8 -0.00399 -0.00679 0.01126
O9 -0.00316 0.00291 -0.00300
O10 -0.00703 0.00595 -0.00008
O11 0.00321 -0.06871 0.05334
O12 0.00525 0.00213 0.00149
O13 0.00778 0.00628 0.02101
O14 -0.12801 -0.40628 0.04888
O15 0.00239 0.00303 -0.00022
O16 -0.00440 -0.00115 -0.00162
O17 0.00861 0.01353 -0.01040
O18 0.00087 0.00425 -0.00069
O19 0.01287 0.01913 0.01266
Se1 -0.00226 -0.00623 -0.01566
Se2 -0.00033 0.00148 -0.00682
Se3 0.36001 0.76581 0.03703
Ta1 -0.09853 -0.08811 -0.00788
Ta2 -0.05866 -0.00856 -0.00714
Ta3 0.01216 -0.02533 0.01280
Ta4 0.01420 -0.03252 -0.02282

Se3 moved by 0.00028 0.00431 0.01436; energy -66994.398668
O1 -0.04488 0.03005 0.07261
O2 0.00339 0.00386 0.00853
O3 -0.08888 0.24268 0.37243
O4 -0.00706 -0.00156 -0.01905
O5 -0.00597 -0.00411 0.00744
O6 -0.00082 0.02306 -0.01793
O7 -0.00817 -0.00297 -0.00701
O8 0.00412 0.01187 -0.02206
O9 0.00346 -0.01750 -0.03203
O10 0.02479 -0.00049 0.01001
O11 0.09815 -0.06224 0.28535
O12 -0.00094 -0.00248 0.00225
O13 -0.00035 -0.00776 -0.00265
O14 0.01471 0.07112 0.04819
O15 0.00835 0.00896 -0.01030
O16 0.00161 -0.00042 0.00165
O17 -0.00484 -0.01672 0.00645
O18 -0.01940 0.00055 0.01493
O19 0.00635 0.01272 0.01530
Se1 -0.00409 -0.00716 0.02288
Se2 -0.00118 -0.00470 0.02777
Se3 0.00501 -0.28022 -0.85422
Ta1 0.00908 0.01951 -0.03158
Ta2 0.00136 -0.01045 -0.04381
Ta3 0.04548 -0.07218 0.05102
Ta4 -0.03930 0.06662 0.09379

Se3 moved by -0.00028 -0.00431 -0.01436; energy -66994.398505
O1 0.04447 -0.03109 -0.07386
O2 -0.00369 -0.00361 -0.00766
O3 0.10181 -0.27329 -0.41015
O4 0.00691 0.00175 0.01838
O5 0.00687 0.00290 -0.00685
O6 0.00156 -0.01979 0.01527
O7 0.00879 0.00315 0.00783
O8 -0.00544 -0.01086 0.02040
O9 -0.00304 0.01632 0.02954
O10 -0.02320 0.00082 -0.00915
O11 -0.08736 0.04952 -0.26642
O12 0.00171 0.00216 -0.00280
O13 0.00021 0.00707 0.00327
O14 -0.01465 -0.07244 -0.04859
O15 -0.01092 -0.01085 0.00983
O16 -0.00284 0.00059 -0.00088
O17 0.00510 0.01818 -0.00687
O18 0.01839 -0.00109 -0.01417
O19 -0.00580 -0.01176 -0.01350
Se1 0.00576 0.00796 -0.02217
Se2 -0.00030 0.00221 -0.02801
Se3 -0.02817 0.32382 0.87491
Ta1 -0.01016 -0.01903 0.02901
Ta2 -0.00043 0.01285 0.04376
Ta3 -0.04370 0.07146 -0.05129
Ta4 0.03812 -0.06696 -0.08988

Ta1 moved by 0.01500 0.00000 -0.00001; energy -66994.402120
O1 -0.02588 -0.00424 0.00319
O2 0.02023 0.00989 0.00671
O3 0.00722 -0.03148 -0.01607
O4 0.00475 -0.00532 0.00376
O5 0.05024 -0.06028 -0.00092
O6 -0.00659 0.01411 -0.01762
O7 -0.00232 0.00507 -0.01287
O8 -0.00104 -0.01265 0.01162
O9 -0.00160 -0.01363 -0.01193
O10 -0.02625 -0.00765 -0.01540
O11 0.01225 -0.04351 0.01891
O12 0.00416 0.00176 0.00082
O13 0.00434 0.01281 0.01789
O14 0.02626 -0.02355 0.00752
O15 0.02071 0.00400 -0.01048
O16 -0.00269 -0.00067 0.00004
O17 0.04043 -0.00351 -0.07041
O18 -0.03731 -0.00743 0.02193
O19 0.14541 0.03488 0.02855
Se1 -0.00822 -0.02412 -0.03554
Se2 -0.00577 -0.00852 0.01425
Se3 0.02486 0.09712 -0.01952
Ta1 -0.44314 0.00422 -0.01001
Ta2 0.11719 -0.09251 0.01396
Ta3 0.04973 0.08831 0.08951
Ta4 0.03302 0.06690 -0.01792

Ta1 moved by -0.01500 0.00000 0.00001; energy -66994.402155
O1 0.02367 0.00400 -0.00324
O2 -0.01908 -0.01115 -0.00568
O3 -0.00752 0.03111 0.01631
O4 -0.00484 0.00558 -0.00428
O5 -0.05171 0.06539 0.00138
O6 0.00730 -0.01051 0.01473
O7 0.00284 -0.00500 0.01345
O8 -0.00029 0.01346 -0.01327
O9 0.00194 0.01271 0.00981
O10 0.02768 0.00777 0.01624
O11 -0.01218 0.04246 -0.01892
O12 -0.00342 -0.00203 -0.00139
O13 -0.00440 -0.01305 -0.01871
O14 -0.03061 0.02253 -0.00752
O15 -0.02303 -0.00585 0.00983
O16 0.00152 0.00083 0.00082
O17 -0.04034 0.00625 0.06733
O18 0.03606 0.00651 -0.02085
O19 -0.13352 -0.02688 -0.01903
Se1 0.00958 0.02502 0.03625
Se2 0.00440 0.00597 -0.01422
Se3 -0.02381 -0.09837 0.01994
Ta1 0.43842 -0.01592 0.00384
Ta2 -0.11716 0.09640 -0.01468
Ta3 -0.04738 -0.08919 -0.08909
Ta4 -0.03412 -0.06801 0.02091

Ta1 moved by 0.00668 0.01343 0.00000; energy -66994.401865
O1 -0.01158 -0.01903 0.00144
O2 0.02990 0.06315 0.02140
O3 -0.00054 -0.03173 -0.01355
O4 0.00512 -0.00554 0.00325
O5 0.02919 0.02617 0.01666
O6 -0.00607 0.01397 -0.01655
O7 0.00689 -0.00747 -0.00994
O8 -0.00336 -0.01575 0.01225
O9 -0.00247 -0.01245 -0.01002
O10 -0.01782 -0.01778 -0.01427
O11 0.01021 -0.04081 0.01719
O12 0.00465 0.00184 0.00011
O13 -0.00112 0.03147 0.00596
O14 -0.00265 -0.01998 0.00617
O15 0.02388 0.00850 -0.01131
O16 -0.00365 -0.00097 0.00084
O17 0.02710 0.01188 -0.06529
O18 -0.01975 -0.02874 0.02263
O19 0.11359 0.06400 0.02552
Se1 -0.01196 -0.03277 -0.02225
Se2 -0.00701 -0.00812 0.00872
Se3 0.04968 0.11252 -0.01206
Ta1 -0.19261 -0.43716 -0.02605
Ta2 -0.11377 0.19390 -0.00498
Ta3 0.05227 0.08622 0.09101
Ta4 0.04189 0.06468 -0.02693

Ta1 moved by -0.00668 -0.01343 0.00000; energy -66994.401862
O1 0.00931 0.01867 -0.00155
O2 -0.02678 -0.07282 -0.02254
O3 0.00042 0.03110 0.01370
O4 -0.00517 0.00578 -0.00374
O5 -0.03198 -0.02262 -0.01615
O6 0.00676 -0.01037 0.01369
O7 -0.00651 0.00771 0.01055
O8 0.00207 0.01661 -0.01381
O9 0.00283 0.01153 0.00779
O10 0.01901 0.01817 0.01506
O11 -0.01002 0.03962 -0.01711
O12 -0.00390 -0.00211 -0.00065
O13 0.00145 -0.03251 -0.00641
O14 0.00089 0.01978 -0.00610
O15 -0.02636 -0.01037 0.01075
O16 0.00248 0.00113 -0.00004
O17 -0.02600 -0.01083 0.06237
O18 0.01823 0.02832 -0.02158
O19 -0.10227 -0.05790 -0.01684
Se1 0.01339 0.03370 0.02272
Se2 0.00561 0.00560 -0.00872
Se3 -0.04948 -0.11301 0.01254
Ta1 0.18199 0.44280 0.02235
Ta2 0.11701 -0.19437 0.00443
Ta3 -0.04990 -0.08735 -0.09071
Ta4 -0.04307 -0.06623 0.02998

Ta1 moved by 0.00028 0.00431 0.01436; energy -66994.401857
O1 -0.00373 -0.00763 0.00424
O2 0.00936 0.04974 0.03300
O3 -0.00405 0.00606 0.01033
O4 -0.01528 0.01386 -0.01724
O5 0.02943 -0.00842 0.03874
O6 -0.00571 0.01775 -0.01866
O7 0.00420 -0.00477 -0.00737
O8 0.00031 0.04048 -0.04206
O9 0.00652 -0.02754 -0.05126
O10 0.01874 0.00752 0.00994
O11 0.00883 -0.01941 0.01438
O12 0.00107 -0.00169 0.00057
O13 0.00364 -0.03914 0.04647
O14 -0.01296 -0.01200 0.02132
O15 -0.01914 -0.02198 -0.01796
O16 0.00073 0.00032 -0.00245
O17 -0.00669 0.03447 0.09415
O18 -0.02205 -0.02071 0.02432
O19 0.08921 0.04844 0.05900
Se1 -0.01102 0.03293 0.11801
Se2 0.00997 -0.01730 0.02116
Se3 0.00947 0.03387 -0.03450
Ta1 -0.01870 -0.16559 -0.44839
Ta2 -0.06250 0.09103 -0.03579
Ta3 0.07595 0.07991 0.08181
Ta4 -0.08560 -0.11019 0.09820

Ta1 moved by -0.00028 -0.00431 -0.01436; energy -66994.401892
O1 0.00127 0.00701 -0.00433
O2 -0.00874 -0.05119 -0.03112
O3 0.00391 -0.00704 -0.01059
O4 0.01526 -0.01373 0.01674
O5 -0.02817 0.00703 -0.03775
O6 0.00637 -0.01418 0.01583
O7 -0.00379 0.00495 0.00776
O8 -0.00155 -0.03933 0.04041
O9 -0.00618 0.02633 0.04881
O10 -0.01752 -0.00729 -0.00928
O11 -0.00851 0.01769 -0.01382
O12 -0.00033 0.00145 -0.00114
O13 -0.00509 0.03577 -0.03901
O14 0.01298 0.01197 -0.02130
O15 0.01644 0.01994 0.01754
O16 -0.00184 -0.00022 0.00329
O17 0.01273 -0.02938 -0.10564
O18 0.02056 0.02005 -0.02304
O19 -0.08213 -0.04437 -0.05562
Se1 0.01169 -0.03173 -0.11553
Se2 -0.01137 0.01480 -0.02104
Se3 -0.00771 -0.03273 0.03447
Ta1 0.00548 0.16404 0.44590
Ta2 0.06464 -0.08939 0.03567
Ta3 -0.07330 -0.08039 -0.08236
Ta4 0.08488 0.10995 -0.09485

Ta2 moved by 0.01500 0.00000 -0.00001; energy -66994.402049
O1 -0.00722 0.01336 0.00993
O2 0.04502 0.01099 0.01811
O3 -0.02953 0.01716 0.01843
O4 -0.03114 0.00939 -0.00630
O5 0.04437 -0.00677 0.01306
O6 -0.00031 -0.02232 0.01420
O7 0.01700 0.01350 0.01191
O8 -0.00229 0.01023 -0.00990
O9 -0.00295 -0.00840 -0.01175
O10 0.08046 0.07425 0.04443
O11 -0.02845 0.01554 -0.01491
O12 0.00282 0.00172 -0.00176
O13 -0.00503 0.00597 -0.00552
O14 -0.02252 -0.00077 0.00286
O15 -0.00722 -0.00094 0.00054
O16 -0.00313 -0.00186 0.00113
O17 -0.02800 -0.00026 0.01754
O18 0.02333 0.01045 -0.04413
O19 -0.01986 -0.00819 -0.01208
Se1 -0.00148 -0.00070 0.01387
Se2 0.01651 -0.00324 -0.04203
Se3 0.12564 0.00483 -0.00234
Ta1 0.11724 -0.18824 -0.01368
Ta2 -0.45298 0.02563 -0.03535
Ta3 0.06143 0.02787 -0.02566
Ta4 0.10828 0.00084 0.05936

Ta2 moved by -0.01500 0.00000 0.00001; energy -66994.402031
O1 0.00633 -0.01235 -0.00909
O2 -0.04821 -0.00480 -0.01706
O3 0.02911 -0.01789 -0.01832
O4 0.03091 -0.00912 0.00580
O5 -0.03843 -0.00062 -0.01096
O6 0.00101 0.02579 -0.01694
O7 -0.01663 -0.01331 -0.01068
O8 0.00099 -0.00929 0.00835
O9 0.00323 0.00737 0.00942
O10 -0.08573 -0.08050 -0.05079
O11 0.02835 -0.01685 0.01498
O12 -0.00202 -0.00194 0.00117
O13 0.00489 -0.00649 0.00629
O14 0.02277 0.00140 -0.00256
O15 0.00481 -0.00087 -0.00107
O16 0.00187 0.00200 -0.00031
O17 0.02828 0.00219 -0.01810
O18 -0.02468 -0.01194 0.04724
O19 0.02046 0.00928 0.01391
Se1 0.00300 0.00136 -0.01328
Se2 -0.01792 0.00052 0.04137
Se3 -0.12211 -0.00349 0.00310
Ta1 -0.11707 0.18613 0.01134
Ta2 0.45452 -0.01540 0.03715
Ta3 -0.05906 -0.02909 0.02544
Ta4 -0.10867 -0.00204 -0.05642

Ta2 moved by 0.00668 0.01343 0.00000; energy -66994.402208
O1 -0.00813 0.03506 0.01853
O2 -0.04162 0.06105 -0.00038
O3 -0.02593 0.02369 0.01972
O4 -0.03685 0.01274 -0.00666
O5 0.02020 -0.00043 0.00817
O6 -0.00052 -0.02256 0.01407
O7 0.01216 0.02756 0.01107
O8 0.00061 0.01390 -0.00881
O9 -0.00370 -0.00922 -0.01449
O10 0.06679 0.11829 0.05058
O11 -0.03131 0.01962 -0.01868
O12 0.00307 0.00262 -0.00118
O13 0.00458 -0.00987 -0.00968
O14 -0.01617 -0.01809 0.00295
O15 -0.00789 -0.00287 0.00166
O16 -0.00351 -0.00169 0.00126
O17 -0.01903 -0.02689 0.01990
O18 0.00981 0.03455 -0.04780
O19 -0.01443 -0.01573 -0.01020
Se1 -0.00360 0.00520 0.00356
Se2 0.01872 -0.00620 -0.03631
Se3 0.10391 -0.01125 -0.00880
Ta1 -0.03337 0.15368 0.00844
Ta2 -0.17746 -0.39369 -0.04363
Ta3 0.06456 0.01795 -0.02258
Ta4 0.11910 -0.00736 0.06927

Ta2 moved by -0.00668 -0.01343 0.00000; energy -66994.402136
O1 0.00868 -0.03282 -0.01691
O2 0.03726 -0.05703 0.00140
O3 0.02552 -0.02424 -0.01956
O4 0.03653 -0.01246 0.00613
O5 -0.01867 -0.00238 -0.00764
O6 0.00125 0.02602 -0.01681
O7 -0.01192 -0.02716 -0.00984
O8 -0.00190 -0.01301 0.00730
O9 0.00402 0.00813 0.01215
O10 -0.07607 -0.12581 -0.05992
O11 0.03117 -0.02088 0.01875
O12 -0.00228 -0.00286 0.00058
O13 -0.00463 0.00920 0.01038
O14 0.01622 0.01879 -0.00265
O15 0.00545 0.00104 -0.00215
O16 0.00224 0.00182 -0.00046
O17 0.01963 0.02846 -0.02050
O18 -0.01211 -0.03498 0.05109
O19 0.01519 0.01657 0.01203
Se1 0.00517 -0.00449 -0.00307
Se2 -0.02002 0.00342 0.03561
Se3 -0.10004 0.01164 0.00926
Ta1 0.03135 -0.15196 -0.01068
Ta2 0.19037 0.39767 0.04951
Ta3 -0.06243 -0.01906 0.02230
Ta4 -0.11998 0.00640 -0.06633

Ta2 moved by 0.00028 0.00431 0.01436; energy -66994.402171
O1 -0.02139 0.01292 0.02353
O2 -0.02885 0.04547 0.02151
O3 -0.01673 0.02219 0.02833
O4 0.01717 -0.00416 -0.00721
O5 0.02447 -0.01333 0.02967
O6 -0.00072 0.05760 -0.04410
O7 -0.00515 -0.01827 -0.01260
O8 -0.00662 0.02035 -0.01846
O9 0.00668 -0.03097 -0.05045
O10 0.05766 0.09820 0.08503
O11 -0.00071 0.00063 -0.00134
O12 -0.00002 0.00013 -0.00007
O13 0.00551 -0.00499 -0.01040
O14 -0.01433 -0.00982 0.00651
O15 0.01982 0.00690 -0.01157
O16 -0.00017 -0.00019 0.00034
O17 -0.02185 -0.02136 0.02758
O18 0.01173 -0.00832 0.09947
O19 0.01525 0.00990 0.01234
Se1 -0.00163 -0.01303 0.02236
Se2 -0.03378 -0.00585 0.10257
Se3 0.05274 -0.01376 -0.04388
Ta1 -0.01208 0.06065 -0.02908
Ta2 -0.03002 -0.15628 -0.40761
Ta3 -0.09886 -0.05372 0.11209
Ta4 0.08187 0.01911 0.06541

Ta2 moved by -0.00028 -0.00431 -0.01436; energy -66994.402147
O1 0.02017 -0.01267 -0.02292
O2 0.02820 -0.04545 -0.02169
O3 0.01659 -0.02306 -0.02858
O4 -0.01746 0.00437 0.00667
O5 -0.02514 0.01254 -0.02988
O6 0.00149 -0.05400 0.04116
O7 0.00731 0.01974 0.00980
O8 0.00543 -0.01956 0.01702
O9 -0.00622 0.02996 0.04816
O10 -0.06513 -0.10497 -0.08952
O11 0.00106 -0.00221 0.00174
O12 0.00082 -0.00037 -0.00049
O13 -0.00558 0.00441 0.01130
O14 0.01474 0.01049 -0.00620
O15 -0.02229 -0.00877 0.01114
O16 -0.00109 0.00035 0.00045
O17 0.02250 0.02318 -0.02839
O18 -0.01772 0.00404 -0.08831
O19 -0.01444 -0.00891 -0.01042
Se1 0.00322 0.01374 -0.02203
Se2 0.03296 0.00330 -0.10397
Se3 -0.05098 0.01425 0.04427
Ta1 0.01039 -0.06018 0.02656
Ta2 0.04498 0.16749 0.40832
Ta3 0.09970 0.05236 -0.11211
Ta4 -0.08354 -0.02007 -0.06213

Ta3 moved by 0.01500 0.00000 -0.00001; energy -66994.401991
O1 -0.02397 -0.00432 -0.00706
O2 0.01532 -0.04651 0.00257
O3 -0.00006 -0.00583 -0.01799
O4 -0.01792 0.00672 -0.00208
O5 -0.03874 0.02842 -0.00181
O6 0.04746 -0.02003 0.01647
O7 -0.00144 -0.00123 -0.00200
O8 -0.00766 -0.04141 0.02542
O9 0.02770 -0.01488 -0.02379
O10 0.01951 0.00554 0.02200
O11 0.02254 -0.02741 -0.00070
O12 0.00186 -0.00070 0.00122
O13 -0.00560 -0.02108 -0.02148
O14 -0.00542 0.00818 -0.00879
O15 0.01127 -0.01402 -0.02937
O16 -0.00087 0.00246 0.00183
O17 0.00685 0.00832 -0.01550
O18 0.15246 0.02757 -0.03227
O19 0.03511 0.03287 0.03829
Se1 0.09399 0.08177 -0.01339
Se2 0.00719 -0.03250 0.02094
Se3 0.04019 -0.03185 0.05515
Ta1 0.04823 0.03328 0.06576
Ta2 0.06078 0.04215 -0.11765
Ta3 -0.46248 -0.04315 0.02639
Ta4 -0.02630 0.02766 0.01780

Ta3 moved by -0.01500 0.00000 0.00001; energy -66994.402007
O1 0.02186 0.00375 0.00702
O2 -0.01569 0.04702 -0.00154
O3 -0.00019 0.00513 0.01798
O4 0.01796 -0.00663 0.00160
O5 0.03961 -0.02977 0.00262
O6 -0.04633 0.02210 -0.01861
O7 0.00182 0.00134 0.00288
O8 0.00634 0.04278 -0.02728
O9 -0.02695 0.01363 0.02102
O10 -0.01809 -0.00521 -0.02110
O11 -0.02245 0.02693 0.00073
O12 -0.00114 0.00040 -0.00179
O13 0.00550 0.02061 0.02254
O14 0.00597 -0.00743 0.00914
O15 -0.02037 0.01117 0.03319
O16 -0.00025 -0.00229 -0.00107
O17 -0.00657 -0.00674 0.01503
O18 -0.13902 -0.02350 0.02279
O19 -0.03363 -0.03299 -0.03790
Se1 -0.09439 -0.08270 0.01451
Se2 -0.00862 0.03024 -0.02122
Se3 -0.03847 0.03250 -0.05567
Ta1 -0.04885 -0.03246 -0.06836
Ta2 -0.05963 -0.03975 0.11676
Ta3 0.45600 0.04110 -0.01800
Ta4 0.02558 -0.02920 -0.01531

Ta3 moved by 0.00668 0.01343 0.00000; energy -66994.402018
O1 0.00963 -0.00720 0.00760
O2 0.00941 -0.04350 0.00340
O3 0.00165 0.00117 0.01176
O4 0.03611 -0.01455 0.01439
O5 -0.03482 0.02586 -0.00157
O6 -0.02485 0.05191 -0.02610
O7 -0.00703 -0.00422 0.03723
O8 -0.00573 -0.03864 0.02213
O9 0.04656 0.01988 0.00148
O10 0.00089 0.00069 0.00737
O11 0.00063 0.02448 0.00869
O12 -0.00147 -0.00235 0.00134
O13 -0.01344 -0.02326 -0.00723
O14 -0.01171 -0.01727 0.00607
O15 -0.00526 -0.00084 -0.01479
O16 0.00127 0.00177 0.00122
O17 0.01817 0.01836 -0.03722
O18 0.09892 0.03683 -0.01994
O19 0.00317 0.05878 0.04470
Se1 0.05967 0.06078 -0.01520
Se2 -0.01343 0.06736 -0.05586
Se3 -0.02536 0.03269 -0.05571
Ta1 0.10053 0.06227 0.08773
Ta2 0.05283 0.02514 -0.10430
Ta3 -0.24303 -0.38855 0.01783
Ta4 -0.05333 0.05242 0.06495

Ta3 moved by -0.00668 -0.01343 0.00000; energy -66994.402012
O1 -0.01189 0.00668 -0.00773
O2 -0.00968 0.04392 -0.00241
O3 -0.00190 -0.00187 -0.01182
O4 -0.03598 0.01460 -0.01485
O5 0.03566 -0.02715 0.00229
O6 0.02794 -0.05167 0.02564
O7 0.00736 0.00430 -0.03631
O8 0.00445 0.03949 -0.02378
O9 -0.04498 -0.01807 0.00049
O10 0.00048 -0.00039 -0.00661
O11 -0.00111 -0.02511 -0.00886
O12 0.00216 0.00207 -0.00194
O13 0.01342 0.02240 0.00802
O14 0.01223 0.01793 -0.00572
O15 0.00104 -0.00095 0.01548
O16 -0.00242 -0.00159 -0.00045
O17 -0.01766 -0.01664 0.03655
O18 -0.09392 -0.03692 0.01669
O19 -0.00558 -0.06238 -0.05061
Se1 -0.05889 -0.06014 0.01606
Se2 0.01220 -0.07016 0.05602
Se3 0.02700 -0.03218 0.05553
Ta1 -0.10169 -0.06151 -0.09043
Ta2 -0.05175 -0.02298 0.10378
Ta3 0.24137 0.39137 -0.01385
Ta4 0.05215 -0.05303 -0.06123

Ta3 moved by 0.00028 0.00431 0.01436; energy -66994.401923
O1 -0.00089 -0.00283 -0.00600
O2 0.00355 -0.01142 -0.01019
O3 0.00555 -0.01062 -0.02456
O4 0.01121 -0.00297 -0.00287
O5 -0.01281 0.01047 -0.01198
O6 0.01900 -0.01767 0.03491
O7 0.00812 0.00050 -0.03391
O8 0.00351 -0.00471 -0.00562
O9 0.05425 0.02327 0.02932
O10 -0.03856 -0.01620 -0.05050
O11 -0.00132 0.00166 0.00609
O12 0.00332 0.00047 0.00210
O13 -0.02614 0.00451 0.05289
O14 -0.00556 -0.00563 -0.00224
O15 -0.00017 0.01069 0.03502
O16 -0.00148 -0.00022 0.00022
O17 0.03383 0.03230 -0.07651
O18 -0.07216 -0.01126 0.04617
O19 -0.01635 0.04727 0.09288
Se1 -0.02020 -0.03711 -0.03851
Se2 -0.00688 -0.01356 0.02414
Se3 0.01137 -0.01105 0.03395
Ta1 0.11107 0.07046 0.08306
Ta2 -0.01450 -0.00794 0.09743
Ta3 0.00182 -0.11358 -0.45515
Ta4 -0.04957 0.06516 0.17983

Ta3 moved by -0.00028 -0.00431 -0.01436; energy -66994.401909
O1 -0.00136 0.00231 0.00578
O2 -0.00376 0.01176 0.01101
O3 -0.00567 0.00965 0.02421
O4 -0.01096 0.00301 0.00244
O5 0.01366 -0.01169 0.01262
O6 -0.01839 0.02131 -0.03836
O7 -0.00777 -0.00038 0.03490
O8 -0.00479 0.00552 0.00397
O9 -0.05086 -0.01604 -0.02206
O10 0.03954 0.01623 0.05093
O11 0.00214 -0.00408 -0.00516
O12 -0.00256 -0.00072 -0.00264
O13 0.02619 -0.00501 -0.05215
O14 0.00595 0.00624 0.00254
O15 -0.00178 -0.01221 -0.03572
O16 0.00030 0.00038 0.00059
O17 -0.03303 -0.03053 0.07568
O18 0.07379 0.01182 -0.04594
O19 0.00944 -0.05716 -0.10506
Se1 0.02142 0.03748 0.03896
Se2 0.00528 0.01118 -0.02468
Se3 -0.00955 0.01148 -0.03337
Ta1 -0.11287 -0.07036 -0.08548
Ta2 0.01571 0.01046 -0.09716
Ta3 0.00188 0.11368 0.45902
Ta4 0.04804 -0.06431 -0.17490

Ta4 moved by 0.01500 0.00000 -0.00001; energy -66994.402090
O1 -0.01727 -0.00529 0.00144
O2 0.00762 -0.03802 0.00144
O3 0.00638 0.00410 0.00901
O4 0.01207 -0.00708 0.02330
O5 -0.03133 0.02147 0.00370
O6 -0.01038 0.04461 -0.01990
O7 -0.03385 0.00086 0.04029
O8 0.02517 -0.00280 0.01031
O9 0.07066 -0.03982 -0.05769
O10 0.09469 -0.04718 0.04438
O11 0.00658 -0.00634 0.01330
O12 -0.00329 -0.00682 0.00170
O13 -0.00577 0.00300 0.02848
O14 -0.00132 0.00811 0.00428
O15 -0.00818 -0.00991 0.00303
O16 0.00547 0.00267 -0.00104
O17 0.06338 0.07534 -0.01483
O18 0.00551 0.00181 -0.01266
O19 0.01682 0.01353 0.02493
Se1 -0.00110 0.01783 -0.03420
Se2 0.11184 -0.05499 -0.00115
Se3 0.01607 -0.02375 -0.03305
Ta1 0.03311 0.03103 -0.09996
Ta2 0.10913 0.08076 0.06051
Ta3 -0.02497 -0.04611 -0.03652
Ta4 -0.44704 -0.01699 0.04086

Ta4 moved by -0.01500 0.00000 0.00001; energy -66994.402119
O1 0.01511 0.00474 -0.00166
O2 -0.00792 0.03827 -0.00059
O3 -0.00633 -0.00552 -0.00993
O4 -0.01825 0.00950 -0.02821
O5 0.03202 -0.02260 -0.00313
O6 0.01113 -0.04153 0.01730
O7 0.03446 -0.00083 -0.03958
O8 -0.02624 0.00372 -0.01179
O9 -0.07035 0.03691 0.05323
O10 -0.08230 0.04730 -0.03441
O11 -0.00643 0.00497 -0.01308
O12 0.00399 0.00657 -0.00224
O13 0.00575 -0.00356 -0.02796
O14 0.00175 -0.00750 -0.00399
O15 0.00561 0.00807 -0.00344
O16 -0.00662 -0.00251 0.00182
O17 -0.06436 -0.07811 0.01754
O18 -0.00659 -0.00242 0.01343
O19 -0.01633 -0.01272 -0.02327
Se1 0.00256 -0.01713 0.03459
Se2 -0.11493 0.05321 0.00018
Se3 -0.01423 0.02440 0.03404
Ta1 -0.03395 -0.03050 0.09791
Ta2 -0.10783 -0.07828 -0.06018
Ta3 0.02697 0.04595 0.03698
Ta4 0.44329 0.01961 -0.04359

Ta4 moved by 0.00668 0.01343 0.00000; energy -66994.401787
O1 0.00413 -0.00515 -0.00586
O2 0.00278 -0.04020 0.00276
O3 0.00136 0.00104 -0.00953
O4 -0.01218 0.02182 -0.00514
O5 -0.02870 0.02599 0.00755
O6 -0.00236 -0.00160 -0.00075
O7 -0.01060 -0.00157 0.00789
O8 0.04830 0.04411 0.00611
O9 -0.02880 0.07671 0.06180
O10 0.04471 0.00156 0.02292
O11 -0.00649 0.00483 -0.01370
O12 -0.00587 -0.00375 0.00003
O13 -0.01658 0.00361 0.05933
O14 -0.00792 -0.01020 -0.00107
O15 -0.04099 -0.02478 0.00851
O16 0.00402 0.00389 -0.00143
O17 0.07041 0.14295 -0.01482
O18 0.00767 0.00041 -0.01315
O19 0.00875 0.00992 0.02262
Se1 0.01493 0.06627 -0.08805
Se2 0.03368 -0.00663 -0.00882
Se3 -0.00722 0.02929 0.03629
Ta1 0.07468 0.04943 -0.15984
Ta2 0.05008 0.02885 0.04715
Ta3 0.01520 0.01934 0.03172
Ta4 -0.21298 -0.43612 0.00742

Ta4 moved by -0.00668 -0.01343 0.00000; energy -66994.401752
O1 -0.00636 0.00460 0.00567
O2 -0.00307 0.04049 -0.00193
O3 -0.00140 -0.00226 0.00882
O4 0.01268 -0.02215 0.00518
O5 0.02947 -0.02716 -0.00691
O6 0.00305 0.00515 -0.00209
O7 0.01092 0.00184 -0.00695
O8 -0.04577 -0.03599 -0.01090
O9 0.03053 -0.07889 -0.06681
O10 -0.04244 -0.00228 -0.02067
O11 0.00666 -0.00625 0.01393
O12 0.00658 0.00350 -0.00058
O13 0.01633 -0.00414 -0.05802
O14 0.00838 0.01075 0.00137
O15 0.03815 0.02300 -0.00880
O16 -0.00522 -0.00372 0.00220
O17 -0.08118 -0.15629 0.02575
O18 -0.00879 -0.00102 0.01404
O19 -0.00825 -0.00910 -0.02100
Se1 -0.01336 -0.06404 0.08670
Se2 -0.03479 0.00376 0.00857
Se3 0.00890 -0.02878 -0.03541
Ta1 -0.07586 -0.04880 0.15773
Ta2 -0.04919 -0.02695 -0.04771
Ta3 -0.01262 -0.01976 -0.03154
Ta4 0.21664 0.44451 -0.01067

Ta4 moved by 0.00028 0.00431 0.01436; energy -66994.401580
O1 0.00690 -0.00545 -0.01397
O2 -0.00108 -0.01026 -0.00663
O3 0.00287 -0.01432 -0.02241
O4 -0.01056 0.00418 0.03093
O5 -0.00263 0.00424 -0.00748
O6 -0.00403 0.00509 -0.01151
O7 -0.01881 0.00040 0.04975
O8 -0.00431 0.00834 0.00668
O9 -0.09979 0.11146 0.16654
O10 0.05986 -0.02071 0.06971
O11 -0.01794 0.01789 -0.04381
O12 -0.00300 -0.00067 -0.00240
O13 0.00355 -0.00208 -0.02615
O14 -0.00731 -0.01465 -0.01238
O15 -0.01093 -0.00824 -0.00723
O16 0.00046 0.00146 0.00134
O17 -0.03308 -0.03756 0.04002
O18 0.02920 0.00805 -0.05432
O19 -0.02599 -0.02103 -0.04380
Se1 0.00060 -0.00668 0.02038
Se2 0.04415 -0.02765 -0.03246
Se3 -0.01194 0.04340 0.09947
Ta1 0.00111 -0.00886 0.06301
Ta2 0.05871 0.04530 0.05670
Ta3 0.02460 0.07067 0.17368
Ta4 0.01937 -0.14230 -0.49367

Ta4 moved by -0.00028 -0.00431 -0.01436; energy -66994.401440
O1 -0.00909 0.00489 0.01382
O2 0.00075 0.01038 0.00764
O3 -0.00406 0.01505 0.02390
O4 0.00905 -0.00373 -0.03265
O5 0.00336 -0.00541 0.00826
O6 0.00470 -0.00140 0.00863
O7 0.01918 -0.00025 -0.04864
O8 0.00273 -0.00903 -0.00795
O9 0.10997 -0.12817 -0.18803
O10 -0.05225 0.02039 -0.06573
O11 0.01828 -0.01934 0.04421
O12 0.00355 0.00040 0.00181
O13 -0.00354 0.00138 0.02651
O14 0.00772 0.01512 0.01269
O15 0.00863 0.00656 0.00680
O16 -0.00157 -0.00123 -0.00055
O17 0.03371 0.03838 -0.04154
O18 -0.03031 -0.00861 0.05504
O19 0.02673 0.02205 0.04557
Se1 0.00082 0.00737 -0.01954
Se2 -0.04553 0.02492 0.03211
Se3 0.01298 -0.04159 -0.09774
Ta1 -0.00179 0.00963 -0.06615
Ta2 -0.05714 -0.04273 -0.05716
Ta3 -0.02267 -0.07251 -0.17411
Ta4 -0.03422 0.15751 0.51278
```

The force constants are Φ(iα, jβ) = −ΔF(jβ)/Δu(iα), with the forces at rest taken off. In the first cell the force on O1 changes by -0.57124 eV/Å along its shift, so its spring that way is 0.57124/0.015 = 38.083 eV/Å² from this one sense. The two senses are averaged, and symmetry supplies the other atoms.

An exact Φ is symmetric, and each row sums to zero over the atoms, since moving the whole crystal costs nothing. The raw one is asymmetric by 0.0026 eV/Å² in root mean square and 0.032 at most, and its sums miss zero by up to 0.0018. Both faults were taken out. That repair, weighted by the masses and applied to a mode's eigenvector, measures the mode's noise, which is taken as no less than the root-mean-square asymmetry divided by the mode's mean mass, weighted by the squared displacements. For the lowest mode its size is 0.000183 eV/Å²/amu, which is worth 521.47 × √0.000183 = 7.1 cm⁻¹. A mode whose frequency is under its own noise can't be told from zero.

Each site's own block of Φ gives the springs that hold it when all other atoms stand still, and the frequencies at which it would rattle alone:

| Site | Atoms | Principal springs (eV/Å²) | Lone frequencies (cm⁻¹) |
| --- | --- | --- | --- |
| O1 | 1 | 4.60 9.79 36.77 | 279 408 791 |
| O2 | 1 | 5.12 6.21 30.29 | 295 325 717 |
| O3 | 1 | 3.80 4.49 45.58 | 254 276 880 |
| O4 | 1 | 4.25 6.55 34.55 | 269 334 766 |
| O5 | 1 | 4.29 6.83 29.13 | 270 341 704 |
| O6 | 1 | 4.35 7.76 31.63 | 272 363 733 |
| O7 | 1 | 4.60 7.72 34.50 | 280 362 766 |
| O8 | 1 | 4.57 9.93 32.25 | 279 411 740 |
| O9 | 1 | 5.12 7.49 33.01 | 295 357 749 |
| O10 | 1 | 5.47 8.57 31.72 | 305 382 734 |
| O11 | 1 | 4.35 7.92 40.20 | 272 367 827 |
| O12 | 1 | 1.27 2.45 74.84 | 147 204 1128 |
| O13 | 1 | 5.39 10.79 33.86 | 303 428 759 |
| O14 | 1 | 5.67 10.20 37.74 | 310 416 801 |
| O15 | 1 | 4.25 9.15 32.37 | 269 394 742 |
| O16 | 1 | 1.06 1.47 74.16 | 134 158 1123 |
| O17 | 1 | 4.29 9.31 32.47 | 270 398 743 |
| O18 | 1 | 4.80 7.97 31.36 | 286 368 730 |
| O19 | 1 | 5.04 9.18 33.22 | 293 395 751 |
| Se1 | 1 | 33.28 33.75 37.49 | 339 341 359 |
| Se2 | 1 | 28.21 33.70 36.33 | 312 341 354 |
| Se3 | 1 | 53.99 56.76 62.86 | 431 442 465 |
| Ta1 | 1 | 28.85 30.38 33.90 | 208 214 226 |
| Ta2 | 1 | 24.89 31.47 31.71 | 193 217 218 |
| Ta3 | 1 | 25.93 30.68 33.63 | 197 215 225 |
| Ta4 | 1 | 27.97 32.65 36.10 | 205 222 233 |

### The modes

Dividing Φ by the square roots of the two masses gives the dynamical matrix, whose eigenvalues are the squared frequencies. Three are the crystal's rigid translations, which leaves 75 optical modes. The matrix was first split by the point group's representations, so that each mode has a label however close two frequencies lie. By symmetry the optical modes are 75A, allowed in both Raman and infrared spectra.

For the highest mode the eigenvalue is 9.2848 eV/Å²/amu, and 521.47 × √9.2848 = 1589.0 cm⁻¹. These are transverse frequencies, without the field of a long polar wave. The number of atoms that take part is the inverse of the sum of the squares of their shares of the kinetic energy.

| Mode | cm⁻¹ | THz | Symmetry | Allowed in | Atoms taking part | Kinetic energy and motion |
| --- | --- | --- | --- | --- | --- | --- |
| 1 | 55.4 | 1.66 | A | Raman and infrared | 14.3 | O 53%, Ta 28%, Se 19% |
| 2 | 68.0 | 2.04 | A | Raman and infrared | 3.0 | O 87%; shifts O₂ groups |
| 3 | 68.8 | 2.06 | A | Raman and infrared | 7.8 | Ta 56%, O 23%, Se 21% |
| 4 | 80.9 | 2.42 | A | Raman and infrared | 10.1 | Ta 49%, O 27%, Se 24% |
| 5 | 88.2 | 2.64 | A | Raman and infrared | 7.2 | O 48%, Se 38% |
| 6 | 96.1 | 2.88 | A | Raman and infrared | 7.8 | O 35%, Se 34%, Ta 31% |
| 7 | 109.7 | 3.29 | A | Raman and infrared | 7.9 | O 59%, Ta 21%, Se 20% |
| 8 | 113.9 | 3.41 | A | Raman and infrared | 13.2 | O 47%, Ta 35%, Se 18% |
| 9 | 117.0 | 3.51 | A | Raman and infrared | 13.3 | O 68%, Ta 21% |
| 10 | 127.3 | 3.81 | A | Raman and infrared | 9.8 | Ta 48%, O 34%, Se 19% |
| 11 | 135.6 | 4.06 | A | Raman and infrared | 7.6 | O 59%, Ta 32% |
| 12 | 140.9 | 4.22 | A | Raman and infrared | 14.8 | O 56%, Ta 30% |
| 13 | 145.1 | 4.35 | A | Raman and infrared | 5.7 | O 58%, Ta 33% |
| 14 | 152.9 | 4.58 | A | Raman and infrared | 8.6 | O 57%, Ta 37% |
| 15 | 154.6 | 4.64 | A | Raman and infrared | 14.3 | O 50%, Ta 37% |
| 16 | 157.6 | 4.73 | A | Raman and infrared | 6.8 | O 70%, Se 15% |
| 17 | 164.6 | 4.93 | A | Raman and infrared | 13.5 | O 57%, Se 26%, Ta 17% |
| 18 | 167.9 | 5.03 | A | Raman and infrared | 14.1 | O 71%, Ta 23% |
| 19 | 174.6 | 5.24 | A | Raman and infrared | 10.8 | O 62%, Ta 22%, Se 16% |
| 20 | 180.2 | 5.40 | A | Raman and infrared | 14.5 | O 60%, Ta 32% |
| 21 | 192.8 | 5.78 | A | Raman and infrared | 13.5 | O 47%, Se 30%, Ta 24% |
| 22 | 194.1 | 5.82 | A | Raman and infrared | 7.1 | O 65%, Se 18%, Ta 17% |
| 23 | 201.6 | 6.04 | A | Raman and infrared | 10.5 | O 60%, Ta 28% |
| 24 | 204.5 | 6.13 | A | Raman and infrared | 11.1 | O 50%, Ta 39% |
| 25 | 212.0 | 6.36 | A | Raman and infrared | 10.4 | O 72%, Ta 20% |
| 26 | 221.2 | 6.63 | A | Raman and infrared | 10.2 | O 75%, Ta 16% |
| 27 | 222.8 | 6.68 | A | Raman and infrared | 11.7 | O 77%, Ta 17% |
| 28 | 231.3 | 6.93 | A | Raman and infrared | 11.1 | O 73% |
| 29 | 240.5 | 7.21 | A | Raman and infrared | 7.3 | O 63%, Se 29% |
| 30 | 255.4 | 7.66 | A | Raman and infrared | 14.5 | O 74% |
| 31 | 262.2 | 7.86 | A | Raman and infrared | 15.0 | O 69%, Se 17% |
| 32 | 267.7 | 8.03 | A | Raman and infrared | 7.8 | O 82% |
| 33 | 275.7 | 8.26 | A | Raman and infrared | 13.8 | O 77%, Ta 17% |
| 34 | 293.2 | 8.79 | A | Raman and infrared | 7.9 | O 83% |
| 35 | 297.0 | 8.90 | A | Raman and infrared | 10.5 | O 63%, Ta 31% |
| 36 | 298.8 | 8.96 | A | Raman and infrared | 11.7 | O 86% |
| 37 | 313.8 | 9.41 | A | Raman and infrared | 11.4 | O 73% |
| 38 | 321.6 | 9.64 | A | Raman and infrared | 14.3 | O 67%, Se 23% |
| 39 | 323.4 | 9.69 | A | Raman and infrared | 11.6 | O 88% |
| 40 | 331.9 | 9.95 | A | Raman and infrared | 12.1 | O 85% |
| 41 | 337.5 | 10.12 | A | Raman and infrared | 12.7 | O 91% |
| 42 | 346.6 | 10.39 | A | Raman and infrared | 8.4 | O 92%; bends SeO₄ groups |
| 43 | 352.7 | 10.57 | A | Raman and infrared | 9.2 | O 85% |
| 44 | 356.8 | 10.70 | A | Raman and infrared | 16.3 | O 86% |
| 45 | 373.1 | 11.19 | A | Raman and infrared | 8.1 | O 93% |
| 46 | 388.8 | 11.66 | A | Raman and infrared | 6.1 | O 84% |
| 47 | 398.8 | 11.96 | A | Raman and infrared | 12.8 | O 79%, Ta 16% |
| 48 | 409.0 | 12.26 | A | Raman and infrared | 12.0 | O 87% |
| 49 | 416.7 | 12.49 | A | Raman and infrared | 3.7 | O 84% |
| 50 | 428.8 | 12.85 | A | Raman and infrared | 4.4 | O 83% |
| 51 | 429.9 | 12.89 | A | Raman and infrared | 6.7 | O 87%; bends SeO₃ groups |
| 52 | 446.3 | 13.38 | A | Raman and infrared | 12.1 | O 77%, Se 18% |
| 53 | 465.8 | 13.96 | A | Raman and infrared | 7.5 | O 85%; bends SeO₃ groups |
| 54 | 468.2 | 14.04 | A | Raman and infrared | 7.6 | O 80%, Se 17%; bends SeO₄ groups |
| 55 | 483.1 | 14.48 | A | Raman and infrared | 8.2 | O 85%; bends SeO₃ groups |
| 56 | 490.8 | 14.71 | A | Raman and infrared | 6.8 | O 88% |
| 57 | 492.8 | 14.77 | A | Raman and infrared | 7.1 | O 89%; bends SeO₄ groups |
| 58 | 549.4 | 16.47 | A | Raman and infrared | 3.3 | O 98%; stretches Ta–O |
| 59 | 609.8 | 18.28 | A | Raman and infrared | 6.0 | O 96%; stretches Ta–O |
| 60 | 613.5 | 18.39 | A | Raman and infrared | 6.8 | O 95%; stretches Ta–O |
| 61 | 639.0 | 19.16 | A | Raman and infrared | 6.7 | O 96%; stretches Ta–O |
| 62 | 664.9 | 19.93 | A | Raman and infrared | 4.7 | O 92%; stretches Se–O out of phase |
| 63 | 690.4 | 20.70 | A | Raman and infrared | 8.4 | O 87%; stretches Se–O out of phase |
| 64 | 717.1 | 21.50 | A | Raman and infrared | 4.7 | O 88%; stretches Se–O out of phase |
| 65 | 738.7 | 22.15 | A | Raman and infrared | 6.8 | O 86%; stretches Se–O out of phase |
| 66 | 819.6 | 24.57 | A | Raman and infrared | 4.6 | O 86%; stretches Se–O out of phase |
| 67 | 838.0 | 25.12 | A | Raman and infrared | 4.4 | O 83%, Se 17%; stretches Se–O out of phase |
| 68 | 857.8 | 25.72 | A | Raman and infrared | 4.8 | O 88%; stretches Se–O |
| 69 | 878.1 | 26.32 | A | Raman and infrared | 5.0 | O 93%; stretches Se–O symmetrically |
| 70 | 901.5 | 27.03 | A | Raman and infrared | 6.5 | O 97%; stretches Se–O |
| 71 | 914.2 | 27.41 | A | Raman and infrared | 5.1 | O 93%; stretches Se–O symmetrically |
| 72 | 973.5 | 29.19 | A | Raman and infrared | 9.0 | O 94%; stretches Ta–O |
| 73 | 977.5 | 29.31 | A | Raman and infrared | 7.4 | O 96%; stretches Ta–O |
| 74 | 993.6 | 29.79 | A | Raman and infrared | 4.6 | O 91%; stretches Se–O out of phase |
| 75 | 1589.0 | 47.64 | A | Raman and infrared | 2.0 | O 100%; stretches O–O |

The eigenvectors of the lowest and highest modes follow, weighted by mass and of unit length, with one partner of any degenerate set:

| Atom | 55 cm⁻¹ (A) | 68 cm⁻¹ (A) | 69 cm⁻¹ (A) | 994 cm⁻¹ (A) | 1589 cm⁻¹ (A) |
| --- | --- | --- | --- | --- | --- |
| O1 | -0.007 -0.047 0.036 | 0.023 -0.002 0.000 | 0.039 -0.059 0.070 | 0.038 -0.005 -0.007 | 0.000 0.000 0.000 |
| O2 | -0.028 -0.020 0.061 | 0.033 0.018 0.019 | 0.071 -0.047 0.085 | 0.002 -0.029 -0.009 | 0.000 0.000 0.000 |
| O3 | -0.063 -0.061 0.009 | 0.007 -0.004 0.021 | -0.041 -0.034 -0.026 | 0.167 -0.370 -0.490 | 0.000 0.001 0.001 |
| O4 | -0.178 -0.235 0.062 | -0.050 -0.076 -0.004 | -0.098 -0.013 0.010 | 0.202 -0.065 0.076 | 0.002 0.000 0.000 |
| O5 | -0.018 -0.034 -0.117 | 0.000 0.003 -0.038 | 0.037 -0.062 -0.050 | -0.013 0.022 -0.008 | 0.000 0.000 0.000 |
| O6 | 0.262 0.034 -0.010 | 0.029 -0.046 -0.038 | -0.100 0.044 0.105 | 0.014 -0.100 0.062 | 0.000 0.002 -0.001 |
| O7 | -0.049 0.141 -0.034 | -0.033 -0.021 -0.040 | -0.015 0.050 0.084 | 0.011 0.001 -0.007 | -0.001 -0.001 0.001 |
| O8 | -0.217 0.045 0.045 | -0.094 0.048 0.017 | -0.112 0.118 -0.037 | -0.013 -0.160 0.148 | -0.001 0.002 0.000 |
| O9 | 0.030 0.036 -0.025 | 0.032 0.025 -0.010 | -0.031 0.088 -0.039 | -0.069 0.243 0.326 | 0.001 0.001 0.000 |
| O10 | -0.022 0.040 -0.053 | -0.014 0.022 -0.010 | -0.011 0.052 -0.027 | -0.212 -0.063 -0.164 | 0.001 -0.002 -0.001 |
| O11 | 0.005 -0.054 0.002 | 0.023 -0.003 0.029 | 0.125 0.021 -0.071 | -0.054 0.059 -0.098 | 0.000 0.001 -0.001 |
| O12 | 0.127 0.165 -0.008 | -0.518 -0.234 0.318 | -0.051 0.090 -0.025 | -0.001 0.001 0.001 | -0.566 -0.411 0.112 |
| O13 | -0.151 0.088 0.036 | 0.003 0.073 0.024 | -0.074 0.061 -0.030 | -0.016 0.023 0.062 | -0.002 0.001 0.003 |
| O14 | -0.013 -0.049 -0.015 | 0.035 -0.005 0.052 | 0.042 -0.026 -0.102 | -0.003 -0.018 0.001 | 0.002 0.002 -0.002 |
| O15 | 0.213 -0.123 0.161 | 0.071 0.012 0.062 | -0.096 0.101 -0.091 | -0.090 -0.046 0.027 | -0.002 -0.001 0.000 |
| O16 | 0.111 0.201 0.044 | -0.448 -0.435 -0.052 | -0.030 0.052 -0.058 | 0.000 0.001 -0.001 | 0.563 0.411 -0.110 |
| O17 | 0.090 -0.083 0.072 | -0.010 0.006 -0.009 | 0.062 -0.007 -0.033 | 0.145 0.172 -0.198 | 0.000 0.001 0.000 |
| O18 | 0.056 -0.022 -0.037 | 0.033 0.001 -0.011 | 0.040 -0.102 0.055 | 0.067 0.023 -0.067 | 0.001 0.000 0.000 |
| O19 | -0.012 -0.050 0.082 | 0.011 0.033 -0.001 | 0.047 -0.045 0.008 | -0.055 -0.049 -0.072 | 0.000 0.000 0.000 |
| Se1 | 0.007 0.309 0.124 | 0.026 0.210 0.031 | -0.211 0.203 -0.173 | 0.015 0.042 -0.067 | 0.003 -0.001 -0.001 |
| Se2 | -0.128 0.212 -0.063 | -0.057 -0.085 -0.076 | -0.203 0.074 0.197 | -0.053 0.041 -0.022 | 0.000 0.000 0.001 |
| Se3 | -0.024 -0.100 0.024 | 0.059 -0.012 0.061 | 0.055 -0.003 -0.066 | -0.052 0.131 0.230 | -0.001 -0.001 0.000 |
| Ta1 | -0.054 -0.102 0.156 | 0.053 0.044 0.029 | 0.360 -0.231 -0.145 | -0.008 -0.005 0.038 | 0.001 0.001 0.000 |
| Ta2 | 0.018 -0.006 -0.240 | 0.054 0.024 -0.101 | 0.138 -0.382 0.237 | 0.023 0.019 0.042 | 0.001 0.001 0.000 |
| Ta3 | 0.331 -0.036 -0.016 | 0.178 -0.003 0.008 | -0.100 0.047 0.093 | -0.004 -0.007 -0.022 | 0.000 -0.001 0.000 |
| Ta4 | -0.239 -0.125 -0.049 | -0.045 0.034 -0.044 | -0.103 0.300 -0.105 | 0.014 -0.041 -0.025 | -0.001 -0.001 0.000 |

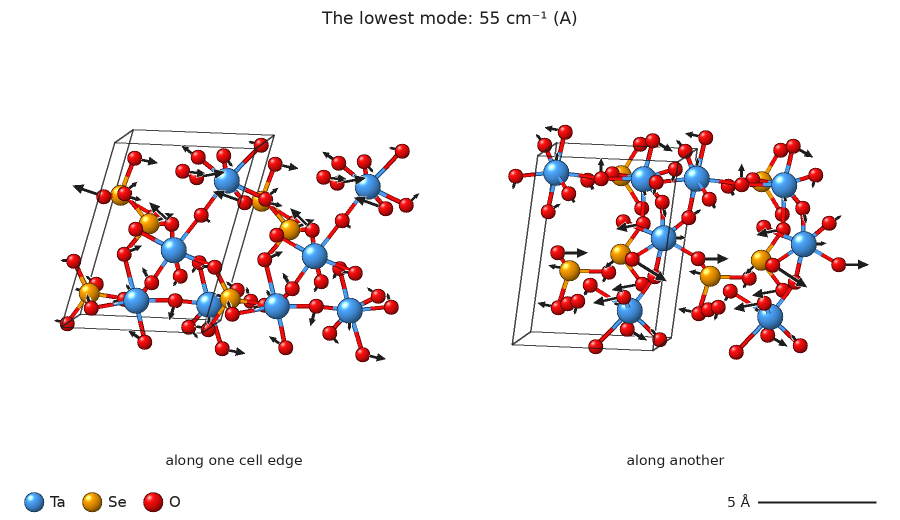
The lowest mode of polymorph S1 of Ta4Se3O19, at 55 cm⁻¹ (A). Its kinetic energy and motion: O 53%, Ta 28%, Se 19%. The arrows give the atoms' displacements, much enlarged and seen along two edges of the cell. Those under 15% of the largest are left out.

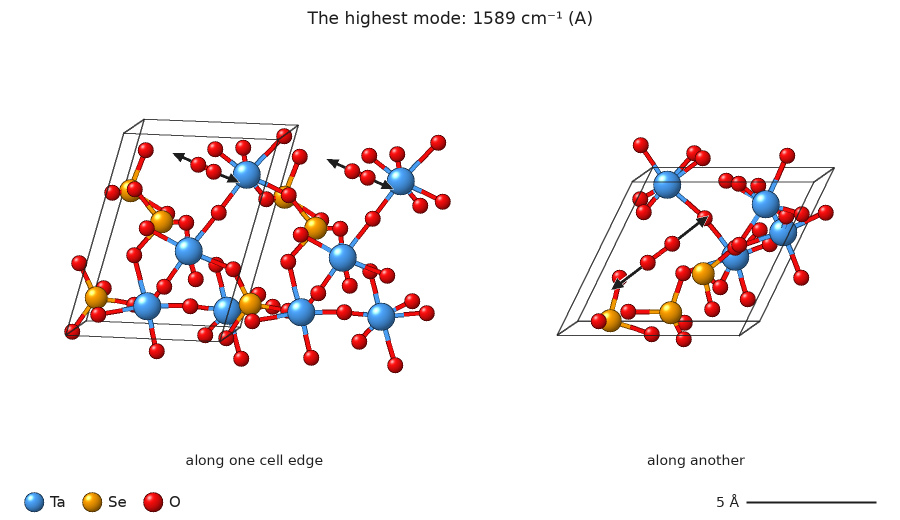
The highest mode of polymorph S1 of Ta4Se3O19, at 1589 cm⁻¹ (A). Its kinetic energy and motion: O 100%; stretches O–O. The arrows give the atoms' displacements, much enlarged and seen along two edges of the cell. Those under 15% of the largest are left out.

### Convergence and error bars

To test the settings, a mode was frozen in, by 0.03 Å for the atom that moves most, in both senses. The table has its normal coordinate Q in Å √amu, and the returned forces projected on it, in eV/(Å √amu). The frequency is 521.47 times the root of (F₋ − F₊)/2Q.

| Mode | k-mesh | Cutoff (eV) | Q | F₊ | F₋ | cm⁻¹ |
| --- | --- | --- | --- | --- | --- | --- |
| 613 cm⁻¹ (A) | 5×5×4 | 500 | 0.23732 | -0.339768 | 0.319879 | 614.76 |
| 613 cm⁻¹ (A) | 6×6×5 | 500 | 0.23732 | -0.339768 | 0.319879 | 614.76 |
| 613 cm⁻¹ (A) | 5×5×4 | 650 | 0.23732 | -0.339527 | 0.319951 | 614.68 |
| 1589 cm⁻¹ (A) | 5×5×4 | 500 | 0.16932 | -1.282986 | 1.943600 | 1609.66 |
| 1589 cm⁻¹ (A) | 6×6×5 | 500 | 0.16932 | -1.282987 | 1.943601 | 1609.66 |
| 1589 cm⁻¹ (A) | 5×5×4 | 650 | 0.16932 | -1.285154 | 1.927187 | 1606.11 |

So the mode at 613 cm⁻¹ (A) moves by 0.00 for the finer mesh, 0.08 for the higher cutoff, 1.29 for freezing the mode in place of single atoms and 0.09 for the noise in the force constants, which add in quadrature to ±1.3 cm⁻¹.

So the mode at 1589 cm⁻¹ (A) moves by 0.00 for the finer mesh, 3.56 for the higher cutoff, 20.69 for freezing the mode in place of single atoms and 0.12 for the noise in the force constants, which add in quadrature to ±21.0 cm⁻¹.

A frozen mode moves its atoms further than the force constants' step does, so in a stiff bond the change from freezing it is largely that longer step's anharmonicity, and overstates the error.

The error bars are numerical, and rounded up. They leave out the functional's own error, which is usually the larger, and all effects of temperature.

### Against the learned potential

The search for structures calculated the same modes in its learned interatomic potential, which is neither PET-MAD nor PET-OMat, and returned the frequencies in the last column.

| Place | DFT (cm⁻¹) | Potential (cm⁻¹) |
| --- | --- | --- |
| 1 | 55 | 60 |
| 2 | 68 | 64 |
| 3 | 69 | 75 |
| 4 | 81 | 79 |
| 5 | 88 | 90 |
| 6 | 96 | 95 |
| 7 | 110 | 109 |
| 8 | 114 | 116 |
| 9 | 117 | 119 |
| 10 | 127 | 128 |
| 11 | 136 | 134 |
| 12 | 141 | 139 |
| 13 | 145 | 149 |
| 14 | 153 | 154 |
| 15 | 155 | 156 |
| 16 | 158 | 161 |
| 17 | 165 | 168 |
| 18 | 168 | 169 |
| 19 | 175 | 178 |
| 20 | 180 | 181 |
| 21 | 193 | 195 |
| 22 | 194 | 198 |
| 23 | 202 | 203 |
| 24 | 205 | 206 |
| 25 | 212 | 214 |
| 26 | 221 | 224 |
| 27 | 223 | 225 |
| 28 | 231 | 233 |
| 29 | 240 | 246 |
| 30 | 255 | 259 |
| 31 | 262 | 266 |
| 32 | 268 | 271 |
| 33 | 276 | 280 |
| 34 | 293 | 296 |
| 35 | 297 | 300 |
| 36 | 299 | 302 |
| 37 | 314 | 318 |
| 38 | 322 | 327 |
| 39 | 323 | 329 |
| 40 | 332 | 336 |
| 41 | 338 | 343 |
| 42 | 347 | 353 |
| 43 | 353 | 356 |
| 44 | 357 | 360 |
| 45 | 373 | 380 |
| 46 | 389 | 393 |
| 47 | 399 | 403 |
| 48 | 409 | 413 |
| 49 | 417 | 419 |
| 50 | 429 | 432 |
| 51 | 430 | 438 |
| 52 | 446 | 456 |
| 53 | 466 | 473 |
| 54 | 468 | 480 |
| 55 | 483 | 492 |
| 56 | 491 | 497 |
| 57 | 493 | 498 |
| 58 | 549 | 537 |
| 59 | 610 | 594 |
| 60 | 613 | 610 |
| 61 | 639 | 623 |
| 62 | 665 | 683 |
| 63 | 690 | 713 |
| 64 | 717 | 741 |
| 65 | 739 | 762 |
| 66 | 820 | 855 |
| 67 | 838 | 870 |
| 68 | 858 | 890 |
| 69 | 878 | 904 |
| 70 | 901 | 933 |
| 71 | 914 | 943 |
| 72 | 974 | 991 |
| 73 | 978 | 1001 |
| 74 | 994 | 1022 |
| 75 | 1589 | 1579 |

Paired in order of frequency, the learned potential's 75 optical modes differ from DFT's by 12 cm⁻¹ in root mean square, and by 35 at most. Above 100 cm⁻¹ the potential is 1.4% higher at the median. Its lowest is 60 cm⁻¹ and its highest 1579. Each method is on its own relaxed cell.

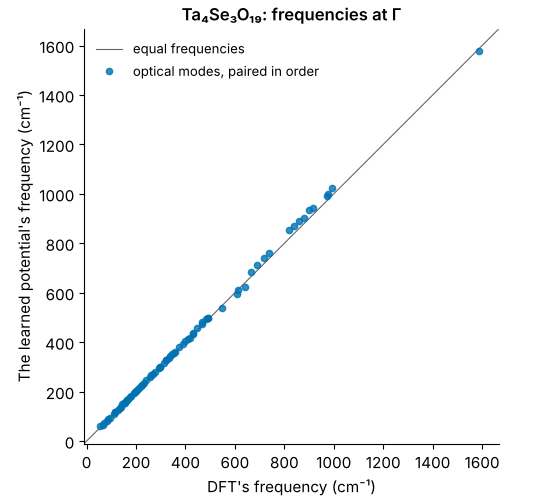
The optical frequencies at Γ of polymorph S1 of Ta4Se3O19, in the learned potential against DFT, paired in order of frequency and not by symmetry. An imaginary frequency is drawn as negative.


```
Our DFT code, r²SCAN+rVV10 with spin, a relaxation of the cell and the atoms: 26 atoms (P1 at rest), 5×5×4 k-points, 500 eV, 14 s on one NVIDIA H100 GPU
Our DFT code, r²SCAN+rVV10 with spin, the forces and stress at rest: 26 atoms (P1 at rest), 5×5×4 k-points, 500 eV, 5 s on one NVIDIA H100 GPU
Our DFT code, r²SCAN+rVV10 with spin, the forces of a displaced cell: 26 atoms (P1 at rest), 5×5×4 k-points, 500 eV, 5 s (median of 156 runs) on one NVIDIA H100 GPU
Our DFT code, r²SCAN+rVV10 with spin, the forces of a frozen mode: 26 atoms (P1 at rest), 5×5×4 k-points, 500 eV, 5 s (median of 4 runs) on one NVIDIA H100 GPU
Our DFT code, r²SCAN+rVV10 with spin, the forces of a frozen mode: 26 atoms (P1 at rest), 6×6×5 k-points, 500 eV, 7 s (median of 4 runs) on one NVIDIA H100 GPU
Our DFT code, r²SCAN+rVV10 with spin, the forces of a frozen mode: 26 atoms (P1 at rest), 5×5×4 k-points, 650 eV, 6 s (median of 4 runs) on one NVIDIA H100 GPU
```

### Limits

Only Γ was calculated, so these modes say nothing of distortions that enlarge the cell. They are harmonic, at 0 K.

## The vibrations under pressure: polymorph S1 of Ta4Se3O19

The modes are from r²SCAN+rVV10, in our DFT code. The log of the vibrations tells of the spins.

Pressure shortens bonds and usually raises their frequencies, and a mode that falls instead may point to a coming distortion. The elastic constants and the atoms' shifts under strain, from strained cells, gave the cell and the atoms for a small pressure of each sign. Each of those cells then had its force constants calculated as the relaxed one had, by displacements of 0.015 Å in r²SCAN+rVV10, in our DFT code.

### The squeezed cell

Its vectors, as rows in Å, are:

```
 7.0599   0.0019  -0.0101
 3.1548   6.3376  -0.0106
 0.1473   2.3415   7.8325
```

It returned this stress in GPa, positive in tension:

```
-0.8608  -0.0043   0.0013
-0.0043  -0.8555   0.0020
 0.0013   0.0020  -0.8585
```

So its pressure is +0.8594 GPa from the relaxed cell's -0.0011, at a volume -1.20% from it. The largest force left on an atom is 13.2 meV/Å. Its displaced cells returned these forces in eV/Å, with the shifts in Å:

```
at rest
O1 -0.00138 -0.00142 -0.00068
O2 -0.00221 0.00207 0.00136
O3 -0.00049 -0.00094 -0.00004
O4 0.00192 -0.00029 0.00120
O5 0.00036 0.00177 0.00094
O6 -0.00011 0.00217 -0.00132
O7 -0.00002 -0.00046 0.00100
O8 -0.00346 0.00195 -0.00678
O9 -0.00071 0.00302 0.00268
O10 0.00162 0.00051 0.00195
O11 0.00008 -0.00069 -0.00039
O12 0.00106 0.00162 -0.00040
O13 -0.00366 0.00780 0.00398
O14 0.00299 0.00065 0.00166
O15 -0.00357 -0.00273 -0.00071
O16 -0.00166 -0.00097 0.00061
O17 0.00004 0.00097 0.00087
O18 0.00011 0.00073 -0.00124
O19 -0.00047 0.00049 -0.00055
Se1 0.00921 -0.00912 -0.00275
Se2 -0.00073 -0.00088 -0.00090
Se3 0.00168 -0.00057 0.00058
Ta1 0.00258 -0.00299 0.00127
Ta2 -0.00142 -0.00094 -0.00076
Ta3 -0.00054 -0.00175 -0.00187
Ta4 -0.00125 0.00006 0.00031

O1 moved by 0.01500 0.00000 -0.00002
O1 -0.57635 -0.00767 0.04600
O2 0.03745 -0.01358 0.00600
O3 0.01291 -0.02067 -0.02114
O4 -0.00056 -0.00128 0.00051
O5 -0.00908 0.01833 0.00131
O6 -0.00026 -0.00485 0.00248
O7 -0.00540 0.00212 0.01801
O8 -0.00222 0.00095 -0.00762
O9 0.00144 0.00208 0.00502
O10 0.03532 0.01693 0.03318
O11 0.03424 -0.02813 0.01956
O12 0.00174 0.00185 0.00011
O13 -0.00145 0.00910 0.00523
O14 0.05277 0.02016 -0.00629
O15 -0.00328 -0.00344 0.00012
O16 -0.00208 -0.00108 0.00021
O17 0.00110 -0.00112 0.00035
O18 0.02056 0.00942 -0.01626
O19 0.00356 -0.00261 0.00091
Se1 0.01099 -0.01109 -0.00347
Se2 0.00790 0.00146 -0.00382
Se3 0.45254 -0.01323 -0.05589
Ta1 -0.02308 -0.00180 -0.00094
Ta2 -0.00763 -0.00755 -0.02021
Ta3 -0.02343 0.02168 -0.00805
Ta4 -0.01772 0.01409 0.00471

O1 moved by -0.01500 0.00000 0.00002
O1 0.52624 0.01066 -0.03888
O2 -0.04271 0.01801 -0.00340
O3 -0.01328 0.01828 0.02029
O4 0.00426 0.00070 0.00181
O5 0.00982 -0.01396 0.00067
O6 0.00007 0.00898 -0.00503
O7 0.00546 -0.00291 -0.01573
O8 -0.00469 0.00298 -0.00596
O9 -0.00281 0.00394 0.00036
O10 -0.03262 -0.01614 -0.02970
O11 -0.03256 0.02585 -0.01938
O12 0.00039 0.00141 -0.00092
O13 -0.00584 0.00649 0.00273
O14 -0.04513 -0.01768 0.00916
O15 -0.00394 -0.00204 -0.00152
O16 -0.00125 -0.00087 0.00100
O17 -0.00108 0.00297 0.00146
O18 -0.02059 -0.00818 0.01399
O19 -0.00453 0.00347 -0.00209
Se1 0.00745 -0.00717 -0.00202
Se2 -0.00923 -0.00318 0.00201
Se3 -0.40174 0.00840 0.04977
Ta1 0.02802 -0.00427 0.00344
Ta2 0.00268 0.00269 0.01776
Ta3 0.02230 -0.02453 0.00409
Ta4 0.01526 -0.01382 -0.00388

O1 moved by 0.00668 0.01343 -0.00002
O1 -0.25541 -0.12060 -0.01049
O2 0.01625 -0.01125 0.00296
O3 -0.00135 -0.01373 -0.00708
O4 0.00179 -0.00114 0.00179
O5 -0.00859 0.04951 0.00699
O6 -0.00083 -0.00132 0.00183
O7 -0.00314 0.00017 0.01725
O8 -0.00308 0.00024 -0.00542
O9 0.00020 0.00409 0.00484
O10 0.02739 0.01590 0.02763
O11 0.01163 -0.02197 0.00999
O12 0.00151 0.00173 0.00035
O13 -0.00218 0.00918 0.00655
O14 0.07328 0.02059 -0.00874
O15 -0.00308 -0.00260 -0.00023
O16 -0.00195 -0.00091 0.00016
O17 0.00070 0.00183 -0.00045
O18 0.01572 0.00805 -0.01298
O19 0.00017 0.00443 0.00311
Se1 0.00984 -0.01066 -0.00461
Se2 0.00486 0.00068 -0.00636
Se3 0.14891 0.05537 -0.01212
Ta1 -0.01261 -0.01936 -0.00142
Ta2 0.00734 0.02542 -0.00618
Ta3 -0.01428 0.00293 -0.00550
Ta4 -0.01311 0.00348 -0.00185

O1 moved by -0.00668 -0.01343 0.00002
O1 0.25193 0.12319 0.01237
O2 -0.02108 0.01575 -0.00033
O3 -0.00001 0.01212 0.00732
O4 0.00203 0.00058 0.00058
O5 0.00968 -0.04730 -0.00530
O6 0.00061 0.00568 -0.00448
O7 0.00321 -0.00100 -0.01539
O8 -0.00387 0.00366 -0.00810
O9 -0.00165 0.00199 0.00048
O10 -0.02485 -0.01541 -0.02445
O11 -0.01207 0.02080 -0.01102
O12 0.00062 0.00151 -0.00116
O13 -0.00515 0.00639 0.00149
O14 -0.06575 -0.01847 0.01167
O15 -0.00407 -0.00283 -0.00120
O16 -0.00137 -0.00104 0.00106
O17 -0.00056 0.00019 0.00209
O18 -0.01602 -0.00682 0.01092
O19 -0.00098 -0.00336 -0.00410
Se1 0.00854 -0.00758 -0.00095
Se2 -0.00637 -0.00240 0.00464
Se3 -0.14105 -0.05867 0.01257
Ta1 0.01748 0.01332 0.00382
Ta2 -0.01381 -0.02978 0.00326
Ta3 0.01361 -0.00677 0.00176
Ta4 0.01091 -0.00367 0.00245

O1 moved by 0.00027 0.00430 0.01437
O1 0.02813 -0.07123 -0.09801
O2 0.00328 -0.00228 -0.00156
O3 -0.01997 0.00661 0.00462
O4 0.00094 -0.00026 0.00299
O5 -0.00197 0.01844 -0.00220
O6 -0.00042 -0.00342 0.00351
O7 0.00082 0.00672 0.03005
O8 -0.00354 -0.00052 -0.00349
O9 -0.00105 0.00651 0.00941
O10 0.00661 0.00537 0.01100
O11 0.03138 -0.01818 0.00297
O12 0.00153 0.00209 -0.00075
O13 -0.00390 0.00865 0.00403
O14 0.01702 0.00477 -0.01007
O15 -0.00464 -0.00424 0.00058
O16 -0.00214 -0.00111 0.00060
O17 0.00084 0.00254 -0.00023
O18 0.00293 0.00003 -0.00843
O19 -0.00257 0.00124 -0.00168
Se1 0.00972 -0.00702 -0.00596
Se2 0.00627 0.00044 -0.01228
Se3 -0.07481 0.02915 0.07559
Ta1 0.00417 -0.00827 0.00491
Ta2 0.01164 0.02324 0.01873
Ta3 -0.00871 0.00816 -0.01146
Ta4 -0.00157 -0.00738 -0.01286

O1 moved by -0.00027 -0.00430 -0.01437
O1 -0.02753 0.06945 0.09609
O2 -0.00782 0.00652 0.00422
O3 0.01960 -0.00870 -0.00489
O4 0.00299 -0.00034 -0.00054
O5 0.00272 -0.01505 0.00421
O6 0.00019 0.00787 -0.00617
O7 -0.00099 -0.00782 -0.02882
O8 -0.00339 0.00442 -0.01006
O9 -0.00036 -0.00047 -0.00409
O10 -0.00335 -0.00438 -0.00714
O11 -0.03100 0.01668 -0.00377
O12 0.00058 0.00114 -0.00006
O13 -0.00341 0.00693 0.00390
O14 -0.01132 -0.00348 0.01332
O15 -0.00250 -0.00121 -0.00202
O16 -0.00117 -0.00083 0.00062
O17 -0.00078 -0.00062 0.00199
O18 -0.00273 0.00143 0.00599
O19 0.00160 -0.00026 0.00054
Se1 0.00868 -0.01121 0.00048
Se2 -0.00786 -0.00229 0.01037
Se3 0.07563 -0.02971 -0.07295
Ta1 0.00119 0.00228 -0.00235
Ta2 -0.01575 -0.02597 -0.02013
Ta3 0.00773 -0.01185 0.00784
Ta4 -0.00098 0.00751 0.01345

O2 moved by 0.01500 0.00000 -0.00002
O1 0.03911 -0.00059 0.00422
O2 -0.15107 0.13324 0.01390
O3 0.00947 0.00374 0.00036
O4 0.00661 -0.00143 0.00104
O5 0.04854 -0.03346 0.01030
O6 -0.00012 0.00560 -0.00395
O7 0.00857 -0.00584 -0.01935
O8 -0.00330 0.00466 -0.00762
O9 -0.00166 0.00307 0.00305
O10 -0.01805 -0.00459 -0.01012
O11 0.00820 0.00113 -0.00163
O12 0.00021 0.00128 -0.00060
O13 -0.00092 0.00197 -0.00879
O14 0.03918 -0.00960 -0.00450
O15 -0.00671 -0.00500 -0.00119
O16 -0.00122 -0.00085 0.00046
O17 -0.00924 -0.00287 0.00748
O18 -0.01431 -0.00749 0.01380
O19 -0.01626 -0.00354 -0.00971
Se1 0.00781 -0.00633 0.00085
Se2 -0.00407 -0.00063 0.00839
Se3 -0.03466 -0.01694 0.01035
Ta1 0.02127 0.02279 0.00456
Ta2 0.05067 -0.07847 -0.01154
Ta3 0.01517 0.00114 0.00087
Ta4 0.00674 -0.00095 -0.00061

O2 moved by -0.01500 0.00000 0.00002
O1 -0.04104 -0.00239 -0.00533
O2 0.14558 -0.12365 -0.01095
O3 -0.01065 -0.00584 -0.00062
O4 -0.00274 0.00082 0.00134
O5 -0.04719 0.03663 -0.00833
O6 -0.00011 -0.00122 0.00131
O7 -0.00855 0.00486 0.02112
O8 -0.00362 -0.00075 -0.00596
O9 0.00025 0.00297 0.00232
O10 0.02105 0.00569 0.01389
O11 -0.00798 -0.00270 0.00107
O12 0.00191 0.00196 -0.00019
O13 -0.00631 0.01356 0.01663
O14 -0.03409 0.01148 0.00791
O15 -0.00047 -0.00048 -0.00022
O16 -0.00209 -0.00109 0.00076
O17 0.00920 0.00451 -0.00557
O18 0.01446 0.00914 -0.01635
O19 0.01533 0.00447 0.00860
Se1 0.01065 -0.01189 -0.00630
Se2 0.00262 -0.00118 -0.01017
Se3 0.03832 0.01595 -0.00918
Ta1 -0.01665 -0.02937 -0.00239
Ta2 -0.05234 0.07191 0.00999
Ta3 -0.01634 -0.00454 -0.00462
Ta4 -0.00923 0.00122 0.00126

O2 moved by 0.00668 0.01343 -0.00002
O1 0.00211 -0.00745 -0.00045
O2 0.04688 -0.31475 -0.02480
O3 0.00679 0.00230 0.00231
O4 -0.00148 0.00231 0.00087
O5 -0.10899 0.11396 -0.02382
O6 0.00036 0.00197 0.00065
O7 -0.00711 0.00026 0.01507
O8 -0.00196 0.00120 -0.00297
O9 0.00126 0.00426 0.00179
O10 0.02499 0.02875 0.02957
O11 0.00431 0.00126 -0.00119
O12 0.00063 0.00153 -0.00005
O13 -0.01177 0.01326 0.02632
O14 -0.00344 -0.00580 0.00242
O15 0.00214 0.00089 -0.00067
O16 -0.00137 -0.00025 0.00071
O17 0.01952 0.04712 -0.03876
O18 0.01569 0.03216 -0.04127
O19 0.02792 0.02521 0.02493
Se1 0.00988 -0.01311 -0.01189
Se2 0.00274 -0.00307 -0.00945
Se3 -0.00759 0.00814 0.00355
Ta1 0.01925 0.08199 0.03306
Ta2 0.02630 0.02491 0.02063
Ta3 -0.03507 -0.02331 -0.00420
Ta4 -0.03202 -0.02368 -0.00233

O2 moved by -0.00668 -0.01343 0.00002
O1 -0.00531 0.00466 -0.00089
O2 -0.05110 0.31308 0.02588
O3 -0.00785 -0.00407 -0.00233
O4 0.00517 -0.00282 0.00147
O5 0.10886 -0.10926 0.02557
O6 -0.00056 0.00225 -0.00319
O7 0.00694 -0.00097 -0.01284
O8 -0.00492 0.00279 -0.01053
O9 -0.00265 0.00178 0.00348
O10 -0.02175 -0.02817 -0.02594
O11 -0.00434 -0.00244 0.00027
O12 0.00147 0.00171 -0.00076
O13 0.00442 0.00216 -0.01820
O14 0.00948 0.00685 0.00088
O15 -0.00934 -0.00635 -0.00072
O16 -0.00194 -0.00169 0.00051
O17 -0.01917 -0.04439 0.03953
O18 -0.01536 -0.03076 0.03916
O19 -0.02826 -0.02368 -0.02546
Se1 0.00854 -0.00513 0.00628
Se2 -0.00412 0.00134 0.00751
Se3 0.01087 -0.00932 -0.00236
Ta1 -0.01754 -0.07774 -0.02800
Ta2 -0.02489 -0.03251 -0.02273
Ta3 0.03387 0.01943 0.00021
Ta4 0.02946 0.02329 0.00323

O2 moved by 0.00027 0.00430 0.01437
O1 -0.00078 -0.00395 -0.00405
O2 0.04414 -0.14848 -0.08528
O3 0.00413 -0.00158 -0.00275
O4 -0.00200 0.00132 0.00331
O5 -0.06316 0.06289 -0.00552
O6 0.00029 -0.00413 0.00401
O7 -0.01324 0.00811 0.02371
O8 -0.00065 -0.00254 0.00172
O9 -0.00084 0.00692 0.00853
O10 0.01122 0.01845 0.01322
O11 -0.00171 -0.00118 0.00005
O12 0.00100 0.00197 -0.00034
O13 -0.01531 0.02353 0.03481
O14 -0.00474 0.00118 -0.00261
O15 0.00019 0.00014 0.00124
O16 -0.00193 -0.00062 0.00097
O17 0.00507 -0.00200 -0.01052
O18 0.00563 -0.00641 -0.00860
O19 0.01100 0.01308 0.00968
Se1 0.00724 -0.00997 -0.01716
Se2 0.00184 -0.00061 -0.01650
Se3 0.00515 0.00507 0.00831
Ta1 0.01187 0.04312 0.03494
Ta2 0.01801 0.00768 0.03101
Ta3 -0.01137 -0.00665 -0.01401
Ta4 -0.01108 -0.00529 -0.00817

O2 moved by -0.00027 -0.00430 -0.01437
O1 -0.00218 0.00113 0.00266
O2 -0.04772 0.15049 0.08819
O3 -0.00514 -0.00026 0.00275
O4 0.00591 -0.00194 -0.00093
O5 0.06353 -0.05896 0.00738
O6 -0.00050 0.00851 -0.00667
O7 0.01349 -0.00918 -0.02199
O8 -0.00630 0.00635 -0.01525
O9 -0.00056 -0.00087 -0.00319
O10 -0.00791 -0.01771 -0.00928
O11 0.00178 -0.00015 -0.00089
O12 0.00112 0.00128 -0.00046
O13 0.00769 -0.00751 -0.02614
O14 0.01079 0.00003 0.00586
O15 -0.00722 -0.00552 -0.00268
O16 -0.00139 -0.00133 0.00026
O17 -0.00498 0.00387 0.01230
O18 -0.00535 0.00792 0.00599
O19 -0.01188 -0.01193 -0.01074
Se1 0.01106 -0.00825 0.01164
Se2 -0.00332 -0.00116 0.01478
Se3 -0.00178 -0.00622 -0.00715
Ta1 -0.00709 -0.04754 -0.03355
Ta2 -0.02086 -0.00939 -0.03191
Ta3 0.01015 0.00298 0.01037
Ta4 0.00863 0.00542 0.00868

O3 moved by 0.01500 0.00000 -0.00002
O1 0.01135 -0.00847 -0.01901
O2 0.00793 0.00531 0.00510
O3 -0.11111 0.09169 0.12253
O4 -0.00499 0.00160 0.00125
O5 0.00804 0.01102 -0.00173
O6 -0.00005 0.00079 -0.00107
O7 0.01227 0.00134 0.00920
O8 0.00189 0.00765 -0.02212
O9 0.00334 -0.00638 -0.01181
O10 0.03025 -0.00502 0.00603
O11 -0.01027 0.00512 -0.00194
O12 0.00180 0.00137 -0.00035
O13 -0.00377 0.00717 -0.00028
O14 -0.00891 -0.00268 0.00396
O15 -0.00253 -0.00185 -0.00166
O16 -0.00227 -0.00185 0.00091
O17 -0.00478 -0.00336 0.00403
O18 0.00276 0.00167 -0.00236
O19 -0.00118 -0.00162 -0.00085
Se1 0.01082 -0.01294 0.00352
Se2 0.00234 -0.00263 -0.00501
Se3 0.07328 -0.06325 -0.08065
Ta1 0.01006 -0.00745 -0.00193
Ta2 -0.03066 -0.01505 -0.01315
Ta3 -0.00047 0.00026 0.00357
Ta4 0.00481 -0.00237 0.00382

O3 moved by -0.01500 0.00000 0.00002
O1 -0.01485 0.00613 0.01844
O2 -0.01220 -0.00103 -0.00232
O3 0.10915 -0.09298 -0.12218
O4 0.00889 -0.00216 0.00124
O5 -0.00743 -0.00777 0.00374
O6 -0.00016 0.00358 -0.00158
O7 -0.01265 -0.00224 -0.00748
O8 -0.00874 -0.00366 0.00831
O9 -0.00468 0.01230 0.01691
O10 -0.02640 0.00574 -0.00216
O11 0.01043 -0.00646 0.00110
O12 0.00032 0.00185 -0.00045
O13 -0.00356 0.00840 0.00821
O14 0.01497 0.00392 -0.00074
O15 -0.00460 -0.00358 0.00022
O16 -0.00103 -0.00009 0.00031
O17 0.00479 0.00538 -0.00226
O18 -0.00260 -0.00024 -0.00008
O19 0.00024 0.00263 -0.00027
Se1 0.00760 -0.00532 -0.00899
Se2 -0.00397 0.00089 0.00323
Se3 -0.06849 0.06178 0.08137
Ta1 -0.00481 0.00146 0.00448
Ta2 0.02786 0.01325 0.01163
Ta3 -0.00049 -0.00387 -0.00724
Ta4 -0.00759 0.00215 -0.00343

O3 moved by 0.00668 0.01343 -0.00002
O1 -0.01294 -0.00899 -0.00032
O2 0.00666 0.00452 0.00204
O3 0.03422 -0.20363 -0.20002
O4 0.00815 0.00081 0.01431
O5 0.01203 0.01541 -0.00561
O6 -0.00021 0.00000 0.00047
O7 0.00543 -0.00255 0.00123
O8 -0.00271 -0.00359 -0.00773
O9 -0.00537 0.01524 0.02141
O10 -0.01193 -0.00105 -0.00298
O11 0.00300 -0.01305 0.00984
O12 0.00118 0.00429 -0.00113
O13 -0.00159 0.00914 0.00648
O14 0.00685 0.02388 0.02494
O15 -0.00329 -0.00325 0.00045
O16 -0.00207 -0.00142 0.00062
O17 0.00538 0.02526 -0.00411
O18 -0.00008 0.00021 -0.00124
O19 0.00107 0.00364 -0.00113
Se1 0.00890 -0.00903 -0.00613
Se2 -0.00568 0.00154 -0.00477
Se3 -0.02715 0.15383 0.15372
Ta1 -0.02193 -0.02229 0.01175
Ta2 0.00108 0.00933 0.00970
Ta3 -0.00536 0.00285 -0.01026
Ta4 0.00635 -0.00106 -0.01153

O3 moved by -0.00668 -0.01343 0.00002
O1 0.01018 0.00599 -0.00111
O2 -0.01089 -0.00040 0.00075
O3 -0.03218 0.19971 0.19386
O4 -0.00441 -0.00137 -0.01213
O5 -0.01157 -0.01196 0.00763
O6 -0.00001 0.00435 -0.00310
O7 -0.00545 0.00170 0.00078
O8 -0.00427 0.00743 -0.00569
O9 0.00404 -0.00941 -0.01640
O10 0.01520 0.00221 0.00693
O11 -0.00290 0.01154 -0.01069
O12 0.00092 -0.00099 0.00029
O13 -0.00571 0.00645 0.00158
O14 -0.00082 -0.02115 -0.02075
O15 -0.00386 -0.00221 -0.00187
O16 -0.00125 -0.00053 0.00060
O17 -0.00538 -0.02393 0.00580
O18 0.00029 0.00126 -0.00124
O19 -0.00194 -0.00266 0.00011
Se1 0.00948 -0.00917 0.00054
Se2 0.00427 -0.00334 0.00295
Se3 0.02756 -0.15316 -0.14680
Ta1 0.02684 0.01619 -0.00933
Ta2 -0.00403 -0.01131 -0.01124
Ta3 0.00437 -0.00647 0.00661
Ta4 -0.00852 0.00128 0.01193

O3 moved by 0.00027 0.00430 0.01437
O1 -0.02680 -0.00065 0.00623
O2 -0.00028 0.00464 -0.00236
O3 0.14639 -0.36071 -0.50797
O4 0.01799 0.00618 0.02952
O5 -0.00075 0.00464 -0.00391
O6 0.00097 -0.00561 0.00528
O7 0.00915 -0.00194 -0.00403
O8 -0.01573 -0.01128 0.02030
O9 -0.00904 0.02939 0.04884
O10 -0.02534 0.00006 -0.01281
O11 0.01193 -0.01180 0.03802
O12 0.00258 0.00113 0.00048
O13 -0.00335 0.01077 0.01376
O14 0.01402 0.02447 0.00860
O15 -0.00845 -0.00733 0.00431
O16 -0.00266 -0.00091 0.00040
O17 0.00890 0.02745 -0.01281
O18 0.00019 -0.00090 -0.00050
O19 0.00130 -0.00057 0.00245
Se1 0.00933 -0.00110 -0.02059
Se2 -0.01169 0.00521 -0.00886
Se3 -0.10869 0.28126 0.40803
Ta1 -0.02149 -0.01525 0.01790
Ta2 0.02046 0.01657 0.02855
Ta3 -0.01944 0.02077 -0.03573
Ta4 0.01048 -0.01445 -0.02310

O3 moved by -0.00027 -0.00430 -0.01437
O1 0.02355 -0.00204 -0.00764
O2 -0.00431 -0.00064 0.00501
O3 -0.13622 0.33147 0.47201
O4 -0.01473 -0.00692 -0.02801
O5 0.00170 -0.00089 0.00568
O6 -0.00119 0.00990 -0.00790
O7 -0.00910 0.00112 0.00631
O8 0.00921 0.01557 -0.03442
O9 0.00800 -0.02394 -0.04446
O10 0.02883 0.00109 0.01710
O11 -0.01149 0.01041 -0.03723
O12 -0.00047 0.00207 -0.00125
O13 -0.00398 0.00480 -0.00595
O14 -0.00799 -0.02259 -0.00544
O15 0.00129 0.00188 -0.00576
O16 -0.00065 -0.00102 0.00081
O17 -0.00910 -0.02614 0.01502
O18 0.00015 0.00237 -0.00213
O19 -0.00230 0.00152 -0.00374
Se1 0.00919 -0.01724 0.01525
Se2 0.01043 -0.00712 0.00682
Se3 0.09937 -0.25307 -0.36914
Ta1 0.02684 0.00921 -0.01554
Ta2 -0.02349 -0.01848 -0.03000
Ta3 0.01816 -0.02373 0.03230
Ta4 -0.01176 0.01251 0.02233

O4 moved by 0.01500 0.00000 -0.00002
O1 -0.00374 -0.00033 -0.00199
O2 0.00244 -0.00392 -0.00104
O3 -0.00747 0.00949 0.01388
O4 -0.43927 0.14678 -0.06390
O5 -0.00339 0.00818 -0.00066
O6 0.00269 -0.07620 0.03555
O7 0.02479 -0.01548 -0.07328
O8 0.03835 0.02668 -0.01093
O9 0.02646 -0.03564 -0.02792
O10 0.05873 0.02021 0.04359
O11 0.00234 -0.00488 0.00346
O12 0.00296 0.00323 -0.00080
O13 -0.00036 0.00699 0.00261
O14 0.00190 0.00117 0.00267
O15 0.00162 -0.00163 -0.00259
O16 -0.00273 -0.00135 0.00101
O17 -0.01344 -0.02031 0.02910
O18 0.00119 -0.00008 -0.00162
O19 0.00440 0.00164 0.00585
Se1 0.00532 -0.02425 0.01064
Se2 0.31075 -0.03348 0.03704
Se3 0.01187 -0.00594 -0.00508
Ta1 0.00743 0.00038 -0.01608
Ta2 -0.03263 -0.02674 0.02557
Ta3 -0.01778 0.04741 -0.00438
Ta4 0.01757 -0.02187 -0.00067

O4 moved by -0.01500 0.00000 0.00002
O1 0.00109 -0.00246 0.00070
O2 -0.00692 0.00817 0.00379
O3 0.00638 -0.01143 -0.01418
O4 0.46837 -0.15821 0.06335
O5 0.00419 -0.00468 0.00255
O6 -0.00268 0.08104 -0.03839
O7 -0.02493 0.01484 0.07595
O8 -0.04449 -0.02207 -0.00260
O9 -0.02727 0.04073 0.03254
O10 -0.05435 -0.01891 -0.03898
O11 -0.00229 0.00365 -0.00422
O12 -0.00086 0.00003 0.00000
O13 -0.00701 0.00862 0.00538
O14 0.00405 0.00010 0.00064
O15 -0.00888 -0.00370 0.00122
O16 -0.00061 -0.00058 0.00020
O17 0.01296 0.02219 -0.02740
O18 -0.00100 0.00154 -0.00081
O19 -0.00541 -0.00074 -0.00704
Se1 0.01336 0.00590 -0.01608
Se2 -0.34565 0.04405 -0.04080
Se3 -0.00864 0.00495 0.00628
Ta1 -0.00218 -0.00634 0.01859
Ta2 0.02954 0.02468 -0.02730
Ta3 0.01716 -0.05071 0.00096
Ta4 -0.01393 0.01939 0.00561

O4 moved by 0.00668 0.01343 -0.00002
O1 -0.00334 -0.00136 -0.00110
O2 -0.00112 0.00244 0.00090
O3 -0.00189 0.00395 0.01222
O4 -0.06450 -0.04393 -0.00279
O5 0.00014 0.00233 0.00004
O6 -0.03279 0.00108 -0.00731
O7 -0.00862 -0.00773 -0.01182
O8 0.02315 0.00991 -0.00755
O9 0.00019 -0.00233 -0.00192
O10 0.00857 0.00306 0.00632
O11 -0.00104 -0.00039 0.00215
O12 0.00175 0.00235 -0.00069
O13 -0.00124 0.00746 0.00131
O14 0.00325 0.00177 0.00166
O15 -0.00064 0.00244 -0.00049
O16 -0.00198 -0.00144 0.00092
O17 -0.00647 0.00575 -0.00983
O18 0.00101 0.00091 -0.00145
O19 -0.00111 -0.00053 -0.00216
Se1 0.00161 -0.01730 0.00547
Se2 0.08994 0.02696 0.01311
Se3 0.00640 -0.00469 -0.00300
Ta1 -0.00004 -0.00462 0.00747
Ta2 -0.00716 -0.00403 0.00446
Ta3 -0.00230 0.00277 -0.00065
Ta4 -0.00179 0.01522 -0.00525

O4 moved by -0.00668 -0.01343 0.00002
O1 0.00058 -0.00147 -0.00026
O2 -0.00328 0.00169 0.00179
O3 0.00090 -0.00587 -0.01227
O4 0.06667 0.04338 0.00560
O5 0.00060 0.00121 0.00182
O6 0.03237 0.00355 0.00442
O7 0.00876 0.00674 0.01375
O8 -0.02973 -0.00606 -0.00592
O9 -0.00172 0.00845 0.00736
O10 -0.00536 -0.00200 -0.00249
O11 0.00120 -0.00098 -0.00293
O12 0.00033 0.00086 -0.00010
O13 -0.00605 0.00811 0.00658
O14 0.00273 -0.00047 0.00165
O15 -0.00635 -0.00796 -0.00098
O16 -0.00138 -0.00055 0.00032
O17 0.00666 -0.00368 0.01138
O18 -0.00075 0.00056 -0.00109
O19 0.00016 0.00148 0.00099
Se1 0.01672 -0.00080 -0.01101
Se2 -0.08973 -0.02885 -0.01500
Se3 -0.00304 0.00357 0.00422
Ta1 0.00511 -0.00136 -0.00471
Ta2 0.00432 0.00213 -0.00581
Ta3 0.00114 -0.00635 -0.00303
Ta4 -0.00091 -0.01526 0.00577

O4 moved by 0.00027 0.00430 0.01437
O1 -0.00235 -0.00058 0.00084
O2 -0.00257 0.00268 0.00372
O3 0.00003 0.01367 0.02700
O4 -0.02540 -0.00686 -0.09898
O5 -0.00019 0.00238 0.00229
O6 0.00598 -0.02109 0.00409
O7 -0.03086 0.00288 -0.00706
O8 0.00627 0.00772 -0.01393
O9 -0.00013 -0.00540 -0.01183
O10 0.01340 0.00444 0.01267
O11 -0.00118 0.00061 0.01173
O12 0.00138 0.00176 -0.00028
O13 -0.00395 0.00727 0.00774
O14 0.00256 0.00224 0.00369
O15 -0.00453 0.00015 0.00037
O16 -0.00181 -0.00078 0.00058
O17 0.00060 -0.01222 0.01391
O18 -0.00307 -0.00085 0.00360
O19 0.00185 0.00223 0.00392
Se1 0.01078 -0.01142 0.00089
Se2 0.00264 0.02458 0.04477
Se3 0.00795 -0.00783 -0.01692
Ta1 0.00500 -0.00216 -0.01250
Ta2 -0.00537 -0.00292 -0.00821
Ta3 -0.00047 0.01015 -0.00870
Ta4 0.02343 -0.01064 0.03652

O4 moved by -0.00027 -0.00430 -0.01437
O1 -0.00046 -0.00226 -0.00221
O2 -0.00182 0.00143 -0.00100
O3 -0.00088 -0.01521 -0.02642
O4 0.02581 0.00753 0.10076
O5 0.00090 0.00119 -0.00042
O6 -0.00618 0.02509 -0.00641
O7 0.03027 -0.00349 0.00919
O8 -0.01317 -0.00380 0.00033
O9 -0.00135 0.01142 0.01709
O10 -0.01005 -0.00342 -0.00876
O11 0.00147 -0.00213 -0.01257
O12 0.00074 0.00149 -0.00052
O13 -0.00335 0.00833 0.00024
O14 0.00342 -0.00088 -0.00037
O15 -0.00258 -0.00566 -0.00179
O16 -0.00151 -0.00116 0.00064
O17 -0.00053 0.01395 -0.01209
O18 0.00328 0.00228 -0.00605
O19 -0.00275 -0.00125 -0.00497
Se1 0.00762 -0.00685 -0.00642
Se2 -0.00175 -0.02702 -0.04701
Se3 -0.00444 0.00659 0.01809
Ta1 0.00015 -0.00382 0.01495
Ta2 0.00249 0.00101 0.00681
Ta3 -0.00076 -0.01341 0.00475
Ta4 -0.02463 0.01013 -0.03575

O5 moved by 0.01500 0.00000 -0.00002
O1 -0.01070 -0.00701 -0.00131
O2 0.04535 -0.14304 -0.02213
O3 0.00722 0.00852 -0.00422
O4 -0.00189 0.00134 0.00020
O5 -0.25117 0.17341 -0.01068
O6 0.00086 -0.00007 0.00312
O7 -0.00248 -0.00592 0.01834
O8 -0.00241 0.00159 -0.00517
O9 0.00169 0.00413 0.00173
O10 0.04037 0.00899 0.02982
O11 0.00264 0.00139 -0.00020
O12 0.00078 0.00120 -0.00070
O13 -0.00554 0.00287 0.01797
O14 -0.00012 0.00779 0.00202
O15 0.00116 -0.00080 -0.00024
O16 -0.00140 -0.00050 0.00086
O17 0.03436 0.00447 -0.03611
O18 0.04828 -0.00309 -0.04079
O19 0.04009 0.00938 0.02854
Se1 0.01356 -0.01349 -0.01232
Se2 0.00471 -0.00276 -0.01112
Se3 0.00761 -0.00925 -0.00347
Ta1 0.05969 -0.00214 0.02836
Ta2 0.03900 0.00131 0.02426
Ta3 -0.03944 -0.02182 -0.00963
Ta4 -0.03222 -0.01643 0.00287

O5 moved by -0.01500 0.00000 0.00002
O1 0.00819 0.00396 -0.00007
O2 -0.05035 0.14788 0.02490
O3 -0.00825 -0.01015 0.00419
O4 0.00569 -0.00192 0.00217
O5 0.25405 -0.17068 0.01371
O6 -0.00104 0.00431 -0.00566
O7 0.00260 0.00494 -0.01638
O8 -0.00453 0.00242 -0.00846
O9 -0.00309 0.00191 0.00361
O10 -0.03797 -0.00818 -0.02661
O11 -0.00265 -0.00258 -0.00076
O12 0.00133 0.00205 -0.00012
O13 -0.00193 0.01280 -0.01002
O14 0.00622 -0.00619 0.00123
O15 -0.00842 -0.00463 -0.00117
O16 -0.00191 -0.00144 0.00039
O17 -0.03422 -0.00262 0.03742
O18 -0.04872 0.00470 0.03922
O19 -0.04037 -0.00852 -0.02923
Se1 0.00490 -0.00480 0.00703
Se2 -0.00619 0.00108 0.00927
Se3 -0.00402 0.00822 0.00481
Ta1 -0.05073 -0.01052 -0.02523
Ta2 -0.04749 0.00348 -0.02773
Ta3 0.03871 0.01818 0.00559
Ta4 0.03019 0.01634 -0.00209

O5 moved by 0.00668 0.01343 -0.00002
O1 0.00876 0.03781 0.00222
O2 -0.01214 0.06433 0.01035
O3 0.01157 0.01274 -0.00251
O4 0.00600 -0.00188 0.00190
O5 0.04055 -0.18923 0.01623
O6 0.00014 0.00517 -0.00429
O7 -0.00253 0.00487 -0.01684
O8 -0.00364 0.00288 -0.00920
O9 -0.00092 0.00239 0.00275
O10 -0.00474 -0.01019 -0.00481
O11 0.00264 0.00319 -0.00216
O12 0.00067 0.00130 -0.00087
O13 -0.00542 0.01122 -0.00846
O14 0.02534 0.04415 -0.00043
O15 -0.00568 -0.00448 -0.00066
O16 -0.00122 -0.00079 0.00136
O17 -0.01240 -0.00788 0.01515
O18 -0.00875 -0.00595 0.00576
O19 -0.01003 -0.01546 -0.01024
Se1 0.00915 -0.00430 0.00466
Se2 -0.00499 0.00123 0.00813
Se3 -0.02533 -0.02214 0.00089
Ta1 -0.03458 0.05863 -0.00865
Ta2 0.01559 -0.00052 -0.00173
Ta3 0.00765 0.00313 0.00094
Ta4 0.00430 0.00983 0.00053

O5 moved by -0.00668 -0.01343 0.00002
O1 -0.01172 -0.03970 -0.00336
O2 0.00798 -0.06056 -0.00765
O3 -0.01215 -0.01460 0.00206
O4 -0.00215 0.00129 0.00050
O5 -0.04236 0.19559 -0.01454
O6 -0.00036 -0.00081 0.00165
O7 0.00244 -0.00579 0.01874
O8 -0.00328 0.00103 -0.00438
O9 -0.00048 0.00365 0.00262
O10 0.00804 0.01116 0.00867
O11 -0.00234 -0.00470 0.00152
O12 0.00144 0.00193 0.00007
O13 -0.00185 0.00438 0.01649
O14 -0.01979 -0.04408 0.00374
O15 -0.00146 -0.00098 -0.00076
O16 -0.00208 -0.00115 -0.00016
O17 0.01229 0.00992 -0.01333
O18 0.00928 0.00734 -0.00841
O19 0.00910 0.01662 0.00922
Se1 0.00927 -0.01399 -0.01012
Se2 0.00351 -0.00299 -0.00996
Se3 0.02833 0.02070 0.00025
Ta1 0.04242 -0.06678 0.01117
Ta2 -0.01831 -0.00129 0.00053
Ta3 -0.00893 -0.00659 -0.00470
Ta4 -0.00685 -0.00956 0.00014

O5 moved by 0.00027 0.00430 0.01437
O1 0.00336 0.01817 -0.00491
O2 -0.00236 0.00927 0.00976
O3 -0.00028 -0.00351 -0.00324
O4 0.00217 -0.00119 0.00299
O5 0.03293 -0.05900 -0.05657
O6 0.00019 -0.00286 0.00266
O7 0.00307 -0.00807 0.01030
O8 -0.00331 -0.00205 -0.00340
O9 -0.00147 0.00609 0.00957
O10 0.00460 -0.00668 -0.00066
O11 0.00037 0.00211 -0.00275
O12 0.00152 0.00193 -0.00094
O13 -0.00003 0.00041 0.00563
O14 0.01055 0.01185 -0.00320
O15 -0.00371 -0.00331 0.00142
O16 -0.00192 -0.00061 0.00240
O17 -0.02446 0.00306 0.01469
O18 -0.02689 0.00622 0.00837
O19 0.00053 -0.00925 -0.00582
Se1 0.00934 -0.00549 -0.01405
Se2 -0.00009 0.00062 -0.01087
Se3 -0.01102 -0.00711 0.00887
Ta1 -0.01891 0.03653 0.02735
Ta2 0.01311 0.00009 0.02399
Ta3 0.00489 0.00142 -0.01173
Ta4 0.00777 0.01141 -0.00985

O5 moved by -0.00027 -0.00430 -0.01437
O1 -0.00614 -0.02083 0.00342
O2 -0.00187 -0.00517 -0.00707
O3 -0.00070 0.00164 0.00321
O4 0.00169 0.00060 -0.00058
O5 -0.03297 0.06248 0.05758
O6 -0.00041 0.00720 -0.00532
O7 -0.00318 0.00733 -0.00833
O8 -0.00360 0.00592 -0.01012
O9 0.00006 -0.00005 -0.00424
O10 -0.00134 0.00781 0.00470
O11 -0.00019 -0.00347 0.00195
O12 0.00058 0.00129 0.00014
O13 -0.00722 0.01504 0.00230
O14 -0.00450 -0.01042 0.00657
O15 -0.00340 -0.00216 -0.00284
O16 -0.00139 -0.00136 -0.00125
O17 0.02502 -0.00132 -0.01310
O18 0.02672 -0.00464 -0.01089
O19 -0.00156 0.01018 0.00454
Se1 0.00905 -0.01265 0.00847
Se2 -0.00139 -0.00241 0.00909
Se3 0.01430 0.00589 -0.00757
Ta1 0.02295 -0.04141 -0.02425
Ta2 -0.01420 -0.00317 -0.02494
Ta3 -0.00597 -0.00488 0.00814
Ta4 -0.01035 -0.01138 0.01040

O6 moved by 0.01500 0.00000 -0.00002
O1 -0.00156 -0.00215 -0.00079
O2 -0.00220 0.00255 0.00161
O3 -0.00043 -0.00108 0.00112
O4 0.00469 -0.03822 0.01885
O5 0.00130 0.00161 0.00128
O6 -0.12062 0.02586 -0.02150
O7 -0.00403 -0.00372 -0.00171
O8 -0.00241 0.00306 -0.00841
O9 -0.00152 -0.00093 -0.00157
O10 0.00351 0.00120 0.00400
O11 0.00361 -0.00478 0.00223
O12 0.00106 0.00319 0.00343
O13 -0.00137 0.00777 0.00405
O14 0.00416 0.00042 0.00148
O15 0.03225 -0.01201 0.00039
O16 -0.00032 -0.00010 -0.00075
O17 -0.00005 -0.00073 0.00442
O18 -0.00672 0.00508 -0.00115
O19 0.00720 0.00051 0.01354
Se1 -0.00643 -0.01375 -0.00273
Se2 0.06076 0.08471 -0.03938
Se3 0.00106 0.00265 -0.00126
Ta1 -0.00432 -0.00662 -0.00368
Ta2 -0.00228 -0.00170 -0.00115
Ta3 0.04646 -0.05521 0.03250
Ta4 -0.01183 0.00243 -0.00480

O6 moved by -0.01500 0.00000 0.00002
O1 -0.00122 -0.00070 -0.00058
O2 -0.00220 0.00153 0.00111
O3 -0.00055 -0.00080 -0.00119
O4 -0.00061 0.03713 -0.01624
O5 -0.00059 0.00197 0.00059
O6 0.11900 -0.02328 0.01984
O7 0.00402 0.00280 0.00359
O8 -0.00453 0.00074 -0.00508
O9 0.00014 0.00688 0.00686
O10 -0.00024 -0.00017 -0.00007
O11 -0.00341 0.00338 -0.00298
O12 0.00101 0.00006 -0.00416
O13 -0.00591 0.00776 0.00382
O14 0.00182 0.00088 0.00182
O15 -0.03977 0.00696 -0.00185
O16 -0.00295 -0.00183 0.00196
O17 0.00012 0.00266 -0.00268
O18 0.00690 -0.00372 -0.00120
O19 -0.00809 0.00052 -0.01476
Se1 0.02491 -0.00426 -0.00281
Se2 -0.06114 -0.08633 0.03751
Se3 0.00232 -0.00374 0.00240
Ta1 0.00943 0.00065 0.00627
Ta2 -0.00056 -0.00021 -0.00034
Ta3 -0.04728 0.05336 -0.03728
Ta4 0.00935 -0.00222 0.00544

O6 moved by 0.00668 0.01343 -0.00002
O1 -0.00763 -0.00215 -0.00573
O2 0.00081 0.00069 -0.00398
O3 -0.00172 -0.00255 -0.00628
O4 -0.06692 0.01657 -0.02122
O5 -0.00114 0.00562 -0.00474
O6 -0.02887 -0.31002 0.15097
O7 0.00637 -0.01779 -0.05871
O8 -0.00359 -0.00377 -0.00349
O9 -0.00953 0.04516 0.03352
O10 0.00112 0.00048 -0.00490
O11 -0.02148 0.02716 -0.02374
O12 0.00331 0.00514 0.00318
O13 -0.00379 0.00606 0.00584
O14 0.00260 0.00183 -0.00161
O15 -0.01599 -0.00927 0.00328
O16 -0.00268 0.00089 -0.00113
O17 -0.00007 0.00489 -0.00673
O18 0.02486 0.02261 -0.03926
O19 -0.01571 -0.01676 -0.01616
Se1 0.01129 0.00259 -0.00997
Se2 0.09696 0.21707 -0.05827
Se3 0.01197 -0.00084 0.02004
Ta1 0.01063 0.00214 0.01164
Ta2 -0.02303 -0.01474 0.05602
Ta3 -0.00094 0.04035 -0.02609
Ta4 0.03316 -0.02129 0.00754

O6 moved by -0.00668 -0.01343 0.00002
O1 0.00492 -0.00064 0.00443
O2 -0.00529 0.00358 0.00673
O3 0.00074 0.00070 0.00621
O4 0.07165 -0.01745 0.02387
O5 0.00197 -0.00216 0.00666
O6 0.03326 0.32822 -0.16336
O7 -0.00651 0.01720 0.06136
O8 -0.00331 0.00782 -0.01015
O9 0.00794 -0.03869 -0.02800
O10 0.00220 0.00058 0.00887
O11 0.02154 -0.02821 0.02285
O12 -0.00117 -0.00186 -0.00390
O13 -0.00352 0.00955 0.00218
O14 0.00339 -0.00046 0.00491
O15 0.00921 0.00360 -0.00459
O16 -0.00062 -0.00285 0.00235
O17 0.00009 -0.00301 0.00853
O18 -0.02449 -0.02088 0.03642
O19 0.01507 0.01747 0.01537
Se1 0.00709 -0.02101 0.00451
Se2 -0.10211 -0.23685 0.06796
Se3 -0.00860 -0.00033 -0.01886
Ta1 -0.00565 -0.00823 -0.00931
Ta2 0.02018 0.01289 -0.05768
Ta3 -0.00236 -0.04022 0.01969
Ta4 -0.03564 0.02130 -0.00703

O6 moved by 0.00027 0.00430 0.01437
O1 0.00024 0.00001 0.00200
O2 -0.00375 0.00486 0.00401
O3 -0.00062 0.00035 0.00386
O4 0.01480 -0.01407 0.00346
O5 0.00397 -0.00223 0.00457
O6 -0.01516 0.07470 -0.12066
O7 -0.01631 -0.02676 0.03828
O8 -0.00335 0.00298 -0.00769
O9 -0.00226 0.00825 -0.00439
O10 0.00231 0.00077 0.00583
O11 0.00691 -0.00934 0.00862
O12 0.00178 0.00373 0.00467
O13 -0.00146 0.00683 0.00054
O14 0.00297 0.00075 0.00364
O15 -0.00556 -0.00200 -0.00719
O16 0.00079 0.00047 -0.00015
O17 -0.00159 -0.00117 0.00703
O18 -0.00954 -0.01023 0.01410
O19 0.02204 0.00007 0.02332
Se1 0.00782 -0.00764 0.00266
Se2 -0.00618 -0.00435 0.03401
Se3 0.00083 -0.00222 -0.00903
Ta1 -0.00969 -0.00942 -0.00903
Ta2 0.00619 0.00366 -0.02801
Ta3 0.01144 -0.02035 0.03483
Ta4 -0.00663 0.00243 -0.00924

O6 moved by -0.00027 -0.00430 -0.01437
O1 -0.00300 -0.00287 -0.00337
O2 -0.00067 -0.00072 -0.00129
O3 -0.00033 -0.00224 -0.00396
O4 -0.01111 0.01347 -0.00121
O5 -0.00323 0.00577 -0.00268
O6 0.01506 -0.07058 0.11755
O7 0.01593 0.02507 -0.03532
O8 -0.00359 0.00091 -0.00588
O9 0.00092 -0.00233 0.00958
O10 0.00085 0.00022 -0.00200
O11 -0.00671 0.00790 -0.00942
O12 0.00043 -0.00038 -0.00526
O13 -0.00586 0.00878 0.00746
O14 0.00302 0.00056 -0.00034
O15 -0.00143 -0.00351 0.00578
O16 -0.00402 -0.00236 0.00135
O17 0.00170 0.00316 -0.00537
O18 0.00974 0.01176 -0.01657
O19 -0.02326 0.00110 -0.02475
Se1 0.01050 -0.01065 -0.00819
Se2 0.00497 0.00310 -0.03657
Se3 0.00246 0.00116 0.01015
Ta1 0.01486 0.00348 0.01160
Ta2 -0.00898 -0.00549 0.02647
Ta3 -0.01246 0.01703 -0.03789
Ta4 0.00421 -0.00229 0.01014

O7 moved by 0.01500 0.00000 -0.00002
O1 -0.00683 -0.00229 0.00056
O2 0.00631 -0.01001 -0.00905
O3 0.01218 -0.00106 0.00943
O4 0.02704 -0.02270 -0.02495
O5 -0.00222 0.00036 0.00463
O6 -0.00421 0.01129 -0.02090
O7 -0.11214 -0.00210 0.09060
O8 0.00501 0.00299 -0.00259
O9 0.00206 0.00171 0.00285
O10 0.03231 0.01835 0.00279
O11 -0.00001 -0.00056 -0.00039
O12 0.00100 0.00182 -0.00044
O13 -0.00297 0.00752 0.00278
O14 0.00365 0.00162 0.00205
O15 -0.00374 -0.00337 -0.00130
O16 -0.00014 0.00002 0.00022
O17 0.00200 -0.00005 0.00274
O18 0.01257 0.00708 -0.01970
O19 -0.00188 -0.00031 -0.00281
Se1 0.00817 -0.00845 -0.00358
Se2 0.03892 -0.00233 -0.00695
Se3 0.00458 -0.00604 -0.00680
Ta1 0.00010 0.00593 0.00278
Ta2 0.01607 0.00437 -0.01025
Ta3 -0.00242 -0.00886 0.00855
Ta4 -0.03542 0.00510 -0.02024

O7 moved by -0.01500 0.00000 0.00002
O1 0.00407 -0.00057 -0.00197
O2 -0.01085 0.01431 0.01197
O3 -0.01275 -0.00083 -0.00924
O4 -0.02283 0.02159 0.02653
O5 0.00290 0.00328 -0.00283
O6 0.00389 -0.00725 0.01828
O7 0.11238 0.00139 -0.09120
O8 -0.01215 0.00091 -0.01109
O9 -0.00343 0.00426 0.00242
O10 -0.02967 -0.01786 0.00117
O11 0.00018 -0.00085 -0.00035
O12 0.00115 0.00147 -0.00038
O13 -0.00433 0.00807 0.00520
O14 0.00232 -0.00030 0.00127
O15 -0.00338 -0.00208 -0.00012
O16 -0.00316 -0.00195 0.00099
O17 -0.00199 0.00194 -0.00096
O18 -0.01246 -0.00565 0.01742
O19 0.00097 0.00129 0.00175
Se1 0.01022 -0.00983 -0.00189
Se2 -0.04076 0.00164 0.00714
Se3 -0.00108 0.00485 0.00791
Ta1 0.00510 -0.01200 -0.00033
Ta2 -0.01869 -0.00648 0.00963
Ta3 0.00123 0.00559 -0.01243
Ta4 0.03311 -0.00492 0.02112

O7 moved by 0.00668 0.01343 -0.00002
O1 -0.00159 -0.00234 0.00676
O2 -0.00313 -0.00038 0.00391
O3 0.00667 -0.00394 0.00354
O4 -0.00061 -0.01063 -0.00684
O5 -0.00564 0.00888 -0.00679
O6 -0.00481 -0.00958 -0.02963
O7 -0.05183 -0.10829 -0.04740
O8 -0.00276 0.00016 -0.00613
O9 0.00002 0.00492 0.00405
O10 0.03179 0.01359 -0.00123
O11 0.00096 -0.00128 0.00059
O12 0.00114 0.00230 -0.00055
O13 -0.00309 0.00763 0.00339
O14 0.00386 0.00154 0.00206
O15 -0.00396 -0.00247 -0.00204
O16 0.00073 0.00060 0.00009
O17 0.00133 0.00357 0.00098
O18 0.00744 0.00623 -0.01062
O19 -0.00153 0.00045 -0.00189
Se1 0.00980 -0.00773 -0.00101
Se2 0.01104 0.09284 0.12748
Se3 -0.00201 -0.00167 -0.00592
Ta1 0.00587 -0.00880 0.00018
Ta2 0.01833 0.02287 -0.02950
Ta3 -0.00245 -0.00876 0.00434
Ta4 -0.01560 0.00035 -0.00779

O7 moved by -0.00668 -0.01343 0.00002
O1 -0.00122 -0.00050 -0.00813
O2 -0.00126 0.00449 -0.00124
O3 -0.00763 0.00202 -0.00361
O4 0.00416 0.01010 0.00933
O5 0.00643 -0.00535 0.00874
O6 0.00469 0.01416 0.02663
O7 0.05169 0.10551 0.04806
O8 -0.00415 0.00375 -0.00743
O9 -0.00144 0.00114 0.00128
O10 -0.02938 -0.01292 0.00527
O11 -0.00081 -0.00009 -0.00136
O12 0.00105 0.00104 -0.00028
O13 -0.00423 0.00796 0.00460
O14 0.00211 -0.00025 0.00126
O15 -0.00318 -0.00299 0.00061
O16 -0.00398 -0.00251 0.00111
O17 -0.00129 -0.00162 0.00077
O18 -0.00721 -0.00477 0.00823
O19 0.00059 0.00052 0.00080
Se1 0.00863 -0.01048 -0.00452
Se2 -0.01151 -0.09293 -0.12960
Se3 0.00541 0.00054 0.00704
Ta1 -0.00071 0.00286 0.00232
Ta2 -0.02154 -0.02457 0.02951
Ta3 0.00134 0.00530 -0.00810
Ta4 0.01342 -0.00034 0.00875

O7 moved by 0.00027 0.00430 0.01437
O1 0.01565 0.00802 0.02825
O2 -0.02323 0.02773 0.01950
O3 0.00819 -0.00566 -0.00439
O4 -0.07302 0.02089 -0.01139
O5 0.01554 -0.02325 0.01513
O6 -0.00351 -0.06540 0.04733
O7 0.08122 -0.12188 -0.46498
O8 -0.00254 0.00066 -0.00876
O9 -0.00252 0.00288 0.00154
O10 -0.02658 -0.01539 -0.01951
O11 0.00534 -0.00703 0.00842
O12 0.00228 0.00254 -0.00037
O13 -0.00418 0.00761 0.01459
O14 0.00378 0.00118 0.00244
O15 -0.00495 -0.00351 0.00299
O16 -0.00211 -0.00029 0.00016
O17 0.00509 0.00962 -0.01222
O18 -0.03342 -0.01897 0.05986
O19 0.00813 0.00445 0.01069
Se1 0.01104 -0.00722 -0.01032
Se2 0.00089 0.15666 0.34764
Se3 -0.01719 0.00079 -0.00793
Ta1 -0.00880 -0.01089 -0.00494
Ta2 0.01066 0.01045 -0.01818
Ta3 -0.00258 0.03767 -0.04802
Ta4 0.03681 -0.01159 0.05249

O7 moved by -0.00027 -0.00430 -0.01437
O1 -0.01800 -0.01050 -0.02883
O2 0.01825 -0.02297 -0.01649
O3 -0.00924 0.00369 0.00405
O4 0.07777 -0.02179 0.01405
O5 -0.01458 0.02646 -0.01331
O6 0.00341 0.07041 -0.05089
O7 -0.08689 0.13637 0.50186
O8 -0.00418 0.00327 -0.00468
O9 0.00113 0.00321 0.00394
O10 0.03024 0.01652 0.02300
O11 -0.00521 0.00569 -0.00927
O12 -0.00016 0.00070 -0.00044
O13 -0.00316 0.00801 -0.00652
O14 0.00217 0.00012 0.00081
O15 -0.00230 -0.00198 -0.00432
O16 -0.00122 -0.00165 0.00107
O17 -0.00493 -0.00764 0.01383
O18 0.03336 0.02034 -0.06149
O19 -0.00907 -0.00349 -0.01181
Se1 0.00736 -0.01096 0.00462
Se2 0.00419 -0.17304 -0.38897
Se3 0.02044 -0.00176 0.00954
Ta1 0.01395 0.00469 0.00762
Ta2 -0.01560 -0.01388 0.02072
Ta3 0.00184 -0.04128 0.04407
Ta4 -0.03960 0.01152 -0.05214

O8 moved by 0.01500 0.00000 -0.00002
O1 -0.00013 -0.00159 -0.00073
O2 -0.00206 0.00368 0.00385
O3 0.00484 -0.00275 -0.01261
O4 0.04305 0.00844 0.00788
O5 0.00145 0.00102 0.00129
O6 0.00097 0.00159 -0.00106
O7 0.00868 -0.00397 0.00290
O8 -0.12535 -0.00627 -0.05599
O9 -0.00445 0.00133 0.00452
O10 -0.00124 -0.00432 0.00563
O11 -0.00047 0.00090 -0.00341
O12 0.00079 0.00105 -0.00043
O13 -0.01692 0.01781 -0.00711
O14 0.00224 0.00028 0.00084
O15 -0.01432 0.02060 -0.02444
O16 -0.00082 -0.00062 0.00045
O17 0.00864 0.00690 -0.00463
O18 0.00146 0.00012 -0.00039
O19 -0.00129 -0.00010 -0.00175
Se1 0.10114 -0.08517 0.09550
Se2 -0.02350 0.00685 0.00152
Se3 0.00139 0.00343 0.00456
Ta1 0.00209 -0.00592 0.00329
Ta2 -0.00289 0.00152 -0.00784
Ta3 -0.00750 -0.00403 0.00335
Ta4 0.02421 0.03928 -0.01517

O8 moved by -0.01500 0.00000 0.00002
O1 -0.00260 -0.00124 -0.00062
O2 -0.00239 0.00054 -0.00108
O3 -0.00580 0.00085 0.01263
O4 -0.03984 -0.00941 -0.00554
O5 -0.00067 0.00247 0.00060
O6 -0.00116 0.00298 -0.00168
O7 -0.00847 0.00301 -0.00060
O8 0.11712 0.01116 0.04203
O9 0.00305 0.00491 0.00093
O10 0.00450 0.00529 -0.00170
O11 0.00063 -0.00229 0.00264
O12 0.00129 0.00221 -0.00037
O13 0.00948 -0.00239 0.01537
O14 0.00376 0.00103 0.00247
O15 0.00725 -0.02575 0.02309
O16 -0.00248 -0.00133 0.00076
O17 -0.00848 -0.00492 0.00633
O18 -0.00127 0.00134 -0.00207
O19 0.00032 0.00105 0.00063
Se1 -0.08123 0.06740 -0.10170
Se2 0.02177 -0.00886 -0.00337
Se3 0.00191 -0.00457 -0.00336
Ta1 0.00311 0.00000 -0.00083
Ta2 0.00011 -0.00338 0.00616
Ta3 0.00658 0.00036 -0.00712
Ta4 -0.02651 -0.04042 0.01639

O8 moved by 0.00668 0.01343 -0.00002
O1 -0.00172 -0.00275 -0.00260
O2 0.00025 0.00077 -0.00112
O3 0.00692 -0.00968 -0.01587
O4 0.04168 0.00086 0.00988
O5 0.00047 0.00255 -0.00291
O6 0.00142 -0.00446 0.00165
O7 0.00471 -0.00425 0.00122
O8 -0.06247 -0.24389 0.14182
O9 0.00068 0.04162 0.03004
O10 -0.01859 0.00315 -0.02376
O11 -0.00093 0.00302 -0.00734
O12 0.00316 0.00256 -0.00083
O13 0.00971 -0.00811 -0.02615
O14 0.00093 -0.00076 -0.00121
O15 0.03833 0.04655 -0.04039
O16 -0.00361 -0.00061 0.00128
O17 0.04003 0.03920 -0.03950
O18 0.00462 0.00428 -0.00923
O19 0.00140 0.00078 -0.00626
Se1 -0.01929 0.07877 -0.06339
Se2 -0.01563 0.01472 -0.00283
Se3 0.00501 0.00679 0.01134
Ta1 -0.00882 -0.01444 0.04192
Ta2 0.00643 0.00907 0.01167
Ta3 -0.04096 -0.02280 0.00248
Ta4 0.00625 0.05712 -0.00989

O8 moved by -0.00668 -0.01343 0.00002
O1 -0.00100 -0.00006 0.00128
O2 -0.00473 0.00339 0.00390
O3 -0.00794 0.00801 0.01590
O4 -0.03892 -0.00134 -0.00778
O5 0.00029 0.00096 0.00490
O6 -0.00163 0.00878 -0.00429
O7 -0.00479 0.00338 0.00078
O8 0.06052 0.25378 -0.15544
O9 -0.00198 -0.03681 -0.02562
O10 0.02257 -0.00215 0.02846
O11 0.00106 -0.00437 0.00656
O12 -0.00109 0.00065 0.00002
O13 -0.01730 0.02368 0.03539
O14 0.00510 0.00211 0.00459
O15 -0.04577 -0.05080 0.03774
O16 0.00032 -0.00129 -0.00009
O17 -0.04122 -0.03854 0.04235
O18 -0.00436 -0.00284 0.00681
O19 -0.00246 0.00009 0.00521
Se1 0.03671 -0.09494 0.05384
Se2 0.01445 -0.01664 0.00105
Se3 -0.00171 -0.00802 -0.01024
Ta1 0.01442 0.00885 -0.04056
Ta2 -0.00955 -0.01129 -0.01342
Ta3 0.04035 0.01975 -0.00592
Ta4 -0.01133 -0.06430 0.01462

O8 moved by 0.00027 0.00430 0.01437
O1 -0.00246 0.00002 0.00147
O2 -0.00219 0.00590 0.00746
O3 -0.01344 0.00262 0.02238
O4 0.00576 0.00008 -0.00418
O5 0.00183 -0.00122 0.00397
O6 -0.00135 0.00447 -0.00256
O7 0.00453 -0.00258 -0.00091
O8 -0.05424 0.10128 -0.24582
O9 0.00168 0.00783 -0.00741
O10 0.01073 -0.00830 0.01724
O11 0.00241 -0.00259 0.00564
O12 0.00203 0.00212 -0.00043
O13 -0.00722 -0.00186 0.06550
O14 0.00575 0.00337 0.00538
O15 -0.02477 -0.01513 0.00042
O16 -0.00250 -0.00165 -0.00030
O17 -0.01236 -0.00974 0.02093
O18 -0.00375 -0.00147 0.00509
O19 -0.00225 -0.00102 0.00225
Se1 0.06856 -0.09411 0.15942
Se2 -0.00304 0.00093 0.00681
Se3 0.00107 -0.01102 -0.01441
Ta1 0.01036 0.00149 -0.02965
Ta2 -0.00734 -0.00216 -0.01220
Ta3 0.01265 0.00377 -0.01012
Ta4 0.00954 0.01904 0.00406

O8 moved by -0.00027 -0.00430 -0.01437
O1 -0.00034 -0.00284 -0.00281
O2 -0.00217 -0.00178 -0.00467
O3 0.01222 -0.00455 -0.02218
O4 -0.00170 -0.00061 0.00662
O5 -0.00113 0.00480 -0.00212
O6 0.00114 -0.00019 -0.00003
O7 -0.00451 0.00166 0.00282
O8 0.04985 -0.10617 0.24088
O9 -0.00302 -0.00174 0.01285
O10 -0.00744 0.00911 -0.01326
O11 -0.00223 0.00118 -0.00636
O12 0.00010 0.00114 -0.00037
O13 -0.00013 0.01789 -0.05988
O14 0.00020 -0.00208 -0.00208
O15 0.01776 0.00979 -0.00176
O16 -0.00084 -0.00028 0.00153
O17 0.01286 0.01204 -0.01949
O18 0.00396 0.00292 -0.00755
O19 0.00138 0.00206 -0.00333
Se1 -0.05318 0.08350 -0.17169
Se2 0.00153 -0.00261 -0.00856
Se3 0.00229 0.00986 0.01554
Ta1 -0.00542 -0.00762 0.03255
Ta2 0.00453 0.00031 0.01077
Ta3 -0.01376 -0.00727 0.00621
Ta4 -0.01198 -0.01848 -0.00363

O9 moved by 0.01500 0.00000 -0.00002
O1 0.00076 -0.00144 -0.00107
O2 -0.00317 0.00475 0.00044
O3 0.00358 -0.00833 -0.00700
O4 0.02864 -0.01246 0.00505
O5 0.00278 0.00032 0.00053
O6 -0.00096 -0.00710 -0.00018
O7 0.00270 -0.00100 -0.00075
O8 -0.00722 0.00523 -0.00524
O9 -0.13209 0.04799 0.06318
O10 -0.01169 0.00594 0.00404
O11 0.00258 -0.00319 0.00623
O12 0.00725 -0.00142 0.00298
O13 -0.00316 0.01105 0.00391
O14 0.00335 -0.00061 0.00230
O15 0.01515 0.01093 0.00147
O16 -0.00155 -0.00277 0.00198
O17 0.00977 0.00697 -0.01655
O18 0.00112 -0.00393 -0.01849
O19 -0.00023 -0.00267 -0.00405
Se1 0.00332 -0.01190 -0.00026
Se2 -0.01587 0.00144 -0.00648
Se3 -0.00031 0.00436 0.00292
Ta1 0.00066 -0.00516 0.00879
Ta2 -0.00463 -0.00386 0.00706
Ta3 0.02680 0.03786 0.04388
Ta4 0.07241 -0.07096 -0.09467

O9 moved by -0.01500 0.00000 0.00002
O1 -0.00349 -0.00139 -0.00028
O2 -0.00125 -0.00056 0.00230
O3 -0.00447 0.00627 0.00670
O4 -0.02518 0.01218 -0.00262
O5 -0.00200 0.00319 0.00137
O6 0.00068 0.01166 -0.00252
O7 -0.00278 0.00011 0.00282
O8 0.00028 -0.00143 -0.00833
O9 0.12910 -0.04316 -0.05985
O10 0.01505 -0.00494 -0.00002
O11 -0.00242 0.00181 -0.00711
O12 -0.00508 0.00456 -0.00369
O13 -0.00414 0.00452 0.00401
O14 0.00264 0.00191 0.00101
O15 -0.02258 -0.01668 -0.00301
O16 -0.00159 0.00078 -0.00068
O17 -0.00969 -0.00501 0.01853
O18 -0.00098 0.00535 0.01593
O19 -0.00039 0.00395 0.00330
Se1 0.01500 -0.00632 -0.00524
Se2 0.01441 -0.00335 0.00472
Se3 0.00365 -0.00545 -0.00173
Ta1 0.00430 -0.00090 -0.00632
Ta2 0.00174 0.00194 -0.00868
Ta3 -0.02715 -0.04116 -0.04726
Ta4 -0.07370 0.07217 0.09667

O9 moved by 0.00668 0.01343 -0.00002
O1 -0.00124 0.00003 0.00197
O2 -0.00259 0.00447 0.00419
O3 -0.00695 0.01219 0.01687
O4 -0.02004 0.00572 -0.00772
O5 0.00243 0.00001 0.00391
O6 -0.00391 0.04120 -0.00878
O7 0.00007 0.00175 -0.00065
O8 -0.00679 0.04365 -0.01341
O9 -0.01738 -0.18021 -0.14744
O10 0.02408 0.01112 0.02934
O11 0.00598 -0.01013 0.00898
O12 0.00115 0.00385 -0.00185
O13 -0.00014 0.01456 0.00039
O14 0.00525 0.00305 0.00365
O15 0.03751 0.01934 -0.00264
O16 -0.00295 -0.00211 0.00121
O17 -0.00958 -0.02185 0.00996
O18 -0.01792 -0.00828 0.01676
O19 0.03294 0.03127 0.03875
Se1 0.00347 -0.03406 0.01615
Se2 0.00209 -0.02061 0.01165
Se3 0.00058 -0.00166 -0.01310
Ta1 -0.01043 -0.01024 -0.01796
Ta2 -0.01006 -0.00752 -0.02388
Ta3 -0.00007 0.04173 0.03024
Ta4 -0.00554 0.06277 0.04345

O9 moved by -0.00668 -0.01343 0.00002
O1 -0.00147 -0.00287 -0.00334
O2 -0.00183 -0.00035 -0.00151
O3 0.00611 -0.01426 -0.01722
O4 0.02432 -0.00652 0.01021
O5 -0.00170 0.00354 -0.00208
O6 0.00385 -0.03769 0.00622
O7 -0.00008 -0.00267 0.00268
O8 -0.00019 -0.03928 0.00009
O9 0.01795 0.18894 0.15589
O10 -0.02106 -0.01016 -0.02551
O11 -0.00582 0.00880 -0.00972
O12 0.00092 -0.00055 0.00101
O13 -0.00717 0.00094 0.00746
O14 0.00071 -0.00176 -0.00036
O15 -0.04549 -0.02515 0.00114
O16 -0.00036 0.00017 0.00001
O17 0.00983 0.02380 -0.00850
O18 0.01846 0.00992 -0.01943
O19 -0.03423 -0.03073 -0.04029
Se1 0.01491 0.01594 -0.02165
Se2 -0.00374 0.01911 -0.01370
Se3 0.00277 0.00062 0.01445
Ta1 0.01567 0.00429 0.02088
Ta2 0.00722 0.00565 0.02263
Ta3 -0.00128 -0.04741 -0.03837
Ta4 0.00166 -0.06228 -0.04097

O9 moved by 0.00027 0.00430 0.01437
O1 0.00061 0.00030 0.00657
O2 -0.00186 0.00144 0.00855
O3 -0.01685 0.03147 0.04520
O4 -0.03732 0.01247 -0.01901
O5 -0.00018 0.00193 0.00869
O6 -0.00525 0.05050 -0.02087
O7 -0.00008 0.00170 -0.00106
O8 -0.00230 0.04364 -0.02811
O9 0.07446 -0.25701 -0.38148
O10 0.05168 0.02247 0.05460
O11 0.02281 -0.02269 0.03476
O12 0.00509 -0.00131 0.00169
O13 0.00135 0.00934 0.00349
O14 0.00599 0.00349 0.00686
O15 0.03434 0.01552 -0.01041
O16 -0.00164 -0.00048 0.00050
O17 -0.04088 -0.03498 0.05774
O18 -0.03507 -0.00344 0.05413
O19 0.05689 0.05073 0.07196
Se1 0.00380 -0.03148 0.02154
Se2 0.01130 -0.02574 0.01916
Se3 -0.00264 0.00249 -0.03614
Ta1 -0.01225 -0.00962 -0.05415
Ta2 -0.01438 -0.01233 -0.05554
Ta3 -0.02442 0.01811 0.02431
Ta4 -0.07323 0.13354 0.18706

O9 moved by -0.00027 -0.00430 -0.01437
O1 -0.00342 -0.00309 -0.00791
O2 -0.00257 0.00270 -0.00586
O3 0.01575 -0.03306 -0.04504
O4 0.04156 -0.01338 0.02116
O5 0.00088 0.00165 -0.00686
O6 0.00518 -0.04691 0.01892
O7 0.00015 -0.00261 0.00279
O8 -0.00449 -0.03988 0.01421
O9 -0.06406 0.25703 0.37886
O10 -0.04819 -0.02141 -0.05052
O11 -0.02293 0.02162 -0.03578
O12 -0.00299 0.00456 -0.00250
O13 -0.00877 0.00615 0.00484
O14 -0.00004 -0.00213 -0.00356
O15 -0.04155 -0.02079 0.00933
O16 -0.00169 -0.00145 0.00070
O17 0.04071 0.03638 -0.05601
O18 0.03614 0.00499 -0.05762
O19 -0.05882 -0.05083 -0.07465
Se1 0.01465 0.01335 -0.02721
Se2 -0.01283 0.02436 -0.02112
Se3 0.00592 -0.00368 0.03741
Ta1 0.01794 0.00398 0.05670
Ta2 0.01137 0.01028 0.05472
Ta3 0.02132 -0.02980 -0.03746
Ta4 0.06075 -0.11799 -0.16754

O10 moved by 0.01500 0.00000 -0.00002
O1 0.03255 0.01086 0.00023
O2 -0.02190 0.03775 0.00089
O3 0.02763 -0.03000 -0.02000
O4 0.05813 -0.02053 0.01830
O5 0.03968 -0.02486 0.01137
O6 0.00175 0.00066 -0.00015
O7 0.03098 0.01843 -0.03486
O8 -0.00622 -0.01956 0.00925
O9 -0.01375 0.03459 0.04514
O10 -0.29871 -0.08428 -0.17591
O11 0.00296 -0.00445 0.00192
O12 0.00366 0.00197 -0.00081
O13 -0.00487 0.00904 0.01079
O14 0.00683 -0.00105 0.00051
O15 -0.00815 -0.00418 0.00257
O16 -0.00052 -0.00568 -0.00126
O17 0.04256 0.03330 -0.03181
O18 -0.02794 -0.00859 0.03942
O19 0.00452 0.00364 0.00115
Se1 0.00936 -0.00287 -0.01419
Se2 -0.02419 0.01159 0.02495
Se3 -0.01912 0.01860 0.02014
Ta1 -0.02429 -0.01034 0.02296
Ta2 0.08587 0.04283 0.05452
Ta3 0.01817 -0.01060 -0.03978
Ta4 0.08501 0.00379 0.05468

O10 moved by -0.01500 0.00000 0.00002
O1 -0.03529 -0.01364 -0.00154
O2 0.01719 -0.03385 0.00161
O3 -0.02896 0.02853 0.02009
O4 -0.05490 0.02012 -0.01618
O5 -0.03863 0.02834 -0.00928
O6 -0.00200 0.00369 -0.00251
O7 -0.03089 -0.01900 0.03676
O8 -0.00052 0.02343 -0.02262
O9 0.01288 -0.02915 -0.04041
O10 0.30624 0.07968 0.18247
O11 -0.00280 0.00309 -0.00274
O12 -0.00162 0.00122 0.00000
O13 -0.00247 0.00656 -0.00274
O14 -0.00088 0.00241 0.00279
O15 0.00094 -0.00129 -0.00401
O16 -0.00272 0.00372 0.00243
O17 -0.04320 -0.03201 0.03400
O18 0.02796 0.00988 -0.04212
O19 -0.00540 -0.00269 -0.00232
Se1 0.00917 -0.01542 0.00866
Se2 0.02294 -0.01338 -0.02690
Se3 0.02244 -0.01982 -0.01899
Ta1 0.02946 0.00464 -0.02078
Ta2 -0.08285 -0.03870 -0.04960
Ta3 -0.01927 0.00733 0.03651
Ta4 -0.09684 -0.00364 -0.06255

O10 moved by 0.00668 0.01343 -0.00002
O1 0.02865 0.01242 0.00152
O2 -0.01564 0.04915 0.00908
O3 0.00749 -0.01336 -0.00968
O4 0.04466 -0.01558 0.01404
O5 0.02558 -0.02478 0.00292
O6 0.00134 0.00112 -0.00044
O7 0.03025 0.01317 -0.03196
O8 -0.00903 -0.00295 -0.00906
O9 -0.00176 0.02545 0.03960
O10 -0.21057 -0.19051 -0.14604
O11 0.00312 -0.00374 0.00273
O12 -0.00204 0.00437 0.00245
O13 -0.00419 0.00884 0.00717
O14 0.00512 0.00404 -0.00011
O15 -0.00530 -0.00286 0.00190
O16 -0.00068 0.00065 0.00112
O17 0.04033 0.02516 -0.02415
O18 -0.02281 -0.01092 0.03377
O19 0.00482 0.00353 0.00012
Se1 0.00800 -0.00754 -0.00997
Se2 -0.01696 0.01195 0.02069
Se3 -0.01531 0.00588 0.00967
Ta1 -0.01616 -0.02107 0.02233
Ta2 0.11379 0.11108 0.09679
Ta3 0.01270 -0.00755 -0.03339
Ta4 -0.00543 0.02411 -0.00108

O10 moved by -0.00668 -0.01343 0.00002
O1 -0.03113 -0.01505 -0.00286
O2 0.01095 -0.04422 -0.00617
O3 -0.00810 0.01118 0.00939
O4 -0.04067 0.01486 -0.01168
O5 -0.02463 0.02790 -0.00112
O6 -0.00155 0.00317 -0.00218
O7 -0.02968 -0.01384 0.03345
O8 0.00214 0.00659 -0.00426
O9 0.00033 -0.01937 -0.03433
O10 0.20556 0.18474 0.14230
O11 -0.00296 0.00236 -0.00354
O12 0.00415 -0.00122 -0.00328
O13 -0.00318 0.00678 0.00097
O14 0.00083 -0.00275 0.00341
O15 -0.00195 -0.00263 -0.00329
O16 -0.00257 -0.00252 0.00008
O17 -0.04070 -0.02330 0.02580
O18 0.02260 0.01208 -0.03599
O19 -0.00569 -0.00252 -0.00119
Se1 0.01048 -0.01065 0.00428
Se2 0.01541 -0.01355 -0.02243
Se3 0.01850 -0.00683 -0.00822
Ta1 0.02132 0.01492 -0.01996
Ta2 -0.10731 -0.10657 -0.08914
Ta3 -0.01362 0.00407 0.02950
Ta4 0.00144 -0.02358 0.00047

O10 moved by 0.00027 0.00430 0.01437
O1 0.03428 0.01447 0.00463
O2 -0.01565 0.04820 0.00468
O3 0.00256 -0.00864 -0.01357
O4 0.04793 -0.01754 0.01748
O5 0.03064 -0.02415 0.00325
O6 0.00208 -0.00637 0.00523
O7 0.00627 -0.00247 -0.02501
O8 -0.00132 -0.02650 0.01456
O9 0.00247 0.03448 0.05287
O10 -0.20058 -0.12160 -0.24030
O11 0.00413 -0.00547 0.00554
O12 -0.00176 0.00351 0.00257
O13 -0.00706 0.01040 0.01456
O14 0.00770 0.00256 0.00048
O15 -0.01120 -0.00467 0.00420
O16 -0.00164 0.00276 0.00179
O17 0.03105 0.02751 -0.03444
O18 -0.02230 -0.00521 0.05736
O19 0.00259 0.00298 0.00596
Se1 0.01402 -0.00455 -0.01840
Se2 -0.01272 0.01318 0.00844
Se3 -0.01717 0.00795 0.00860
Ta1 -0.01497 -0.01619 0.01801
Ta2 0.07417 0.06959 0.09980
Ta3 0.02175 -0.00544 -0.05738
Ta4 0.02470 0.01123 0.05909

O10 moved by -0.00027 -0.00430 -0.01437
O1 -0.03667 -0.01702 -0.00587
O2 0.01101 -0.04363 -0.00204
O3 -0.00319 0.00647 0.01325
O4 -0.04446 0.01707 -0.01535
O5 -0.02976 0.02743 -0.00145
O6 -0.00230 0.01058 -0.00777
O7 -0.00669 0.00132 0.02723
O8 -0.00555 0.03053 -0.02803
O9 -0.00418 -0.02879 -0.04820
O10 0.20115 0.11618 0.24207
O11 -0.00400 0.00414 -0.00643
O12 0.00385 -0.00039 -0.00339
O13 -0.00026 0.00518 -0.00656
O14 -0.00176 -0.00122 0.00277
O15 0.00394 -0.00082 -0.00559
O16 -0.00158 -0.00471 -0.00060
O17 -0.03099 -0.02576 0.03651
O18 0.02240 0.00664 -0.05891
O19 -0.00350 -0.00203 -0.00717
Se1 0.00439 -0.01360 0.01282
Se2 0.01138 -0.01497 -0.01065
Se3 0.02039 -0.00897 -0.00699
Ta1 0.02016 0.01012 -0.01550
Ta2 -0.06837 -0.06502 -0.09609
Ta3 -0.02244 0.00225 0.05384
Ta4 -0.03301 -0.01093 -0.06189

O11 moved by 0.01500 0.00000 -0.00002
O1 0.03132 -0.00454 0.03171
O2 0.00585 0.00292 -0.00087
O3 -0.01078 0.00751 0.00987
O4 0.00427 -0.00271 0.00049
O5 0.00306 0.00317 0.00072
O6 0.00349 -0.02369 0.01349
O7 -0.00009 0.00058 0.00616
O8 -0.00400 0.00115 -0.00412
O9 0.00185 0.00842 0.02502
O10 0.00445 0.00246 0.00550
O11 -0.16483 0.11699 -0.17078
O12 0.00065 0.00144 -0.00065
O13 -0.00301 0.01383 0.00376
O14 -0.01077 -0.00874 0.00696
O15 -0.01049 -0.00008 -0.00273
O16 -0.00136 -0.00084 0.00100
O17 -0.00126 0.00047 0.00212
O18 0.03172 -0.00671 -0.01597
O19 -0.01017 -0.01096 -0.01042
Se1 0.01006 -0.00839 -0.00410
Se2 0.00047 0.00753 -0.00590
Se3 0.10597 -0.05626 0.11109
Ta1 0.01499 0.00205 0.00846
Ta2 -0.02948 -0.02168 0.00523
Ta3 0.02247 -0.01318 -0.00031
Ta4 0.00559 -0.01065 -0.01568

O11 moved by -0.01500 0.00000 0.00002
O1 -0.03552 0.00220 -0.03415
O2 -0.01032 0.00131 0.00356
O3 0.00989 -0.00935 -0.00980
O4 -0.00035 0.00210 0.00193
O5 -0.00223 0.00022 0.00111
O6 -0.00358 0.02775 -0.01595
O7 0.00009 -0.00149 -0.00421
O8 -0.00292 0.00280 -0.00945
O9 -0.00320 -0.00229 -0.01931
O10 -0.00130 -0.00147 -0.00168
O11 0.16483 -0.11948 0.17439
O12 0.00145 0.00179 -0.00015
O13 -0.00431 0.00184 0.00424
O14 0.01694 0.01005 -0.00361
O15 0.00341 -0.00522 0.00120
O16 -0.00194 -0.00109 0.00023
O17 0.00132 0.00148 -0.00037
O18 -0.03068 0.00786 0.01323
O19 0.00910 0.01208 0.00928
Se1 0.00827 -0.00984 -0.00141
Se2 -0.00199 -0.00926 0.00407
Se3 -0.10278 0.05738 -0.11448
Ta1 -0.00977 -0.00793 -0.00597
Ta2 0.02674 0.01985 -0.00632
Ta3 -0.02323 0.00820 -0.00254
Ta4 -0.00792 0.01055 0.01617

O11 moved by 0.00668 0.01343 -0.00002
O1 -0.01063 -0.01229 0.00101
O2 0.00318 0.00337 -0.00046
O3 0.00008 -0.01203 -0.00165
O4 -0.00086 0.00082 0.00157
O5 0.00328 0.00553 0.00250
O6 -0.00222 0.02012 -0.01152
O7 0.00007 -0.00066 -0.00242
O8 -0.00229 0.00455 -0.00825
O9 -0.00183 -0.00289 -0.00557
O10 -0.00047 0.00002 -0.00045
O11 0.03173 -0.15002 0.08017
O12 0.00218 0.00231 -0.00027
O13 0.00403 0.02201 0.00989
O14 0.00198 0.01991 -0.02704
O15 0.01065 0.01547 -0.01425
O16 -0.00259 -0.00135 -0.00013
O17 0.00208 0.00226 -0.00036
O18 -0.00620 -0.00365 0.00443
O19 0.00768 0.03410 0.01470
Se1 0.00164 -0.02030 -0.00928
Se2 -0.00028 -0.00543 0.00382
Se3 0.00702 0.06346 -0.02938
Ta1 -0.03029 -0.02158 -0.00523
Ta2 0.00022 0.00294 -0.00111
Ta3 -0.01473 0.03008 -0.00902
Ta4 -0.00343 0.00329 0.00831

O11 moved by -0.00668 -0.01343 0.00002
O1 0.00797 0.00945 -0.00226
O2 -0.00746 0.00066 0.00314
O3 -0.00107 0.01024 0.00169
O4 0.00472 -0.00142 0.00084
O5 -0.00264 -0.00191 -0.00064
O6 0.00201 -0.01599 0.00900
O7 -0.00010 -0.00025 0.00446
O8 -0.00466 -0.00069 -0.00525
O9 0.00045 0.00908 0.01105
O10 0.00372 0.00103 0.00439
O11 -0.03385 0.15045 -0.08328
O12 -0.00006 0.00092 -0.00053
O13 -0.01112 -0.00607 -0.00181
O14 0.00387 -0.01773 0.02955
O15 -0.01790 -0.02115 0.01321
O16 -0.00072 -0.00059 0.00134
O17 -0.00198 -0.00028 0.00205
O18 0.00632 0.00526 -0.00692
O19 -0.00864 -0.03401 -0.01620
Se1 0.01682 0.00210 0.00372
Se2 -0.00122 0.00369 -0.00566
Se3 -0.00317 -0.06577 0.03237
Ta1 0.03562 0.01570 0.00792
Ta2 -0.00315 -0.00492 -0.00051
Ta3 0.01515 -0.03435 0.00623
Ta4 0.00104 -0.00340 -0.00786

O11 moved by 0.00027 0.00430 0.01437
O1 0.00988 -0.00247 -0.00179
O2 -0.00280 0.00229 0.00161
O3 -0.00050 0.00606 0.03129
O4 0.00437 0.00128 0.01324
O5 0.00125 0.00068 -0.00024
O6 0.00128 -0.01490 0.01035
O7 -0.00001 0.00041 0.00779
O8 -0.00588 -0.00309 0.00021
O9 0.00513 0.00720 0.03036
O10 0.00286 0.00235 0.00600
O11 -0.12951 0.10033 -0.33039
O12 0.00060 0.00138 -0.00069
O13 0.00009 0.01320 -0.00170
O14 0.00004 -0.00846 0.00093
O15 -0.01678 -0.01871 0.00807
O16 -0.00137 -0.00066 0.00097
O17 -0.00191 0.00068 0.00473
O18 0.00929 0.00242 -0.01448
O19 -0.00363 0.00963 -0.00855
Se1 0.01582 -0.00250 -0.00474
Se2 0.00215 0.00217 -0.00894
Se3 0.11096 -0.08956 0.28044
Ta1 0.00823 -0.00061 0.00880
Ta2 -0.01122 -0.00999 0.00109
Ta3 -0.00812 0.01917 -0.00171
Ta4 0.00981 -0.01828 -0.03272

O11 moved by -0.00027 -0.00430 -0.01437
O1 -0.01316 -0.00027 0.00050
O2 -0.00161 0.00190 0.00113
O3 -0.00063 -0.00821 -0.03350
O4 -0.00064 -0.00185 -0.01081
O5 -0.00052 0.00287 0.00215
O6 -0.00154 0.01946 -0.01301
O7 -0.00007 -0.00133 -0.00578
O8 -0.00101 0.00701 -0.01386
O9 -0.00638 -0.00135 -0.02501
O10 0.00044 -0.00134 -0.00210
O11 0.14062 -0.11332 0.34845
O12 0.00150 0.00185 -0.00010
O13 -0.00733 0.00241 0.00959
O14 0.00606 0.01029 0.00234
O15 0.00956 0.01318 -0.00952
O16 -0.00193 -0.00128 0.00025
O17 0.00197 0.00119 -0.00295
O18 -0.00930 -0.00087 0.01205
O19 0.00281 -0.00839 0.00766
Se1 0.00256 -0.01580 -0.00066
Se2 -0.00357 -0.00398 0.00728
Se3 -0.11752 0.09902 -0.29678
Ta1 -0.00336 -0.00548 -0.00648
Ta2 0.00853 0.00819 -0.00274
Ta3 0.00711 -0.02279 -0.00205
Ta4 -0.01264 0.01896 0.03402

O12 moved by 0.01500 0.00000 -0.00002
O1 -0.00071 -0.00126 -0.00024
O2 -0.00306 0.00203 0.00133
O3 0.00026 -0.00120 0.00163
O4 0.00385 -0.00046 0.00154
O5 0.00010 0.00149 0.00155
O6 -0.00005 0.00473 -0.00138
O7 -0.00010 -0.00035 0.00225
O8 -0.00369 0.00444 -0.00652
O9 0.00549 0.00009 0.00758
O10 0.00424 -0.00424 0.00040
O11 -0.00031 0.00073 -0.00126
O12 -0.74333 -0.53475 0.13890
O13 -0.00591 0.00871 0.00611
O14 0.00569 0.00350 0.00204
O15 -0.00446 -0.00363 -0.00142
O16 0.72262 0.54370 -0.14208
O17 0.00095 0.00155 0.00218
O18 0.00068 0.00088 -0.00141
O19 -0.00116 0.00017 -0.00111
Se1 0.01660 -0.01349 -0.00956
Se2 -0.00012 0.00119 -0.00074
Se3 -0.00098 -0.00484 0.00032
Ta1 0.00643 -0.00004 0.00113
Ta2 0.00102 0.00081 -0.00183
Ta3 0.00094 -0.00463 0.00194
Ta4 -0.00494 -0.00508 -0.00131

O12 moved by -0.01500 0.00000 0.00002
O1 -0.00207 -0.00159 -0.00110
O2 -0.00136 0.00212 0.00139
O3 -0.00123 -0.00076 -0.00165
O4 0.00003 -0.00014 0.00086
O5 0.00064 0.00207 0.00037
O6 -0.00010 -0.00025 -0.00129
O7 0.00005 -0.00052 -0.00025
O8 -0.00319 -0.00057 -0.00705
O9 -0.00684 0.00595 -0.00237
O10 -0.00104 0.00531 0.00350
O11 0.00050 -0.00216 0.00054
O12 0.69872 0.48773 -0.12601
O13 -0.00141 0.00688 0.00190
O14 0.00035 -0.00214 0.00134
O15 -0.00257 -0.00182 -0.00003
O16 -0.67912 -0.49547 0.12966
O17 -0.00081 0.00040 -0.00050
O18 -0.00048 0.00057 -0.00106
O19 0.00027 0.00083 0.00006
Se1 0.00174 -0.00469 0.00410
Se2 -0.00143 -0.00331 -0.00096
Se3 0.00434 0.00380 0.00060
Ta1 -0.00144 -0.00595 0.00137
Ta2 -0.00382 -0.00275 0.00030
Ta3 -0.00207 0.00106 -0.00593
Ta4 0.00232 0.00544 0.00223

O12 moved by 0.00668 0.01343 -0.00002
O1 -0.00088 -0.00134 -0.00005
O2 -0.00288 0.00209 0.00166
O3 -0.00036 0.00168 -0.00058
O4 0.00418 -0.00030 0.00142
O5 -0.00014 0.00153 0.00156
O6 0.00133 0.00611 -0.00032
O7 0.00009 0.00015 0.00225
O8 -0.00409 0.00425 -0.00655
O9 -0.00066 0.00524 0.00111
O10 0.00318 0.00107 0.00230
O11 -0.00026 0.00073 -0.00125
O12 -0.81519 -0.60301 0.16216
O13 -0.00645 0.00879 0.00648
O14 0.00511 0.00278 -0.00173
O15 -0.00447 -0.00396 -0.00227
O16 0.80850 0.59132 -0.16003
O17 0.00192 0.00205 0.00189
O18 0.00078 0.00088 -0.00123
O19 -0.00110 0.00018 -0.00106
Se1 0.01457 -0.00934 -0.00276
Se2 0.00041 -0.00022 0.00032
Se3 -0.00136 -0.00394 -0.00136
Ta1 0.00601 -0.00054 -0.00066
Ta2 0.00134 0.00186 -0.00162
Ta3 -0.00049 -0.00510 0.00095
Ta4 -0.00911 -0.00290 -0.00062

O12 moved by -0.00668 -0.01343 0.00002
O1 -0.00188 -0.00151 -0.00131
O2 -0.00152 0.00202 0.00107
O3 -0.00058 -0.00363 0.00048
O4 -0.00039 -0.00023 0.00094
O5 0.00087 0.00205 0.00035
O6 -0.00149 -0.00171 -0.00237
O7 -0.00016 -0.00103 -0.00024
O8 -0.00283 -0.00040 -0.00700
O9 -0.00079 0.00079 0.00417
O10 0.00016 0.00007 0.00163
O11 0.00042 -0.00211 0.00044
O12 0.74298 0.56543 -0.14589
O13 -0.00083 0.00678 0.00146
O14 0.00089 -0.00148 0.00496
O15 -0.00256 -0.00150 0.00077
O16 -0.73748 -0.55244 0.14426
O17 -0.00178 -0.00005 -0.00016
O18 -0.00055 0.00057 -0.00128
O19 0.00020 0.00081 -0.00001
Se1 0.00371 -0.00866 -0.00252
Se2 -0.00196 -0.00198 -0.00207
Se3 0.00469 0.00295 0.00257
Ta1 -0.00097 -0.00550 0.00307
Ta2 -0.00422 -0.00372 0.00017
Ta3 -0.00065 0.00172 -0.00468
Ta4 0.00668 0.00281 0.00121

O12 moved by 0.00027 0.00430 0.01437
O1 -0.00080 -0.00083 -0.00106
O2 -0.00252 0.00256 0.00138
O3 -0.00051 -0.00081 0.00069
O4 0.00203 -0.00041 0.00139
O5 -0.00005 0.00135 0.00062
O6 0.00388 0.00501 0.00324
O7 0.00001 -0.00039 0.00132
O8 -0.00366 0.00192 -0.00663
O9 0.00171 0.00099 0.00456
O10 0.00136 0.00461 0.00430
O11 -0.00022 -0.00015 -0.00093
O12 -0.02626 -0.01606 -0.02813
O13 -0.00394 0.00776 0.00399
O14 0.00880 0.00039 0.01514
O15 -0.00399 -0.00313 -0.00149
O16 0.01583 0.00888 -0.00368
O17 0.00007 0.00068 0.00155
O18 0.00022 0.00084 -0.00223
O19 -0.00067 0.00017 -0.00093
Se1 0.00549 -0.00375 0.00388
Se2 -0.00044 -0.00056 -0.00041
Se3 0.00208 -0.00359 0.00347
Ta1 0.00429 -0.00269 0.00165
Ta2 -0.00227 -0.00055 -0.00055
Ta3 0.00085 -0.00139 0.00071
Ta4 -0.00134 -0.00079 -0.00181

O12 moved by -0.00027 -0.00430 -0.01437
O1 -0.00194 -0.00197 -0.00031
O2 -0.00190 0.00157 0.00134
O3 -0.00049 -0.00100 -0.00076
O4 0.00181 -0.00017 0.00099
O5 0.00076 0.00218 0.00123
O6 -0.00429 -0.00084 -0.00604
O7 -0.00003 -0.00049 0.00069
O8 -0.00326 0.00193 -0.00691
O9 -0.00319 0.00508 0.00084
O10 0.00182 -0.00343 -0.00033
O11 0.00037 -0.00122 0.00013
O12 0.03876 0.02747 0.02533
O13 -0.00327 0.00777 0.00385
O14 -0.00257 0.00085 -0.01113
O15 -0.00313 -0.00228 0.00011
O16 -0.02957 -0.01865 0.00640
O17 -0.00001 0.00125 0.00019
O18 -0.00001 0.00062 -0.00026
O19 -0.00026 0.00081 -0.00019
Se1 0.01288 -0.01458 -0.00950
Se2 -0.00107 -0.00129 -0.00141
Se3 0.00132 0.00229 -0.00215
Ta1 0.00091 -0.00331 0.00099
Ta2 -0.00063 -0.00133 -0.00095
Ta3 -0.00193 -0.00212 -0.00446
Ta4 -0.00109 0.00095 0.00237

O13 moved by 0.01500 0.00000 -0.00002
O1 0.00083 -0.00085 -0.00114
O2 0.00050 -0.00840 -0.00766
O3 -0.00058 0.00141 -0.00044
O4 0.00528 0.00073 0.00053
O5 -0.00142 0.00068 0.00505
O6 0.00218 0.00090 0.00133
O7 0.00066 -0.00015 0.00036
O8 -0.01660 0.02357 -0.01685
O9 -0.00023 0.00673 0.00687
O10 0.00040 0.00054 -0.00161
O11 0.00071 0.00741 0.00103
O12 -0.00119 -0.00039 -0.00010
O13 -0.11619 0.04485 0.10008
O14 0.01124 0.00698 0.01684
O15 -0.03398 0.00769 0.01730
O16 0.00108 -0.00104 -0.00172
O17 0.01097 0.00737 -0.01109
O18 0.00239 0.00037 0.00015
O19 0.03422 0.03775 -0.00760
Se1 0.11771 -0.09794 -0.09496
Se2 -0.00459 -0.00024 -0.00355
Se3 -0.00096 -0.00843 0.00264
Ta1 0.00626 -0.00667 0.00870
Ta2 -0.00630 0.00668 0.00268
Ta3 -0.00525 -0.01391 -0.02548
Ta4 -0.00715 -0.01559 0.00865

O13 moved by -0.01500 0.00000 0.00002
O1 -0.00356 -0.00197 -0.00021
O2 -0.00491 0.01249 0.01030
O3 -0.00038 -0.00329 0.00034
O4 -0.00137 -0.00134 0.00192
O5 0.00222 0.00280 -0.00314
O6 -0.00237 0.00347 -0.00396
O7 -0.00070 -0.00075 0.00166
O8 0.00979 -0.01980 0.00321
O9 -0.00122 -0.00066 -0.00147
O10 0.00283 0.00048 0.00549
O11 -0.00059 -0.00886 -0.00186
O12 0.00331 0.00365 -0.00069
O13 0.10748 -0.03043 -0.09282
O14 -0.00522 -0.00569 -0.01375
O15 0.02698 -0.01302 -0.01880
O16 -0.00441 -0.00090 0.00297
O17 -0.01097 -0.00564 0.01317
O18 -0.00211 0.00109 -0.00267
O19 -0.03463 -0.03611 0.00612
Se1 -0.09841 0.08066 0.09077
Se2 0.00309 -0.00153 0.00168
Se3 0.00425 0.00719 -0.00146
Ta1 -0.00151 0.00063 -0.00610
Ta2 0.00340 -0.00850 -0.00416
Ta3 0.00432 0.01035 0.02158
Ta4 0.00466 0.01574 -0.00810

O13 moved by 0.00668 0.01343 -0.00002
O1 0.00077 -0.00035 -0.00035
O2 -0.00615 0.00552 0.00947
O3 -0.00107 0.00173 0.00208
O4 0.00267 0.00020 0.00041
O5 -0.00493 0.00694 -0.00572
O6 0.00091 -0.00016 -0.00052
O7 0.00003 -0.00036 0.00053
O8 -0.00024 -0.00875 -0.01465
O9 0.00244 0.01004 0.00443
O10 0.00218 0.00100 0.00262
O11 0.00562 0.01412 0.00173
O12 0.00086 0.00131 -0.00047
O13 -0.01896 -0.18725 -0.07346
O14 0.01141 0.00289 0.01483
O15 0.00299 0.02420 0.01747
O16 -0.00126 -0.00098 0.00053
O17 0.00223 0.00550 -0.00020
O18 0.00496 0.00429 -0.00340
O19 0.03057 0.02183 -0.01285
Se1 -0.02515 0.11826 0.10372
Se2 -0.00076 0.00194 -0.00072
Se3 -0.00369 -0.00827 -0.00417
Ta1 0.01502 0.02146 -0.03964
Ta2 0.00210 -0.00989 0.00001
Ta3 -0.02146 -0.02063 -0.00351
Ta4 -0.00111 -0.00456 0.00185

O13 moved by -0.00668 -0.01343 0.00002
O1 -0.00352 -0.00247 -0.00101
O2 0.00177 -0.00142 -0.00682
O3 0.00011 -0.00360 -0.00219
O4 0.00116 -0.00080 0.00202
O5 0.00563 -0.00340 0.00751
O6 -0.00113 0.00448 -0.00211
O7 -0.00008 -0.00054 0.00146
O8 -0.00658 0.01268 0.00102
O9 -0.00384 -0.00397 0.00105
O10 0.00104 0.00002 0.00125
O11 -0.00570 -0.01586 -0.00266
O12 0.00124 0.00192 -0.00033
O13 0.01369 0.20168 0.07815
O14 -0.00542 -0.00145 -0.01158
O15 -0.00990 -0.02868 -0.01804
O16 -0.00203 -0.00095 0.00069
O17 -0.00234 -0.00373 0.00221
O18 -0.00467 -0.00282 0.00088
O19 -0.03070 -0.02057 0.01122
Se1 0.04096 -0.13576 -0.10565
Se2 -0.00067 -0.00371 -0.00108
Se3 0.00702 0.00703 0.00541
Ta1 -0.00998 -0.02783 0.04161
Ta2 -0.00494 0.00802 -0.00147
Ta3 0.02022 0.01718 -0.00019
Ta4 -0.00138 0.00462 -0.00133

O13 moved by 0.00027 0.00430 0.01437
O1 0.00022 0.00096 -0.00107
O2 -0.01577 0.03394 0.02651
O3 -0.00472 0.00428 0.00924
O4 0.00040 -0.00238 0.00537
O5 0.01222 -0.01629 0.00580
O6 0.00007 0.00347 -0.00542
O7 -0.00122 -0.00053 0.01144
O8 -0.01170 -0.03155 0.06405
O9 0.00024 0.00104 0.00305
O10 0.00848 0.00075 0.01302
O11 0.00159 0.00949 -0.00733
O12 0.00328 0.00345 -0.00092
O13 0.10178 -0.19802 -0.42827
O14 0.03082 0.01512 0.02370
O15 0.04766 0.03806 -0.00188
O16 -0.00446 -0.00104 0.00348
O17 -0.03882 -0.02696 0.05951
O18 0.00772 0.00516 -0.01367
O19 -0.03237 -0.03302 -0.01985
Se1 -0.11939 0.18261 0.22912
Se2 -0.00288 -0.00173 -0.00666
Se3 -0.00265 -0.02247 0.00161
Ta1 0.02530 0.00251 0.02710
Ta2 -0.00473 -0.01272 -0.00910
Ta3 -0.02715 -0.00374 0.05213
Ta4 0.02607 0.04967 -0.04098

O13 moved by -0.00027 -0.00430 -0.01437
O1 -0.00300 -0.00381 -0.00022
O2 0.01176 -0.03072 -0.02447
O3 0.00375 -0.00616 -0.00930
O4 0.00338 0.00186 -0.00312
O5 -0.01172 0.02020 -0.00374
O6 -0.00023 0.00084 0.00280
O7 0.00121 -0.00040 -0.00961
O8 0.00431 0.03572 -0.07570
O9 -0.00155 0.00499 0.00211
O10 -0.00518 0.00024 -0.00912
O11 -0.00138 -0.01081 0.00672
O12 -0.00119 -0.00023 0.00015
O13 -0.09977 0.19135 0.42093
O14 -0.02578 -0.01406 -0.02085
O15 -0.05489 -0.04310 0.00048
O16 0.00118 -0.00089 -0.00228
O17 0.03954 0.02915 -0.05896
O18 -0.00762 -0.00379 0.01136
O19 0.03152 0.03418 0.01938
Se1 0.12784 -0.18147 -0.21344
Se2 0.00144 -0.00004 0.00505
Se3 0.00594 0.02157 -0.00082
Ta1 -0.01895 -0.00627 -0.03102
Ta2 0.00179 0.01099 0.00747
Ta3 0.02628 0.00043 -0.05594
Ta4 -0.02870 -0.04973 0.04217

O14 moved by 0.01500 0.00000 -0.00002
O1 0.04698 0.05136 -0.00254
O2 0.03493 -0.02381 0.00014
O3 -0.01242 0.00957 0.00877
O4 0.00085 0.00054 0.00052
O5 -0.00287 0.02889 0.00086
O6 0.00107 0.00118 -0.00108
O7 0.00067 0.00019 0.00158
O8 -0.00423 0.00000 -0.00327
O9 -0.00035 0.00541 0.00511
O10 0.00543 0.00096 0.00662
O11 -0.01388 0.00553 -0.00520
O12 0.00373 0.00264 0.00518
O13 0.00461 0.01314 0.03208
O14 -0.21734 -0.15343 0.00210
O15 -0.00145 0.00081 0.00031
O16 -0.00450 -0.00153 -0.00087
O17 0.00695 0.00883 -0.01102
O18 0.00326 0.00167 -0.00142
O19 0.02083 0.01664 0.02049
Se1 0.01400 -0.01543 -0.01169
Se2 -0.00060 -0.00004 0.00002
Se3 0.11173 0.09443 -0.01494
Ta1 0.03570 -0.01820 -0.00842
Ta2 -0.02401 -0.00827 -0.01354
Ta3 -0.00625 -0.01251 -0.00478
Ta4 -0.00287 -0.00853 -0.00500

O14 moved by -0.01500 0.00000 0.00002
O1 -0.05093 -0.05524 0.00156
O2 -0.03836 0.02713 0.00250
O3 0.01144 -0.01086 -0.00855
O4 0.00301 -0.00110 0.00188
O5 0.00349 -0.02473 0.00104
O6 -0.00127 0.00322 -0.00158
O7 -0.00066 -0.00110 0.00032
O8 -0.00272 0.00389 -0.01023
O9 -0.00106 0.00069 0.00026
O10 -0.00229 -0.00002 -0.00281
O11 0.01386 -0.00626 0.00410
O12 -0.00162 0.00055 -0.00593
O13 -0.01188 0.00250 -0.02346
O14 0.21677 0.15605 -0.00019
O15 -0.00564 -0.00615 -0.00174
O16 0.00124 -0.00038 0.00210
O17 -0.00663 -0.00659 0.01233
O18 -0.00313 -0.00025 -0.00095
O19 -0.02111 -0.01519 -0.02098
Se1 0.00447 -0.00289 0.00607
Se2 -0.00093 -0.00172 -0.00178
Se3 -0.10741 -0.09877 0.01660
Ta1 -0.02569 0.01395 0.01088
Ta2 0.02123 0.00660 0.01207
Ta3 0.00533 0.00850 0.00102
Ta4 0.00045 0.00822 0.00549

O14 moved by 0.00668 0.01343 -0.00002
O1 0.03630 0.03274 -0.00120
O2 0.00432 -0.01075 0.00207
O3 -0.00866 0.02675 0.01819
O4 0.00189 0.00096 0.00204
O5 0.00525 0.05516 -0.00107
O6 0.00022 0.00292 -0.00147
O7 0.00112 0.00030 0.00163
O8 -0.00413 -0.00014 -0.00233
O9 -0.00164 0.00701 0.00549
O10 0.00187 0.00487 0.00462
O11 -0.01437 0.02447 -0.01750
O12 0.00477 0.00294 0.00161
O13 0.00563 0.00941 0.03003
O14 -0.22526 -0.48545 0.05130
O15 0.00085 0.00286 -0.00107
O16 -0.00548 -0.00181 -0.00418
O17 0.00843 0.01259 -0.01333
O18 0.00014 0.00416 -0.00084
O19 0.02251 0.02237 0.02478
Se1 0.00971 -0.01604 -0.01441
Se2 -0.00232 0.00044 -0.00116
Se3 0.16452 0.39045 -0.04810
Ta1 -0.00222 -0.01916 -0.01066
Ta2 -0.01219 -0.02236 -0.01029
Ta3 0.00389 -0.02723 -0.00277
Ta4 0.00482 -0.01744 -0.01135

O14 moved by -0.00668 -0.01343 0.00002
O1 -0.04120 -0.03695 0.00018
O2 -0.00950 0.01521 0.00070
O3 0.00786 -0.03029 -0.01927
O4 0.00190 -0.00154 0.00028
O5 -0.00440 -0.05070 0.00294
O6 -0.00041 0.00134 -0.00113
O7 -0.00118 -0.00121 0.00038
O8 -0.00279 0.00412 -0.01129
O9 0.00029 -0.00103 -0.00017
O10 0.00151 -0.00390 -0.00069
O11 0.01488 -0.02680 0.01760
O12 -0.00266 0.00027 -0.00228
O13 -0.01307 0.00596 -0.02211
O14 0.24524 0.53552 -0.05574
O15 -0.00810 -0.00839 -0.00033
O16 0.00217 -0.00016 0.00540
O17 -0.00833 -0.01062 0.01489
O18 0.00019 -0.00275 -0.00174
O19 -0.02318 -0.02107 -0.02561
Se1 0.00876 -0.00217 0.00903
Se2 0.00090 -0.00223 -0.00066
Se3 -0.17687 -0.43896 0.05636
Ta1 0.01144 0.01350 0.01309
Ta2 0.00940 0.02102 0.00900
Ta3 -0.00519 0.02411 -0.00116
Ta4 -0.00768 0.01776 0.01234

O14 moved by 0.00027 0.00430 0.01437
O1 -0.00251 -0.00411 -0.00998
O2 -0.01058 0.00490 -0.00349
O3 0.00057 0.02976 0.00481
O4 0.00303 -0.00048 0.00372
O5 0.00268 0.01298 -0.00385
O6 -0.00032 -0.00083 0.00160
O7 0.00064 -0.00005 0.00187
O8 -0.00436 -0.00121 -0.00122
O9 -0.00044 0.00584 0.00790
O10 0.00013 0.00052 0.00151
O11 0.00223 -0.02615 0.00363
O12 0.00216 -0.00177 0.01349
O13 0.01325 0.01457 0.02904
O14 -0.04454 -0.08770 -0.07788
O15 -0.00261 -0.00069 0.00120
O16 0.00114 -0.00089 0.00678
O17 0.00100 0.00491 -0.00383
O18 0.00214 0.00229 -0.00338
O19 -0.00046 0.00017 -0.00042
Se1 0.01240 -0.01566 -0.01598
Se2 -0.00103 0.00128 -0.00488
Se3 0.02355 0.07684 0.04833
Ta1 0.00317 -0.00321 0.01897
Ta2 0.00064 -0.00533 0.00357
Ta3 -0.00683 0.00184 -0.00706
Ta4 0.00491 -0.00776 -0.01444

O14 moved by -0.00027 -0.00430 -0.01437
O1 -0.00028 0.00136 0.00874
O2 0.00603 -0.00069 0.00628
O3 -0.00160 -0.03262 -0.00504
O4 0.00081 -0.00011 -0.00133
O5 -0.00195 -0.00937 0.00575
O6 0.00009 0.00520 -0.00425
O7 -0.00069 -0.00086 0.00016
O8 -0.00257 0.00510 -0.01233
O9 -0.00098 0.00017 -0.00260
O10 0.00316 0.00052 0.00243
O11 -0.00204 0.02451 -0.00432
O12 -0.00027 0.00510 -0.01487
O13 -0.02004 0.00107 -0.02063
O14 0.04986 0.08688 0.08108
O15 -0.00449 -0.00471 -0.00264
O16 -0.00443 -0.00093 -0.00583
O17 -0.00095 -0.00300 0.00559
O18 -0.00192 -0.00081 0.00088
O19 -0.00057 0.00073 -0.00076
Se1 0.00601 -0.00262 0.01048
Se2 -0.00044 -0.00306 0.00307
Se3 -0.01942 -0.07501 -0.04668
Ta1 0.00179 -0.00269 -0.01656
Ta2 -0.00352 0.00333 -0.00516
Ta3 0.00581 -0.00540 0.00343
Ta4 -0.00744 0.00798 0.01511

O15 moved by 0.01500 0.00000 -0.00002
O1 -0.00103 -0.00102 -0.00191
O2 -0.00536 0.01011 0.00289
O3 0.00055 -0.00113 -0.00509
O4 0.00720 0.00019 -0.00009
O5 0.00523 -0.00302 0.00212
O6 0.03632 -0.03029 0.00552
O7 -0.00020 -0.00079 -0.00029
O8 -0.01403 0.05440 -0.04444
O9 0.01846 0.04051 0.03126
O10 -0.00294 0.00088 -0.00600
O11 -0.00705 0.01874 -0.01983
O12 0.00012 0.00101 -0.00067
O13 -0.03376 0.03040 0.05149
O14 0.00511 0.00462 0.00144
O15 -0.34036 -0.18613 0.05266
O16 0.00218 -0.00236 -0.00232
O17 0.00022 0.00381 -0.00255
O18 0.05785 0.02059 -0.04635
O19 -0.01646 -0.02204 -0.02866
Se1 0.25695 0.09479 0.00597
Se2 -0.00152 0.01812 -0.00934
Se3 0.00496 -0.00619 0.01228
Ta1 0.02380 0.01401 -0.02263
Ta2 -0.00745 -0.00550 0.02311
Ta3 0.01886 -0.01285 -0.00071
Ta4 -0.00767 -0.04081 0.00217

O15 moved by -0.01500 0.00000 0.00002
O1 -0.00168 -0.00180 0.00057
O2 0.00088 -0.00583 -0.00019
O3 -0.00152 -0.00071 0.00501
O4 -0.00330 -0.00097 0.00250
O5 -0.00436 0.00646 -0.00020
O6 -0.03572 0.03372 -0.00797
O7 0.00016 -0.00010 0.00228
O8 0.00761 -0.05031 0.03086
O9 -0.01933 -0.03351 -0.02518
O10 0.00617 0.00012 0.00989
O11 0.00691 -0.02008 0.01904
O12 0.00200 0.00220 -0.00017
O13 0.02712 -0.01441 -0.04334
O14 0.00093 -0.00330 0.00192
O15 0.33954 0.19446 -0.04929
O16 -0.00556 0.00049 0.00365
O17 -0.00019 -0.00201 0.00422
O18 -0.05608 -0.01865 0.04293
O19 0.01502 0.02276 0.02733
Se1 -0.25498 -0.12896 -0.01208
Se2 0.00015 -0.01961 0.00737
Se3 -0.00168 0.00507 -0.01115
Ta1 -0.01858 -0.01997 0.02482
Ta2 0.00434 0.00346 -0.02420
Ta3 -0.01332 0.01073 -0.00685
Ta4 0.00545 0.04081 -0.00175

O15 moved by 0.00668 0.01343 -0.00002
O1 -0.00187 -0.00081 -0.00276
O2 -0.00560 0.01024 0.00332
O3 0.00073 -0.00194 -0.00634
O4 0.00514 0.00472 0.00190
O5 0.00423 -0.00294 0.00169
O6 0.00729 -0.01429 0.00325
O7 -0.00068 -0.00005 -0.00047
O8 0.01200 0.06296 -0.04661
O9 0.02040 0.03586 0.02734
O10 -0.00168 0.00120 -0.00350
O11 -0.00081 0.02528 -0.02936
O12 -0.00016 0.00054 -0.00065
O13 -0.00809 0.03922 0.05582
O14 0.00703 0.00653 0.00212
O15 -0.31405 -0.28621 0.01811
O16 0.00027 -0.00112 -0.00039
O17 0.00186 0.00384 0.00228
O18 0.04088 0.01863 -0.03373
O19 -0.01455 -0.01860 -0.01006
Se1 0.23969 0.15646 0.00996
Se2 0.00445 0.00251 -0.00350
Se3 0.00728 -0.00896 0.01674
Ta1 0.01613 0.01191 -0.03101
Ta2 -0.00399 -0.00494 0.01771
Ta3 -0.00383 -0.00211 0.00794
Ta4 -0.01208 -0.03788 0.00020

O15 moved by -0.00668 -0.01343 0.00002
O1 -0.00090 -0.00202 0.00142
O2 0.00123 -0.00612 -0.00066
O3 -0.00173 0.00007 0.00626
O4 -0.00140 -0.00527 0.00050
O5 -0.00347 0.00650 0.00023
O6 -0.00783 0.01865 -0.00582
O7 0.00064 -0.00083 0.00242
O8 -0.01981 -0.06041 0.03396
O9 -0.02118 -0.02933 -0.02166
O10 0.00498 -0.00020 0.00745
O11 0.00088 -0.02634 0.02813
O12 0.00230 0.00271 -0.00016
O13 0.00045 -0.02444 -0.04887
O14 -0.00107 -0.00515 0.00114
O15 0.32981 0.30095 -0.01695
O16 -0.00356 -0.00085 0.00159
O17 -0.00188 -0.00206 -0.00043
O18 -0.04035 -0.01682 0.03119
O19 0.01347 0.01964 0.00939
Se1 -0.24584 -0.19343 -0.01685
Se2 -0.00583 -0.00442 0.00177
Se3 -0.00377 0.00785 -0.01559
Ta1 -0.01131 -0.01822 0.03359
Ta2 0.00099 0.00308 -0.01916
Ta3 0.00526 -0.00176 -0.01312
Ta4 0.00990 0.03828 0.00026

O15 moved by 0.00027 0.00430 0.01437
O1 -0.00078 -0.00115 0.00006
O2 -0.00337 0.00391 0.00370
O3 -0.00111 0.00047 0.00311
O4 0.00048 0.00244 0.00233
O5 0.00143 0.00071 0.00320
O6 -0.00119 0.00461 -0.00829
O7 -0.00077 -0.00143 0.00469
O8 -0.01975 -0.01529 -0.00445
O9 0.00577 0.00575 -0.00198
O10 0.00428 0.00191 0.00564
O11 -0.00117 -0.00858 0.00580
O12 0.00011 0.00003 -0.00086
O13 0.01586 0.02521 0.01017
O14 0.00500 0.00114 0.00402
O15 -0.01602 -0.07860 -0.11430
O16 -0.00274 0.00110 0.00229
O17 -0.00248 0.00017 0.01507
O18 -0.00977 -0.00144 0.00964
O19 -0.00710 0.01123 0.02800
Se1 0.07400 0.05910 0.04108
Se2 0.00101 -0.00301 0.00020
Se3 -0.00101 -0.00054 -0.00642
Ta1 -0.00489 -0.00690 -0.02154
Ta2 -0.00077 0.00002 -0.00978
Ta3 -0.03389 -0.00115 0.03762
Ta4 -0.00115 0.00035 -0.00899

O15 moved by -0.00027 -0.00430 -0.01437
O1 -0.00198 -0.00170 -0.00140
O2 -0.00103 0.00015 -0.00097
O3 0.00015 -0.00234 -0.00321
O4 0.00334 -0.00295 0.00004
O5 -0.00075 0.00288 -0.00132
O6 0.00083 -0.00017 0.00569
O7 0.00072 0.00050 -0.00272
O8 0.01288 0.01921 -0.00931
O9 -0.00710 0.00031 0.00734
O10 -0.00104 -0.00087 -0.00178
O11 0.00135 0.00725 -0.00654
O12 0.00199 0.00317 0.00004
O13 -0.02357 -0.01036 -0.00229
O14 0.00096 0.00015 -0.00069
O15 0.00775 0.07298 0.11205
O16 -0.00062 -0.00296 -0.00100
O17 0.00263 0.00190 -0.01327
O18 0.00984 0.00283 -0.01200
O19 0.00648 -0.01061 -0.03005
Se1 -0.05561 -0.07691 -0.04507
Se2 -0.00244 0.00116 -0.00192
Se3 0.00436 -0.00058 0.00756
Ta1 0.01031 0.00107 0.02405
Ta2 -0.00204 -0.00189 0.00818
Ta3 0.03402 -0.00176 -0.04115
Ta4 -0.00147 -0.00044 0.00978

O16 moved by 0.01500 0.00000 -0.00002
O1 -0.00179 -0.00155 -0.00113
O2 -0.00178 0.00218 0.00104
O3 -0.00110 -0.00112 -0.00101
O4 0.00092 -0.00012 0.00101
O5 0.00063 0.00213 0.00057
O6 0.00123 0.00044 0.00169
O7 0.00149 0.00144 -0.00005
O8 -0.00262 -0.00070 -0.00689
O9 -0.00064 0.00152 0.00315
O10 0.00265 0.00101 0.00176
O11 0.00038 -0.00189 0.00026
O12 0.67855 0.49114 -0.13672
O13 -0.00089 0.00685 0.00124
O14 0.00012 -0.00214 0.00542
O15 0.00038 -0.00252 -0.00200
O16 -0.68761 -0.48452 0.13441
O17 0.00375 0.00160 0.00108
O18 -0.00024 0.00074 -0.00158
O19 0.00008 0.00073 -0.00019
Se1 0.00354 -0.01029 -0.00336
Se2 -0.00142 -0.00216 -0.00146
Se3 0.00372 0.00283 0.00192
Ta1 0.00033 -0.00542 0.00334
Ta2 -0.00390 -0.00296 0.00034
Ta3 -0.00073 0.00050 -0.00344
Ta4 0.00489 0.00235 0.00059

O16 moved by -0.01500 0.00000 0.00002
O1 -0.00096 -0.00130 -0.00021
O2 -0.00264 0.00197 0.00169
O3 0.00014 -0.00081 0.00097
O4 0.00304 -0.00050 0.00140
O5 0.00012 0.00143 0.00135
O6 -0.00142 0.00404 -0.00436
O7 -0.00153 -0.00232 0.00206
O8 -0.00428 0.00453 -0.00669
O9 -0.00067 0.00443 0.00223
O10 0.00044 -0.00001 0.00217
O11 -0.00021 0.00050 -0.00102
O12 -0.72318 -0.53773 0.14971
O13 -0.00638 0.00873 0.00668
O14 0.00585 0.00352 -0.00218
O15 -0.00737 -0.00294 0.00050
O16 0.73106 0.53246 -0.14706
O17 -0.00350 0.00036 0.00065
O18 0.00043 0.00070 -0.00089
O19 -0.00100 0.00026 -0.00091
Se1 0.01460 -0.00782 -0.00192
Se2 -0.00019 0.00011 -0.00021
Se3 -0.00043 -0.00396 -0.00090
Ta1 0.00466 -0.00060 -0.00083
Ta2 0.00113 0.00108 -0.00191
Ta3 -0.00031 -0.00407 -0.00042
Ta4 -0.00742 -0.00197 0.00014

O16 moved by 0.00668 0.01343 -0.00002
O1 -0.00164 -0.00136 -0.00104
O2 -0.00190 0.00277 0.00136
O3 -0.00154 -0.00105 -0.00041
O4 0.00113 -0.00047 0.00137
O5 0.00091 0.00191 0.00115
O6 0.00129 0.00293 0.00088
O7 0.00154 0.00153 0.00082
O8 -0.00278 0.00091 -0.00750
O9 -0.00224 0.00199 0.00345
O10 -0.00210 0.00442 0.00433
O11 0.00032 -0.00164 0.00030
O12 0.74147 0.55085 -0.15339
O13 -0.00245 0.00737 0.00263
O14 0.00118 -0.00114 0.00345
O15 -0.00309 -0.00212 0.00047
O16 -0.73588 -0.56090 0.14448
O17 0.00083 0.00011 0.00101
O18 -0.00047 0.00068 -0.00137
O19 -0.00031 0.00051 -0.00028
Se1 0.00213 -0.00743 0.00260
Se2 -0.00219 0.00248 -0.00507
Se3 0.00381 0.00167 0.00057
Ta1 0.00082 -0.00486 0.00263
Ta2 -0.00429 -0.00274 -0.00021
Ta3 0.00154 -0.00005 -0.00302
Ta4 0.00392 0.00368 0.00081

O16 moved by -0.00668 -0.01343 0.00002
O1 -0.00109 -0.00148 -0.00030
O2 -0.00251 0.00135 0.00138
O3 0.00059 -0.00081 0.00031
O4 0.00276 -0.00010 0.00102
O5 -0.00017 0.00167 0.00079
O6 -0.00144 0.00156 -0.00353
O7 -0.00157 -0.00238 0.00118
O8 -0.00416 0.00288 -0.00602
O9 0.00092 0.00399 0.00187
O10 0.00533 -0.00339 -0.00043
O11 -0.00017 0.00029 -0.00111
O12 -0.81368 -0.58831 0.16980
O13 -0.00478 0.00817 0.00521
O14 0.00476 0.00251 -0.00032
O15 -0.00400 -0.00332 -0.00195
O16 0.80692 0.59942 -0.16019
O17 -0.00069 0.00188 0.00070
O18 0.00068 0.00077 -0.00113
O19 -0.00060 0.00048 -0.00082
Se1 0.01611 -0.01052 -0.00789
Se2 0.00059 -0.00431 0.00327
Se3 -0.00058 -0.00288 0.00062
Ta1 0.00422 -0.00120 -0.00021
Ta2 0.00144 0.00087 -0.00133
Ta3 -0.00265 -0.00349 -0.00075
Ta4 -0.00632 -0.00359 -0.00014

O16 moved by 0.00027 0.00430 0.01437
O1 -0.00180 -0.00168 -0.00066
O2 -0.00230 0.00245 0.00170
O3 -0.00047 -0.00109 -0.00021
O4 0.00216 -0.00025 0.00120
O5 0.00074 0.00250 0.00268
O6 -0.00112 0.00137 -0.00131
O7 -0.00007 -0.00042 0.00072
O8 -0.00349 0.00275 -0.00814
O9 0.00004 0.00289 0.00275
O10 -0.00153 0.00319 0.00355
O11 0.00050 -0.00185 0.00041
O12 0.03770 0.02598 -0.00826
O13 -0.00579 0.00878 0.00645
O14 0.00132 -0.00411 0.00965
O15 -0.00674 -0.00218 0.00141
O16 -0.03066 -0.03141 -0.01340
O17 0.00257 0.00185 0.00130
O18 -0.00028 0.00060 -0.00097
O19 -0.00067 0.00036 -0.00022
Se1 0.00792 -0.00508 0.00415
Se2 -0.00060 -0.00158 -0.00082
Se3 0.00224 0.00189 0.00109
Ta1 0.00186 -0.00260 -0.00163
Ta2 -0.00135 -0.00067 -0.00097
Ta3 0.00157 -0.00130 -0.00239
Ta4 -0.00178 -0.00033 0.00191

O16 moved by -0.00027 -0.00430 -0.01437
O1 -0.00097 -0.00116 -0.00071
O2 -0.00210 0.00166 0.00101
O3 -0.00051 -0.00079 0.00011
O4 0.00165 -0.00033 0.00118
O5 0.00001 0.00110 -0.00076
O6 0.00093 0.00292 -0.00125
O7 0.00005 -0.00048 0.00125
O8 -0.00342 0.00112 -0.00538
O9 -0.00149 0.00315 0.00262
O10 0.00466 -0.00206 0.00039
O11 -0.00033 0.00041 -0.00117
O12 -0.02471 -0.01459 0.00603
O13 -0.00137 0.00673 0.00136
O14 0.00457 0.00518 -0.00592
O15 -0.00034 -0.00325 -0.00285
O16 0.01645 0.02170 0.01559
O17 -0.00250 0.00008 0.00041
O18 0.00050 0.00085 -0.00153
O19 -0.00025 0.00062 -0.00089
Se1 0.01040 -0.01338 -0.00987
Se2 -0.00085 -0.00022 -0.00096
Se3 0.00119 -0.00294 0.00015
Ta1 0.00328 -0.00344 0.00433
Ta2 -0.00154 -0.00118 -0.00046
Ta3 -0.00269 -0.00215 -0.00139
Ta4 -0.00063 0.00050 -0.00129

O17 moved by 0.01500 0.00000 -0.00002
O1 -0.00026 -0.00124 0.00010
O2 -0.01145 0.02842 -0.00108
O3 -0.00525 0.00735 0.00689
O4 -0.01133 -0.00104 0.00225
O5 0.03449 -0.02893 -0.01609
O6 -0.00020 0.00214 -0.00304
O7 0.00201 0.00003 0.00604
O8 0.00517 0.04316 -0.03243
O9 0.00904 -0.01279 -0.03568
O10 0.04493 0.02471 0.02655
O11 -0.00122 0.00221 -0.00328
O12 0.00191 0.00323 -0.00085
O13 0.00725 0.00481 -0.03635
O14 0.00979 0.00663 0.00077
O15 -0.00337 -0.00075 -0.00399
O16 0.00190 -0.00192 0.00342
O17 -0.16537 -0.11484 0.14221
O18 0.00616 0.00182 -0.00611
O19 -0.01975 -0.01115 -0.00678
Se1 0.01146 -0.00862 0.02288
Se2 -0.00077 -0.00215 -0.00329
Se3 0.00044 -0.00929 -0.00171
Ta1 0.04379 0.00557 -0.01395
Ta2 -0.02921 -0.00912 -0.02093
Ta3 0.00633 0.01504 0.02780
Ta4 0.06349 0.05675 -0.05332

O17 moved by -0.01500 0.00000 0.00002
O1 -0.00244 -0.00157 -0.00146
O2 0.00703 -0.02414 0.00376
O3 0.00431 -0.00947 -0.00710
O4 0.01516 0.00041 0.00018
O5 -0.03416 0.03294 0.01839
O6 -0.00002 0.00219 0.00039
O7 -0.00199 -0.00092 -0.00411
O8 -0.01187 -0.03916 0.01889
O9 -0.01037 0.01872 0.04063
O10 -0.04100 -0.02321 -0.02241
O11 0.00137 -0.00361 0.00248
O12 0.00016 -0.00002 0.00006
O13 -0.01461 0.01071 0.04428
O14 -0.00382 -0.00536 0.00256
O15 -0.00378 -0.00471 0.00257
O16 -0.00536 -0.00001 -0.00231
O17 0.16424 0.11255 -0.13921
O18 -0.00611 -0.00042 0.00374
O19 0.01873 0.01208 0.00526
Se1 0.00684 -0.00954 -0.02837
Se2 -0.00077 0.00037 0.00153
Se3 0.00285 0.00824 0.00301
Ta1 -0.03856 -0.01237 0.01849
Ta2 0.02639 0.00690 0.01925
Ta3 -0.00717 -0.01831 -0.03135
Ta4 -0.06510 -0.05223 0.05084

O17 moved by 0.00668 0.01343 -0.00002
O1 -0.00272 0.00040 0.00067
O2 -0.00964 0.06091 -0.01635
O3 -0.00656 0.02963 0.02039
O4 -0.02323 0.01357 -0.01452
O5 0.01914 -0.02265 -0.00176
O6 -0.00169 0.00688 -0.00552
O7 0.00001 0.00282 0.01047
O8 0.00571 0.05699 -0.03951
O9 0.00901 -0.03003 -0.04055
O10 0.05047 0.02097 0.03460
O11 -0.00095 0.00209 -0.00236
O12 0.00197 0.00314 -0.00112
O13 0.00704 0.00805 -0.04097
O14 0.01296 0.01154 0.00240
O15 -0.00084 -0.00017 -0.00358
O16 0.00050 -0.00254 0.00304
O17 -0.17987 -0.25500 0.17359
O18 0.00538 0.00404 -0.00809
O19 -0.02290 -0.02125 -0.01761
Se1 0.00808 -0.01119 0.02814
Se2 0.01086 -0.01058 -0.00447
Se3 0.00413 -0.01861 -0.01227
Ta1 0.01610 0.01371 0.02098
Ta2 -0.01491 -0.03175 -0.02223
Ta3 0.00931 0.02005 0.03669
Ta4 0.10262 0.14902 -0.10005

O17 moved by -0.00668 -0.01343 0.00002
O1 -0.00003 -0.00321 -0.00201
O2 0.00528 -0.05737 0.01951
O3 0.00549 -0.03100 -0.02020
O4 0.02672 -0.01416 0.01680
O5 -0.01789 0.02593 0.00338
O6 0.00145 -0.00252 0.00282
O7 -0.00001 -0.00369 -0.00842
O8 -0.01238 -0.05219 0.02562
O9 -0.01033 0.03510 0.04517
O10 -0.04639 -0.01979 -0.03015
O11 0.00111 -0.00349 0.00156
O12 0.00016 0.00010 0.00032
O13 -0.01429 0.00730 0.04871
O14 -0.00693 -0.01016 0.00096
O15 -0.00624 -0.00524 0.00207
O16 -0.00384 0.00062 -0.00184
O17 0.17056 0.24443 -0.16329
O18 -0.00520 -0.00267 0.00564
O19 0.02174 0.02194 0.01559
Se1 0.01023 -0.00712 -0.03336
Se2 -0.01233 0.00875 0.00262
Se3 -0.00070 0.01743 0.01335
Ta1 -0.01228 -0.01986 -0.01546
Ta2 0.01154 0.02995 0.02040
Ta3 -0.01006 -0.02303 -0.03973
Ta4 -0.09540 -0.13602 0.08995

O17 moved by 0.00027 0.00430 0.01437
O1 -0.00248 -0.00196 -0.00113
O2 0.00291 -0.02750 -0.00226
O3 0.00121 0.00075 -0.00651
O4 0.02273 -0.02056 0.01602
O5 -0.03358 0.03095 0.00702
O6 0.00284 -0.00623 0.00670
O7 0.00149 -0.00026 -0.00948
O8 -0.00685 -0.02711 0.01873
O9 -0.01543 0.01305 0.04548
O10 -0.02002 -0.00719 -0.02244
O11 0.00110 -0.00203 0.00371
O12 0.00252 0.00236 -0.00005
O13 -0.01317 0.01284 0.05306
O14 -0.00600 -0.00627 0.00030
O15 -0.00600 0.00091 0.01212
O16 -0.00121 -0.00129 0.00146
O17 0.10174 0.04983 -0.26871
O18 -0.00285 0.00158 0.00620
O19 0.03255 0.02628 0.05857
Se1 0.00970 -0.01792 -0.03071
Se2 -0.01414 0.01062 -0.00052
Se3 0.00282 0.00569 0.00041
Ta1 -0.06992 -0.03635 0.13337
Ta2 0.01500 0.00325 0.01876
Ta3 -0.01268 -0.02907 -0.05966
Ta4 0.00768 0.02568 0.01958

O17 moved by -0.00027 -0.00430 -0.01437
O1 -0.00028 -0.00088 -0.00024
O2 -0.00715 0.03124 0.00475
O3 -0.00212 -0.00291 0.00611
O4 -0.01881 0.02001 -0.01353
O5 0.03360 -0.02679 -0.00515
O6 -0.00302 0.01047 -0.00923
O7 -0.00153 -0.00066 0.01139
O8 -0.00013 0.03052 -0.03206
O9 0.01427 -0.00663 -0.04008
O10 0.02283 0.00789 0.02609
O11 -0.00097 0.00067 -0.00451
O12 -0.00041 0.00087 -0.00074
O13 0.00581 0.00276 -0.04449
O14 0.01171 0.00736 0.00291
O15 -0.00123 -0.00638 -0.01352
O16 -0.00211 -0.00064 -0.00024
O17 -0.09610 -0.04438 0.25980
O18 0.00311 -0.00010 -0.00874
O19 -0.03270 -0.02484 -0.05832
Se1 0.00870 -0.00020 0.02485
Se2 0.01258 -0.01225 -0.00136
Se3 0.00051 -0.00655 0.00103
Ta1 0.06917 0.02612 -0.12122
Ta2 -0.01756 -0.00509 -0.01991
Ta3 0.01140 0.02527 0.05539
Ta4 -0.00962 -0.02484 -0.01896

O18 moved by 0.01500 0.00000 -0.00002
O1 0.01921 0.00610 -0.00039
O2 -0.01661 0.02637 0.00013
O3 0.00221 -0.00249 0.00037
O4 0.00301 0.00013 -0.00227
O5 0.04916 -0.03269 -0.01795
O6 -0.00682 0.03303 -0.02051
O7 0.01246 0.00148 -0.03459
O8 -0.00211 0.00625 -0.01209
O9 0.00043 -0.01773 -0.02818
O10 -0.02634 -0.01098 -0.01722
O11 0.03105 -0.02301 0.01540
O12 0.00163 0.00207 -0.00043
O13 -0.00142 0.01202 0.01068
O14 0.00618 -0.00095 0.00419
O15 0.05296 0.01423 -0.01700
O16 -0.00198 -0.00144 0.00035
O17 0.00621 0.00383 -0.00326
O18 -0.27633 -0.06050 0.16120
O19 0.04172 0.03408 0.03402
Se1 -0.00434 -0.02441 -0.00619
Se2 -0.00566 -0.00992 0.02026
Se3 -0.02213 0.00973 -0.02131
Ta1 -0.03411 -0.00521 -0.01836
Ta2 0.02201 0.00007 0.01280
Ta3 0.14516 0.03377 -0.08884
Ta4 0.00441 0.00623 0.02920

O18 moved by -0.01500 0.00000 0.00002
O1 -0.02199 -0.00888 -0.00106
O2 0.01222 -0.02282 0.00282
O3 -0.00317 0.00060 -0.00048
O4 0.00083 -0.00075 0.00469
O5 -0.04793 0.03588 0.01937
O6 0.00688 -0.02898 0.01795
O7 -0.01251 -0.00237 0.03692
O8 -0.00482 -0.00244 -0.00137
O9 -0.00165 0.02411 0.03385
O10 0.02974 0.01200 0.02169
O11 -0.03144 0.02204 -0.01634
O12 0.00048 0.00116 -0.00038
O13 -0.00594 0.00348 -0.00274
O14 -0.00022 0.00229 -0.00090
O15 -0.06105 -0.01983 0.01584
O16 -0.00131 -0.00049 0.00088
O17 -0.00606 -0.00189 0.00492
O18 0.28945 0.06631 -0.17164
O19 -0.04329 -0.03381 -0.03580
Se1 0.02286 0.00633 0.00070
Se2 0.00433 0.00820 -0.02227
Se3 0.02550 -0.01093 0.02270
Ta1 0.03944 -0.00021 0.02116
Ta2 -0.02421 -0.00094 -0.01691
Ta3 -0.15905 -0.04180 0.09534
Ta4 -0.00714 -0.00622 -0.02893

O18 moved by 0.00668 0.01343 -0.00002
O1 0.01578 0.00547 -0.00240
O2 -0.01625 0.04845 -0.01648
O3 0.00157 -0.00258 -0.00110
O4 0.00168 0.00044 -0.00196
O5 0.01846 -0.01840 -0.00073
O6 0.00073 0.03563 -0.02603
O7 0.01121 0.00309 -0.03411
O8 -0.00342 0.00772 -0.01236
O9 -0.00430 -0.01329 -0.01292
O10 -0.01918 -0.01203 -0.00981
O11 0.00761 -0.01198 0.00872
O12 0.00145 0.00190 -0.00034
O13 -0.00300 0.01340 0.01010
O14 0.00527 0.00295 0.00333
O15 0.03931 0.01378 -0.01303
O16 -0.00178 -0.00123 0.00039
O17 0.00383 0.00516 -0.00110
O18 -0.17968 -0.11652 0.14221
O19 0.04356 0.02866 0.02937
Se1 0.00350 -0.02306 -0.00541
Se2 -0.00443 -0.01151 0.02018
Se3 -0.01333 0.00156 -0.00780
Ta1 -0.02009 -0.02955 -0.01858
Ta2 0.01912 0.02856 -0.01059
Ta3 0.08914 0.04090 -0.06046
Ta4 0.00320 0.00250 0.02092

O18 moved by -0.00668 -0.01343 0.00002
O1 -0.01835 -0.00824 0.00099
O2 0.01158 -0.04386 0.01885
O3 -0.00252 0.00070 0.00103
O4 0.00216 -0.00102 0.00436
O5 -0.01792 0.02201 0.00268
O6 -0.00098 -0.03160 0.02368
O7 -0.01129 -0.00391 0.03640
O8 -0.00352 -0.00383 -0.00118
O9 0.00305 0.01947 0.01833
O10 0.02241 0.01302 0.01397
O11 -0.00722 0.01053 -0.00950
O12 0.00066 0.00133 -0.00047
O13 -0.00437 0.00215 -0.00205
O14 0.00070 -0.00166 0.00000
O15 -0.04666 -0.01937 0.01166
O16 -0.00152 -0.00071 0.00083
O17 -0.00366 -0.00311 0.00273
O18 0.18586 0.11823 -0.14701
O19 -0.04532 -0.02815 -0.03092
Se1 0.01496 0.00475 -0.00011
Se2 0.00297 0.00977 -0.02212
Se3 0.01655 -0.00259 0.00883
Ta1 0.02553 0.02351 0.02124
Ta2 -0.02115 -0.03070 0.00701
Ta3 -0.09612 -0.04419 0.06121
Ta4 -0.00583 -0.00248 -0.02040

O18 moved by 0.00027 0.00430 0.01437
O1 -0.01289 -0.00569 -0.00644
O2 0.00947 -0.03622 0.00346
O3 -0.00127 -0.00069 0.00028
O4 0.00130 -0.00009 0.00540
O5 -0.03788 0.02604 0.00517
O6 0.00111 -0.03130 0.02046
O7 -0.01558 -0.00070 0.05523
O8 -0.00281 -0.00563 0.00103
O9 -0.01861 0.02801 0.04961
O10 0.03722 0.01569 0.05201
O11 -0.01526 0.01143 -0.01631
O12 0.00094 0.00176 -0.00139
O13 -0.00237 0.00609 -0.00655
O14 0.00309 0.00219 -0.00041
O15 -0.03953 -0.01289 0.01307
O16 -0.00199 -0.00096 0.00084
O17 -0.00426 -0.00309 0.00987
O18 0.13464 0.04482 -0.25064
O19 -0.00981 -0.01169 -0.02615
Se1 0.01268 0.00547 0.00045
Se2 0.00198 0.00202 -0.02972
Se3 0.01133 -0.00582 0.01596
Ta1 0.02022 0.00241 0.01593
Ta2 -0.04002 -0.02218 0.09886
Ta3 -0.01954 -0.00082 0.03862
Ta4 -0.01220 -0.00812 -0.04862

O18 moved by -0.00027 -0.00430 -0.01437
O1 0.01032 0.00295 0.00526
O2 -0.01417 0.04086 -0.00047
O3 0.00028 -0.00112 -0.00027
O4 0.00249 -0.00046 -0.00310
O5 0.03925 -0.02293 -0.00314
O6 -0.00129 0.03590 -0.02331
O7 0.01573 -0.00012 -0.05387
O8 -0.00414 0.00970 -0.01472
O9 0.01687 -0.02198 -0.04401
O10 -0.03474 -0.01504 -0.04934
O11 0.01582 -0.01303 0.01561
O12 0.00117 0.00148 0.00058
O13 -0.00491 0.00951 0.01454
O14 0.00288 -0.00088 0.00376
O15 0.03265 0.00762 -0.01441
O16 -0.00132 -0.00098 0.00037
O17 0.00428 0.00496 -0.00802
O18 -0.13685 -0.04631 0.25714
O19 0.00940 0.01294 0.02526
Se1 0.00575 -0.02387 -0.00585
Se2 -0.00352 -0.00400 0.02813
Se3 -0.00822 0.00476 -0.01512
Ta1 -0.01534 -0.00848 -0.01372
Ta2 0.04232 0.02438 -0.10960
Ta3 0.01509 -0.00398 -0.04131
Ta4 0.01017 0.00820 0.04960

O19 moved by 0.01500 0.00000 -0.00002
O1 0.00269 -0.00277 -0.00249
O2 -0.01782 0.04094 0.00191
O3 -0.00118 0.00106 0.00127
O4 0.00681 -0.00343 0.00441
O5 0.04019 -0.02861 0.01034
O6 0.00752 -0.01879 0.02844
O7 -0.00141 -0.00093 0.01007
O8 -0.00426 0.00456 -0.00945
O9 -0.00043 0.04042 0.05165
O10 0.00653 0.00389 0.00396
O11 -0.00951 0.01293 -0.00768
O12 0.00034 0.00125 -0.00049
O13 0.03048 0.02456 -0.03466
O14 0.02379 0.01566 -0.00314
O15 -0.01909 -0.01055 -0.00538
O16 -0.00111 -0.00108 0.00042
O17 -0.01890 -0.01418 0.03955
O18 0.04267 0.02937 -0.02041
O19 -0.26448 -0.12901 -0.12922
Se1 0.00758 0.00560 0.01635
Se2 0.00048 0.01408 -0.01590
Se3 -0.00049 -0.01345 0.01058
Ta1 0.14332 0.04760 0.07189
Ta2 -0.02135 -0.00725 0.01703
Ta3 0.03200 -0.01323 -0.01150
Ta4 0.01561 0.00139 -0.02754

O19 moved by -0.01500 0.00000 0.00002
O1 -0.00539 -0.00002 0.00119
O2 0.01377 -0.03747 0.00089
O3 0.00023 -0.00301 -0.00129
O4 -0.00300 0.00285 -0.00206
O5 -0.04024 0.03275 -0.00868
O6 -0.00783 0.02310 -0.03100
O7 0.00140 0.00001 -0.00819
O8 -0.00264 -0.00057 -0.00414
O9 -0.00072 -0.03453 -0.04652
O10 -0.00339 -0.00292 -0.00015
O11 0.00976 -0.01484 0.00696
O12 0.00177 0.00199 -0.00031
O13 -0.03829 -0.00956 0.04349
O14 -0.01807 -0.01447 0.00653
O15 0.01232 0.00511 0.00359
O16 -0.00219 -0.00086 0.00081
O17 0.01946 0.01643 -0.03827
O18 -0.04218 -0.02753 0.01817
O19 0.27290 0.13558 0.13292
Se1 0.01053 -0.02423 -0.02190
Se2 -0.00193 -0.01589 0.01428
Se3 0.00374 0.01265 -0.00972
Ta1 -0.14780 -0.06002 -0.07652
Ta2 0.01871 0.00535 -0.01850
Ta3 -0.03270 0.01156 0.01000
Ta4 -0.01825 -0.00141 0.02843

O19 moved by 0.00668 0.01343 -0.00002
O1 -0.00232 0.00324 -0.00230
O2 -0.01280 0.04550 0.00546
O3 -0.00271 0.00405 -0.00165
O4 0.00513 -0.00320 0.00468
O5 0.02633 -0.03167 0.00205
O6 0.00322 -0.02432 0.01639
O7 -0.00134 -0.00033 0.00863
O8 -0.00433 0.00374 -0.00958
O9 -0.00347 0.05242 0.06240
O10 0.00665 0.00361 0.00468
O11 -0.01465 0.04491 -0.00668
O12 0.00045 0.00129 -0.00069
O13 0.04428 0.02000 -0.04633
O14 0.02640 0.02192 -0.00537
O15 -0.03044 -0.01540 0.01032
O16 -0.00120 -0.00111 0.00042
O17 -0.01867 -0.02206 0.04697
O18 0.04969 0.02679 -0.02586
O19 -0.23537 -0.22061 -0.17581
Se1 0.01417 0.01668 0.02051
Se2 0.00140 0.00976 -0.01207
Se3 0.01191 -0.03045 0.02334
Ta1 0.09230 0.06588 0.06044
Ta2 -0.01828 -0.01573 0.01983
Ta3 0.04532 0.04093 0.03393
Ta4 0.01831 0.00423 -0.03369

O19 moved by -0.00668 -0.01343 0.00002
O1 -0.00047 -0.00603 0.00097
O2 0.00843 -0.04185 -0.00281
O3 0.00173 -0.00595 0.00155
O4 -0.00136 0.00265 -0.00232
O5 -0.02548 0.03568 0.00006
O6 -0.00361 0.02852 -0.01931
O7 0.00133 -0.00057 -0.00674
O8 -0.00257 0.00024 -0.00399
O9 0.00223 -0.04594 -0.05680
O10 -0.00344 -0.00266 -0.00075
O11 0.01458 -0.04579 0.00602
O12 0.00168 0.00195 -0.00012
O13 -0.05239 -0.00464 0.05532
O14 -0.02068 -0.02072 0.00873
O15 0.02357 0.00983 -0.01223
O16 -0.00211 -0.00084 0.00080
O17 0.01912 0.02434 -0.04555
O18 -0.04878 -0.02506 0.02335
O19 0.24098 0.22104 0.17271
Se1 0.00381 -0.03528 -0.02596
Se2 -0.00284 -0.01167 0.01042
Se3 -0.00847 0.02950 -0.02213
Ta1 -0.09668 -0.07623 -0.06461
Ta2 0.01539 0.01405 -0.02118
Ta3 -0.04309 -0.04024 -0.02968
Ta4 -0.02089 -0.00429 0.03426

O19 moved by 0.00027 0.00430 0.01437
O1 -0.00078 0.00340 -0.00302
O2 -0.01242 0.04248 0.00364
O3 -0.00138 -0.00012 0.00261
O4 0.00851 -0.00557 0.00764
O5 0.03149 -0.02932 0.00173
O6 0.01378 -0.02754 0.03174
O7 -0.00245 -0.00070 0.01376
O8 -0.00478 -0.00332 -0.00291
O9 -0.00505 0.05863 0.07639
O10 0.00433 0.00096 0.00920
O11 -0.01291 0.03332 -0.01592
O12 0.00038 0.00127 -0.00076
O13 0.00132 0.00006 -0.02436
O14 0.02760 0.02262 -0.00531
O15 -0.03749 -0.00280 0.03242
O16 -0.00122 -0.00087 0.00087
O17 -0.00938 -0.01933 0.07321
O18 0.04417 0.02107 -0.03808
O19 -0.16980 -0.18159 -0.30544
Se1 0.02159 0.01496 0.00573
Se2 0.00018 0.01670 -0.02055
Se3 0.00898 -0.02291 0.02505
Ta1 0.03511 0.02260 0.06376
Ta2 -0.01676 -0.01029 0.01711
Ta3 0.05085 0.05346 0.10775
Ta4 0.02612 0.01289 -0.05624

O19 moved by -0.00027 -0.00430 -0.01437
O1 -0.00204 -0.00619 0.00172
O2 0.00800 -0.03837 -0.00091
O3 0.00041 -0.00177 -0.00257
O4 -0.00471 0.00502 -0.00529
O5 -0.03044 0.03298 0.00041
O6 -0.01372 0.03135 -0.03395
O7 0.00239 -0.00021 -0.01167
O8 -0.00215 0.00734 -0.01074
O9 0.00370 -0.05174 -0.06993
O10 -0.00100 0.00005 -0.00517
O11 0.01296 -0.03467 0.01486
O12 0.00172 0.00195 -0.00005
O13 -0.00785 0.01567 0.03166
O14 -0.02196 -0.02142 0.00861
O15 0.02945 -0.00263 -0.03320
O16 -0.00206 -0.00106 0.00035
O17 0.00928 0.02137 -0.07270
O18 -0.04356 -0.01960 0.03486
O19 0.16761 0.17539 0.29477
Se1 -0.00317 -0.03273 -0.01057
Se2 -0.00156 -0.01838 0.01865
Se3 -0.00560 0.02200 -0.02395
Ta1 -0.03622 -0.03225 -0.06378
Ta2 0.01373 0.00844 -0.01858
Ta3 -0.04441 -0.04721 -0.09917
Ta4 -0.02880 -0.01327 0.05636

Se1 moved by 0.01500 0.00000 -0.00002
O1 0.00039 -0.00156 -0.00011
O2 -0.00359 0.00345 -0.00106
O3 0.00110 -0.00205 0.00037
O4 -0.00221 -0.00667 0.00475
O5 0.00467 -0.00041 0.00165
O6 -0.01581 0.01231 -0.00545
O7 -0.00102 0.00072 0.00250
O8 0.08746 -0.07497 0.07830
O9 -0.00654 -0.00059 -0.00190
O10 0.00180 -0.00094 0.00748
O11 0.00098 -0.00964 0.00920
O12 0.00846 0.00395 -0.00507
O13 0.10436 -0.08419 -0.10123
O14 0.00777 -0.00117 0.00548
O15 0.26096 0.14871 0.01992
O16 -0.00713 -0.00602 0.00089
O17 0.00234 -0.00144 0.00207
O18 -0.01349 0.00107 0.00262
O19 -0.00190 0.00703 0.01055
Se1 -0.52414 -0.00375 0.02120
Se2 0.01600 -0.00741 0.00174
Se3 -0.00297 0.00540 -0.00628
Ta1 -0.00551 -0.01248 -0.00937
Ta2 -0.00379 -0.00499 -0.00191
Ta3 0.09390 0.01785 -0.03095
Ta4 -0.00209 0.01786 -0.00535

Se1 moved by -0.01500 0.00000 0.00002
O1 -0.00315 -0.00125 -0.00123
O2 -0.00074 0.00052 0.00371
O3 -0.00210 0.00018 -0.00044
O4 0.00587 0.00620 -0.00254
O5 -0.00402 0.00407 0.00013
O6 0.01555 -0.00802 0.00285
O7 0.00102 -0.00161 -0.00070
O8 -0.09485 0.07776 -0.09040
O9 0.00517 0.00646 0.00718
O10 0.00155 0.00191 -0.00346
O11 -0.00085 0.00819 -0.00994
O12 -0.00641 -0.00075 0.00435
O13 -0.11172 0.09780 0.10674
O14 -0.00180 0.00248 -0.00214
O15 -0.25098 -0.13863 -0.01996
O16 0.00392 0.00412 0.00025
O17 -0.00221 0.00331 -0.00039
O18 0.01370 0.00032 -0.00490
O19 0.00108 -0.00601 -0.01146
Se1 0.52549 -0.02751 -0.02687
Se2 -0.01751 0.00530 -0.00325
Se3 0.00637 -0.00654 0.00738
Ta1 0.01015 0.00636 0.01219
Ta2 0.00094 0.00305 0.00039
Ta3 -0.09455 -0.02047 0.02672
Ta4 0.00006 -0.01719 0.00581

Se1 moved by 0.00668 0.01343 -0.00002
O1 -0.00233 -0.00215 0.00179
O2 -0.00033 -0.00255 0.00098
O3 -0.00320 0.00036 0.00727
O4 -0.01335 -0.00478 0.00134
O5 -0.00160 0.00761 0.00265
O6 -0.01141 0.02057 -0.00581
O7 0.00018 0.00112 0.00306
O8 -0.03047 0.08811 -0.08536
O9 -0.00582 -0.02235 -0.01320
O10 0.00734 -0.00140 0.00895
O11 0.00112 -0.01618 0.01360
O12 0.00045 0.00426 0.00213
O13 -0.03373 0.13342 0.07683
O14 -0.00052 -0.00432 -0.00138
O15 0.22337 0.19558 0.03321
O16 -0.00521 -0.00113 0.00403
O17 0.00144 -0.00238 -0.00627
O18 -0.01967 -0.00614 0.01648
O19 0.01220 0.02279 0.02070
Se1 -0.22938 -0.47177 -0.01001
Se2 0.00515 -0.01506 0.00474
Se3 0.00274 0.00729 -0.01101
Ta1 -0.02286 -0.03006 0.03474
Ta2 -0.00377 0.00291 -0.01551
Ta3 0.11552 0.03089 -0.05801
Ta4 0.01412 0.06541 -0.02593

Se1 moved by -0.00668 -0.01343 0.00002
O1 -0.00041 -0.00068 -0.00309
O2 -0.00404 0.00658 0.00166
O3 0.00219 -0.00221 -0.00727
O4 0.01727 0.00403 0.00095
O5 0.00229 -0.00394 -0.00082
O6 0.01109 -0.01632 0.00326
O7 -0.00014 -0.00205 -0.00121
O8 0.02547 -0.08552 0.07527
O9 0.00442 0.02837 0.01847
O10 -0.00404 0.00234 -0.00494
O11 -0.00103 0.01478 -0.01422
O12 0.00168 -0.00108 -0.00296
O13 0.02946 -0.11905 -0.07306
O14 0.00643 0.00558 0.00470
O15 -0.20533 -0.18267 -0.03318
O16 0.00192 -0.00080 -0.00278
O17 -0.00133 0.00427 0.00780
O18 0.01990 0.00760 -0.01900
O19 -0.01318 -0.02170 -0.02159
Se1 0.21718 0.43754 0.00293
Se2 -0.00700 0.01345 -0.00649
Se3 0.00059 -0.00833 0.01188
Ta1 0.02764 0.02375 -0.03159
Ta2 0.00079 -0.00486 0.01402
Ta3 -0.11585 -0.03411 0.05421
Ta4 -0.01599 -0.06492 0.02706

Se1 moved by 0.00027 0.00430 0.01437
O1 -0.00259 -0.00323 -0.00269
O2 0.00198 -0.01104 -0.00954
O3 0.00444 -0.00693 -0.01386
O4 0.01033 0.00156 0.00351
O5 -0.01007 0.01637 -0.01338
O6 -0.00162 -0.00100 0.00551
O7 -0.00068 0.00220 -0.00663
O8 0.07266 -0.07450 0.15718
O9 0.00084 0.01445 0.01682
O10 -0.00751 -0.00211 -0.01122
O11 -0.00098 -0.01074 0.00268
O12 -0.00673 0.00543 0.00702
O13 -0.11079 0.20668 0.20692
O14 -0.00724 -0.00897 -0.01035
O15 0.04201 0.04973 0.04665
O16 -0.00287 0.00572 0.00706
O17 0.02463 0.02076 -0.03591
O18 -0.00770 -0.00265 0.00740
O19 0.02205 0.02249 0.00793
Se1 0.01856 -0.16125 -0.51029
Se2 0.00099 0.00242 -0.00540
Se3 0.00534 0.01705 0.01584
Ta1 -0.03811 -0.01712 0.13206
Ta2 0.01127 -0.00220 0.01775
Ta3 0.01102 -0.00391 -0.05089
Ta4 -0.02924 -0.05915 0.03584

Se1 moved by -0.00027 -0.00430 -0.01437
O1 -0.00013 0.00042 0.00133
O2 -0.00639 0.01514 0.01218
O3 -0.00540 0.00512 0.01374
O4 -0.00650 -0.00212 -0.00109
O5 0.01085 -0.01291 0.01536
O6 0.00157 0.00525 -0.00811
O7 0.00062 -0.00308 0.00868
O8 -0.07642 0.07030 -0.16360
O9 -0.00216 -0.00834 -0.01145
O10 0.01083 0.00311 0.01521
O11 0.00112 0.00959 -0.00358
O12 0.00858 -0.00197 -0.00755
O13 0.11423 -0.21043 -0.21939
O14 0.01322 0.01038 0.01372
O15 -0.04851 -0.05549 -0.04943
O16 -0.00059 -0.00738 -0.00552
O17 -0.02469 -0.01902 0.03775
O18 0.00816 0.00422 -0.01015
O19 -0.02310 -0.02163 -0.00906
Se1 -0.01443 0.17063 0.51924
Se2 -0.00246 -0.00416 0.00347
Se3 -0.00207 -0.01836 -0.01457
Ta1 0.04370 0.01088 -0.13038
Ta2 -0.01428 0.00033 -0.01916
Ta3 -0.01275 0.00024 0.04783
Ta4 0.02696 0.05934 -0.03545

Se2 moved by 0.01500 0.00000 -0.00002
O1 0.00729 0.00062 0.00599
O2 -0.00564 0.00767 0.00252
O3 0.00269 -0.00812 -0.00963
O4 0.34712 -0.06889 0.01711
O5 0.00590 -0.00580 0.00382
O6 0.06058 0.08338 -0.03264
O7 0.04016 -0.00825 -0.00002
O8 -0.02599 -0.00359 -0.00706
O9 -0.01582 0.01389 0.01233
O10 -0.02209 -0.00591 -0.00837
O11 0.00129 -0.00072 0.00261
O12 0.00168 0.00259 -0.00038
O13 -0.00754 0.00965 0.00141
O14 0.00317 -0.00122 0.00191
O15 -0.00460 0.00339 -0.00068
O16 -0.00224 -0.00216 0.00111
O17 -0.00002 0.01398 -0.01706
O18 -0.00495 -0.00094 0.00235
O19 0.00067 0.00222 -0.00023
Se1 0.02605 -0.01043 -0.00106
Se2 -0.52982 0.00609 0.00588
Se3 -0.01201 0.00588 -0.00201
Ta1 -0.00264 -0.00761 0.01424
Ta2 0.01594 0.01218 -0.04037
Ta3 0.00741 -0.01938 -0.00312
Ta4 0.11340 -0.01847 0.05137

Se2 moved by -0.01500 0.00000 0.00002
O1 -0.00988 -0.00342 -0.00727
O2 0.00108 -0.00337 0.00025
O3 -0.00360 0.00615 0.00929
O4 -0.30920 0.05703 -0.01258
O5 -0.00504 0.00917 -0.00184
O6 -0.06134 -0.07845 0.02978
O7 -0.03954 0.00658 0.00122
O8 0.01929 0.00745 -0.00641
O9 0.01442 -0.00764 -0.00691
O10 0.02514 0.00683 0.01210
O11 -0.00119 -0.00053 -0.00339
O12 0.00037 0.00060 -0.00043
O13 0.00014 0.00593 0.00687
O14 0.00284 0.00254 0.00140
O15 -0.00296 -0.00892 -0.00063
O16 -0.00102 0.00032 0.00008
O17 0.00003 -0.01190 0.01857
O18 0.00509 0.00239 -0.00466
O19 -0.00179 -0.00133 -0.00101
Se1 -0.00746 -0.00730 -0.00498
Se2 0.49275 0.00409 -0.00869
Se3 0.01505 -0.00688 0.00330
Ta1 0.00786 0.00175 -0.01178
Ta2 -0.01818 -0.01377 0.03820
Ta3 -0.00777 0.01513 -0.00046
Ta4 -0.11514 0.01762 -0.04999

Se2 moved by 0.00668 0.01343 -0.00002
O1 0.00456 0.00002 0.00340
O2 -0.00351 0.00227 0.00287
O3 -0.00064 -0.00085 0.00059
O4 0.11306 0.01667 0.01907
O5 0.00112 0.00134 0.00281
O6 0.10609 0.23675 -0.08248
O7 0.01572 0.08967 0.12704
O8 -0.00655 0.01171 -0.00907
O9 -0.00519 -0.01332 -0.01032
O10 0.00230 0.00483 0.00819
O11 0.00816 -0.00902 0.00615
O12 0.00336 0.00198 -0.00007
O13 -0.00484 0.01119 0.00125
O14 0.00382 0.00081 0.00347
O15 0.01300 -0.00494 -0.00148
O16 -0.00293 0.00230 -0.00090
O17 -0.00110 -0.00241 0.00638
O18 -0.01028 -0.00666 0.00544
O19 0.01360 0.00531 0.01466
Se1 0.01112 -0.02139 0.00470
Se2 -0.22939 -0.40363 -0.02454
Se3 -0.00549 -0.00005 -0.00300
Ta1 -0.00646 -0.00875 -0.00681
Ta2 0.00475 0.00106 -0.02160
Ta3 -0.02490 0.07488 -0.03867
Ta4 0.00059 0.01028 -0.00704

Se2 moved by -0.00668 -0.01343 0.00002
O1 -0.00725 -0.00280 -0.00470
O2 -0.00100 0.00199 -0.00006
O3 -0.00031 -0.00096 -0.00064
O4 -0.10990 -0.01759 -0.01660
O5 -0.00033 0.00209 -0.00086
O6 -0.10121 -0.21302 0.06837
O7 -0.01653 -0.09125 -0.12334
O8 -0.00042 -0.00773 -0.00453
O9 0.00403 0.01900 0.01550
O10 0.00102 -0.00387 -0.00425
O11 -0.00799 0.00767 -0.00697
O12 -0.00126 0.00134 -0.00077
O13 -0.00256 0.00446 0.00679
O14 0.00216 0.00056 -0.00021
O15 -0.02006 -0.00054 0.00012
O16 -0.00034 -0.00441 0.00222
O17 0.00113 0.00424 -0.00458
O18 0.01043 0.00805 -0.00763
O19 -0.01439 -0.00438 -0.01557
Se1 0.00755 0.00285 -0.01024
Se2 0.22440 0.38271 0.03347
Se3 0.00878 -0.00120 0.00426
Ta1 0.01158 0.00273 0.00924
Ta2 -0.00723 -0.00265 0.01938
Ta3 0.02346 -0.07722 0.03408
Ta4 -0.00378 -0.01000 0.00755

Se2 moved by 0.00027 0.00430 0.01437
O1 -0.00344 -0.00572 -0.01023
O2 0.00670 -0.01208 -0.01012
O3 -0.00499 -0.00216 -0.00580
O4 0.03334 0.00988 0.05158
O5 -0.00989 0.01719 -0.01306
O6 -0.01153 0.01527 0.02929
O7 -0.00916 0.17870 0.38715
O8 0.00082 0.00255 0.00120
O9 -0.00562 0.01279 0.01276
O10 0.02992 0.01355 0.01117
O11 -0.00239 0.00421 -0.00903
O12 0.00180 0.00281 -0.00016
O13 -0.00602 0.01004 -0.00284
O14 0.00405 0.00021 -0.00158
O15 -0.00625 -0.00303 -0.00011
O16 -0.00257 -0.00389 0.00135
O17 -0.00265 -0.00444 0.00620
O18 0.01785 0.01111 -0.03274
O19 -0.01068 -0.00311 -0.01374
Se1 0.01005 -0.00797 -0.00646
Se2 0.00082 -0.17046 -0.53986
Se3 0.00254 0.00539 0.02608
Ta1 0.01411 -0.00159 0.01722
Ta2 -0.04152 -0.02040 0.10905
Ta3 0.01041 -0.04534 0.03141
Ta4 -0.01571 -0.00347 -0.03873

Se2 moved by -0.00027 -0.00430 -0.01437
O1 0.00053 0.00290 0.00869
O2 -0.01109 0.01624 0.01277
O3 0.00382 0.00037 0.00570
O4 -0.03107 -0.00979 -0.04862
O5 0.01060 -0.01350 0.01476
O6 0.01088 -0.01037 -0.03160
O7 0.00337 -0.16413 -0.34570
O8 -0.00759 0.00144 -0.01466
O9 0.00425 -0.00670 -0.00736
O10 -0.02607 -0.01225 -0.00711
O11 0.00233 -0.00535 0.00802
O12 0.00027 0.00040 -0.00064
O13 -0.00123 0.00549 0.01072
O14 0.00185 0.00106 0.00487
O15 -0.00102 -0.00242 -0.00133
O16 -0.00070 0.00199 -0.00018
O17 0.00267 0.00620 -0.00426
O18 -0.01743 -0.00953 0.03004
O19 0.00964 0.00395 0.01245
Se1 0.00832 -0.01024 0.00109
Se2 0.00590 0.15215 0.49668
Se3 0.00130 -0.00646 -0.02455
Ta1 -0.00878 -0.00435 -0.01463
Ta2 0.03780 0.01814 -0.10898
Ta3 -0.01116 0.04122 -0.03450
Ta4 0.01259 0.00359 0.03838

Se3 moved by 0.01500 0.00000 -0.00002
O1 0.40171 -0.05016 -0.06863
O2 -0.03914 0.00988 0.00332
O3 0.06943 -0.06726 -0.09071
O4 0.01213 -0.00013 0.00740
O5 0.00623 -0.03090 -0.00252
O6 -0.00075 0.01385 -0.00562
O7 0.00280 -0.00594 -0.01684
O8 -0.00371 0.00583 -0.00856
O9 -0.00266 0.00279 -0.00164
O10 -0.01919 -0.00804 -0.01471
O11 0.10441 -0.04798 0.13284
O12 -0.00161 -0.00044 0.00067
O13 -0.00623 0.00308 0.00091
O14 0.11175 0.13852 -0.01891
O15 -0.00034 0.00172 -0.00489
O16 0.00043 0.00045 0.00068
O17 -0.00121 0.00416 0.00118
O18 -0.02362 -0.00405 0.01077
O19 -0.00264 0.01278 0.00326
Se1 0.00456 -0.00555 0.00017
Se2 -0.01418 -0.00215 0.00023
Se3 -0.80214 0.00306 0.02426
Ta1 0.02815 0.04152 -0.00307
Ta2 0.12335 0.05212 0.03579
Ta3 0.03865 -0.05034 0.02268
Ta4 0.01380 -0.01677 -0.00804

Se3 moved by -0.01500 0.00000 0.00002
O1 -0.45256 0.05072 0.07488
O2 0.03389 -0.00585 -0.00056
O3 -0.07230 0.06506 0.09012
O4 -0.00842 -0.00047 -0.00509
O5 -0.00543 0.03488 0.00449
O6 0.00052 -0.00968 0.00307
O7 -0.00282 0.00519 0.01921
O8 -0.00318 -0.00191 -0.00502
O9 0.00132 0.00322 0.00698
O10 0.02246 0.00907 0.01861
O11 -0.10437 0.04405 -0.12810
O12 0.00371 0.00366 -0.00144
O13 -0.00100 0.01244 0.00700
O14 -0.10737 -0.13358 0.02179
O15 -0.00693 -0.00727 0.00350
O16 -0.00372 -0.00238 0.00052
O17 0.00120 -0.00246 0.00070
O18 0.02391 0.00559 -0.01336
O19 0.00162 -0.01203 -0.00454
Se1 0.01387 -0.01264 -0.00559
Se2 0.01287 0.00032 -0.00223
Se3 0.85895 -0.00905 -0.03589
Ta1 -0.02308 -0.04669 0.00558
Ta2 -0.12651 -0.05459 -0.03711
Ta3 -0.04012 0.04734 -0.02635
Ta4 -0.01654 0.01713 0.00885

Se3 moved by 0.00668 0.01343 -0.00002
O1 0.17674 0.03942 -0.02308
O2 -0.03348 0.02175 0.00298
O3 -0.02286 0.15011 0.15195
O4 0.00159 -0.00194 -0.00216
O5 -0.00465 -0.03010 -0.00123
O6 0.00248 0.00568 -0.00435
O7 -0.00364 -0.00162 -0.00609
O8 0.00000 0.00933 -0.01912
O9 0.00285 -0.00043 0.00454
O10 0.00966 -0.00553 0.00282
O11 -0.00451 0.06945 -0.05686
O12 -0.00405 -0.00089 -0.00204
O13 -0.01190 0.00145 -0.01665
O14 0.14645 0.45661 -0.05274
O15 -0.00720 -0.00666 -0.00070
O16 0.00239 0.00049 0.00256
O17 -0.00838 -0.01166 0.01110
O18 -0.00114 -0.00398 -0.00029
O19 -0.01316 -0.01819 -0.01241
Se1 0.01250 -0.00234 0.01355
Se2 -0.00100 -0.00373 0.00568
Se3 -0.37039 -0.82000 -0.02113
Ta1 0.10208 0.08584 0.00725
Ta2 0.05873 0.00998 0.00642
Ta3 -0.01237 0.02416 -0.01482
Ta4 -0.01676 0.03284 0.02485

Se3 moved by -0.00668 -0.01343 0.00002
O1 -0.18413 -0.03931 0.02249
O2 0.02852 -0.01740 -0.00023
O3 0.02536 -0.15364 -0.15888
O4 0.00219 0.00133 0.00451
O5 0.00579 0.03430 0.00328
O6 -0.00267 -0.00141 0.00175
O7 0.00359 0.00069 0.00818
O8 -0.00687 -0.00532 0.00542
O9 -0.00416 0.00639 0.00073
O10 -0.00617 0.00651 0.00120
O11 0.00469 -0.06934 0.05512
O12 0.00606 0.00397 0.00146
O13 0.00446 0.01399 0.02445
O14 -0.12434 -0.40797 0.04884
O15 -0.00005 0.00115 -0.00073
O16 -0.00554 -0.00230 -0.00146
O17 0.00834 0.01357 -0.00928
O18 0.00152 0.00538 -0.00230
O19 0.01215 0.01913 0.01122
Se1 0.00592 -0.01584 -0.01878
Se2 -0.00040 0.00190 -0.00758
Se3 0.35867 0.76673 0.03645
Ta1 -0.09616 -0.09173 -0.00496
Ta2 -0.06209 -0.01140 -0.00795
Ta3 0.01127 -0.02705 0.01105
Ta4 0.01403 -0.03230 -0.02399

Se3 moved by 0.00027 0.00430 0.01437
O1 -0.04623 0.02921 0.07207
O2 0.00175 0.00583 0.00960
O3 -0.08792 0.24122 0.37251
O4 -0.00497 -0.00199 -0.01783
O5 -0.00592 -0.00207 0.00822
O6 -0.00095 0.02333 -0.01770
O7 -0.00847 -0.00353 -0.00661
O8 0.00144 0.01354 -0.02844
O9 0.00292 -0.01404 -0.02841
O10 0.02558 -0.00010 0.01166
O11 0.09956 -0.06518 0.28727
O12 -0.00039 -0.00099 0.00235
O13 -0.00403 0.00019 0.00081
O14 0.01736 0.07263 0.04980
O15 0.00598 0.00715 -0.01086
O16 0.00074 -0.00136 0.00188
O17 -0.00481 -0.01615 0.00764
O18 -0.01837 0.00146 0.01298
O19 0.00549 0.01253 0.01367
Se1 0.00437 -0.01631 0.02013
Se2 -0.00171 -0.00421 0.02715
Se3 0.00357 -0.27951 -0.85647
Ta1 0.01233 0.01618 -0.02914
Ta2 -0.00025 -0.01257 -0.04446
Ta3 0.04397 -0.07280 0.04920
Ta4 -0.04106 0.06760 0.09299

Se3 moved by -0.00027 -0.00430 -0.01437
O1 0.04526 -0.03251 -0.07450
O2 -0.00625 -0.00176 -0.00694
O3 0.10003 -0.27300 -0.41032
O4 0.00871 0.00144 0.01998
O5 0.00678 0.00569 -0.00642
O6 0.00081 -0.01936 0.01526
O7 0.00866 0.00270 0.00863
O8 -0.00835 -0.00948 0.01484
O9 -0.00420 0.01987 0.03347
O10 -0.02220 0.00112 -0.00776
O11 -0.08881 0.05241 -0.26949
O12 0.00245 0.00412 -0.00311
O13 -0.00339 0.01525 0.00720
O14 -0.01179 -0.07319 -0.04727
O15 -0.01333 -0.01264 0.00949
O16 -0.00399 -0.00052 -0.00069
O17 0.00475 0.01791 -0.00582
O18 0.01870 0.00002 -0.01557
O19 -0.00644 -0.01147 -0.01478
Se1 0.01414 -0.00179 -0.02553
Se2 0.00012 0.00248 -0.02909
Se3 -0.02518 0.32183 0.87827
Ta1 -0.00718 -0.02236 0.03131
Ta2 -0.00268 0.01071 0.04337
Ta3 -0.04498 0.06975 -0.05293
Ta4 0.03833 -0.06714 -0.09158

Ta1 moved by 0.01500 0.00000 -0.00002
O1 -0.02693 -0.00532 0.00264
O2 0.01746 0.01249 0.00760
O3 0.00691 -0.03175 -0.01602
O4 0.00673 -0.00554 0.00520
O5 0.05447 -0.06543 -0.00101
O6 -0.00698 0.01464 -0.01773
O7 -0.00247 0.00444 -0.01240
O8 -0.00395 -0.01085 0.00532
O9 -0.00253 -0.01060 -0.00884
O10 -0.02531 -0.00719 -0.01364
O11 0.01241 -0.04343 0.01810
O12 0.00495 0.00354 0.00071
O13 0.00022 0.02010 0.02262
O14 0.03118 -0.02306 0.00847
O15 0.01766 0.00208 -0.01051
O16 -0.00376 -0.00176 0.00019
O17 0.04094 -0.00324 -0.07248
O18 -0.03667 -0.00659 0.02023
O19 0.15092 0.03725 0.02795
Se1 0.00124 -0.03342 -0.03815
Se2 -0.00599 -0.00832 0.01341
Se3 0.02687 0.09664 -0.01888
Ta1 -0.45042 0.00218 -0.00707
Ta2 0.11357 -0.09151 0.01387
Ta3 0.04813 0.08775 0.08903
Ta4 0.03134 0.06695 -0.01859

Ta1 moved by -0.01500 0.00000 0.00002
O1 0.02416 0.00286 -0.00386
O2 -0.02046 -0.00979 -0.00474
O3 -0.00794 0.03023 0.01625
O4 -0.00295 0.00505 -0.00289
O5 -0.05587 0.07552 0.00274
O6 0.00681 -0.01033 0.01507
O7 0.00256 -0.00538 0.01418
O8 -0.00296 0.01471 -0.01891
O9 0.00117 0.01669 0.01427
O10 0.02855 0.00800 0.01754
O11 -0.01242 0.04248 -0.01919
O12 -0.00292 -0.00036 -0.00150
O13 -0.00760 -0.00416 -0.01610
O14 -0.03029 0.02271 -0.00548
O15 -0.02476 -0.00753 0.00896
O16 0.00057 -0.00012 0.00110
O17 -0.04125 0.00626 0.07167
O18 0.03675 0.00770 -0.02250
O19 -0.14010 -0.02897 -0.02123
Se1 0.01697 0.01539 0.03274
Se2 0.00451 0.00654 -0.01507
Se3 -0.02432 -0.09933 0.02019
Ta1 0.45173 -0.02099 0.00539
Ta2 -0.11739 0.09108 -0.01565
Ta3 -0.04859 -0.09097 -0.09205
Ta4 -0.03400 -0.06726 0.01910

Ta1 moved by 0.00668 0.01343 -0.00002
O1 -0.01168 -0.02003 0.00090
O2 0.03115 0.07010 0.02455
O3 -0.00110 -0.03197 -0.01333
O4 0.00709 -0.00575 0.00465
O5 0.02679 0.03382 0.01816
O6 -0.00643 0.01450 -0.01661
O7 0.00688 -0.00802 -0.00949
O8 -0.00629 -0.01410 0.00607
O9 -0.00341 -0.00933 -0.00688
O10 -0.01723 -0.01751 -0.01281
O11 0.01007 -0.04054 0.01622
O12 0.00541 0.00362 0.00000
O13 -0.00502 0.03928 0.00838
O14 0.00114 -0.01907 0.00738
O15 0.02103 0.00691 -0.01130
O16 -0.00472 -0.00207 0.00107
O17 0.02666 0.01130 -0.06563
O18 -0.01865 -0.02776 0.02107
O19 0.11798 0.06491 0.02447
Se1 -0.00280 -0.04259 -0.02485
Se2 -0.00728 -0.00782 0.00793
Se3 0.05170 0.11182 -0.01138
Ta1 -0.19258 -0.45203 -0.02371
Ta2 -0.12019 0.19247 -0.00741
Ta3 0.05073 0.08504 0.09030
Ta4 0.04074 0.06486 -0.02773

Ta1 moved by -0.00668 -0.01343 0.00002
O1 0.00886 0.01740 -0.00219
O2 -0.03233 -0.07634 -0.02405
O3 0.00026 0.03020 0.01346
O4 -0.00327 0.00525 -0.00230
O5 -0.02988 -0.02516 -0.01644
O6 0.00623 -0.01020 0.01398
O7 -0.00692 0.00726 0.01132
O8 -0.00058 0.01801 -0.01959
O9 0.00207 0.01543 0.01219
O10 0.02023 0.01860 0.01666
O11 -0.00995 0.03944 -0.01723
O12 -0.00339 -0.00044 -0.00076
O13 -0.00193 -0.02416 -0.00148
O14 0.00255 0.01961 -0.00433
O15 -0.02830 -0.01239 0.00984
O16 0.00152 0.00018 0.00015
O17 -0.02595 -0.00996 0.06504
O18 0.01846 0.02938 -0.02338
O19 -0.10792 -0.05871 -0.01870
Se1 0.02106 0.02465 0.01922
Se2 0.00579 0.00607 -0.00964
Se3 -0.05002 -0.11373 0.01277
Ta1 0.18835 0.45115 0.02479
Ta2 0.11970 -0.19732 0.00584
Ta3 -0.05118 -0.08854 -0.09346
Ta4 -0.04349 -0.06565 0.02830

Ta1 moved by 0.00027 0.00430 0.01437
O1 -0.00370 -0.00867 0.00365
O2 0.00937 0.05419 0.03377
O3 -0.00463 0.00568 0.01054
O4 -0.01365 0.01336 -0.01605
O5 0.02852 -0.00343 0.03913
O6 -0.00607 0.01811 -0.01843
O7 0.00399 -0.00536 -0.00663
O8 -0.00237 0.04167 -0.04823
O9 0.00584 -0.02380 -0.04733
O10 0.01984 0.00785 0.01179
O11 0.00871 -0.01872 0.01341
O12 0.00181 0.00007 0.00050
O13 0.00186 -0.03203 0.04955
O14 -0.01050 -0.01108 0.02285
O15 -0.02124 -0.02360 -0.01824
O16 -0.00030 -0.00071 -0.00234
O17 -0.00922 0.03403 0.10268
O18 -0.02034 -0.01943 0.02214
O19 0.09189 0.04926 0.05699
Se1 -0.00427 0.02420 0.11480
Se2 0.01030 -0.01694 0.02036
Se3 0.01052 0.03230 -0.03371
Ta1 -0.01479 -0.17322 -0.44958
Ta2 -0.06801 0.08951 -0.03770
Ta3 0.07321 0.07767 0.08005
Ta4 -0.08680 -0.11086 0.09609

Ta1 moved by -0.00027 -0.00430 -0.01437
O1 0.00069 0.00580 -0.00491
O2 -0.01296 -0.05184 -0.03007
O3 0.00376 -0.00780 -0.01081
O4 0.01752 -0.01398 0.01839
O5 -0.02733 0.00687 -0.03702
O6 0.00585 -0.01383 0.01584
O7 -0.00401 0.00454 0.00821
O8 -0.00446 -0.03748 0.03464
O9 -0.00721 0.02960 0.05243
O10 -0.01683 -0.00692 -0.00809
O11 -0.00847 0.01711 -0.01393
O12 0.00021 0.00313 -0.00129
O13 -0.01046 0.04474 -0.03479
O14 0.01602 0.01176 -0.01988
O15 0.01376 0.01797 0.01693
O16 -0.00283 -0.00124 0.00361
O17 0.01509 -0.02857 -0.11242
O18 0.02020 0.02081 -0.02422
O19 -0.08636 -0.04517 -0.05670
Se1 0.02176 -0.04191 -0.11846
Se2 -0.01182 0.01521 -0.02194
Se3 -0.00726 -0.03258 0.03459
Ta1 0.00759 0.16507 0.45269
Ta2 0.06633 -0.09217 0.03655
Ta3 -0.07337 -0.08052 -0.08410
Ta4 0.08455 0.11145 -0.09523

Ta2 moved by 0.01500 0.00000 -0.00002
O1 -0.00584 0.01377 0.00993
O2 0.04773 0.00816 0.01980
O3 -0.02981 0.01649 0.01829
O4 -0.02931 0.00882 -0.00504
O5 0.04624 -0.00393 0.01590
O6 -0.00092 -0.02170 0.01383
O7 0.01736 0.01327 0.01056
O8 -0.00495 0.01163 -0.01578
O9 -0.00392 -0.00504 -0.00829
O10 0.08261 0.07860 0.04668
O11 -0.02824 0.01527 -0.01504
O12 0.00346 0.00352 -0.00188
O13 -0.00857 0.01414 -0.00112
O14 -0.01973 -0.00012 0.00445
O15 -0.00952 -0.00257 0.00003
O16 -0.00416 -0.00290 0.00135
O17 -0.02777 0.00021 0.01860
O18 0.02306 0.01126 -0.04698
O19 -0.02053 -0.00829 -0.01347
Se1 0.00683 -0.01046 0.01099
Se2 0.01629 -0.00281 -0.04252
Se3 0.12739 0.00526 -0.00177
Ta1 0.11868 -0.19584 -0.01381
Ta2 -0.46384 0.02567 -0.03696
Ta3 0.05947 0.02692 -0.02676
Ta4 0.10796 0.00073 0.05902

Ta2 moved by -0.01500 0.00000 0.00002
O1 0.00439 -0.01497 -0.01024
O2 -0.05534 0.00229 -0.01697
O3 0.02864 -0.01836 -0.01820
O4 0.03297 -0.00931 0.00738
O5 -0.04022 0.00133 -0.01247
O6 0.00074 0.02587 -0.01634
O7 -0.01746 -0.01407 -0.00813
O8 -0.00194 -0.00766 0.00229
O9 0.00249 0.01102 0.01351
O10 -0.08609 -0.08428 -0.04999
O11 0.02806 -0.01648 0.01402
O12 -0.00137 -0.00029 0.00107
O13 0.00115 0.00147 0.00927
O14 0.02547 0.00146 -0.00119
O15 0.00233 -0.00284 -0.00146
O16 0.00087 0.00099 -0.00011
O17 0.02772 0.00201 -0.01691
O18 -0.02300 -0.01068 0.04662
O19 0.01962 0.00946 0.01236
Se1 0.01152 -0.00779 -0.01650
Se2 -0.01783 0.00086 0.04016
Se3 -0.12237 -0.00534 0.00343
Ta1 -0.11224 0.18698 0.01617
Ta2 0.46158 -0.02002 0.03770
Ta3 -0.05985 -0.03048 0.02310
Ta4 -0.10987 -0.00112 -0.05856

Ta2 moved by 0.00668 0.01343 -0.00002
O1 -0.00675 0.03639 0.01892
O2 -0.04869 0.06733 0.00020
O3 -0.02624 0.02355 0.01982
O4 -0.03513 0.01218 -0.00552
O5 0.01898 0.00078 0.00843
O6 -0.00110 -0.02204 0.01382
O7 0.01252 0.02712 0.01032
O8 -0.00192 0.01533 -0.01465
O9 -0.00474 -0.00589 -0.01114
O10 0.07022 0.12334 0.05336
O11 -0.03127 0.01968 -0.01907
O12 0.00371 0.00444 -0.00133
O13 0.00095 -0.00179 -0.00579
O14 -0.01395 -0.01802 0.00446
O15 -0.01027 -0.00468 0.00122
O16 -0.00458 -0.00272 0.00148
O17 -0.01936 -0.02673 0.02089
O18 0.01020 0.03510 -0.05152
O19 -0.01498 -0.01559 -0.01135
Se1 0.00455 -0.00400 0.00049
Se2 0.01851 -0.00577 -0.03677
Se3 0.10609 -0.01124 -0.00829
Ta1 -0.02819 0.14778 0.01058
Ta2 -0.18108 -0.40300 -0.04415
Ta3 0.06273 0.01670 -0.02386
Ta4 0.11977 -0.00817 0.06948

Ta2 moved by -0.00668 -0.01343 0.00002
O1 0.00690 -0.03623 -0.01837
O2 0.04006 -0.05968 0.00256
O3 0.02509 -0.02523 -0.01968
O4 0.03870 -0.01265 0.00782
O5 -0.01763 0.00132 -0.00673
O6 0.00094 0.02621 -0.01633
O7 -0.01273 -0.02774 -0.00789
O8 -0.00496 -0.01140 0.00119
O9 0.00336 0.01182 0.01635
O10 -0.07799 -0.13051 -0.05985
O11 0.03104 -0.02083 0.01805
O12 -0.00163 -0.00124 0.00051
O13 -0.00828 0.01724 0.01387
O14 0.01947 0.01945 -0.00120
O15 0.00305 -0.00076 -0.00261
O16 0.00128 0.00081 -0.00025
O17 0.01963 0.02859 -0.01925
O18 -0.01111 -0.03346 0.05138
O19 0.01423 0.01652 0.01025
Se1 0.01385 -0.01419 -0.00611
Se2 -0.01994 0.00375 0.03437
Se3 -0.10068 0.01019 0.00966
Ta1 0.03243 -0.15282 -0.00810
Ta2 0.19045 0.40301 0.04926
Ta3 -0.06338 -0.02014 0.02014
Ta4 -0.12220 0.00802 -0.06903

Ta2 moved by 0.00027 0.00430 0.01437
O1 -0.02060 0.01285 0.02301
O2 -0.03327 0.05015 0.02130
O3 -0.01685 0.02177 0.02830
O4 0.01919 -0.00455 -0.00607
O5 0.02500 -0.01131 0.02918
O6 -0.00075 0.05841 -0.04389
O7 -0.00677 -0.01954 -0.01039
O8 -0.00945 0.02174 -0.02447
O9 0.00597 -0.02752 -0.04712
O10 0.06036 0.10212 0.08613
O11 -0.00079 0.00069 -0.00174
O12 0.00057 0.00182 -0.00015
O13 0.00167 0.00310 -0.00645
O14 -0.01184 -0.00942 0.00804
O15 0.01763 0.00506 -0.01207
O16 -0.00118 -0.00120 0.00050
O17 -0.02183 -0.02089 0.02858
O18 0.01253 -0.00803 0.10238
O19 0.01452 0.01000 0.01116
Se1 0.00696 -0.02254 0.01950
Se2 -0.03392 -0.00527 0.10290
Se3 0.05402 -0.01430 -0.04357
Ta1 -0.00770 0.05463 -0.02721
Ta2 -0.03253 -0.16060 -0.41257
Ta3 -0.10174 -0.05562 0.11022
Ta4 0.08078 0.01851 0.06454

Ta2 moved by -0.00027 -0.00430 -0.01437
O1 0.01885 -0.01483 -0.02357
O2 0.02851 -0.04643 -0.01973
O3 0.01597 -0.02378 -0.02856
O4 -0.01558 0.00400 0.00837
O5 -0.02580 0.01537 -0.02825
O6 0.00064 -0.05409 0.04117
O7 0.00860 0.02007 0.00859
O8 0.00267 -0.01791 0.01108
O9 -0.00721 0.03353 0.05238
O10 -0.06600 -0.10826 -0.08741
O11 0.00106 -0.00216 0.00105
O12 0.00151 0.00138 -0.00064
O13 -0.00902 0.01245 0.01473
O14 0.01773 0.01080 -0.00477
O15 -0.02487 -0.01053 0.01075
O16 -0.00209 -0.00068 0.00072
O17 0.02215 0.02301 -0.02714
O18 -0.01721 0.00569 -0.09419
O19 -0.01522 -0.00891 -0.01215
Se1 0.01148 0.00434 -0.02526
Se2 0.03299 0.00349 -0.10601
Se3 -0.05075 0.01336 0.04485
Ta1 0.01226 -0.06089 0.02941
Ta2 0.04352 0.16779 0.41199
Ta3 0.09975 0.05190 -0.11367
Ta4 -0.08396 -0.01866 -0.06372

Ta3 moved by 0.01500 0.00000 -0.00002
O1 -0.02418 -0.00561 -0.00749
O2 0.01349 -0.04418 0.00376
O3 -0.00051 -0.00636 -0.01795
O4 -0.01549 0.00643 -0.00035
O5 -0.03867 0.03045 -0.00116
O6 0.04694 -0.02105 0.01729
O7 -0.00187 -0.00167 -0.00078
O8 -0.01045 -0.03969 0.01955
O9 0.02640 -0.00993 -0.01828
O10 0.02041 0.00594 0.02315
O11 0.02285 -0.02820 -0.00053
O12 0.00250 0.00091 0.00122
O13 -0.00847 -0.01311 -0.01740
O14 -0.00279 0.00867 -0.00720
O15 0.00909 -0.01630 -0.03048
O16 -0.00178 0.00151 0.00209
O17 0.00666 0.00835 -0.01395
O18 0.15983 0.03099 -0.03593
O19 0.03246 0.03329 0.03771
Se1 0.10245 0.07247 -0.01642
Se2 0.00686 -0.03141 0.01922
Se3 0.04103 -0.03309 0.05556
Ta1 0.05115 0.02993 0.06676
Ta2 0.05818 0.03972 -0.11960
Ta3 -0.46798 -0.04638 0.02441
Ta4 -0.02816 0.02839 0.01681

Ta3 moved by -0.01500 0.00000 0.00002
O1 0.02154 0.00279 0.00628
O2 -0.01805 0.04853 -0.00093
O3 -0.00047 0.00452 0.01793
O4 0.01942 -0.00709 0.00271
O5 0.03949 -0.02698 0.00317
O6 -0.04674 0.02382 -0.01921
O7 0.00182 0.00077 0.00287
O8 0.00354 0.04409 -0.03336
O9 -0.02740 0.01562 0.02297
O10 -0.01720 -0.00491 -0.01920
O11 -0.02285 0.02787 -0.00054
O12 -0.00049 0.00223 -0.00201
O13 0.00109 0.02876 0.02584
O14 0.00882 -0.00721 0.01051
O15 -0.02303 0.00988 0.03343
O16 -0.00137 -0.00338 -0.00090
O17 -0.00671 -0.00648 0.01571
O18 -0.14459 -0.02473 0.02294
O19 -0.03236 -0.03319 -0.04011
Se1 -0.08601 -0.09232 0.01142
Se2 -0.00839 0.02996 -0.02122
Se3 -0.03782 0.03232 -0.05517
Ta1 -0.04552 -0.03576 -0.06460
Ta2 -0.06088 -0.04158 0.11766
Ta3 0.45823 0.04164 -0.01937
Ta4 0.02590 -0.02912 -0.01680

Ta3 moved by 0.00668 0.01343 -0.00002
O1 0.00912 -0.00869 0.00688
O2 0.00735 -0.04116 0.00467
O3 0.00137 0.00043 0.01163
O4 0.03817 -0.01462 0.01586
O5 -0.03492 0.02833 -0.00083
O6 -0.02668 0.05490 -0.02782
O7 -0.00729 -0.00478 0.03842
O8 -0.00850 -0.03701 0.01626
O9 0.04729 0.02571 0.00920
O10 0.00198 0.00111 0.00848
O11 0.00032 0.02426 0.00808
O12 -0.00090 -0.00085 0.00133
O13 -0.01660 -0.01521 -0.00330
O14 -0.00896 -0.01676 0.00754
O15 -0.00795 -0.00345 -0.01540
O16 0.00037 0.00086 0.00142
O17 0.01793 0.01836 -0.03564
O18 0.10494 0.03911 -0.02333
O19 0.00153 0.05921 0.04625
Se1 0.06796 0.05158 -0.01822
Se2 -0.01283 0.06900 -0.05695
Se3 -0.02472 0.03226 -0.05490
Ta1 0.10406 0.05867 0.08858
Ta2 0.05078 0.02265 -0.10613
Ta3 -0.24806 -0.39657 0.01365
Ta4 -0.05576 0.05270 0.06429

Ta3 moved by -0.00668 -0.01343 0.00002
O1 -0.01192 0.00592 -0.00817
O2 -0.01181 0.04541 -0.00187
O3 -0.00235 -0.00226 -0.01170
O4 -0.03415 0.01392 -0.01349
O5 0.03572 -0.02479 0.00275
O6 0.02900 -0.05411 0.02769
O7 0.00719 0.00386 -0.03630
O8 0.00163 0.04090 -0.02985
O9 -0.04738 -0.01685 0.00044
O10 0.00120 -0.00011 -0.00468
O11 -0.00090 -0.02476 -0.00936
O12 0.00287 0.00402 -0.00216
O13 0.00932 0.03046 0.01147
O14 0.01497 0.01813 -0.00423
O15 -0.00107 -0.00194 0.01519
O16 -0.00354 -0.00272 -0.00022
O17 -0.01774 -0.01635 0.03720
O18 -0.09836 -0.03718 0.01664
O19 -0.00531 -0.06265 -0.05509
Se1 -0.05033 -0.06982 0.01297
Se2 0.01150 -0.07106 0.05542
Se3 0.02787 -0.03320 0.05566
Ta1 -0.09896 -0.06456 -0.08653
Ta2 -0.05354 -0.02475 0.10455
Ta3 0.24307 0.39708 -0.01327
Ta4 0.05302 -0.05250 -0.06305

Ta3 moved by 0.00027 0.00430 0.01437
O1 -0.00101 -0.00420 -0.00667
O2 0.00151 -0.00967 -0.00907
O3 0.00531 -0.01158 -0.02486
O4 0.01324 -0.00322 -0.00134
O5 -0.01334 0.01336 -0.01117
O6 0.01864 -0.01867 0.03525
O7 0.00785 -0.00007 -0.03345
O8 0.00082 -0.00332 -0.01158
O9 0.05647 0.03073 0.03708
O10 -0.03745 -0.01563 -0.04910
O11 -0.00120 0.00149 0.00547
O12 0.00401 0.00205 0.00215
O13 -0.02963 0.01261 0.05602
O14 -0.00296 -0.00540 -0.00073
O15 -0.00341 0.00866 0.03469
O16 -0.00240 -0.00117 0.00037
O17 0.03335 0.03239 -0.07516
O18 -0.07307 -0.01116 0.04375
O19 -0.01721 0.04967 0.09562
Se1 -0.01146 -0.04645 -0.04109
Se2 -0.00689 -0.01283 0.02281
Se3 0.01192 -0.01145 0.03442
Ta1 0.11551 0.06757 0.08494
Ta2 -0.01577 -0.00989 0.09656
Ta3 -0.00052 -0.11920 -0.46422
Ta4 -0.05232 0.06542 0.17929

Ta3 moved by -0.00027 -0.00430 -0.01437
O1 -0.00177 0.00142 0.00529
O2 -0.00592 0.01383 0.01170
O3 -0.00616 0.00948 0.02449
O4 -0.00910 0.00251 0.00376
O5 0.01415 -0.00976 0.01301
O6 -0.01892 0.02305 -0.03852
O7 -0.00793 -0.00082 0.03564
O8 -0.00769 0.00719 -0.00202
O9 -0.05462 -0.01623 -0.02206
O10 0.04022 0.01636 0.05257
O11 0.00196 -0.00381 -0.00561
O12 -0.00196 0.00116 -0.00291
O13 0.02242 0.00301 -0.04791
O14 0.00883 0.00671 0.00399
O15 -0.00330 -0.01379 -0.03631
O16 -0.00081 -0.00072 0.00087
O17 -0.03287 -0.03033 0.07657
O18 0.07591 0.01370 -0.04675
O19 0.00883 -0.05970 -0.11103
Se1 0.02950 0.02792 0.03542
Se2 0.00519 0.01123 -0.02506
Se3 -0.00860 0.01044 -0.03293
Ta1 -0.11108 -0.07414 -0.08263
Ta2 0.01313 0.00816 -0.09733
Ta3 0.00134 0.11695 0.46468
Ta4 0.04924 -0.06377 -0.17688

Ta4 moved by 0.01500 0.00000 -0.00002
O1 -0.01784 -0.00659 0.00088
O2 0.00576 -0.03627 0.00236
O3 0.00587 0.00398 0.00951
O4 0.01466 -0.00751 0.02618
O5 -0.03089 0.02361 0.00444
O6 -0.01069 0.04555 -0.01967
O7 -0.03408 0.00040 0.04113
O8 0.02210 -0.00081 0.00487
O9 0.07243 -0.03860 -0.05783
O10 0.09807 -0.04863 0.04963
O11 0.00683 -0.00651 0.01296
O12 -0.00263 -0.00541 0.00166
O13 -0.00953 0.01090 0.03178
O14 0.00130 0.00848 0.00578
O15 -0.01023 -0.01173 0.00234
O16 0.00457 0.00170 -0.00090
O17 0.06373 0.07737 -0.01329
O18 0.00584 0.00286 -0.01364
O19 0.01650 0.01398 0.02375
Se1 0.00803 0.00826 -0.03742
Se2 0.11260 -0.05490 -0.00193
Se3 0.01680 -0.02521 -0.03347
Ta1 0.03525 0.02766 -0.09805
Ta2 0.10760 0.08002 0.05928
Ta3 -0.02749 -0.04867 -0.04007
Ta4 -0.45458 -0.01388 0.03974

Ta4 moved by -0.01500 0.00000 0.00002
O1 0.01515 0.00379 -0.00227
O2 -0.01024 0.04037 0.00030
O3 -0.00655 -0.00653 -0.01043
O4 -0.01695 0.00909 -0.02835
O5 0.03154 -0.01994 -0.00267
O6 0.01055 -0.04177 0.01731
O7 0.03427 -0.00137 -0.03923
O8 -0.02874 0.00479 -0.01831
O9 -0.07379 0.04255 0.06071
O10 -0.08379 0.04931 -0.03644
O11 -0.00676 0.00524 -0.01382
O12 0.00462 0.00861 -0.00242
O13 0.00223 0.00466 -0.02389
O14 0.00460 -0.00716 -0.00253
O15 0.00290 0.00630 -0.00365
O16 -0.00774 -0.00360 0.00211
O17 -0.06498 -0.07990 0.01817
O18 -0.00559 -0.00144 0.01107
O19 -0.01751 -0.01308 -0.02502
Se1 0.01026 -0.02649 0.03172
Se2 -0.11580 0.05389 -0.00074
Se3 -0.01347 0.02443 0.03536
Ta1 -0.02987 -0.03380 0.10076
Ta2 -0.11019 -0.08183 -0.06003
Ta3 0.02669 0.04617 0.03706
Ta4 0.44912 0.01776 -0.04478

Ta4 moved by 0.00668 0.01343 -0.00002
O1 0.00375 -0.00637 -0.00636
O2 0.00036 -0.03801 0.00368
O3 0.00033 0.00100 -0.00843
O4 -0.00922 0.02019 -0.00310
O5 -0.02821 0.02853 0.00835
O6 -0.00273 -0.00075 -0.00069
O7 -0.01079 -0.00187 0.00861
O8 0.04554 0.04740 0.00077
O9 -0.03133 0.07886 0.06513
O10 0.04569 0.00037 0.02531
O11 -0.00643 0.00476 -0.01406
O12 -0.00533 -0.00204 -0.00005
O13 -0.02035 0.01162 0.06276
O14 -0.00525 -0.00975 0.00043
O15 -0.04324 -0.02659 0.00775
O16 0.00307 0.00291 -0.00130
O17 0.07193 0.14664 -0.01324
O18 0.00819 0.00137 -0.01433
O19 0.00836 0.01015 0.02137
Se1 0.02428 0.05672 -0.09197
Se2 0.03408 -0.00708 -0.00963
Se3 -0.00677 0.02861 0.03670
Ta1 0.07694 0.04595 -0.15858
Ta2 0.04783 0.02634 0.04561
Ta3 0.01361 0.01728 0.02900
Ta4 -0.21434 -0.43617 0.00630

Ta4 moved by -0.00668 -0.01343 0.00002
O1 -0.00652 0.00356 0.00500
O2 -0.00484 0.04215 -0.00104
O3 -0.00112 -0.00335 0.00772
O4 0.01367 -0.02126 0.00601
O5 0.02894 -0.02489 -0.00651
O6 0.00253 0.00499 -0.00191
O7 0.01069 0.00113 -0.00647
O8 -0.04857 -0.03605 -0.01751
O9 0.03128 -0.07387 -0.06237
O10 -0.04179 -0.00043 -0.02013
O11 0.00653 -0.00607 0.01319
O12 0.00732 0.00523 -0.00073
O13 0.01282 0.00397 -0.05407
O14 0.01120 0.01101 0.00283
O15 0.03564 0.02122 -0.00894
O16 -0.00629 -0.00479 0.00249
O17 -0.08318 -0.16006 0.02640
O18 -0.00797 0.00005 0.01187
O19 -0.00938 -0.00925 -0.02268
Se1 -0.00587 -0.07340 0.08449
Se2 -0.03528 0.00499 0.00770
Se3 0.00994 -0.02955 -0.03492
Ta1 -0.07190 -0.05198 0.16125
Ta2 -0.05084 -0.02873 -0.04724
Ta3 -0.01381 -0.02001 -0.03225
Ta4 0.21677 0.44544 -0.01216

Ta4 moved by 0.00027 0.00430 0.01437
O1 0.00643 -0.00671 -0.01460
O2 -0.00333 -0.00861 -0.00562
O3 0.00191 -0.01439 -0.02156
O4 -0.00746 0.00317 0.03319
O5 -0.00254 0.00667 -0.00694
O6 -0.00455 0.00606 -0.01149
O7 -0.01895 0.00004 0.05096
O8 -0.00683 0.00929 0.00070
O9 -0.10630 0.11585 0.17270
O10 0.06365 -0.02233 0.07345
O11 -0.01811 0.01801 -0.04432
O12 -0.00236 0.00116 -0.00256
O13 -0.00024 0.00622 -0.02194
O14 -0.00452 -0.01390 -0.01090
O15 -0.01347 -0.01014 -0.00750
O16 -0.00061 0.00039 0.00166
O17 -0.03284 -0.03682 0.03914
O18 0.02976 0.00887 -0.05607
O19 -0.02654 -0.02109 -0.04548
Se1 0.00881 -0.01612 0.01686
Se2 0.04465 -0.02814 -0.03363
Se3 -0.01128 0.04284 0.10047
Ta1 0.00461 -0.01202 0.06427
Ta2 0.05747 0.04402 0.05597
Ta3 0.02366 0.07009 0.17248
Ta4 0.01895 -0.14235 -0.49921

Ta4 moved by -0.00027 -0.00430 -0.01437
O1 -0.00916 0.00389 0.01328
O2 -0.00119 0.01257 0.00843
O3 -0.00387 0.01407 0.02309
O4 0.00977 -0.00346 -0.03213
O5 0.00323 -0.00302 0.00893
O6 0.00434 -0.00167 0.00883
O7 0.01889 -0.00090 -0.04864
O8 -0.00035 -0.00698 -0.01389
O9 0.11520 -0.12546 -0.18661
O10 -0.05416 0.02259 -0.06644
O11 0.01837 -0.01936 0.04362
O12 0.00418 0.00202 0.00175
O13 -0.00703 0.00921 0.02969
O14 0.01042 0.01507 0.01418
O15 0.00641 0.00486 0.00616
O16 -0.00252 -0.00221 -0.00046
O17 0.03324 0.03805 -0.03846
O18 -0.02954 -0.00741 0.05344
O19 0.02579 0.02221 0.04433
Se1 0.00943 -0.00210 -0.02214
Se2 -0.04614 0.02619 0.03158
Se3 0.01381 -0.04247 -0.09786
Ta1 0.00093 0.00611 -0.06273
Ta2 -0.05976 -0.04571 -0.05748
Ta3 -0.02452 -0.07426 -0.17636
Ta4 -0.03581 0.15822 0.51587
```

### The stretched cell

Its vectors, as rows in Å, are:

```
 7.1195  -0.0020   0.0024
 3.1779   6.3882   0.0075
 0.1612   2.3763   7.8952
```

It returned this stress in GPa, positive in tension:

```
 0.8690  -0.0037   0.0014
-0.0037   0.8737   0.0021
 0.0014   0.0021   0.8719
```

So its pressure is -0.8704 GPa from the relaxed cell's -0.0011, at a volume +1.20% from it. The largest force left on an atom is 12.6 meV/Å. Its displaced cells returned these forces in eV/Å, with the shifts in Å:

```
at rest
O1 -0.00142 -0.00137 -0.00050
O2 -0.00281 0.00174 0.00111
O3 -0.00039 -0.00090 0.00012
O4 0.00187 -0.00037 0.00092
O5 0.00033 0.00209 0.00105
O6 -0.00006 0.00216 -0.00135
O7 -0.00002 -0.00033 0.00081
O8 -0.00360 0.00218 -0.00642
O9 -0.00027 0.00298 0.00265
O10 0.00171 0.00027 0.00226
O11 0.00017 -0.00088 -0.00019
O12 0.00184 0.00136 -0.00046
O13 -0.00278 0.00675 0.00410
O14 0.00295 0.00083 0.00176
O15 -0.00373 -0.00256 -0.00050
O16 -0.00235 -0.00087 0.00065
O17 0.00016 0.00096 0.00038
O18 0.00022 0.00078 -0.00099
O19 -0.00019 0.00044 -0.00068
Se1 0.00871 -0.00851 -0.00312
Se2 -0.00090 -0.00107 -0.00075
Se3 0.00121 -0.00012 0.00012
Ta1 0.00275 -0.00254 0.00151
Ta2 -0.00119 -0.00116 -0.00099
Ta3 -0.00059 -0.00182 -0.00209
Ta4 -0.00159 -0.00003 0.00062

O1 moved by 0.01500 0.00000 0.00001
O1 -0.56864 -0.00821 0.04605
O2 0.03616 -0.01538 0.00540
O3 0.01299 -0.02041 -0.02135
O4 -0.00091 -0.00133 -0.00001
O5 -0.00950 0.02015 0.00180
O6 0.00002 -0.00495 0.00260
O7 -0.00534 0.00215 0.01831
O8 -0.00243 0.00106 -0.00710
O9 0.00169 0.00215 0.00526
O10 0.03482 0.01580 0.03325
O11 0.03503 -0.02842 0.02048
O12 0.00252 0.00159 0.00003
O13 -0.00083 0.00825 0.00539
O14 0.05133 0.02084 -0.00591
O15 -0.00357 -0.00329 0.00041
O16 -0.00279 -0.00096 0.00029
O17 0.00095 -0.00126 0.00006
O18 0.02067 0.00868 -0.01601
O19 0.00325 -0.00235 0.00073
Se1 0.01060 -0.01041 -0.00381
Se2 0.00786 0.00117 -0.00389
Se3 0.44936 -0.00896 -0.05572
Ta1 -0.02138 -0.00250 -0.00095
Ta2 -0.01083 -0.00954 -0.02197
Ta3 -0.02354 0.02224 -0.00876
Ta4 -0.01745 0.01390 0.00543

O1 moved by -0.01500 0.00000 -0.00001
O1 0.51851 0.01072 -0.03860
O2 -0.04258 0.01919 -0.00329
O3 -0.01318 0.01809 0.02082
O4 0.00451 0.00060 0.00177
O5 0.01019 -0.01518 0.00040
O6 -0.00011 0.00906 -0.00520
O7 0.00541 -0.00268 -0.01641
O8 -0.00476 0.00334 -0.00576
O9 -0.00218 0.00379 0.00007
O10 -0.03195 -0.01551 -0.02919
O11 -0.03317 0.02576 -0.01989
O12 0.00117 0.00114 -0.00094
O13 -0.00470 0.00525 0.00282
O14 -0.04386 -0.01805 0.00899
O15 -0.00395 -0.00185 -0.00138
O16 -0.00192 -0.00078 0.00101
O17 -0.00069 0.00309 0.00076
O18 -0.02048 -0.00733 0.01423
O19 -0.00367 0.00310 -0.00217
Se1 0.00685 -0.00664 -0.00240
Se2 -0.00951 -0.00328 0.00236
Se3 -0.39949 0.00550 0.04862
Ta1 0.02665 -0.00266 0.00394
Ta2 0.00628 0.00439 0.01911
Ta3 0.02234 -0.02524 0.00436
Ta4 0.01432 -0.01382 -0.00398

O1 moved by 0.00668 0.01343 0.00002
O1 -0.25237 -0.11329 -0.00911
O2 0.01500 -0.01192 0.00257
O3 -0.00159 -0.01386 -0.00683
O4 0.00154 -0.00122 0.00137
O5 -0.00826 0.04935 0.00735
O6 -0.00060 -0.00145 0.00185
O7 -0.00303 0.00006 0.01700
O8 -0.00325 0.00045 -0.00504
O9 0.00055 0.00400 0.00483
O10 0.02632 0.01445 0.02705
O11 0.01238 -0.02285 0.01068
O12 0.00229 0.00147 0.00028
O13 -0.00148 0.00831 0.00667
O14 0.07105 0.02055 -0.00818
O15 -0.00333 -0.00243 0.00003
O16 -0.00266 -0.00080 0.00024
O17 0.00065 0.00168 -0.00078
O18 0.01549 0.00742 -0.01251
O19 0.00057 0.00366 0.00262
Se1 0.00944 -0.00999 -0.00490
Se2 0.00465 0.00032 -0.00617
Se3 0.15197 0.05743 -0.01284
Ta1 -0.01181 -0.01963 -0.00134
Ta2 0.00348 0.02123 -0.00794
Ta3 -0.01409 0.00373 -0.00569
Ta4 -0.01287 0.00335 -0.00115

O1 moved by -0.00668 -0.01343 -0.00002
O1 0.24823 0.11555 0.01122
O2 -0.02100 0.01576 -0.00045
O3 0.00043 0.01231 0.00741
O4 0.00219 0.00050 0.00045
O5 0.00927 -0.04651 -0.00545
O6 0.00047 0.00578 -0.00455
O7 0.00310 -0.00063 -0.01549
O8 -0.00398 0.00392 -0.00775
O9 -0.00112 0.00200 0.00044
O10 -0.02355 -0.01440 -0.02322
O11 -0.01265 0.02129 -0.01132
O12 0.00139 0.00126 -0.00119
O13 -0.00409 0.00517 0.00163
O14 -0.06365 -0.01811 0.01132
O15 -0.00413 -0.00266 -0.00103
O16 -0.00204 -0.00094 0.00106
O17 -0.00026 0.00034 0.00143
O18 -0.01555 -0.00607 0.01093
O19 -0.00082 -0.00266 -0.00384
Se1 0.00795 -0.00703 -0.00138
Se2 -0.00649 -0.00243 0.00473
Se3 -0.14474 -0.05977 0.01231
Ta1 0.01701 0.01450 0.00422
Ta2 -0.00922 -0.02569 0.00470
Ta3 0.01331 -0.00774 0.00150
Ta4 0.00996 -0.00372 0.00235

O1 moved by 0.00029 0.00432 0.01436
O1 0.02727 -0.06737 -0.09820
O2 0.00238 -0.00250 -0.00175
O3 -0.02002 0.00630 0.00498
O4 0.00067 -0.00028 0.00254
O5 -0.00177 0.01908 -0.00189
O6 -0.00015 -0.00354 0.00352
O7 0.00110 0.00642 0.02977
O8 -0.00368 -0.00025 -0.00325
O9 -0.00053 0.00637 0.00925
O10 0.00608 0.00475 0.01060
O11 0.03186 -0.01854 0.00360
O12 0.00229 0.00181 -0.00077
O13 -0.00297 0.00759 0.00407
O14 0.01668 0.00470 -0.00956
O15 -0.00476 -0.00410 0.00078
O16 -0.00281 -0.00099 0.00063
O17 0.00093 0.00262 -0.00068
O18 0.00352 0.00026 -0.00821
O19 -0.00212 0.00068 -0.00193
Se1 0.00927 -0.00633 -0.00624
Se2 0.00605 0.00013 -0.01173
Se3 -0.07248 0.02951 0.07488
Ta1 0.00422 -0.00801 0.00517
Ta2 0.00982 0.02053 0.01839
Ta3 -0.00898 0.00875 -0.01159
Ta4 -0.00185 -0.00756 -0.01233

O1 moved by -0.00029 -0.00432 -0.01436
O1 -0.02679 0.06562 0.09667
O2 -0.00813 0.00610 0.00391
O3 0.01984 -0.00832 -0.00492
O4 0.00315 -0.00047 -0.00064
O5 0.00246 -0.01507 0.00411
O6 0.00002 0.00797 -0.00624
O7 -0.00129 -0.00724 -0.02891
O8 -0.00354 0.00462 -0.00958
O9 -0.00001 -0.00040 -0.00399
O10 -0.00264 -0.00425 -0.00612
O11 -0.03130 0.01666 -0.00399
O12 0.00137 0.00091 -0.00014
O13 -0.00259 0.00590 0.00411
O14 -0.01104 -0.00305 0.01301
O15 -0.00269 -0.00101 -0.00178
O16 -0.00188 -0.00075 0.00067
O17 -0.00062 -0.00071 0.00144
O18 -0.00310 0.00130 0.00627
O19 0.00172 0.00021 0.00055
Se1 0.00813 -0.01068 0.00003
Se2 -0.00797 -0.00235 0.01011
Se3 0.07231 -0.02919 -0.07319
Ta1 0.00147 0.00293 -0.00211
Ta2 -0.01339 -0.02362 -0.02028
Ta3 0.00790 -0.01259 0.00751
Ta4 -0.00138 0.00751 0.01353

O2 moved by 0.01500 0.00000 0.00001
O1 0.03837 -0.00093 0.00415
O2 -0.14234 0.12358 0.01549
O3 0.00819 0.00286 -0.00016
O4 0.00656 -0.00155 0.00079
O5 0.04823 -0.03398 0.01031
O6 -0.00018 0.00563 -0.00397
O7 0.00825 -0.00558 -0.01878
O8 -0.00363 0.00498 -0.00755
O9 -0.00113 0.00297 0.00305
O10 -0.01713 -0.00435 -0.00948
O11 0.00787 0.00082 -0.00084
O12 0.00106 0.00103 -0.00063
O13 0.00015 0.00106 -0.00926
O14 0.03880 -0.00744 -0.00354
O15 -0.00698 -0.00478 -0.00095
O16 -0.00192 -0.00078 0.00049
O17 -0.00947 -0.00323 0.00751
O18 -0.01407 -0.00700 0.01306
O19 -0.01620 -0.00336 -0.00987
Se1 0.00800 -0.00608 0.00105
Se2 -0.00423 -0.00102 0.00811
Se3 -0.03307 -0.01725 0.00925
Ta1 0.02309 0.01541 0.00289
Ta2 0.04120 -0.06216 -0.01122
Ta3 0.01461 0.00127 0.00042
Ta4 0.00599 -0.00010 -0.00028

O2 moved by -0.01500 0.00000 -0.00001
O1 -0.04038 -0.00197 -0.00491
O2 0.13581 -0.11585 -0.01308
O3 -0.00911 -0.00486 0.00025
O4 -0.00280 0.00079 0.00105
O5 -0.04705 0.03783 -0.00812
O6 0.00005 -0.00128 0.00127
O7 -0.00823 0.00487 0.02020
O8 -0.00357 -0.00059 -0.00530
O9 0.00060 0.00299 0.00228
O10 0.02033 0.00495 0.01386
O11 -0.00746 -0.00276 0.00067
O12 0.00261 0.00169 -0.00027
O13 -0.00563 0.01239 0.01736
O14 -0.03377 0.00961 0.00714
O15 -0.00051 -0.00035 -0.00002
O16 -0.00277 -0.00095 0.00081
O17 0.00968 0.00486 -0.00660
O18 0.01446 0.00876 -0.01512
O19 0.01586 0.00420 0.00853
Se1 0.00947 -0.01093 -0.00722
Se2 0.00245 -0.00117 -0.00962
Se3 0.03574 0.01717 -0.00901
Ta1 -0.01799 -0.02084 -0.00019
Ta2 -0.04273 0.05606 0.00918
Ta3 -0.01588 -0.00482 -0.00462
Ta4 -0.00915 0.00018 0.00153

O2 moved by 0.00668 0.01343 0.00002
O1 0.00043 -0.00725 -0.00034
O2 0.04262 -0.29238 -0.02094
O3 0.00578 0.00207 0.00225
O4 -0.00173 0.00225 0.00056
O5 -0.10736 0.11280 -0.02361
O6 0.00055 0.00196 0.00054
O7 -0.00713 0.00054 0.01473
O8 -0.00203 0.00122 -0.00279
O9 0.00152 0.00417 0.00153
O10 0.02557 0.02764 0.02998
O11 0.00381 0.00132 -0.00091
O12 0.00139 0.00129 -0.00012
O13 -0.01078 0.01188 0.02620
O14 -0.00338 -0.00586 0.00249
O15 0.00207 0.00103 -0.00036
O16 -0.00207 -0.00017 0.00077
O17 0.01927 0.04635 -0.03924
O18 0.01722 0.03340 -0.04136
O19 0.02792 0.02643 0.02566
Se1 0.00873 -0.01229 -0.01254
Se2 0.00267 -0.00323 -0.00915
Se3 -0.00700 0.00827 0.00264
Ta1 0.01926 0.06818 0.03033
Ta2 0.03095 0.01805 0.01892
Ta3 -0.03604 -0.02375 -0.00399
Ta4 -0.03218 -0.02396 -0.00124

O2 moved by -0.00668 -0.01343 -0.00002
O1 -0.00369 0.00456 -0.00065
O2 -0.04790 0.29119 0.02183
O3 -0.00663 -0.00377 -0.00194
O4 0.00532 -0.00292 0.00124
O5 0.10735 -0.10768 0.02560
O6 -0.00065 0.00223 -0.00314
O7 0.00697 -0.00100 -0.01290
O8 -0.00514 0.00324 -0.01000
O9 -0.00203 0.00179 0.00369
O10 -0.02220 -0.02753 -0.02576
O11 -0.00366 -0.00286 0.00038
O12 0.00227 0.00143 -0.00080
O13 0.00520 0.00143 -0.01785
O14 0.00939 0.00729 0.00100
O15 -0.00958 -0.00616 -0.00059
O16 -0.00261 -0.00157 0.00053
O17 -0.01872 -0.04371 0.03909
O18 -0.01671 -0.03197 0.03982
O19 -0.02773 -0.02499 -0.02644
Se1 0.00870 -0.00473 0.00620
Se2 -0.00438 0.00112 0.00751
Se3 0.00935 -0.00861 -0.00237
Ta1 -0.01730 -0.06376 -0.02508
Ta2 -0.02934 -0.02622 -0.02162
Ta3 0.03478 0.01973 -0.00047
Ta4 0.02898 0.02344 0.00274

O2 moved by 0.00029 0.00432 0.01436
O1 -0.00157 -0.00378 -0.00381
O2 0.04298 -0.13734 -0.08420
O3 0.00370 -0.00170 -0.00258
O4 -0.00223 0.00126 0.00295
O5 -0.06297 0.06348 -0.00619
O6 0.00048 -0.00408 0.00403
O7 -0.01308 0.00810 0.02340
O8 -0.00094 -0.00248 0.00125
O9 -0.00043 0.00690 0.00845
O10 0.01181 0.01778 0.01389
O11 -0.00152 -0.00104 -0.00002
O12 0.00180 0.00172 -0.00039
O13 -0.01413 0.02158 0.03377
O14 -0.00438 0.00074 -0.00258
O15 0.00019 0.00014 0.00137
O16 -0.00264 -0.00053 0.00101
O17 0.00542 -0.00155 -0.01119
O18 0.00603 -0.00541 -0.00946
O19 0.01149 0.01422 0.01024
Se1 0.00583 -0.00925 -0.01764
Se2 0.00183 -0.00071 -0.01614
Se3 0.00457 0.00544 0.00746
Ta1 0.01191 0.03506 0.03648
Ta2 0.01952 0.00445 0.03205
Ta3 -0.01226 -0.00740 -0.01432
Ta4 -0.01137 -0.00560 -0.00782

O2 moved by -0.00029 -0.00432 -0.01436
O1 -0.00147 0.00106 0.00277
O2 -0.04790 0.13910 0.08659
O3 -0.00450 -0.00007 0.00289
O4 0.00604 -0.00203 -0.00112
O5 0.06333 -0.05897 0.00828
O6 -0.00060 0.00845 -0.00674
O7 0.01334 -0.00890 -0.02205
O8 -0.00628 0.00676 -0.01406
O9 -0.00009 -0.00093 -0.00317
O10 -0.00834 -0.01753 -0.00936
O11 0.00178 -0.00065 -0.00042
O12 0.00187 0.00100 -0.00052
O13 0.00828 -0.00770 -0.02493
O14 0.01036 0.00083 0.00604
O15 -0.00754 -0.00520 -0.00238
O16 -0.00206 -0.00121 0.00030
O17 -0.00510 0.00338 0.01200
O18 -0.00554 0.00704 0.00734
O19 -0.01180 -0.01314 -0.01154
Se1 0.01147 -0.00775 0.01139
Se2 -0.00363 -0.00144 0.01470
Se3 -0.00215 -0.00571 -0.00722
Ta1 -0.00683 -0.03868 -0.03445
Ta2 -0.02181 -0.00684 -0.03350
Ta3 0.01094 0.00358 0.01023
Ta4 0.00826 0.00557 0.00895

O3 moved by 0.01500 0.00000 0.00001
O1 0.01130 -0.00874 -0.01890
O2 0.00589 0.00444 0.00444
O3 -0.10783 0.09299 0.12300
O4 -0.00482 0.00165 0.00142
O5 0.00745 0.01016 -0.00099
O6 0.00001 0.00082 -0.00110
O7 0.01100 0.00131 0.00832
O8 0.00112 0.00736 -0.02039
O9 0.00307 -0.00626 -0.01140
O10 0.03107 -0.00574 0.00590
O11 -0.01035 0.00482 -0.00190
O12 0.00253 0.00126 -0.00050
O13 -0.00296 0.00616 -0.00005
O14 -0.00955 -0.00221 0.00428
O15 -0.00273 -0.00173 -0.00141
O16 -0.00290 -0.00164 0.00090
O17 -0.00495 -0.00337 0.00356
O18 0.00276 0.00167 -0.00195
O19 -0.00104 -0.00144 -0.00100
Se1 0.01026 -0.01222 0.00293
Se2 0.00188 -0.00272 -0.00485
Se3 0.07489 -0.06359 -0.08314
Ta1 0.01011 -0.00649 -0.00139
Ta2 -0.03055 -0.01524 -0.01378
Ta3 -0.00037 -0.00006 0.00312
Ta4 0.00475 -0.00116 0.00491

O3 moved by -0.01500 0.00000 -0.00001
O1 -0.01489 0.00650 0.01869
O2 -0.01141 -0.00082 -0.00218
O3 0.10608 -0.09431 -0.12246
O4 0.00861 -0.00236 0.00053
O5 -0.00690 -0.00624 0.00321
O6 -0.00013 0.00352 -0.00161
O7 -0.01134 -0.00195 -0.00695
O8 -0.00825 -0.00291 0.00734
O9 -0.00354 0.01209 0.01645
O10 -0.02703 0.00596 -0.00143
O11 0.01069 -0.00653 0.00146
O12 0.00114 0.00145 -0.00041
O13 -0.00261 0.00732 0.00822
O14 0.01554 0.00379 -0.00086
O15 -0.00471 -0.00337 0.00041
O16 -0.00179 -0.00009 0.00040
O17 0.00520 0.00538 -0.00279
O18 -0.00239 -0.00014 0.00001
O19 0.00065 0.00235 -0.00036
Se1 0.00717 -0.00481 -0.00912
Se2 -0.00382 0.00060 0.00335
Se3 -0.07108 0.06308 0.08304
Ta1 -0.00451 0.00140 0.00443
Ta2 0.02822 0.01299 0.01178
Ta3 -0.00067 -0.00370 -0.00723
Ta4 -0.00820 0.00080 -0.00389

O3 moved by 0.00668 0.01343 0.00002
O1 -0.01284 -0.00936 -0.00036
O2 0.00458 0.00410 0.00141
O3 0.03751 -0.20485 -0.20187
O4 0.00829 0.00041 0.01421
O5 0.01070 0.01460 -0.00469
O6 -0.00009 -0.00003 0.00045
O7 0.00475 -0.00233 0.00072
O8 -0.00311 -0.00316 -0.00699
O9 -0.00410 0.01474 0.02065
O10 -0.01146 -0.00168 -0.00249
O11 0.00284 -0.01323 0.01000
O12 0.00222 0.00343 -0.00080
O13 -0.00074 0.00818 0.00679
O14 0.00692 0.02577 0.02548
O15 -0.00339 -0.00300 0.00061
O16 -0.00284 -0.00135 0.00068
O17 0.00563 0.02679 -0.00419
O18 0.00015 0.00029 -0.00115
O19 0.00134 0.00349 -0.00133
Se1 0.00851 -0.00848 -0.00636
Se2 -0.00596 0.00149 -0.00439
Se3 -0.02793 0.15619 0.15399
Ta1 -0.02240 -0.02205 0.01200
Ta2 0.00145 0.00819 0.00928
Ta3 -0.00543 0.00310 -0.01005
Ta4 0.00543 -0.00124 -0.01157

O3 moved by -0.00668 -0.01343 -0.00002
O1 0.01002 0.00645 -0.00072
O2 -0.01004 -0.00065 0.00085
O3 -0.03526 0.20088 0.19601
O4 -0.00466 -0.00111 -0.01258
O5 -0.01029 -0.01048 0.00691
O6 -0.00004 0.00436 -0.00314
O7 -0.00477 0.00173 0.00092
O8 -0.00415 0.00747 -0.00570
O9 0.00363 -0.00899 -0.01568
O10 0.01490 0.00235 0.00707
O11 -0.00257 0.01134 -0.01045
O12 0.00144 -0.00066 -0.00013
O13 -0.00481 0.00531 0.00152
O14 -0.00096 -0.02261 -0.02106
O15 -0.00407 -0.00211 -0.00161
O16 -0.00186 -0.00039 0.00062
O17 -0.00539 -0.02550 0.00488
O18 0.00028 0.00128 -0.00083
O19 -0.00165 -0.00260 0.00006
Se1 0.00888 -0.00851 0.00005
Se2 0.00422 -0.00367 0.00286
Se3 0.02737 -0.15458 -0.14794
Ta1 0.02765 0.01685 -0.00908
Ta2 -0.00392 -0.01062 -0.01131
Ta3 0.00435 -0.00686 0.00595
Ta4 -0.00824 0.00130 0.01257

O3 moved by 0.00029 0.00432 0.01436
O1 -0.02713 -0.00048 0.00647
O2 -0.00180 0.00445 -0.00267
O3 0.14802 -0.36258 -0.50376
O4 0.01870 0.00570 0.02993
O5 -0.00052 0.00561 -0.00380
O6 0.00119 -0.00563 0.00532
O7 0.00843 -0.00182 -0.00443
O8 -0.01470 -0.01024 0.01882
O9 -0.00698 0.02907 0.04783
O10 -0.02551 -0.00018 -0.01230
O11 0.01161 -0.01212 0.03738
O12 0.00316 0.00102 0.00033
O13 -0.00243 0.00966 0.01379
O14 0.01436 0.02581 0.00863
O15 -0.00843 -0.00699 0.00440
O16 -0.00321 -0.00073 0.00044
O17 0.00932 0.02876 -0.01325
O18 0.00065 -0.00084 -0.00069
O19 0.00162 -0.00096 0.00221
Se1 0.00898 -0.00052 -0.02040
Se2 -0.01240 0.00525 -0.00841
Se3 -0.11169 0.28288 0.40729
Ta1 -0.02165 -0.01542 0.01787
Ta2 0.02091 0.01562 0.02839
Ta3 -0.01950 0.02115 -0.03532
Ta4 0.00902 -0.01648 -0.02406

O3 moved by -0.00029 -0.00432 -0.01436
O1 0.02384 -0.00212 -0.00756
O2 -0.00397 -0.00111 0.00483
O3 -0.13741 0.33338 0.46826
O4 -0.01556 -0.00657 -0.02899
O5 0.00139 -0.00125 0.00582
O6 -0.00131 0.00990 -0.00799
O7 -0.00839 0.00125 0.00631
O8 0.00787 0.01498 -0.03219
O9 0.00676 -0.02371 -0.04349
O10 0.02921 0.00084 0.01722
O11 -0.01101 0.01036 -0.03623
O12 0.00050 0.00167 -0.00122
O13 -0.00314 0.00382 -0.00573
O14 -0.00843 -0.02358 -0.00530
O15 0.00096 0.00187 -0.00541
O16 -0.00147 -0.00098 0.00085
O17 -0.00929 -0.02749 0.01449
O18 -0.00009 0.00241 -0.00144
O19 -0.00206 0.00182 -0.00375
Se1 0.00854 -0.01660 0.01434
Se2 0.01081 -0.00755 0.00665
Se3 0.10125 -0.25386 -0.36947
Ta1 0.02736 0.01030 -0.01503
Ta2 -0.02349 -0.01798 -0.03035
Ta3 0.01815 -0.02427 0.03144
Ta4 -0.01098 0.01449 0.02397

O4 moved by 0.01500 0.00000 0.00001
O1 -0.00408 -0.00036 -0.00201
O2 0.00184 -0.00447 -0.00142
O3 -0.00717 0.00963 0.01486
O4 -0.42934 0.14074 -0.06169
O5 -0.00346 0.00858 -0.00059
O6 0.00359 -0.07581 0.03641
O7 0.02479 -0.01507 -0.07298
O8 0.03941 0.02673 -0.01076
O9 0.02562 -0.03625 -0.02842
O10 0.05699 0.02114 0.04233
O11 0.00235 -0.00492 0.00409
O12 0.00363 0.00281 -0.00078
O13 0.00001 0.00640 0.00215
O14 0.00182 0.00145 0.00274
O15 0.00200 -0.00130 -0.00236
O16 -0.00352 -0.00121 0.00101
O17 -0.01355 -0.01984 0.02806
O18 0.00140 -0.00017 -0.00103
O19 0.00480 0.00166 0.00568
Se1 0.00504 -0.02414 0.01001
Se2 0.30394 -0.02822 0.03801
Se3 0.01163 -0.00575 -0.00581
Ta1 0.00755 0.00083 -0.01523
Ta2 -0.03224 -0.02661 0.02517
Ta3 -0.01879 0.04755 -0.00493
Ta4 0.01575 -0.02338 -0.00250

O4 moved by -0.01500 0.00000 -0.00001
O1 0.00134 -0.00234 0.00106
O2 -0.00752 0.00806 0.00365
O3 0.00626 -0.01150 -0.01485
O4 0.45809 -0.15170 0.06098
O5 0.00418 -0.00444 0.00271
O6 -0.00352 0.08061 -0.03931
O7 -0.02496 0.01468 0.07527
O8 -0.04578 -0.02165 -0.00206
O9 -0.02561 0.04126 0.03298
O10 -0.05249 -0.02029 -0.03714
O11 -0.00213 0.00331 -0.00446
O12 0.00003 -0.00007 -0.00013
O13 -0.00563 0.00712 0.00610
O14 0.00406 0.00017 0.00078
O15 -0.00958 -0.00371 0.00142
O16 -0.00120 -0.00051 0.00027
O17 0.01331 0.02170 -0.02733
O18 -0.00099 0.00173 -0.00091
O19 -0.00526 -0.00086 -0.00711
Se1 0.01267 0.00701 -0.01619
Se2 -0.33876 0.03796 -0.04159
Se3 -0.00935 0.00564 0.00610
Ta1 -0.00196 -0.00590 0.01822
Ta2 0.02962 0.02412 -0.02736
Ta3 0.01805 -0.05098 0.00106
Ta4 -0.01284 0.02055 0.00787

O4 moved by 0.00668 0.01343 0.00002
O1 -0.00349 -0.00135 -0.00095
O2 -0.00177 0.00205 0.00059
O3 -0.00159 0.00365 0.01251
O4 -0.06564 -0.04193 -0.00274
O5 0.00011 0.00269 0.00010
O6 -0.03094 -0.00116 -0.00626
O7 -0.00871 -0.00765 -0.01153
O8 0.02292 0.00929 -0.00722
O9 -0.00030 -0.00179 -0.00146
O10 0.00756 0.00240 0.00576
O11 -0.00081 -0.00056 0.00228
O12 0.00247 0.00203 -0.00069
O13 -0.00046 0.00647 0.00095
O14 0.00317 0.00195 0.00174
O15 -0.00018 0.00185 -0.00066
O16 -0.00274 -0.00136 0.00094
O17 -0.00597 0.00574 -0.01020
O18 0.00114 0.00092 -0.00120
O19 -0.00070 -0.00047 -0.00223
Se1 0.00110 -0.01633 0.00482
Se2 0.09112 0.02688 0.01310
Se3 0.00594 -0.00427 -0.00353
Ta1 -0.00020 -0.00438 0.00826
Ta2 -0.00650 -0.00391 0.00405
Ta3 -0.00293 0.00230 -0.00108
Ta4 -0.00256 0.01694 -0.00533

O4 moved by -0.00668 -0.01343 -0.00002
O1 0.00066 -0.00138 -0.00006
O2 -0.00384 0.00142 0.00159
O3 0.00080 -0.00551 -0.01225
O4 0.06784 0.04115 0.00499
O5 0.00056 0.00149 0.00198
O6 0.03067 0.00573 0.00335
O7 0.00885 0.00693 0.01310
O8 -0.02980 -0.00499 -0.00554
O9 -0.00035 0.00784 0.00685
O10 -0.00417 -0.00182 -0.00132
O11 0.00115 -0.00119 -0.00265
O12 0.00117 0.00066 -0.00021
O13 -0.00506 0.00701 0.00718
O14 0.00274 -0.00029 0.00177
O15 -0.00711 -0.00702 -0.00037
O16 -0.00199 -0.00041 0.00037
O17 0.00639 -0.00370 0.01077
O18 -0.00066 0.00065 -0.00085
O19 0.00031 0.00134 0.00082
Se1 0.01622 -0.00054 -0.01109
Se2 -0.09143 -0.02907 -0.01472
Se3 -0.00354 0.00404 0.00382
Ta1 0.00560 -0.00071 -0.00502
Ta2 0.00413 0.00156 -0.00588
Ta3 0.00168 -0.00602 -0.00306
Ta4 -0.00078 -0.01715 0.00646

O4 moved by 0.00029 0.00432 0.01436
O1 -0.00262 -0.00058 0.00087
O2 -0.00317 0.00230 0.00338
O3 0.00055 0.01350 0.02782
O4 -0.02496 -0.00610 -0.09633
O5 -0.00020 0.00262 0.00230
O6 0.00614 -0.02046 0.00465
O7 -0.03057 0.00248 -0.00748
O8 0.00583 0.00751 -0.01349
O9 -0.00041 -0.00502 -0.01140
O10 0.01237 0.00393 0.01174
O11 -0.00059 -0.00008 0.01104
O12 0.00212 0.00150 -0.00033
O13 -0.00339 0.00623 0.00781
O14 0.00258 0.00262 0.00372
O15 -0.00465 -0.00032 0.00051
O16 -0.00250 -0.00068 0.00062
O17 0.00061 -0.01145 0.01244
O18 -0.00285 -0.00082 0.00376
O19 0.00207 0.00208 0.00367
Se1 0.01066 -0.01063 0.00030
Se2 0.00609 0.02320 0.04512
Se3 0.00782 -0.00784 -0.01684
Ta1 0.00505 -0.00168 -0.01171
Ta2 -0.00472 -0.00266 -0.00802
Ta3 -0.00118 0.01010 -0.00923
Ta4 0.01995 -0.00974 0.03510

O4 moved by -0.00029 -0.00432 -0.01436
O1 -0.00026 -0.00217 -0.00189
O2 -0.00243 0.00116 -0.00117
O3 -0.00119 -0.01499 -0.02689
O4 0.02551 0.00649 0.09757
O5 0.00084 0.00160 -0.00022
O6 -0.00626 0.02448 -0.00705
O7 0.02999 -0.00284 0.00923
O8 -0.01302 -0.00312 0.00062
O9 -0.00020 0.01099 0.01664
O10 -0.00884 -0.00339 -0.00722
O11 0.00103 -0.00180 -0.01142
O12 0.00156 0.00123 -0.00058
O13 -0.00215 0.00728 0.00041
O14 0.00332 -0.00090 -0.00020
O15 -0.00277 -0.00484 -0.00150
O16 -0.00220 -0.00105 0.00068
O17 -0.00030 0.01317 -0.01161
O18 0.00328 0.00235 -0.00571
O19 -0.00241 -0.00118 -0.00498
Se1 0.00675 -0.00643 -0.00656
Se2 -0.00554 -0.02597 -0.04702
Se3 -0.00525 0.00750 0.01709
Ta1 0.00043 -0.00341 0.01466
Ta2 0.00231 0.00030 0.00613
Ta3 -0.00015 -0.01353 0.00483
Ta4 -0.02201 0.00907 -0.03382

O5 moved by 0.01500 0.00000 0.00001
O1 -0.01117 -0.00639 -0.00106
O2 0.04458 -0.14158 -0.02261
O3 0.00675 0.00737 -0.00345
O4 -0.00198 0.00129 -0.00005
O5 -0.23641 0.15985 -0.01005
O6 0.00103 0.00004 0.00290
O7 -0.00276 -0.00575 0.01756
O8 -0.00244 0.00155 -0.00455
O9 0.00191 0.00406 0.00158
O10 0.04178 0.00872 0.03144
O11 0.00280 0.00080 0.00015
O12 0.00156 0.00091 -0.00076
O13 -0.00459 0.00173 0.01921
O14 -0.00084 0.00641 0.00220
O15 0.00106 -0.00048 -0.00003
O16 -0.00212 -0.00036 0.00091
O17 0.03654 0.00447 -0.03702
O18 0.04735 -0.00257 -0.04040
O19 0.03918 0.01004 0.02826
Se1 0.01252 -0.01302 -0.01307
Se2 0.00458 -0.00301 -0.01083
Se3 0.00695 -0.00836 -0.00418
Ta1 0.05134 0.00761 0.02775
Ta2 0.03557 0.00549 0.02168
Ta3 -0.03968 -0.02161 -0.00879
Ta4 -0.03348 -0.01718 0.00324

O5 moved by -0.01500 0.00000 -0.00001
O1 0.00853 0.00339 0.00003
O2 -0.05067 0.14564 0.02485
O3 -0.00759 -0.00894 0.00375
O4 0.00566 -0.00201 0.00187
O5 0.23885 -0.15653 0.01303
O6 -0.00111 0.00418 -0.00549
O7 0.00288 0.00501 -0.01593
O8 -0.00477 0.00293 -0.00836
O9 -0.00243 0.00190 0.00369
O10 -0.03918 -0.00837 -0.02760
O11 -0.00263 -0.00237 -0.00070
O12 0.00211 0.00182 -0.00017
O13 -0.00113 0.01185 -0.01100
O14 0.00685 -0.00446 0.00126
O15 -0.00862 -0.00462 -0.00095
O16 -0.00258 -0.00137 0.00042
O17 -0.03608 -0.00264 0.03727
O18 -0.04751 0.00425 0.03926
O19 -0.03893 -0.00922 -0.02918
Se1 0.00494 -0.00405 0.00704
Se2 -0.00637 0.00095 0.00924
Se3 -0.00428 0.00819 0.00458
Ta1 -0.04199 -0.01900 -0.02397
Ta2 -0.04346 -0.00123 -0.02540
Ta3 0.03881 0.01781 0.00430
Ta4 0.03072 0.01690 -0.00182

O5 moved by 0.00668 0.01343 0.00002
O1 0.00995 0.03697 0.00296
O2 -0.01361 0.06380 0.01046
O3 0.01032 0.01160 -0.00126
O4 0.00600 -0.00194 0.00155
O5 0.03503 -0.17871 0.01705
O6 0.00014 0.00520 -0.00435
O7 -0.00231 0.00532 -0.01719
O8 -0.00386 0.00327 -0.00886
O9 -0.00044 0.00235 0.00266
O10 -0.00492 -0.01090 -0.00493
O11 0.00233 0.00284 -0.00212
O12 0.00145 0.00103 -0.00096
O13 -0.00491 0.01038 -0.00904
O14 0.02423 0.04247 -0.00056
O15 -0.00602 -0.00432 -0.00051
O16 -0.00188 -0.00064 0.00152
O17 -0.01209 -0.00762 0.01360
O18 -0.00894 -0.00598 0.00662
O19 -0.00924 -0.01492 -0.00999
Se1 0.00890 -0.00385 0.00454
Se2 -0.00529 0.00112 0.00858
Se3 -0.02587 -0.01999 0.00066
Ta1 -0.02459 0.04668 -0.00853
Ta2 0.01346 0.00415 -0.00310
Ta3 0.00820 0.00274 0.00034
Ta4 0.00404 0.00896 0.00088

O5 moved by -0.00668 -0.01343 -0.00002
O1 -0.01293 -0.03878 -0.00374
O2 0.00820 -0.06063 -0.00827
O3 -0.01076 -0.01343 0.00118
O4 -0.00225 0.00119 0.00030
O5 -0.03624 0.18514 -0.01516
O6 -0.00026 -0.00086 0.00166
O7 0.00222 -0.00598 0.01870
O8 -0.00334 0.00111 -0.00398
O9 -0.00008 0.00361 0.00266
O10 0.00840 0.01137 0.00941
O11 -0.00187 -0.00474 0.00189
O12 0.00222 0.00168 0.00005
O13 -0.00061 0.00314 0.01732
O14 -0.01871 -0.04197 0.00408
O15 -0.00143 -0.00081 -0.00048
O16 -0.00281 -0.00109 -0.00024
O17 0.01221 0.00963 -0.01276
O18 0.00968 0.00747 -0.00877
O19 0.00888 0.01598 0.00872
Se1 0.00853 -0.01321 -0.01073
Se2 0.00349 -0.00326 -0.01013
Se3 0.02795 0.01949 -0.00045
Ta1 0.03232 -0.05353 0.01155
Ta2 -0.01595 -0.00629 0.00136
Ta3 -0.00956 -0.00634 -0.00453
Ta4 -0.00725 -0.00888 0.00038

O5 moved by 0.00029 0.00432 0.01436
O1 0.00416 0.01802 -0.00439
O2 -0.00333 0.00884 0.00887
O3 0.00011 -0.00308 -0.00301
O4 0.00209 -0.00130 0.00261
O5 0.02990 -0.05328 -0.05816
O6 0.00031 -0.00280 0.00273
O7 0.00286 -0.00795 0.00943
O8 -0.00355 -0.00165 -0.00317
O9 -0.00093 0.00604 0.00943
O10 0.00480 -0.00747 -0.00064
O11 0.00016 0.00178 -0.00257
O12 0.00236 0.00168 -0.00101
O13 0.00098 -0.00093 0.00689
O14 0.01024 0.01171 -0.00287
O15 -0.00399 -0.00301 0.00144
O16 -0.00261 -0.00042 0.00264
O17 -0.02432 0.00279 0.01342
O18 -0.02560 0.00589 0.00855
O19 0.00134 -0.00877 -0.00519
Se1 0.00876 -0.00564 -0.01436
Se2 -0.00024 0.00067 -0.01056
Se3 -0.01140 -0.00586 0.00806
Ta1 -0.01326 0.02934 0.02866
Ta2 0.00894 0.00358 0.02508
Ta3 0.00497 0.00098 -0.01253
Ta4 0.00731 0.01087 -0.00932

O5 moved by -0.00029 -0.00432 -0.01436
O1 -0.00700 -0.02058 0.00327
O2 -0.00214 -0.00539 -0.00667
O3 -0.00088 0.00128 0.00329
O4 0.00165 0.00056 -0.00075
O5 -0.02985 0.05738 0.05972
O6 -0.00043 0.00713 -0.00544
O7 -0.00296 0.00746 -0.00781
O8 -0.00364 0.00600 -0.00964
O9 0.00040 -0.00007 -0.00415
O10 -0.00136 0.00811 0.00529
O11 0.00019 -0.00352 0.00217
O12 0.00130 0.00103 0.00011
O13 -0.00646 0.01428 0.00129
O14 -0.00427 -0.00993 0.00644
O15 -0.00343 -0.00212 -0.00243
O16 -0.00209 -0.00134 -0.00142
O17 0.02510 -0.00104 -0.01279
O18 0.02566 -0.00422 -0.01057
O19 -0.00179 0.00959 0.00368
Se1 0.00865 -0.01130 0.00806
Se2 -0.00156 -0.00284 0.00906
Se3 0.01373 0.00554 -0.00770
Ta1 0.01758 -0.03330 -0.02528
Ta2 -0.00966 -0.00710 -0.02665
Ta3 -0.00613 -0.00459 0.00847
Ta4 -0.01056 -0.01102 0.01048

O6 moved by 0.01500 0.00000 0.00001
O1 -0.00136 -0.00200 -0.00040
O2 -0.00292 0.00244 0.00145
O3 -0.00032 -0.00097 0.00146
O4 0.00556 -0.03684 0.01834
O5 0.00139 0.00180 0.00151
O6 -0.11887 0.02764 -0.02246
O7 -0.00416 -0.00363 -0.00024
O8 -0.00252 0.00338 -0.00805
O9 -0.00109 -0.00177 -0.00209
O10 0.00359 0.00107 0.00437
O11 0.00412 -0.00565 0.00315
O12 0.00178 0.00277 0.00293
O13 -0.00053 0.00687 0.00411
O14 0.00406 0.00060 0.00173
O15 0.03224 -0.01153 0.00032
O16 -0.00106 -0.00008 -0.00059
O17 0.00006 -0.00073 0.00388
O18 -0.00688 0.00465 -0.00047
O19 0.00794 0.00092 0.01340
Se1 -0.00731 -0.01361 -0.00280
Se2 0.05792 0.07963 -0.03808
Se3 0.00038 0.00293 -0.00237
Ta1 -0.00426 -0.00631 -0.00358
Ta2 -0.00166 -0.00176 -0.00240
Ta3 0.04637 -0.05215 0.03122
Ta4 -0.01248 0.00234 -0.00432

O6 moved by -0.01500 0.00000 -0.00001
O1 -0.00150 -0.00074 -0.00061
O2 -0.00268 0.00098 0.00076
O3 -0.00046 -0.00084 -0.00121
O4 -0.00159 0.03558 -0.01627
O5 -0.00076 0.00243 0.00058
O6 0.11749 -0.02530 0.02091
O7 0.00414 0.00297 0.00174
O8 -0.00470 0.00089 -0.00470
O9 0.00060 0.00766 0.00734
O10 -0.00013 -0.00052 0.00018
O11 -0.00377 0.00388 -0.00350
O12 0.00186 -0.00003 -0.00378
O13 -0.00499 0.00658 0.00401
O14 0.00184 0.00106 0.00178
O15 -0.04010 0.00679 -0.00134
O16 -0.00360 -0.00164 0.00187
O17 0.00026 0.00265 -0.00313
O18 0.00729 -0.00319 -0.00140
O19 -0.00830 0.00001 -0.01489
Se1 0.02478 -0.00318 -0.00346
Se2 -0.05862 -0.08145 0.03640
Se3 0.00206 -0.00313 0.00259
Ta1 0.00972 0.00124 0.00667
Ta2 -0.00072 -0.00061 0.00045
Ta3 -0.04739 0.05024 -0.03652
Ta4 0.00932 -0.00232 0.00556

O6 moved by 0.00668 0.01343 0.00002
O1 -0.00764 -0.00212 -0.00553
O2 0.00020 0.00046 -0.00414
O3 -0.00157 -0.00251 -0.00604
O4 -0.06609 0.01477 -0.02029
O5 -0.00099 0.00586 -0.00451
O6 -0.02719 -0.29301 0.14247
O7 0.00638 -0.01843 -0.05713
O8 -0.00371 -0.00351 -0.00322
O9 -0.00947 0.04465 0.03323
O10 0.00146 0.00003 -0.00451
O11 -0.02056 0.02619 -0.02329
O12 0.00395 0.00458 0.00271
O13 -0.00328 0.00517 0.00585
O14 0.00255 0.00201 -0.00151
O15 -0.01588 -0.00931 0.00349
O16 -0.00336 0.00095 -0.00098
O17 0.00012 0.00475 -0.00687
O18 0.02435 0.02212 -0.03886
O19 -0.01492 -0.01645 -0.01560
Se1 0.01090 0.00302 -0.01017
Se2 0.09280 0.21075 -0.05552
Se3 0.01149 -0.00029 0.01934
Ta1 0.01039 0.00231 0.01183
Ta2 -0.02317 -0.01507 0.05455
Ta3 0.00171 0.03491 -0.02221
Ta4 0.03155 -0.02184 0.00690

O6 moved by -0.00668 -0.01343 -0.00002
O1 0.00484 -0.00058 0.00458
O2 -0.00588 0.00315 0.00638
O3 0.00078 0.00072 0.00629
O4 0.07069 -0.01578 0.02237
O5 0.00175 -0.00176 0.00665
O6 0.03102 0.31044 -0.15464
O7 -0.00652 0.01811 0.05939
O8 -0.00348 0.00802 -0.00969
O9 0.00876 -0.03829 -0.02778
O10 0.00203 0.00054 0.00910
O11 0.02081 -0.02765 0.02281
O12 -0.00026 -0.00182 -0.00354
O13 -0.00227 0.00835 0.00241
O14 0.00337 -0.00028 0.00501
O15 0.00880 0.00399 -0.00438
O16 -0.00132 -0.00270 0.00228
O17 0.00014 -0.00288 0.00768
O18 -0.02378 -0.02032 0.03653
O19 0.01484 0.01709 0.01456
Se1 0.00647 -0.02022 0.00398
Se2 -0.09772 -0.22991 0.06509
Se3 -0.00907 0.00002 -0.01910
Ta1 -0.00507 -0.00750 -0.00901
Ta2 0.02079 0.01278 -0.05670
Ta3 -0.00497 -0.03520 0.01554
Ta4 -0.03472 0.02168 -0.00578

O6 moved by 0.00029 0.00432 0.01436
O1 0.00030 0.00001 0.00219
O2 -0.00433 0.00443 0.00384
O3 -0.00052 0.00037 0.00407
O4 0.01557 -0.01416 0.00393
O5 0.00377 -0.00186 0.00477
O6 -0.01537 0.07087 -0.11894
O7 -0.01602 -0.02599 0.03764
O8 -0.00346 0.00334 -0.00738
O9 -0.00187 0.00810 -0.00459
O10 0.00252 0.00063 0.00627
O11 0.00718 -0.00988 0.00926
O12 0.00227 0.00318 0.00399
O13 -0.00063 0.00579 0.00058
O14 0.00295 0.00088 0.00375
O15 -0.00504 -0.00186 -0.00695
O16 0.00001 0.00046 -0.00004
O17 -0.00159 -0.00131 0.00660
O18 -0.00981 -0.01043 0.01493
O19 0.02187 0.00061 0.02225
Se1 0.00710 -0.00732 0.00242
Se2 -0.00619 -0.00380 0.03394
Se3 -0.00002 -0.00162 -0.00970
Ta1 -0.00916 -0.00884 -0.00900
Ta2 0.00720 0.00375 -0.02874
Ta3 0.01073 -0.01773 0.03407
Ta4 -0.00742 0.00239 -0.00912

O6 moved by -0.00029 -0.00432 -0.01436
O1 -0.00313 -0.00277 -0.00320
O2 -0.00130 -0.00094 -0.00163
O3 -0.00023 -0.00220 -0.00385
O4 -0.01197 0.01338 -0.00222
O5 -0.00311 0.00604 -0.00266
O6 0.01538 -0.06665 0.11578
O7 0.01565 0.02457 -0.03508
O8 -0.00376 0.00101 -0.00546
O9 0.00141 -0.00227 0.00972
O10 0.00083 -0.00012 -0.00182
O11 -0.00682 0.00807 -0.00967
O12 0.00148 -0.00037 -0.00472
O13 -0.00492 0.00772 0.00767
O14 0.00296 0.00079 -0.00024
O15 -0.00226 -0.00333 0.00598
O16 -0.00463 -0.00214 0.00132
O17 0.00193 0.00328 -0.00593
O18 0.01023 0.01206 -0.01692
O19 -0.02252 0.00045 -0.02389
Se1 0.01024 -0.00975 -0.00868
Se2 0.00463 0.00205 -0.03611
Se3 0.00237 0.00145 0.00990
Ta1 0.01465 0.00379 0.01206
Ta2 -0.00952 -0.00602 0.02672
Ta3 -0.01188 0.01432 -0.03766
Ta4 0.00431 -0.00243 0.01062

O7 moved by 0.01500 0.00000 0.00001
O1 -0.00679 -0.00213 0.00106
O2 0.00536 -0.01013 -0.00916
O3 0.01096 -0.00116 0.00888
O4 0.02691 -0.02278 -0.02496
O5 -0.00250 0.00100 0.00446
O6 -0.00425 0.01127 -0.02056
O7 -0.10931 -0.00044 0.08955
O8 0.00425 0.00324 -0.00247
O9 0.00240 0.00165 0.00290
O10 0.03257 0.01849 0.00330
O11 0.00005 -0.00071 -0.00020
O12 0.00168 0.00153 -0.00049
O13 -0.00203 0.00650 0.00284
O14 0.00366 0.00181 0.00214
O15 -0.00381 -0.00308 -0.00102
O16 -0.00088 0.00007 0.00028
O17 0.00210 -0.00010 0.00225
O18 0.01276 0.00704 -0.01908
O19 -0.00167 -0.00042 -0.00293
Se1 0.00743 -0.00794 -0.00378
Se2 0.03978 -0.00377 -0.01006
Se3 0.00377 -0.00532 -0.00717
Ta1 0.00014 0.00598 0.00311
Ta2 0.01512 0.00343 -0.00730
Ta3 -0.00207 -0.00898 0.00839
Ta4 -0.03559 0.00496 -0.01995

O7 moved by -0.01500 0.00000 -0.00001
O1 0.00395 -0.00063 -0.00212
O2 -0.01111 0.01378 0.01156
O3 -0.01138 -0.00066 -0.00839
O4 -0.02280 0.02151 0.02599
O5 0.00312 0.00329 -0.00244
O6 0.00403 -0.00727 0.01789
O7 0.10962 0.00004 -0.09034
O8 -0.01166 0.00113 -0.01048
O9 -0.00290 0.00423 0.00232
O10 -0.02976 -0.01849 0.00126
O11 0.00029 -0.00107 -0.00013
O12 0.00202 0.00124 -0.00043
O13 -0.00352 0.00700 0.00538
O14 0.00223 -0.00013 0.00138
O15 -0.00362 -0.00203 0.00003
O16 -0.00380 -0.00179 0.00101
O17 -0.00185 0.00198 -0.00146
O18 -0.01245 -0.00552 0.01730
O19 0.00133 0.00131 0.00163
Se1 0.00997 -0.00912 -0.00241
Se2 -0.04196 0.00270 0.01045
Se3 -0.00122 0.00503 0.00734
Ta1 0.00541 -0.01115 -0.00017
Ta2 -0.01729 -0.00598 0.00616
Ta3 0.00079 0.00556 -0.01272
Ta4 0.03260 -0.00496 0.02144

O7 moved by 0.00668 0.01343 0.00002
O1 -0.00166 -0.00243 0.00679
O2 -0.00383 -0.00048 0.00360
O3 0.00605 -0.00379 0.00333
O4 -0.00060 -0.01085 -0.00744
O5 -0.00569 0.00960 -0.00689
O6 -0.00481 -0.01043 -0.02858
O7 -0.04894 -0.10825 -0.05028
O8 -0.00292 0.00043 -0.00578
O9 0.00045 0.00483 0.00395
O10 0.03160 0.01345 -0.00056
O11 0.00105 -0.00149 0.00074
O12 0.00173 0.00191 -0.00058
O13 -0.00232 0.00669 0.00340
O14 0.00384 0.00168 0.00217
O15 -0.00407 -0.00230 -0.00178
O16 -0.00005 0.00058 0.00013
O17 0.00143 0.00347 0.00049
O18 0.00765 0.00615 -0.01033
O19 -0.00124 0.00038 -0.00195
Se1 0.00923 -0.00709 -0.00143
Se2 0.01017 0.09381 0.12706
Se3 -0.00255 -0.00103 -0.00628
Ta1 0.00618 -0.00853 0.00062
Ta2 0.01763 0.02245 -0.02696
Ta3 -0.00244 -0.00860 0.00413
Ta4 -0.01586 -0.00015 -0.00755

O7 moved by -0.00668 -0.01343 -0.00002
O1 -0.00123 -0.00032 -0.00781
O2 -0.00177 0.00394 -0.00144
O3 -0.00682 0.00194 -0.00308
O4 0.00404 0.01016 0.00936
O5 0.00641 -0.00545 0.00907
O6 0.00478 0.01499 0.02552
O7 0.04884 0.10575 0.05055
O8 -0.00428 0.00394 -0.00705
O9 -0.00099 0.00115 0.00132
O10 -0.02900 -0.01326 0.00520
O11 -0.00073 -0.00026 -0.00112
O12 0.00200 0.00089 -0.00035
O13 -0.00324 0.00680 0.00483
O14 0.00205 -0.00002 0.00135
O15 -0.00338 -0.00282 0.00079
O16 -0.00459 -0.00228 0.00115
O17 -0.00115 -0.00153 0.00027
O18 -0.00721 -0.00460 0.00844
O19 0.00087 0.00050 0.00061
Se1 0.00820 -0.00990 -0.00483
Se2 -0.01093 -0.09424 -0.12884
Se3 0.00500 0.00079 0.00646
Ta1 -0.00069 0.00349 0.00237
Ta2 -0.02037 -0.02464 0.02647
Ta3 0.00124 0.00500 -0.00835
Ta4 0.01300 -0.00002 0.00912

O7 moved by 0.00029 0.00432 0.01436
O1 0.01599 0.00763 0.02829
O2 -0.02308 0.02685 0.01921
O3 0.00757 -0.00557 -0.00443
O4 -0.07244 0.02097 -0.01205
O5 0.01486 -0.02268 0.01449
O6 -0.00203 -0.06460 0.04686
O7 0.08109 -0.12356 -0.45703
O8 -0.00314 0.00080 -0.00830
O9 -0.00202 0.00276 0.00149
O10 -0.02575 -0.01561 -0.01879
O11 0.00554 -0.00727 0.00857
O12 0.00298 0.00218 -0.00038
O13 -0.00357 0.00664 0.01481
O14 0.00379 0.00129 0.00249
O15 -0.00502 -0.00345 0.00310
O16 -0.00277 -0.00018 0.00021
O17 0.00540 0.00938 -0.01259
O18 -0.03351 -0.01849 0.05790
O19 0.00835 0.00445 0.01036
Se1 0.01048 -0.00659 -0.01084
Se2 -0.00293 0.15736 0.34780
Se3 -0.01817 0.00143 -0.00801
Ta1 -0.00826 -0.01024 -0.00498
Ta2 0.01459 0.01143 -0.02192
Ta3 -0.00372 0.03700 -0.04777
Ta4 0.03581 -0.01190 0.05151

O7 moved by -0.00029 -0.00432 -0.01436
O1 -0.01842 -0.01003 -0.02853
O2 0.01692 -0.02276 -0.01671
O3 -0.00842 0.00369 0.00443
O4 0.07707 -0.02201 0.01419
O5 -0.01398 0.02653 -0.01246
O6 0.00200 0.06958 -0.05045
O7 -0.08731 0.13824 0.49366
O8 -0.00387 0.00360 -0.00442
O9 0.00151 0.00325 0.00393
O10 0.02961 0.01627 0.02292
O11 -0.00524 0.00555 -0.00902
O12 0.00069 0.00054 -0.00053
O13 -0.00201 0.00688 -0.00650
O14 0.00209 0.00037 0.00097
O15 -0.00254 -0.00170 -0.00400
O16 -0.00194 -0.00154 0.00109
O17 -0.00500 -0.00742 0.01321
O18 0.03367 0.01996 -0.05908
O19 -0.00874 -0.00359 -0.01173
Se1 0.00692 -0.01038 0.00443
Se2 0.00810 -0.17413 -0.38869
Se3 0.02049 -0.00151 0.00869
Ta1 0.01376 0.00495 0.00814
Ta2 -0.01892 -0.01521 0.02365
Ta3 0.00289 -0.04075 0.04339
Ta4 -0.03929 0.01165 -0.05056

O8 moved by 0.01500 0.00000 0.00001
O1 -0.00024 -0.00153 -0.00054
O2 -0.00286 0.00353 0.00339
O3 0.00430 -0.00265 -0.01118
O4 0.04411 0.00769 0.00738
O5 0.00152 0.00119 0.00135
O6 0.00105 0.00160 -0.00106
O7 0.00805 -0.00355 0.00214
O8 -0.12934 -0.00039 -0.05850
O9 -0.00386 0.00186 0.00468
O10 -0.00071 -0.00493 0.00683
O11 -0.00029 0.00065 -0.00302
O12 0.00152 0.00099 -0.00045
O13 -0.01629 0.01701 -0.00458
O14 0.00224 0.00040 0.00096
O15 -0.01527 0.02123 -0.02350
O16 -0.00166 -0.00056 0.00041
O17 0.00837 0.00668 -0.00501
O18 0.00134 0.00027 -0.00020
O19 -0.00107 -0.00013 -0.00195
Se1 0.10488 -0.08997 0.09483
Se2 -0.02325 0.00670 0.00143
Se3 0.00090 0.00364 0.00387
Ta1 0.00254 -0.00527 0.00315
Ta2 -0.00295 0.00085 -0.00790
Ta3 -0.00750 -0.00413 0.00293
Ta4 0.02448 0.03879 -0.01544

O8 moved by -0.01500 0.00000 -0.00001
O1 -0.00257 -0.00120 -0.00045
O2 -0.00280 0.00003 -0.00114
O3 -0.00506 0.00082 0.01150
O4 -0.04107 -0.00881 -0.00559
O5 -0.00081 0.00294 0.00077
O6 -0.00114 0.00294 -0.00174
O7 -0.00786 0.00285 -0.00023
O8 0.12087 0.00557 0.04552
O9 0.00334 0.00430 0.00072
O10 0.00415 0.00541 -0.00228
O11 0.00063 -0.00241 0.00265
O12 0.00212 0.00174 -0.00046
O13 0.01062 -0.00368 0.01309
O14 0.00368 0.00127 0.00256
O15 0.00792 -0.02604 0.02259
O16 -0.00303 -0.00118 0.00088
O17 -0.00798 -0.00472 0.00571
O18 -0.00094 0.00128 -0.00177
O19 0.00066 0.00100 0.00058
Se1 -0.08598 0.07364 -0.10201
Se2 0.02120 -0.00910 -0.00299
Se3 0.00145 -0.00389 -0.00360
Ta1 0.00301 0.00024 -0.00020
Ta2 0.00062 -0.00315 0.00574
Ta3 0.00648 0.00032 -0.00714
Ta4 -0.02749 -0.04015 0.01731

O8 moved by 0.00668 0.01343 0.00002
O1 -0.00190 -0.00265 -0.00239
O2 -0.00037 0.00030 -0.00154
O3 0.00627 -0.00917 -0.01447
O4 0.04196 -0.00027 0.00929
O5 0.00025 0.00307 -0.00275
O6 0.00154 -0.00447 0.00177
O7 0.00445 -0.00396 0.00068
O8 -0.05966 -0.24291 0.14144
O9 0.00184 0.04168 0.03008
O10 -0.01862 0.00278 -0.02420
O11 -0.00068 0.00266 -0.00689
O12 0.00375 0.00211 -0.00082
O13 0.01066 -0.00951 -0.02739
O14 0.00080 -0.00080 -0.00111
O15 0.03820 0.04728 -0.03975
O16 -0.00397 -0.00073 0.00122
O17 0.03962 0.03821 -0.04051
O18 0.00492 0.00419 -0.00916
O19 0.00174 0.00068 -0.00659
Se1 -0.02157 0.08408 -0.06337
Se2 -0.01540 0.01453 -0.00287
Se3 0.00446 0.00702 0.01050
Ta1 -0.00910 -0.01394 0.04260
Ta2 0.00672 0.00867 0.01168
Ta3 -0.04131 -0.02290 0.00254
Ta4 0.00542 0.05406 -0.00798

O8 moved by -0.00668 -0.01343 -0.00002
O1 -0.00089 -0.00006 0.00142
O2 -0.00532 0.00322 0.00381
O3 -0.00708 0.00755 0.01479
O4 -0.03929 -0.00034 -0.00773
O5 0.00044 0.00107 0.00496
O6 -0.00165 0.00876 -0.00446
O7 -0.00453 0.00335 0.00095
O8 0.05750 0.25267 -0.15414
O9 -0.00228 -0.03694 -0.02571
O10 0.02278 -0.00226 0.02953
O11 0.00099 -0.00438 0.00650
O12 -0.00013 0.00058 -0.00009
O13 -0.01647 0.02299 0.03687
O14 0.00515 0.00252 0.00469
O15 -0.04597 -0.05117 0.03756
O16 -0.00070 -0.00097 0.00005
O17 -0.04055 -0.03753 0.04238
O18 -0.00446 -0.00265 0.00723
O19 -0.00225 0.00010 0.00529
Se1 0.03785 -0.09884 0.05295
Se2 0.01387 -0.01683 0.00138
Se3 -0.00211 -0.00735 -0.01031
Ta1 0.01504 0.00924 -0.04075
Ta2 -0.00937 -0.01132 -0.01391
Ta3 0.04060 0.01971 -0.00643
Ta4 -0.01113 -0.06113 0.01323

O8 moved by 0.00029 0.00432 0.01436
O1 -0.00238 0.00000 0.00155
O2 -0.00307 0.00543 0.00634
O3 -0.01221 0.00249 0.02093
O4 0.00562 -0.00018 -0.00444
O5 0.00196 -0.00098 0.00402
O6 -0.00128 0.00434 -0.00257
O7 0.00430 -0.00234 -0.00107
O8 -0.05541 0.10175 -0.23232
O9 0.00214 0.00771 -0.00735
O10 0.01122 -0.00895 0.01835
O11 0.00229 -0.00262 0.00551
O12 0.00269 0.00160 -0.00050
O13 -0.00486 -0.00418 0.06451
O14 0.00571 0.00374 0.00549
O15 -0.02382 -0.01470 0.00090
O16 -0.00288 -0.00162 -0.00026
O17 -0.01187 -0.00963 0.02005
O18 -0.00372 -0.00127 0.00518
O19 -0.00195 -0.00106 0.00200
Se1 0.06597 -0.09028 0.14739
Se2 -0.00309 0.00064 0.00652
Se3 0.00071 -0.01028 -0.01417
Ta1 0.01101 0.00206 -0.02879
Ta2 -0.00718 -0.00251 -0.01219
Ta3 0.01219 0.00353 -0.01026
Ta4 0.00794 0.01729 0.00520

O8 moved by -0.00029 -0.00432 -0.01436
O1 -0.00049 -0.00273 -0.00254
O2 -0.00252 -0.00196 -0.00408
O3 0.01121 -0.00434 -0.02044
O4 -0.00166 -0.00051 0.00633
O5 -0.00133 0.00520 -0.00195
O6 0.00116 -0.00008 -0.00008
O7 -0.00428 0.00167 0.00261
O8 0.05063 -0.10557 0.22701
O9 -0.00260 -0.00170 0.01274
O10 -0.00774 0.00928 -0.01374
O11 -0.00194 0.00083 -0.00583
O12 0.00099 0.00114 -0.00041
O13 -0.00081 0.01817 -0.05856
O14 0.00016 -0.00209 -0.00198
O15 0.01648 0.00967 -0.00181
O16 -0.00184 -0.00010 0.00156
O17 0.01258 0.01191 -0.01959
O18 0.00415 0.00282 -0.00715
O19 0.00165 0.00201 -0.00331
Se1 -0.05137 0.08032 -0.15931
Se2 0.00125 -0.00270 -0.00799
Se3 0.00170 0.01001 0.01437
Ta1 -0.00573 -0.00731 0.03214
Ta2 0.00484 0.00021 0.01028
Ta3 -0.01338 -0.00718 0.00591
Ta4 -0.01107 -0.01695 -0.00417

O9 moved by 0.01500 0.00000 0.00001
O1 0.00053 -0.00140 -0.00080
O2 -0.00368 0.00418 0.00022
O3 0.00296 -0.00695 -0.00544
O4 0.02731 -0.01293 0.00414
O5 0.00253 0.00079 0.00071
O6 -0.00094 -0.00750 -0.00014
O7 0.00261 -0.00083 -0.00090
O8 -0.00722 0.00622 -0.00510
O9 -0.12408 0.04435 0.05710
O10 -0.01135 0.00542 0.00374
O11 0.00265 -0.00344 0.00664
O12 0.00765 -0.00175 0.00280
O13 -0.00206 0.00979 0.00428
O14 0.00331 -0.00040 0.00249
O15 0.01532 0.01146 0.00171
O16 -0.00246 -0.00220 0.00158
O17 0.00922 0.00627 -0.01693
O18 0.00082 -0.00353 -0.01643
O19 -0.00082 -0.00306 -0.00458
Se1 0.00269 -0.01139 -0.00035
Se2 -0.01551 0.00147 -0.00620
Se3 -0.00085 0.00451 0.00186
Ta1 0.00096 -0.00460 0.00855
Ta2 -0.00418 -0.00382 0.00639
Ta3 0.02750 0.03385 0.03865
Ta4 0.06714 -0.06450 -0.08396

O9 moved by -0.01500 0.00000 -0.00001
O1 -0.00334 -0.00133 -0.00020
O2 -0.00195 -0.00065 0.00200
O3 -0.00364 0.00494 0.00544
O4 -0.02391 0.01250 -0.00225
O5 -0.00182 0.00335 0.00141
O6 0.00075 0.01201 -0.00261
O7 -0.00269 0.00020 0.00259
O8 -0.00002 -0.00196 -0.00773
O9 0.12205 -0.03922 -0.05330
O10 0.01488 -0.00489 0.00090
O11 -0.00232 0.00169 -0.00712
O12 -0.00392 0.00436 -0.00361
O13 -0.00348 0.00368 0.00388
O14 0.00260 0.00206 0.00102
O15 -0.02308 -0.01690 -0.00282
O16 -0.00209 0.00044 -0.00022
O17 -0.00889 -0.00432 0.01790
O18 -0.00046 0.00506 0.01436
O19 0.00076 0.00423 0.00357
Se1 0.01464 -0.00562 -0.00588
Se2 0.01373 -0.00375 0.00472
Se3 0.00325 -0.00469 -0.00159
Ta1 0.00435 -0.00056 -0.00557
Ta2 0.00176 0.00145 -0.00847
Ta3 -0.02805 -0.03722 -0.04241
Ta4 -0.06910 0.06513 0.08602

O9 moved by 0.00668 0.01343 0.00002
O1 -0.00127 -0.00002 0.00213
O2 -0.00321 0.00400 0.00400
O3 -0.00709 0.01232 0.01767
O4 -0.02124 0.00632 -0.00816
O5 0.00226 0.00041 0.00405
O6 -0.00456 0.04102 -0.00895
O7 0.00002 0.00187 -0.00088
O8 -0.00630 0.04412 -0.01331
O9 -0.01656 -0.17905 -0.14166
O10 0.02467 0.01108 0.02892
O11 0.00609 -0.01033 0.00958
O12 0.00224 0.00318 -0.00162
O13 0.00104 0.01328 0.00105
O14 0.00513 0.00323 0.00384
O15 0.03815 0.02013 -0.00245
O16 -0.00370 -0.00190 0.00116
O17 -0.01044 -0.02220 0.01020
O18 -0.01805 -0.00814 0.01745
O19 0.03277 0.02980 0.03713
Se1 0.00247 -0.03357 0.01583
Se2 0.00315 -0.02069 0.01217
Se3 -0.00007 -0.00129 -0.01383
Ta1 -0.00935 -0.00936 -0.01857
Ta2 -0.00944 -0.00736 -0.02437
Ta3 -0.00234 0.03666 0.02188
Ta4 -0.00435 0.06650 0.04678

O9 moved by -0.00668 -0.01343 -0.00002
O1 -0.00153 -0.00272 -0.00315
O2 -0.00242 -0.00053 -0.00183
O3 0.00643 -0.01429 -0.01766
O4 0.02539 -0.00728 0.01008
O5 -0.00160 0.00378 -0.00200
O6 0.00462 -0.03752 0.00634
O7 -0.00003 -0.00252 0.00253
O8 -0.00094 -0.03929 0.00069
O9 0.01814 0.18733 0.14927
O10 -0.02146 -0.01060 -0.02446
O11 -0.00575 0.00862 -0.00991
O12 0.00138 -0.00041 0.00068
O13 -0.00660 0.00013 0.00703
O14 0.00075 -0.00157 -0.00034
O15 -0.04644 -0.02562 0.00138
O16 -0.00099 0.00016 0.00015
O17 0.01093 0.02411 -0.00974
O18 0.01880 0.00987 -0.01963
O19 -0.03348 -0.02931 -0.03890
Se1 0.01491 0.01667 -0.02206
Se2 -0.00512 0.01880 -0.01392
Se3 0.00248 0.00114 0.01423
Ta1 0.01492 0.00430 0.02197
Ta2 0.00706 0.00504 0.02263
Ta3 0.00093 -0.04239 -0.03012
Ta4 -0.00033 -0.06591 -0.04326

O9 moved by 0.00029 0.00432 0.01436
O1 0.00084 0.00020 0.00663
O2 -0.00248 0.00082 0.00834
O3 -0.01637 0.03026 0.04469
O4 -0.03798 0.01342 -0.01901
O5 -0.00035 0.00222 0.00870
O6 -0.00585 0.05049 -0.02117
O7 0.00000 0.00171 -0.00126
O8 -0.00204 0.04389 -0.02778
O9 0.06779 -0.24618 -0.36355
O10 0.05172 0.02177 0.05283
O11 0.02257 -0.02265 0.03542
O12 0.00568 -0.00154 0.00152
O13 0.00231 0.00870 0.00380
O14 0.00576 0.00356 0.00696
O15 0.03495 0.01640 -0.01025
O16 -0.00232 -0.00030 0.00050
O17 -0.04148 -0.03478 0.05858
O18 -0.03441 -0.00419 0.05244
O19 0.05728 0.04923 0.06950
Se1 0.00284 -0.03132 0.02081
Se2 0.01189 -0.02598 0.01939
Se3 -0.00335 0.00303 -0.03632
Ta1 -0.01043 -0.00827 -0.05460
Ta2 -0.01337 -0.01177 -0.05509
Ta3 -0.02836 0.01063 0.01665
Ta4 -0.06480 0.13066 0.18234

O9 moved by -0.00029 -0.00432 -0.01436
O1 -0.00373 -0.00289 -0.00762
O2 -0.00317 0.00265 -0.00617
O3 0.01546 -0.03179 -0.04421
O4 0.04211 -0.01448 0.02062
O5 0.00097 0.00200 -0.00665
O6 0.00589 -0.04692 0.01917
O7 0.00008 -0.00236 0.00263
O8 -0.00503 -0.03969 0.01461
O9 -0.05750 0.24548 0.36039
O10 -0.04808 -0.02123 -0.04819
O11 -0.02251 0.02121 -0.03604
O12 -0.00202 0.00427 -0.00244
O13 -0.00798 0.00472 0.00479
O14 0.00012 -0.00184 -0.00345
O15 -0.04249 -0.02133 0.00962
O16 -0.00241 -0.00144 0.00079
O17 0.04153 0.03617 -0.05782
O18 0.03567 0.00586 -0.05539
O19 -0.05869 -0.04940 -0.07239
Se1 0.01461 0.01441 -0.02723
Se2 -0.01378 0.02422 -0.02108
Se3 0.00569 -0.00333 0.03666
Ta1 0.01645 0.00353 0.05764
Ta2 0.01083 0.00928 0.05380
Ta3 0.02553 -0.02199 -0.02988
Ta4 0.05246 -0.11509 -0.16212

O10 moved by 0.01500 0.00000 0.00001
O1 0.03198 0.00989 0.00001
O2 -0.02168 0.03763 0.00106
O3 0.02848 -0.02985 -0.02019
O4 0.05630 -0.02097 0.01698
O5 0.04096 -0.02554 0.01186
O6 0.00179 0.00091 -0.00014
O7 0.03122 0.01821 -0.03432
O8 -0.00595 -0.01976 0.01023
O9 -0.01313 0.03492 0.04501
O10 -0.28998 -0.07883 -0.16654
O11 0.00291 -0.00442 0.00202
O12 0.00423 0.00182 -0.00076
O13 -0.00399 0.00775 0.01157
O14 0.00626 -0.00087 0.00048
O15 -0.00832 -0.00404 0.00279
O16 -0.00135 -0.00518 -0.00096
O17 0.04283 0.03318 -0.03271
O18 -0.02850 -0.00860 0.03945
O19 0.00433 0.00326 0.00139
Se1 0.00868 -0.00219 -0.01467
Se2 -0.02469 0.01109 0.02483
Se3 -0.01935 0.01880 0.02000
Ta1 -0.02423 -0.00920 0.02262
Ta2 0.08342 0.03761 0.05181
Ta3 0.01819 -0.01098 -0.04044
Ta4 0.07964 0.00537 0.04863

O10 moved by -0.01500 0.00000 -0.00001
O1 -0.03481 -0.01259 -0.00097
O2 0.01577 -0.03436 0.00093
O3 -0.02962 0.02845 0.02061
O4 -0.05317 0.02042 -0.01540
O5 -0.03999 0.02964 -0.00954
O6 -0.00193 0.00342 -0.00258
O7 -0.03113 -0.01852 0.03585
O8 -0.00106 0.02409 -0.02288
O9 0.01313 -0.02958 -0.04037
O10 0.29748 0.07421 0.17325
O11 -0.00258 0.00269 -0.00244
O12 -0.00063 0.00086 -0.00015
O13 -0.00160 0.00576 -0.00327
O14 -0.00038 0.00259 0.00302
O15 0.00080 -0.00110 -0.00380
O16 -0.00327 0.00344 0.00221
O17 -0.04323 -0.03190 0.03394
O18 0.02874 0.00999 -0.04170
O19 -0.00464 -0.00240 -0.00281
Se1 0.00886 -0.01488 0.00841
Se2 0.02313 -0.01325 -0.02649
Se3 0.02172 -0.01911 -0.01976
Ta1 0.02976 0.00440 -0.01997
Ta2 -0.07988 -0.03416 -0.04729
Ta3 -0.01940 0.00756 0.03673
Ta4 -0.09202 -0.00565 -0.05552

O10 moved by 0.00668 0.01343 0.00002
O1 0.02764 0.01119 0.00141
O2 -0.01544 0.04782 0.00891
O3 0.00750 -0.01344 -0.00963
O4 0.04487 -0.01677 0.01331
O5 0.02612 -0.02536 0.00283
O6 0.00149 0.00097 -0.00027
O7 0.03073 0.01311 -0.03187
O8 -0.00929 -0.00291 -0.00879
O9 -0.00151 0.02590 0.03909
O10 -0.20153 -0.17970 -0.13752
O11 0.00310 -0.00386 0.00294
O12 -0.00124 0.00410 0.00228
O13 -0.00334 0.00765 0.00762
O14 0.00488 0.00365 0.00009
O15 -0.00547 -0.00271 0.00211
O16 -0.00135 0.00071 0.00108
O17 0.04065 0.02539 -0.02524
O18 -0.02318 -0.01098 0.03382
O19 0.00457 0.00325 0.00050
Se1 0.00753 -0.00699 -0.01058
Se2 -0.01790 0.01185 0.02107
Se3 -0.01532 0.00644 0.00921
Ta1 -0.01627 -0.02006 0.02232
Ta2 0.10519 0.10225 0.09028
Ta3 0.01265 -0.00783 -0.03427
Ta4 -0.00503 0.02634 -0.00069

O10 moved by -0.00668 -0.01343 -0.00002
O1 -0.03021 -0.01374 -0.00240
O2 0.00957 -0.04360 -0.00651
O3 -0.00791 0.01134 0.00966
O4 -0.04104 0.01593 -0.01151
O5 -0.02528 0.02913 -0.00082
O6 -0.00160 0.00331 -0.00241
O7 -0.03017 -0.01352 0.03301
O8 0.00212 0.00702 -0.00381
O9 0.00095 -0.01993 -0.03391
O10 0.19748 0.17416 0.13498
O11 -0.00276 0.00210 -0.00334
O12 0.00490 -0.00148 -0.00322
O13 -0.00227 0.00588 0.00078
O14 0.00099 -0.00201 0.00340
O15 -0.00209 -0.00244 -0.00307
O16 -0.00328 -0.00238 0.00020
O17 -0.04079 -0.02357 0.02594
O18 0.02321 0.01224 -0.03562
O19 -0.00489 -0.00232 -0.00182
Se1 0.00996 -0.00997 0.00417
Se2 0.01606 -0.01383 -0.02253
Se3 0.01758 -0.00650 -0.00868
Ta1 0.02180 0.01483 -0.01949
Ta2 -0.09879 -0.09876 -0.08350
Ta3 -0.01368 0.00421 0.02997
Ta4 0.00017 -0.02609 0.00055

O10 moved by 0.00029 0.00432 0.01436
O1 0.03384 0.01338 0.00424
O2 -0.01578 0.04755 0.00475
O3 0.00219 -0.00828 -0.01335
O4 0.04675 -0.01814 0.01605
O5 0.03190 -0.02512 0.00327
O6 0.00220 -0.00640 0.00538
O7 0.00670 -0.00197 -0.02497
O8 -0.00077 -0.02752 0.01602
O9 0.00219 0.03401 0.05091
O10 -0.19014 -0.11482 -0.23355
O11 0.00410 -0.00551 0.00570
O12 -0.00103 0.00320 0.00239
O13 -0.00619 0.00926 0.01549
O14 0.00734 0.00284 0.00058
O15 -0.01171 -0.00464 0.00449
O16 -0.00215 0.00268 0.00164
O17 0.03154 0.02750 -0.03564
O18 -0.02290 -0.00548 0.05878
O19 0.00309 0.00293 0.00510
Se1 0.01364 -0.00386 -0.01887
Se2 -0.01315 0.01288 0.00873
Se3 -0.01753 0.00796 0.00805
Ta1 -0.01535 -0.01530 0.01758
Ta2 0.07056 0.06497 0.09966
Ta3 0.02249 -0.00496 -0.05781
Ta4 0.01820 0.01286 0.05540

O10 moved by -0.00029 -0.00432 -0.01436
O1 -0.03629 -0.01585 -0.00513
O2 0.00995 -0.04364 -0.00262
O3 -0.00260 0.00616 0.01334
O4 -0.04339 0.01755 -0.01445
O5 -0.03111 0.02903 -0.00126
O6 -0.00233 0.01059 -0.00798
O7 -0.00713 0.00109 0.02683
O8 -0.00639 0.03204 -0.02877
O9 -0.00298 -0.02837 -0.04621
O10 0.19061 0.10921 0.23548
O11 -0.00379 0.00379 -0.00618
O12 0.00467 -0.00059 -0.00332
O13 0.00063 0.00422 -0.00724
O14 -0.00147 -0.00115 0.00287
O15 0.00415 -0.00052 -0.00544
O16 -0.00246 -0.00441 -0.00036
O17 -0.03124 -0.02576 0.03673
O18 0.02320 0.00699 -0.05983
O19 -0.00345 -0.00206 -0.00656
Se1 0.00378 -0.01305 0.01256
Se2 0.01150 -0.01505 -0.01066
Se3 0.01980 -0.00806 -0.00735
Ta1 0.02089 0.01014 -0.01457
Ta2 -0.06423 -0.06094 -0.09610
Ta3 -0.02328 0.00161 0.05380
Ta4 -0.02699 -0.01294 -0.05758

O11 moved by 0.01500 0.00000 0.00001
O1 0.03195 -0.00415 0.03216
O2 0.00482 0.00215 -0.00090
O3 -0.01087 0.00736 0.00975
O4 0.00415 -0.00259 0.00071
O5 0.00309 0.00300 0.00066
O6 0.00394 -0.02307 0.01353
O7 -0.00012 0.00072 0.00611
O8 -0.00406 0.00150 -0.00399
O9 0.00224 0.00838 0.02472
O10 0.00441 0.00216 0.00571
O11 -0.16276 0.11283 -0.16687
O12 0.00142 0.00116 -0.00067
O13 -0.00248 0.01200 0.00370
O14 -0.01097 -0.00833 0.00690
O15 -0.01051 -0.00022 -0.00232
O16 -0.00203 -0.00074 0.00100
O17 -0.00113 0.00051 0.00167
O18 0.03302 -0.00735 -0.01620
O19 -0.01015 -0.01017 -0.01025
Se1 0.00934 -0.00773 -0.00425
Se2 0.00040 0.00720 -0.00598
Se3 0.10492 -0.05273 0.10726
Ta1 0.01479 0.00292 0.00874
Ta2 -0.02980 -0.02185 0.00514
Ta3 0.02171 -0.01230 -0.00113
Ta4 0.00471 -0.01067 -0.01519

O11 moved by -0.01500 0.00000 -0.00001
O1 -0.03627 0.00188 -0.03426
O2 -0.01050 0.00143 0.00308
O3 0.01018 -0.00914 -0.00936
O4 -0.00033 0.00183 0.00116
O5 -0.00234 0.00102 0.00140
O6 -0.00393 0.02713 -0.01605
O7 0.00012 -0.00137 -0.00453
O8 -0.00314 0.00292 -0.00886
O9 -0.00272 -0.00233 -0.01908
O10 -0.00108 -0.00166 -0.00128
O11 0.16302 -0.11565 0.17087
O12 0.00224 0.00155 -0.00023
O13 -0.00308 0.00156 0.00454
O14 0.01707 0.01001 -0.00335
O15 0.00313 -0.00475 0.00123
O16 -0.00266 -0.00099 0.00031
O17 0.00143 0.00143 -0.00092
O18 -0.03177 0.00858 0.01395
O19 0.00965 0.01122 0.00886
Se1 0.00799 -0.00929 -0.00199
Se2 -0.00225 -0.00931 0.00443
Se3 -0.10270 0.05467 -0.11153
Ta1 -0.00925 -0.00791 -0.00576
Ta2 0.02753 0.01958 -0.00672
Ta3 -0.02258 0.00721 -0.00218
Ta4 -0.00773 0.01040 0.01630

O11 moved by 0.00668 0.01343 0.00002
O1 -0.01041 -0.01270 0.00138
O2 0.00226 0.00314 -0.00041
O3 -0.00001 -0.01198 -0.00170
O4 -0.00081 0.00079 0.00107
O5 0.00291 0.00565 0.00240
O6 -0.00255 0.01991 -0.01174
O7 0.00010 -0.00055 -0.00258
O8 -0.00245 0.00468 -0.00779
O9 -0.00143 -0.00286 -0.00546
O10 -0.00024 -0.00026 -0.00003
O11 0.02848 -0.14663 0.07448
O12 0.00294 0.00204 -0.00035
O13 0.00423 0.02024 0.01000
O14 0.00195 0.02003 -0.02691
O15 0.01005 0.01460 -0.01320
O16 -0.00329 -0.00121 -0.00004
O17 0.00214 0.00214 -0.00071
O18 -0.00623 -0.00370 0.00470
O19 0.00816 0.03477 0.01473
Se1 0.00108 -0.01919 -0.00944
Se2 -0.00037 -0.00563 0.00408
Se3 0.01012 0.06222 -0.02470
Ta1 -0.03024 -0.02135 -0.00591
Ta2 0.00077 0.00243 -0.00127
Ta3 -0.01352 0.03020 -0.00907
Ta4 -0.00363 0.00322 0.00848

O11 moved by -0.00668 -0.01343 -0.00002
O1 0.00768 0.00997 -0.00228
O2 -0.00776 0.00023 0.00257
O3 -0.00079 0.01026 0.00205
O4 0.00456 -0.00154 0.00079
O5 -0.00235 -0.00139 -0.00031
O6 0.00244 -0.01581 0.00917
O7 -0.00013 -0.00010 0.00425
O8 -0.00478 -0.00036 -0.00499
O9 0.00093 0.00898 0.01089
O10 0.00368 0.00082 0.00458
O11 -0.03046 0.14668 -0.07727
O12 0.00073 0.00068 -0.00055
O13 -0.00960 -0.00641 -0.00169
O14 0.00384 -0.01752 0.02964
O15 -0.01762 -0.01993 0.01256
O16 -0.00140 -0.00052 0.00134
O17 -0.00181 -0.00018 0.00141
O18 0.00656 0.00540 -0.00670
O19 -0.00859 -0.03480 -0.01648
Se1 0.01638 0.00222 0.00315
Se2 -0.00145 0.00352 -0.00564
Se3 -0.00715 -0.06356 0.02683
Ta1 0.03594 0.01637 0.00911
Ta2 -0.00323 -0.00485 -0.00083
Ta3 0.01383 -0.03465 0.00586
Ta4 0.00055 -0.00351 -0.00743

O11 moved by 0.00029 0.00432 0.01436
O1 0.01049 -0.00245 -0.00124
O2 -0.00287 0.00186 0.00120
O3 -0.00065 0.00606 0.03060
O4 0.00476 0.00088 0.01197
O5 0.00124 0.00077 -0.00013
O6 0.00180 -0.01510 0.01074
O7 -0.00003 0.00047 0.00755
O8 -0.00587 -0.00272 0.00026
O9 0.00570 0.00742 0.03075
O10 0.00290 0.00214 0.00629
O11 -0.12632 0.09417 -0.32317
O12 0.00132 0.00107 -0.00069
O13 0.00065 0.01176 -0.00177
O14 -0.00021 -0.00876 0.00142
O15 -0.01667 -0.01807 0.00793
O16 -0.00200 -0.00053 0.00098
O17 -0.00186 0.00083 0.00427
O18 0.00929 0.00250 -0.01471
O19 -0.00354 0.00954 -0.00891
Se1 0.01532 -0.00172 -0.00492
Se2 0.00167 0.00233 -0.00900
Se3 0.10754 -0.08391 0.27499
Ta1 0.00879 0.00031 0.00934
Ta2 -0.01160 -0.01023 0.00061
Ta3 -0.00904 0.01989 -0.00189
Ta4 0.00923 -0.01847 -0.03246

O11 moved by -0.00029 -0.00432 -0.01436
O1 -0.01387 -0.00019 0.00030
O2 -0.00276 0.00168 0.00104
O3 -0.00028 -0.00814 -0.03245
O4 -0.00113 -0.00159 -0.01011
O5 -0.00059 0.00343 0.00226
O6 -0.00196 0.01965 -0.01345
O7 -0.00005 -0.00113 -0.00592
O8 -0.00130 0.00711 -0.01318
O9 -0.00608 -0.00165 -0.02546
O10 0.00058 -0.00162 -0.00177
O11 0.13750 -0.10721 0.34175
O12 0.00234 0.00164 -0.00020
O13 -0.00614 0.00176 0.00992
O14 0.00626 0.01098 0.00204
O15 0.00914 0.01288 -0.00896
O16 -0.00269 -0.00120 0.00032
O17 0.00216 0.00101 -0.00348
O18 -0.00911 -0.00084 0.01278
O19 0.00328 -0.00838 0.00778
Se1 0.00207 -0.01537 -0.00121
Se2 -0.00340 -0.00451 0.00761
Se3 -0.11496 0.09393 -0.29235
Ta1 -0.00358 -0.00551 -0.00654
Ta2 0.00939 0.00799 -0.00275
Ta3 0.00796 -0.02369 -0.00228
Ta4 -0.01274 0.01898 0.03436

O12 moved by 0.01500 0.00000 0.00001
O1 -0.00075 -0.00121 -0.00008
O2 -0.00359 0.00164 0.00112
O3 0.00031 -0.00085 0.00150
O4 0.00369 -0.00055 0.00123
O5 0.00005 0.00180 0.00172
O6 -0.00007 0.00460 -0.00166
O7 -0.00020 -0.00036 0.00203
O8 -0.00389 0.00449 -0.00622
O9 0.00554 0.00057 0.00721
O10 0.00412 -0.00435 0.00063
O11 -0.00023 0.00054 -0.00112
O12 -0.75486 -0.53252 0.13677
O13 -0.00494 0.00765 0.00633
O14 0.00571 0.00354 0.00235
O15 -0.00461 -0.00346 -0.00117
O16 0.73565 0.54042 -0.13963
O17 0.00098 0.00153 0.00161
O18 0.00074 0.00094 -0.00118
O19 -0.00085 0.00014 -0.00121
Se1 0.01572 -0.01262 -0.00939
Se2 -0.00034 0.00077 -0.00052
Se3 -0.00135 -0.00408 -0.00003
Ta1 0.00633 0.00027 0.00120
Ta2 0.00126 0.00060 -0.00199
Ta3 0.00089 -0.00456 0.00159
Ta4 -0.00531 -0.00494 -0.00106

O12 moved by -0.01500 0.00000 -0.00001
O1 -0.00210 -0.00154 -0.00091
O2 -0.00204 0.00186 0.00109
O3 -0.00108 -0.00103 -0.00120
O4 0.00009 -0.00021 0.00062
O5 0.00061 0.00240 0.00042
O6 0.00000 -0.00014 -0.00106
O7 0.00015 -0.00024 -0.00041
O8 -0.00329 -0.00015 -0.00662
O9 -0.00603 0.00538 -0.00205
O10 -0.00074 0.00493 0.00389
O11 0.00060 -0.00234 0.00080
O12 0.71009 0.48483 -0.12413
O13 -0.00062 0.00586 0.00192
O14 0.00026 -0.00182 0.00124
O15 -0.00273 -0.00166 0.00015
O16 -0.69192 -0.49183 0.12739
O17 -0.00059 0.00040 -0.00092
O18 -0.00033 0.00061 -0.00079
O19 0.00051 0.00077 -0.00010
Se1 0.00163 -0.00434 0.00320
Se2 -0.00152 -0.00325 -0.00090
Se3 0.00376 0.00392 0.00004
Ta1 -0.00098 -0.00537 0.00179
Ta2 -0.00359 -0.00297 -0.00002
Ta3 -0.00211 0.00084 -0.00601
Ta4 0.00201 0.00509 0.00259

O12 moved by 0.00668 0.01343 0.00002
O1 -0.00091 -0.00130 0.00010
O2 -0.00345 0.00175 0.00143
O3 -0.00015 0.00119 -0.00021
O4 0.00394 -0.00037 0.00113
O5 -0.00021 0.00185 0.00169
O6 0.00121 0.00581 -0.00064
O7 0.00002 0.00011 0.00199
O8 -0.00407 0.00412 -0.00638
O9 -0.00043 0.00505 0.00106
O10 0.00327 0.00085 0.00254
O11 -0.00019 0.00053 -0.00112
O12 -0.81718 -0.58976 0.15670
O13 -0.00550 0.00776 0.00675
O14 0.00491 0.00289 -0.00165
O15 -0.00474 -0.00379 -0.00194
O16 0.81124 0.57928 -0.15489
O17 0.00180 0.00196 0.00134
O18 0.00084 0.00093 -0.00103
O19 -0.00082 0.00012 -0.00119
Se1 0.01381 -0.00866 -0.00281
Se2 0.00013 -0.00050 0.00041
Se3 -0.00168 -0.00320 -0.00140
Ta1 0.00599 -0.00022 -0.00054
Ta2 0.00145 0.00150 -0.00174
Ta3 -0.00035 -0.00476 0.00084
Ta4 -0.00891 -0.00314 -0.00044

O12 moved by -0.00668 -0.01343 -0.00002
O1 -0.00192 -0.00145 -0.00110
O2 -0.00216 0.00170 0.00078
O3 -0.00060 -0.00306 0.00044
O4 -0.00025 -0.00032 0.00069
O5 0.00086 0.00236 0.00042
O6 -0.00127 -0.00145 -0.00210
O7 -0.00009 -0.00073 -0.00036
O8 -0.00313 0.00020 -0.00645
O9 -0.00013 0.00089 0.00416
O10 0.00026 -0.00018 0.00201
O11 0.00053 -0.00229 0.00072
O12 0.74680 0.55338 -0.14117
O13 -0.00002 0.00572 0.00143
O14 0.00101 -0.00122 0.00508
O15 -0.00261 -0.00134 0.00088
O16 -0.74195 -0.54184 0.13983
O17 -0.00143 0.00003 -0.00060
O18 -0.00039 0.00062 -0.00098
O19 0.00048 0.00078 -0.00014
Se1 0.00348 -0.00814 -0.00321
Se2 -0.00199 -0.00205 -0.00189
Se3 0.00407 0.00306 0.00168
Ta1 -0.00059 -0.00493 0.00345
Ta2 -0.00386 -0.00380 -0.00020
Ta3 -0.00088 0.00123 -0.00501
Ta4 0.00578 0.00287 0.00165

O12 moved by 0.00029 0.00432 0.01436
O1 -0.00086 -0.00080 -0.00086
O2 -0.00309 0.00221 0.00114
O3 -0.00045 -0.00054 0.00073
O4 0.00201 -0.00045 0.00111
O5 -0.00010 0.00165 0.00073
O6 0.00347 0.00470 0.00262
O7 0.00000 -0.00028 0.00115
O8 -0.00371 0.00211 -0.00635
O9 0.00200 0.00120 0.00435
O10 0.00158 0.00417 0.00451
O11 -0.00011 -0.00039 -0.00068
O12 -0.02889 -0.01858 -0.02496
O13 -0.00312 0.00677 0.00418
O14 0.00856 0.00017 0.01431
O15 -0.00417 -0.00295 -0.00122
O16 0.01924 0.01191 -0.00414
O17 0.00020 0.00072 0.00104
O18 0.00032 0.00087 -0.00190
O19 -0.00038 0.00016 -0.00103
Se1 0.00532 -0.00348 0.00314
Se2 -0.00068 -0.00083 -0.00033
Se3 0.00154 -0.00287 0.00266
Ta1 0.00442 -0.00226 0.00179
Ta2 -0.00205 -0.00074 -0.00085
Ta3 0.00065 -0.00149 0.00026
Ta4 -0.00165 -0.00096 -0.00143

O12 moved by -0.00029 -0.00432 -0.01436
O1 -0.00195 -0.00191 -0.00016
O2 -0.00253 0.00127 0.00106
O3 -0.00034 -0.00121 -0.00048
O4 0.00173 -0.00028 0.00072
O5 0.00074 0.00253 0.00134
O6 -0.00376 -0.00053 -0.00545
O7 -0.00002 -0.00034 0.00048
O8 -0.00349 0.00221 -0.00647
O9 -0.00260 0.00478 0.00100
O10 0.00179 -0.00348 0.00007
O11 0.00044 -0.00137 0.00029
O12 0.04306 0.02937 0.02213
O13 -0.00234 0.00667 0.00391
O14 -0.00242 0.00141 -0.01016
O15 -0.00325 -0.00213 0.00027
O16 -0.03447 -0.02140 0.00675
O17 0.00010 0.00119 -0.00028
O18 0.00011 0.00069 -0.00010
O19 0.00002 0.00073 -0.00033
Se1 0.01206 -0.01363 -0.00949
Se2 -0.00115 -0.00140 -0.00120
Se3 0.00091 0.00248 -0.00228
Ta1 0.00111 -0.00284 0.00133
Ta2 -0.00038 -0.00159 -0.00113
Ta3 -0.00183 -0.00217 -0.00446
Ta4 -0.00147 0.00094 0.00260

O13 moved by 0.01500 0.00000 0.00001
O1 0.00053 -0.00086 -0.00089
O2 0.00008 -0.00862 -0.00757
O3 -0.00055 0.00146 -0.00022
O4 0.00472 0.00078 -0.00011
O5 -0.00136 0.00050 0.00546
O6 0.00217 0.00049 0.00136
O7 0.00072 -0.00018 -0.00004
O8 -0.01700 0.02397 -0.01486
O9 0.00043 0.00691 0.00686
O10 0.00052 0.00026 -0.00128
O11 0.00045 0.00667 0.00105
O12 -0.00033 -0.00061 -0.00022
O13 -0.10837 0.03329 0.09570
O14 0.00982 0.00719 0.01624
O15 -0.03287 0.00776 0.01824
O16 0.00036 -0.00098 -0.00157
O17 0.01124 0.00808 -0.01200
O18 0.00285 0.00077 0.00006
O19 0.03634 0.03817 -0.00721
Se1 0.10865 -0.08797 -0.08967
Se2 -0.00443 -0.00026 -0.00288
Se3 -0.00106 -0.00749 0.00210
Ta1 0.00746 -0.00617 0.00526
Ta2 -0.00626 0.00650 0.00280
Ta3 -0.00683 -0.01422 -0.02578
Ta4 -0.00724 -0.01542 0.00919

O13 moved by -0.01500 0.00000 -0.00001
O1 -0.00334 -0.00186 -0.00012
O2 -0.00569 0.01207 0.00971
O3 -0.00021 -0.00326 0.00044
O4 -0.00093 -0.00155 0.00201
O5 0.00210 0.00361 -0.00332
O6 -0.00228 0.00384 -0.00404
O7 -0.00077 -0.00047 0.00170
O8 0.00989 -0.01971 0.00193
O9 -0.00099 -0.00091 -0.00151
O10 0.00289 0.00027 0.00578
O11 -0.00015 -0.00847 -0.00147
O12 0.00400 0.00335 -0.00068
O13 0.10131 -0.02046 -0.08742
O14 -0.00385 -0.00552 -0.01291
O15 0.02552 -0.01273 -0.01928
O16 -0.00507 -0.00075 0.00289
O17 -0.01097 -0.00635 0.01303
O18 -0.00234 0.00080 -0.00210
O19 -0.03613 -0.03657 0.00551
Se1 -0.09019 0.07127 0.08404
Se2 0.00262 -0.00189 0.00130
Se3 0.00341 0.00713 -0.00183
Ta1 -0.00246 0.00106 -0.00228
Ta2 0.00382 -0.00876 -0.00475
Ta3 0.00579 0.01051 0.02142
Ta4 0.00405 0.01537 -0.00802

O13 moved by 0.00668 0.01343 0.00002
O1 0.00079 -0.00023 -0.00018
O2 -0.00660 0.00490 0.00872
O3 -0.00098 0.00185 0.00220
O4 0.00279 0.00003 0.00002
O5 -0.00497 0.00725 -0.00582
O6 0.00106 -0.00025 -0.00055
O7 0.00008 -0.00020 0.00031
O8 -0.00028 -0.00897 -0.01448
O9 0.00280 0.00995 0.00482
O10 0.00207 0.00071 0.00289
O11 0.00488 0.01333 0.00157
O12 0.00167 0.00110 -0.00051
O13 -0.02437 -0.18445 -0.07937
O14 0.01141 0.00375 0.01545
O15 0.00414 0.02299 0.01756
O16 -0.00200 -0.00089 0.00060
O17 0.00158 0.00479 0.00032
O18 0.00518 0.00432 -0.00324
O19 0.03201 0.02156 -0.01297
Se1 -0.02186 0.11859 0.10875
Se2 -0.00137 0.00163 -0.00058
Se3 -0.00407 -0.00828 -0.00423
Ta1 0.01715 0.02193 -0.03919
Ta2 0.00202 -0.01003 -0.00013
Ta3 -0.02209 -0.02089 -0.00366
Ta4 -0.00100 -0.00447 0.00173

O13 moved by -0.00668 -0.01343 -0.00002
O1 -0.00362 -0.00249 -0.00082
O2 0.00100 -0.00142 -0.00656
O3 0.00022 -0.00365 -0.00199
O4 0.00093 -0.00079 0.00186
O5 0.00560 -0.00309 0.00784
O6 -0.00118 0.00455 -0.00213
O7 -0.00013 -0.00045 0.00131
O8 -0.00681 0.01335 0.00158
O9 -0.00331 -0.00395 0.00061
O10 0.00133 -0.00017 0.00160
O11 -0.00475 -0.01542 -0.00209
O12 0.00199 0.00161 -0.00039
O13 0.02072 0.19677 0.08402
O14 -0.00551 -0.00195 -0.01203
O15 -0.01131 -0.02719 -0.01771
O16 -0.00268 -0.00083 0.00069
O17 -0.00145 -0.00305 0.00069
O18 -0.00467 -0.00275 0.00120
O19 -0.03157 -0.02040 0.01111
Se1 0.03677 -0.13480 -0.11113
Se2 -0.00038 -0.00378 -0.00094
Se3 0.00645 0.00794 0.00454
Ta1 -0.01176 -0.02738 0.04165
Ta2 -0.00441 0.00771 -0.00181
Ta3 0.02074 0.01729 -0.00048
Ta4 -0.00217 0.00435 -0.00061

O13 moved by 0.00029 0.00432 0.01436
O1 0.00027 0.00100 -0.00099
O2 -0.01692 0.03345 0.02494
O3 -0.00452 0.00446 0.00925
O4 -0.00010 -0.00274 0.00514
O5 0.01318 -0.01717 0.00731
O6 0.00011 0.00340 -0.00551
O7 -0.00128 -0.00049 0.01141
O8 -0.00957 -0.03421 0.06375
O9 0.00087 0.00144 0.00320
O10 0.00911 0.00051 0.01409
O11 0.00130 0.00929 -0.00745
O12 0.00414 0.00331 -0.00093
O13 0.09499 -0.19990 -0.43890
O14 0.03130 0.01706 0.02490
O15 0.05086 0.03761 -0.00268
O16 -0.00532 -0.00089 0.00352
O17 -0.03950 -0.02876 0.05954
O18 0.00829 0.00528 -0.01377
O19 -0.03276 -0.03294 -0.02133
Se1 -0.11519 0.18534 0.24078
Se2 -0.00276 -0.00191 -0.00671
Se3 -0.00323 -0.02268 0.00192
Ta1 0.02407 0.00658 0.02737
Ta2 -0.00590 -0.01265 -0.00989
Ta3 -0.02802 -0.00414 0.05311
Ta4 0.02661 0.04973 -0.04204

O13 moved by -0.00029 -0.00432 -0.01436
O1 -0.00313 -0.00376 0.00006
O2 0.01172 -0.03087 -0.02335
O3 0.00375 -0.00628 -0.00899
O4 0.00378 0.00207 -0.00344
O5 -0.01276 0.02170 -0.00502
O6 -0.00017 0.00089 0.00283
O7 0.00128 -0.00018 -0.00994
O8 0.00198 0.03879 -0.07472
O9 -0.00130 0.00451 0.00189
O10 -0.00562 -0.00001 -0.00956
O11 -0.00092 -0.01100 0.00724
O12 -0.00051 -0.00060 0.00006
O13 -0.09225 0.19095 0.43009
O14 -0.02638 -0.01569 -0.02190
O15 -0.05834 -0.04235 0.00168
O16 0.00066 -0.00083 -0.00224
O17 0.04048 0.03098 -0.06001
O18 -0.00798 -0.00382 0.01196
O19 0.03240 0.03395 0.02062
Se1 0.12333 -0.18249 -0.22382
Se2 0.00099 -0.00025 0.00538
Se3 0.00558 0.02268 -0.00207
Ta1 -0.01712 -0.00964 -0.03103
Ta2 0.00342 0.01050 0.00777
Ta3 0.02707 0.00071 -0.05731
Ta4 -0.02991 -0.04996 0.04383

O14 moved by 0.01500 0.00000 0.00001
O1 0.04564 0.04966 -0.00232
O2 0.03397 -0.02386 0.00021
O3 -0.01293 0.01004 0.00924
O4 0.00076 0.00044 0.00032
O5 -0.00358 0.02827 0.00092
O6 0.00106 0.00118 -0.00109
O7 0.00072 0.00031 0.00144
O8 -0.00434 0.00010 -0.00285
O9 0.00008 0.00527 0.00491
O10 0.00497 0.00074 0.00659
O11 -0.01393 0.00536 -0.00523
O12 0.00456 0.00215 0.00500
O13 0.00406 0.01280 0.03260
O14 -0.20817 -0.15356 0.00117
O15 -0.00150 0.00110 0.00064
O16 -0.00514 -0.00134 -0.00067
O17 0.00713 0.00896 -0.01121
O18 0.00315 0.00157 -0.00110
O19 0.02020 0.01611 0.01990
Se1 0.01338 -0.01457 -0.01218
Se2 -0.00071 -0.00026 0.00002
Se3 0.11259 0.09590 -0.01582
Ta1 0.03094 -0.01792 -0.00743
Ta2 -0.02383 -0.00728 -0.01353
Ta3 -0.00609 -0.01264 -0.00467
Ta4 -0.00297 -0.00854 -0.00483

O14 moved by -0.01500 0.00000 -0.00001
O1 -0.04960 -0.05340 0.00170
O2 -0.03859 0.02652 0.00193
O3 0.01215 -0.01123 -0.00868
O4 0.00299 -0.00115 0.00153
O5 0.00411 -0.02349 0.00119
O6 -0.00116 0.00320 -0.00163
O7 -0.00071 -0.00096 0.00008
O8 -0.00289 0.00426 -0.00992
O9 -0.00062 0.00074 0.00040
O10 -0.00166 -0.00029 -0.00217
O11 0.01409 -0.00645 0.00451
O12 -0.00089 0.00052 -0.00587
O13 -0.00960 0.00076 -0.02375
O14 0.20816 0.15657 0.00080
O15 -0.00590 -0.00611 -0.00163
O16 0.00050 -0.00036 0.00199
O17 -0.00657 -0.00673 0.01154
O18 -0.00282 -0.00005 -0.00077
O19 -0.01996 -0.01477 -0.02066
Se1 0.00409 -0.00253 0.00582
Se2 -0.00115 -0.00188 -0.00149
Se3 -0.10934 -0.09945 0.01663
Ta1 -0.02110 0.01457 0.01047
Ta2 0.02152 0.00518 0.01160
Ta3 0.00509 0.00849 0.00047
Ta4 -0.00012 0.00806 0.00593

O14 moved by 0.00668 0.01343 0.00002
O1 0.03618 0.03158 -0.00119
O2 0.00534 -0.01211 0.00168
O3 -0.00856 0.02852 0.01908
O4 0.00192 0.00082 0.00201
O5 0.00354 0.05383 -0.00098
O6 0.00025 0.00291 -0.00153
O7 0.00116 0.00037 0.00141
O8 -0.00431 -0.00018 -0.00169
O9 -0.00118 0.00691 0.00530
O10 0.00172 0.00406 0.00504
O11 -0.01410 0.02414 -0.01787
O12 0.00546 0.00256 0.00116
O13 0.00591 0.00933 0.03188
O14 -0.22193 -0.48006 0.05206
O15 0.00077 0.00320 -0.00067
O16 -0.00615 -0.00148 -0.00395
O17 0.00882 0.01319 -0.01377
O18 0.00017 0.00392 -0.00053
O19 0.02257 0.02224 0.02483
Se1 0.00950 -0.01546 -0.01514
Se2 -0.00251 0.00023 -0.00108
Se3 0.16430 0.38745 -0.05020
Ta1 -0.00454 -0.01964 -0.01076
Ta2 -0.01250 -0.02119 -0.01071
Ta3 0.00366 -0.02751 -0.00254
Ta4 0.00457 -0.01766 -0.01182

O14 moved by -0.00668 -0.01343 -0.00002
O1 -0.04104 -0.03562 0.00051
O2 -0.01170 0.01587 0.00056
O3 0.00798 -0.03200 -0.01985
O4 0.00176 -0.00155 -0.00023
O5 -0.00280 -0.04879 0.00306
O6 -0.00034 0.00133 -0.00112
O7 -0.00122 -0.00103 0.00022
O8 -0.00288 0.00461 -0.01119
O9 0.00071 -0.00101 -0.00003
O10 0.00185 -0.00358 -0.00049
O11 0.01476 -0.02677 0.01834
O12 -0.00178 0.00013 -0.00194
O13 -0.01157 0.00395 -0.02365
O14 0.24192 0.53007 -0.05685
O15 -0.00834 -0.00839 -0.00029
O16 0.00145 -0.00028 0.00524
O17 -0.00847 -0.01122 0.01433
O18 0.00038 -0.00241 -0.00156
O19 -0.02265 -0.02100 -0.02586
Se1 0.00798 -0.00154 0.00902
Se2 0.00077 -0.00240 -0.00045
Se3 -0.17775 -0.43474 0.05807
Ta1 0.01399 0.01502 0.01371
Ta2 0.01018 0.01936 0.00893
Ta3 -0.00505 0.02420 -0.00184
Ta4 -0.00810 0.01778 0.01341

O14 moved by 0.00029 0.00432 0.01436
O1 -0.00203 -0.00376 -0.00954
O2 -0.00974 0.00374 -0.00379
O3 0.00095 0.03066 0.00500
O4 0.00297 -0.00057 0.00344
O5 0.00227 0.01273 -0.00343
O6 -0.00014 -0.00092 0.00159
O7 0.00063 0.00008 0.00160
O8 -0.00452 -0.00105 -0.00075
O9 0.00009 0.00584 0.00783
O10 0.00009 0.00028 0.00185
O11 0.00217 -0.02621 0.00406
O12 0.00308 -0.00218 0.01250
O13 0.01340 0.01464 0.03059
O14 -0.04600 -0.08528 -0.07818
O15 -0.00261 -0.00030 0.00150
O16 0.00026 -0.00098 0.00629
O17 0.00127 0.00520 -0.00430
O18 0.00237 0.00219 -0.00317
O19 0.00028 0.00043 -0.00019
Se1 0.01219 -0.01489 -0.01647
Se2 -0.00123 0.00102 -0.00462
Se3 0.02228 0.07382 0.04791
Ta1 0.00414 -0.00305 0.01882
Ta2 0.00044 -0.00527 0.00310
Ta3 -0.00713 0.00176 -0.00727
Ta4 0.00454 -0.00794 -0.01437

O14 moved by -0.00029 -0.00432 -0.01436
O1 -0.00084 0.00110 0.00865
O2 0.00397 -0.00018 0.00605
O3 -0.00176 -0.03348 -0.00490
O4 0.00077 -0.00017 -0.00160
O5 -0.00162 -0.00848 0.00555
O6 0.00000 0.00527 -0.00429
O7 -0.00068 -0.00073 0.00005
O8 -0.00270 0.00541 -0.01207
O9 -0.00062 0.00009 -0.00258
O10 0.00338 0.00027 0.00270
O11 -0.00180 0.02419 -0.00434
O12 0.00037 0.00500 -0.01393
O13 -0.01842 -0.00105 -0.02188
O14 0.05112 0.08477 0.08162
O15 -0.00480 -0.00477 -0.00251
O16 -0.00493 -0.00063 -0.00523
O17 -0.00098 -0.00331 0.00507
O18 -0.00193 -0.00062 0.00116
O19 -0.00074 0.00039 -0.00122
Se1 0.00524 -0.00218 0.01023
Se2 -0.00056 -0.00319 0.00310
Se3 -0.01909 -0.07106 -0.04731
Ta1 0.00125 -0.00195 -0.01597
Ta2 -0.00285 0.00281 -0.00516
Ta3 0.00602 -0.00546 0.00319
Ta4 -0.00775 0.00797 0.01565

O15 moved by 0.01500 0.00000 0.00001
O1 -0.00120 -0.00101 -0.00168
O2 -0.00607 0.00992 0.00275
O3 0.00060 -0.00100 -0.00477
O4 0.00769 0.00053 -0.00046
O5 0.00524 -0.00293 0.00217
O6 0.03651 -0.03006 0.00612
O7 -0.00011 -0.00065 -0.00038
O8 -0.01493 0.05504 -0.04311
O9 0.01920 0.04111 0.03173
O10 -0.00285 0.00065 -0.00605
O11 -0.00679 0.01799 -0.01919
O12 0.00090 0.00062 -0.00072
O13 -0.03165 0.03001 0.05484
O14 0.00518 0.00484 0.00168
O15 -0.33974 -0.18339 0.05302
O16 0.00122 -0.00208 -0.00192
O17 0.00021 0.00348 -0.00325
O18 0.05668 0.01983 -0.04665
O19 -0.01694 -0.02229 -0.03031
Se1 0.25739 0.09107 0.00115
Se2 -0.00250 0.01796 -0.00960
Se3 0.00453 -0.00593 0.01182
Ta1 0.02533 0.01481 -0.02319
Ta2 -0.00743 -0.00568 0.02246
Ta3 0.01828 -0.01203 0.00067
Ta4 -0.00870 -0.04080 0.00289

O15 moved by -0.01500 0.00000 -0.00001
O1 -0.00158 -0.00171 0.00069
O2 0.00039 -0.00630 -0.00057
O3 -0.00137 -0.00078 0.00501
O4 -0.00389 -0.00144 0.00233
O5 -0.00444 0.00701 -0.00004
O6 -0.03582 0.03350 -0.00862
O7 0.00007 0.00002 0.00200
O8 0.00824 -0.05048 0.03026
O9 -0.01920 -0.03419 -0.02570
O10 0.00626 -0.00014 0.01056
O11 0.00683 -0.01971 0.01881
O12 0.00278 0.00207 -0.00023
O13 0.02675 -0.01617 -0.04649
O14 0.00078 -0.00315 0.00188
O15 0.33910 0.19198 -0.04941
O16 -0.00597 0.00041 0.00331
O17 0.00006 -0.00170 0.00395
O18 -0.05474 -0.01782 0.04371
O19 0.01605 0.02295 0.02875
Se1 -0.25676 -0.12398 -0.00783
Se2 0.00082 -0.01984 0.00791
Se3 -0.00219 0.00569 -0.01162
Ta1 -0.01979 -0.01988 0.02587
Ta2 0.00479 0.00320 -0.02403
Ta3 -0.01288 0.00981 -0.00863
Ta4 0.00577 0.04063 -0.00185

O15 moved by 0.00668 0.01343 0.00002
O1 -0.00198 -0.00078 -0.00258
O2 -0.00621 0.00993 0.00298
O3 0.00077 -0.00176 -0.00597
O4 0.00548 0.00398 0.00122
O5 0.00435 -0.00280 0.00191
O6 0.00769 -0.01456 0.00359
O7 -0.00053 0.00004 -0.00069
O8 0.01197 0.06369 -0.04578
O9 0.02130 0.03654 0.02801
O10 -0.00160 0.00096 -0.00347
O11 -0.00087 0.02393 -0.02827
O12 0.00062 0.00022 -0.00069
O13 -0.00676 0.03717 0.05720
O14 0.00715 0.00684 0.00245
O15 -0.31176 -0.27836 0.01970
O16 -0.00051 -0.00093 -0.00023
O17 0.00190 0.00350 0.00132
O18 0.04054 0.01804 -0.03435
O19 -0.01485 -0.01893 -0.01017
Se1 0.23628 0.15068 0.00571
Se2 0.00342 0.00281 -0.00358
Se3 0.00668 -0.00870 0.01632
Ta1 0.01714 0.01200 -0.03135
Ta2 -0.00416 -0.00500 0.01731
Ta3 -0.00329 -0.00064 0.00854
Ta4 -0.01270 -0.03788 0.00090

O15 moved by -0.00668 -0.01343 -0.00002
O1 -0.00087 -0.00196 0.00160
O2 0.00063 -0.00645 -0.00083
O3 -0.00158 -0.00005 0.00621
O4 -0.00184 -0.00470 0.00062
O5 -0.00366 0.00699 0.00023
O6 -0.00812 0.01889 -0.00622
O7 0.00049 -0.00066 0.00227
O8 -0.02006 -0.06069 0.03386
O9 -0.02120 -0.03008 -0.02237
O10 0.00509 -0.00045 0.00804
O11 0.00112 -0.02539 0.02747
O12 0.00307 0.00251 -0.00023
O13 0.00087 -0.02441 -0.05000
O14 -0.00127 -0.00510 0.00101
O15 0.32695 0.29276 -0.01839
O16 -0.00416 -0.00083 0.00150
O17 -0.00169 -0.00173 -0.00045
O18 -0.03977 -0.01613 0.03227
O19 0.01433 0.01990 0.00930
Se1 -0.24321 -0.18582 -0.01308
Se2 -0.00512 -0.00510 0.00214
Se3 -0.00412 0.00848 -0.01609
Ta1 -0.01201 -0.01742 0.03442
Ta2 0.00164 0.00268 -0.01923
Ta3 0.00468 -0.00333 -0.01421
Ta4 0.00984 0.03810 0.00017

O15 moved by 0.00029 0.00432 0.01436
O1 -0.00077 -0.00109 0.00020
O2 -0.00395 0.00368 0.00330
O3 -0.00100 0.00045 0.00319
O4 0.00050 0.00168 0.00199
O5 0.00143 0.00093 0.00318
O6 -0.00127 0.00458 -0.00830
O7 -0.00068 -0.00131 0.00437
O8 -0.01907 -0.01466 -0.00386
O9 0.00640 0.00593 -0.00184
O10 0.00435 0.00165 0.00596
O11 -0.00101 -0.00819 0.00558
O12 0.00092 -0.00013 -0.00088
O13 0.01736 0.02336 0.00951
O14 0.00511 0.00151 0.00421
O15 -0.01596 -0.07516 -0.11346
O16 -0.00325 0.00103 0.00208
O17 -0.00249 -0.00036 0.01399
O18 -0.00924 -0.00122 0.00957
O19 -0.00717 0.01187 0.03034
Se1 0.07001 0.05675 0.04036
Se2 0.00059 -0.00307 0.00030
Se3 -0.00143 -0.00029 -0.00657
Ta1 -0.00533 -0.00712 -0.02158
Ta2 -0.00052 -0.00021 -0.00984
Ta3 -0.03246 -0.00123 0.03733
Ta4 -0.00105 0.00061 -0.00913

O15 moved by -0.00029 -0.00432 -0.01436
O1 -0.00207 -0.00166 -0.00119
O2 -0.00165 -0.00028 -0.00108
O3 0.00023 -0.00226 -0.00296
O4 0.00321 -0.00235 -0.00017
O5 -0.00082 0.00331 -0.00108
O6 0.00100 -0.00016 0.00563
O7 0.00063 0.00065 -0.00277
O8 0.01190 0.01907 -0.00919
O9 -0.00686 0.00005 0.00713
O10 -0.00093 -0.00110 -0.00147
O11 0.00137 0.00647 -0.00592
O12 0.00274 0.00281 -0.00004
O13 -0.02334 -0.01058 -0.00138
O14 0.00077 0.00015 -0.00068
O15 0.00729 0.06982 0.11179
O16 -0.00149 -0.00269 -0.00073
O17 0.00288 0.00241 -0.01322
O18 0.00952 0.00271 -0.01143
O19 0.00712 -0.01136 -0.03272
Se1 -0.05247 -0.07327 -0.04511
Se2 -0.00235 0.00084 -0.00173
Se3 0.00384 0.00006 0.00678
Ta1 0.01111 0.00219 0.02460
Ta2 -0.00182 -0.00210 0.00776
Ta3 0.03248 -0.00182 -0.04131
Ta4 -0.00226 -0.00089 0.01054

O16 moved by 0.01500 0.00000 0.00001
O1 -0.00185 -0.00151 -0.00093
O2 -0.00239 0.00184 0.00077
O3 -0.00093 -0.00120 -0.00068
O4 0.00076 -0.00022 0.00075
O5 0.00057 0.00250 0.00067
O6 0.00122 0.00046 0.00156
O7 0.00144 0.00150 -0.00019
O8 -0.00291 -0.00001 -0.00633
O9 -0.00039 0.00151 0.00314
O10 0.00260 0.00085 0.00223
O11 0.00049 -0.00209 0.00054
O12 0.69145 0.48830 -0.13418
O13 -0.00004 0.00578 0.00120
O14 0.00012 -0.00197 0.00535
O15 -0.00006 -0.00231 -0.00160
O16 -0.69886 -0.48219 0.13198
O17 0.00318 0.00148 0.00044
O18 -0.00010 0.00078 -0.00129
O19 0.00038 0.00069 -0.00031
Se1 0.00322 -0.00956 -0.00383
Se2 -0.00145 -0.00218 -0.00143
Se3 0.00322 0.00301 0.00125
Ta1 0.00062 -0.00491 0.00361
Ta2 -0.00363 -0.00308 0.00008
Ta3 -0.00097 0.00029 -0.00380
Ta4 0.00433 0.00224 0.00102

O16 moved by -0.01500 0.00000 -0.00001
O1 -0.00098 -0.00124 -0.00006
O2 -0.00324 0.00166 0.00145
O3 0.00018 -0.00066 0.00095
O4 0.00309 -0.00055 0.00111
O5 0.00010 0.00170 0.00147
O6 -0.00131 0.00400 -0.00430
O7 -0.00149 -0.00212 0.00182
O8 -0.00427 0.00432 -0.00652
O9 -0.00002 0.00436 0.00219
O10 0.00069 -0.00035 0.00231
O11 -0.00014 0.00032 -0.00090
O12 -0.73612 -0.53560 0.14696
O13 -0.00547 0.00772 0.00697
O14 0.00576 0.00372 -0.00191
O15 -0.00725 -0.00281 0.00054
O16 0.74247 0.53046 -0.14442
O17 -0.00272 0.00047 0.00030
O18 0.00051 0.00076 -0.00068
O19 -0.00074 0.00020 -0.00103
Se1 0.01395 -0.00734 -0.00219
Se2 -0.00047 -0.00024 0.00003
Se3 -0.00088 -0.00326 -0.00115
Ta1 0.00473 -0.00022 -0.00061
Ta2 0.00133 0.00075 -0.00213
Ta3 -0.00017 -0.00400 -0.00049
Ta4 -0.00755 -0.00206 0.00032

O16 moved by 0.00668 0.01343 0.00002
O1 -0.00168 -0.00132 -0.00083
O2 -0.00255 0.00244 0.00108
O3 -0.00132 -0.00115 -0.00008
O4 0.00105 -0.00061 0.00112
O5 0.00089 0.00229 0.00132
O6 0.00123 0.00291 0.00071
O7 0.00147 0.00152 0.00068
O8 -0.00303 0.00116 -0.00707
O9 -0.00149 0.00188 0.00353
O10 -0.00172 0.00400 0.00460
O11 0.00042 -0.00180 0.00055
O12 0.74517 0.54052 -0.14833
O13 -0.00163 0.00632 0.00273
O14 0.00123 -0.00078 0.00326
O15 -0.00322 -0.00194 0.00061
O16 -0.74001 -0.55000 0.13989
O17 0.00067 0.00015 0.00048
O18 -0.00032 0.00073 -0.00110
O19 -0.00002 0.00049 -0.00038
Se1 0.00207 -0.00675 0.00193
Se2 -0.00223 0.00212 -0.00480
Se3 0.00321 0.00181 -0.00007
Ta1 0.00117 -0.00430 0.00287
Ta2 -0.00402 -0.00289 -0.00048
Ta3 0.00128 -0.00033 -0.00340
Ta4 0.00337 0.00353 0.00125

O16 moved by -0.00668 -0.01343 -0.00002
O1 -0.00113 -0.00142 -0.00016
O2 -0.00307 0.00103 0.00114
O3 0.00056 -0.00064 0.00030
O4 0.00272 -0.00012 0.00072
O5 -0.00023 0.00193 0.00083
O6 -0.00129 0.00154 -0.00342
O7 -0.00149 -0.00212 0.00095
O8 -0.00419 0.00312 -0.00573
O9 0.00105 0.00403 0.00173
O10 0.00515 -0.00346 -0.00007
O11 -0.00009 0.00008 -0.00095
O12 -0.81549 -0.57689 0.16399
O13 -0.00384 0.00714 0.00536
O14 0.00463 0.00252 0.00008
O15 -0.00418 -0.00317 -0.00166
O16 0.80924 0.58708 -0.15488
O17 -0.00029 0.00183 0.00025
O18 0.00075 0.00082 -0.00090
O19 -0.00033 0.00041 -0.00097
Se1 0.01519 -0.01001 -0.00795
Se2 0.00033 -0.00431 0.00328
Se3 -0.00092 -0.00214 0.00034
Ta1 0.00423 -0.00086 0.00005
Ta2 0.00162 0.00058 -0.00154
Ta3 -0.00249 -0.00336 -0.00082
Ta4 -0.00645 -0.00364 0.00003

O16 moved by 0.00029 0.00432 0.01436
O1 -0.00181 -0.00161 -0.00050
O2 -0.00292 0.00215 0.00142
O3 -0.00039 -0.00104 -0.00003
O4 0.00208 -0.00033 0.00092
O5 0.00072 0.00295 0.00298
O6 -0.00098 0.00143 -0.00132
O7 -0.00007 -0.00033 0.00056
O8 -0.00372 0.00286 -0.00775
O9 0.00019 0.00292 0.00270
O10 -0.00108 0.00267 0.00370
O11 0.00055 -0.00196 0.00057
O12 0.04212 0.02801 -0.00849
O13 -0.00482 0.00771 0.00658
O14 0.00144 -0.00374 0.00908
O15 -0.00649 -0.00207 0.00136
O16 -0.03546 -0.03342 -0.01179
O17 0.00215 0.00168 0.00079
O18 -0.00013 0.00066 -0.00078
O19 -0.00038 0.00031 -0.00038
Se1 0.00757 -0.00454 0.00339
Se2 -0.00078 -0.00166 -0.00077
Se3 0.00177 0.00214 0.00058
Ta1 0.00220 -0.00223 -0.00116
Ta2 -0.00114 -0.00090 -0.00111
Ta3 0.00140 -0.00133 -0.00254
Ta4 -0.00201 -0.00034 0.00199

O16 moved by -0.00029 -0.00432 -0.01436
O1 -0.00105 -0.00113 -0.00052
O2 -0.00269 0.00132 0.00077
O3 -0.00040 -0.00077 0.00026
O4 0.00162 -0.00040 0.00090
O5 -0.00005 0.00129 -0.00083
O6 0.00089 0.00285 -0.00130
O7 0.00004 -0.00031 0.00104
O8 -0.00347 0.00148 -0.00504
O9 -0.00076 0.00304 0.00262
O10 0.00440 -0.00203 0.00086
O11 -0.00020 0.00015 -0.00092
O12 -0.02751 -0.01723 0.00632
O13 -0.00059 0.00571 0.00147
O14 0.00439 0.00518 -0.00519
O15 -0.00091 -0.00303 -0.00236
O16 0.01979 0.02397 0.01389
O17 -0.00184 0.00023 -0.00006
O18 0.00056 0.00089 -0.00122
O19 0.00003 0.00058 -0.00097
Se1 0.00976 -0.01270 -0.00983
Se2 -0.00099 -0.00053 -0.00072
Se3 0.00070 -0.00230 -0.00028
Ta1 0.00328 -0.00292 0.00435
Ta2 -0.00129 -0.00140 -0.00080
Ta3 -0.00260 -0.00226 -0.00169
Ta4 -0.00109 0.00032 -0.00077

O17 moved by 0.01500 0.00000 0.00001
O1 -0.00057 -0.00126 0.00026
O2 -0.01237 0.02776 -0.00105
O3 -0.00544 0.00762 0.00725
O4 -0.01155 -0.00063 0.00177
O5 0.03639 -0.02926 -0.01577
O6 -0.00016 0.00219 -0.00319
O7 0.00198 0.00014 0.00602
O8 0.00470 0.04291 -0.03158
O9 0.00882 -0.01346 -0.03612
O10 0.04504 0.02453 0.02702
O11 -0.00111 0.00196 -0.00313
O12 0.00260 0.00276 -0.00084
O13 0.00831 0.00293 -0.03674
O14 0.00979 0.00706 0.00092
O15 -0.00366 -0.00059 -0.00389
O16 0.00054 -0.00180 0.00291
O17 -0.16266 -0.10987 0.13849
O18 0.00634 0.00197 -0.00593
O19 -0.01963 -0.01129 -0.00791
Se1 0.01214 -0.00860 0.02234
Se2 -0.00088 -0.00252 -0.00322
Se3 0.00020 -0.00914 -0.00243
Ta1 0.04237 0.00714 -0.00879
Ta2 -0.02964 -0.00850 -0.02164
Ta3 0.00626 0.01498 0.02802
Ta4 0.06223 0.05302 -0.05274

O17 moved by -0.01500 0.00000 -0.00001
O1 -0.00221 -0.00145 -0.00127
O2 0.00676 -0.02414 0.00320
O3 0.00469 -0.00969 -0.00715
O4 0.01528 -0.00016 0.00011
O5 -0.03619 0.03394 0.01831
O6 0.00004 0.00211 0.00049
O7 -0.00196 -0.00077 -0.00447
O8 -0.01168 -0.03846 0.01877
O9 -0.00929 0.01930 0.04103
O10 -0.04098 -0.02355 -0.02229
O11 0.00144 -0.00373 0.00273
O12 0.00103 -0.00006 -0.00006
O13 -0.01391 0.01050 0.04492
O14 -0.00390 -0.00544 0.00261
O15 -0.00381 -0.00453 0.00290
O16 -0.00536 0.00007 -0.00170
O17 0.16186 0.10775 -0.13647
O18 -0.00607 -0.00047 0.00406
O19 0.01919 0.01215 0.00617
Se1 0.00517 -0.00834 -0.02856
Se2 -0.00099 0.00038 0.00174
Se3 0.00213 0.00900 0.00282
Ta1 -0.03688 -0.01307 0.01384
Ta2 0.02730 0.00584 0.01949
Ta3 -0.00718 -0.01840 -0.03204
Ta4 -0.06442 -0.04876 0.05083

O17 moved by 0.00668 0.01343 0.00002
O1 -0.00300 0.00032 0.00095
O2 -0.01063 0.05981 -0.01597
O3 -0.00661 0.03129 0.02139
O4 -0.02284 0.01348 -0.01408
O5 0.01989 -0.02228 -0.00185
O6 -0.00162 0.00675 -0.00567
O7 -0.00006 0.00285 0.01014
O8 0.00529 0.05603 -0.03856
O9 0.00852 -0.03026 -0.04044
O10 0.05036 0.02100 0.03479
O11 -0.00081 0.00174 -0.00199
O12 0.00270 0.00270 -0.00107
O13 0.00865 0.00570 -0.04240
O14 0.01303 0.01235 0.00262
O15 -0.00135 -0.00019 -0.00382
O16 -0.00060 -0.00234 0.00266
O17 -0.17405 -0.24821 0.17049
O18 0.00545 0.00415 -0.00758
O19 -0.02273 -0.02127 -0.01840
Se1 0.00865 -0.01058 0.02772
Se2 0.01045 -0.01065 -0.00410
Se3 0.00404 -0.01854 -0.01353
Ta1 0.01508 0.01615 0.02439
Ta2 -0.01549 -0.03122 -0.02323
Ta3 0.00940 0.02003 0.03655
Ta4 0.09833 0.14120 -0.09898

O17 moved by -0.00668 -0.01343 -0.00002
O1 0.00017 -0.00304 -0.00194
O2 0.00508 -0.05693 0.01859
O3 0.00574 -0.03256 -0.02087
O4 0.02625 -0.01423 0.01583
O5 -0.01873 0.02623 0.00371
O6 0.00148 -0.00242 0.00293
O7 0.00005 -0.00346 -0.00847
O8 -0.01225 -0.05083 0.02544
O9 -0.00899 0.03528 0.04505
O10 -0.04616 -0.02032 -0.02975
O11 0.00115 -0.00352 0.00159
O12 0.00099 0.00002 0.00017
O13 -0.01416 0.00758 0.05044
O14 -0.00708 -0.01061 0.00095
O15 -0.00605 -0.00489 0.00275
O16 -0.00412 0.00062 -0.00138
O17 0.16547 0.23839 -0.16139
O18 -0.00507 -0.00268 0.00563
O19 0.02215 0.02190 0.01619
Se1 0.00868 -0.00652 -0.03370
Se2 -0.01225 0.00845 0.00253
Se3 -0.00156 0.01828 0.01369
Ta1 -0.01101 -0.02148 -0.01837
Ta2 0.01262 0.02901 0.02096
Ta3 -0.01024 -0.02317 -0.04009
Ta4 -0.09212 -0.12907 0.08954

O17 moved by 0.00029 0.00432 0.01436
O1 -0.00236 -0.00186 -0.00089
O2 0.00268 -0.02812 -0.00243
O3 0.00133 0.00181 -0.00615
O4 0.02217 -0.02028 0.01488
O5 -0.03384 0.03025 0.00652
O6 0.00282 -0.00587 0.00659
O7 0.00149 -0.00012 -0.00959
O8 -0.00697 -0.02766 0.01900
O9 -0.01511 0.01354 0.04651
O10 -0.02018 -0.00767 -0.02260
O11 0.00123 -0.00213 0.00397
O12 0.00322 0.00205 -0.00010
O13 -0.01250 0.01263 0.05277
O14 -0.00567 -0.00596 0.00052
O15 -0.00647 0.00059 0.01177
O16 -0.00209 -0.00113 0.00141
O17 0.09989 0.04983 -0.25612
O18 -0.00256 0.00148 0.00630
O19 0.03244 0.02600 0.05869
Se1 0.00828 -0.01596 -0.03100
Se2 -0.01393 0.01032 -0.00028
Se3 0.00234 0.00602 -0.00047
Ta1 -0.06352 -0.03511 0.11830
Ta2 0.01502 0.00324 0.01839
Ta3 -0.01335 -0.02945 -0.05994
Ta4 0.00565 0.02357 0.02398

O17 moved by -0.00029 -0.00432 -0.01436
O1 -0.00047 -0.00088 -0.00013
O2 -0.00812 0.03119 0.00441
O3 -0.00203 -0.00390 0.00606
O4 -0.01835 0.01957 -0.01294
O5 0.03381 -0.02550 -0.00445
O6 -0.00290 0.01009 -0.00918
O7 -0.00154 -0.00054 0.01114
O8 -0.00028 0.03157 -0.03162
O9 0.01485 -0.00721 -0.04121
O10 0.02319 0.00789 0.02688
O11 -0.00093 0.00040 -0.00437
O12 0.00045 0.00066 -0.00080
O13 0.00690 0.00088 -0.04401
O14 0.01132 0.00741 0.00290
O15 -0.00107 -0.00572 -0.01270
O16 -0.00262 -0.00059 -0.00011
O17 -0.09456 -0.04478 0.24734
O18 0.00305 0.00009 -0.00835
O19 -0.03205 -0.02466 -0.05868
Se1 0.00912 -0.00092 0.02443
Se2 0.01204 -0.01233 -0.00131
Se3 0.00004 -0.00599 0.00099
Ta1 0.06352 0.02600 -0.10667
Ta2 -0.01714 -0.00551 -0.02002
Ta3 0.01199 0.02551 0.05525
Ta4 -0.00817 -0.02274 -0.02281

O18 moved by 0.01500 0.00000 0.00001
O1 0.01914 0.00575 0.00036
O2 -0.01706 0.02747 -0.00028
O3 0.00219 -0.00226 0.00085
O4 0.00306 0.00003 -0.00242
O5 0.04798 -0.03205 -0.01668
O6 -0.00700 0.03242 -0.02077
O7 0.01259 0.00175 -0.03498
O8 -0.00246 0.00681 -0.01191
O9 0.00046 -0.01770 -0.02751
O10 -0.02683 -0.01138 -0.01744
O11 0.03227 -0.02393 0.01568
O12 0.00236 0.00177 -0.00048
O13 -0.00021 0.01091 0.01127
O14 0.00593 -0.00076 0.00442
O15 0.05153 0.01452 -0.01647
O16 -0.00265 -0.00130 0.00043
O17 0.00640 0.00375 -0.00356
O18 -0.26488 -0.05581 0.15599
O19 0.04261 0.03427 0.03372
Se1 -0.00464 -0.02361 -0.00654
Se2 -0.00570 -0.00958 0.02085
Se3 -0.02278 0.01029 -0.02252
Ta1 -0.03377 -0.00569 -0.01986
Ta2 0.02411 -0.00056 0.01260
Ta3 0.13269 0.02884 -0.08434
Ta4 0.00466 0.00606 0.02962

O18 moved by -0.01500 0.00000 -0.00001
O1 -0.02199 -0.00843 -0.00145
O2 0.01144 -0.02455 0.00271
O3 -0.00295 0.00044 -0.00064
O4 0.00067 -0.00080 0.00428
O5 -0.04685 0.03587 0.01836
O6 0.00714 -0.02837 0.01815
O7 -0.01263 -0.00238 0.03689
O8 -0.00475 -0.00252 -0.00084
O9 -0.00081 0.02400 0.03312
O10 0.03037 0.01189 0.02250
O11 -0.03249 0.02260 -0.01621
O12 0.00130 0.00093 -0.00043
O13 -0.00540 0.00251 -0.00308
O14 -0.00004 0.00245 -0.00092
O15 -0.05986 -0.01978 0.01572
O16 -0.00203 -0.00042 0.00087
O17 -0.00601 -0.00182 0.00423
O18 0.27726 0.06124 -0.16542
O19 -0.04363 -0.03408 -0.03573
Se1 0.02216 0.00674 0.00032
Se2 0.00404 0.00748 -0.02257
Se3 0.02520 -0.01060 0.02298
Ta1 0.03943 0.00116 0.02315
Ta2 -0.02569 -0.00068 -0.01733
Ta3 -0.14580 -0.03665 0.09007
Ta4 -0.00807 -0.00624 -0.02871

O18 moved by 0.00668 0.01343 0.00002
O1 0.01499 0.00499 -0.00171
O2 -0.01631 0.04975 -0.01632
O3 0.00158 -0.00241 -0.00081
O4 0.00155 0.00038 -0.00220
O5 0.01826 -0.01819 -0.00035
O6 0.00031 0.03500 -0.02631
O7 0.01119 0.00324 -0.03388
O8 -0.00355 0.00790 -0.01186
O9 -0.00377 -0.01330 -0.01327
O10 -0.01933 -0.01238 -0.00987
O11 0.00757 -0.01228 0.00891
O12 0.00222 0.00163 -0.00041
O13 -0.00167 0.01214 0.01053
O14 0.00500 0.00291 0.00341
O15 0.03781 0.01371 -0.01243
O16 -0.00247 -0.00111 0.00046
O17 0.00406 0.00513 -0.00164
O18 -0.17010 -0.11449 0.13641
O19 0.04419 0.02869 0.02905
Se1 0.00280 -0.02205 -0.00565
Se2 -0.00430 -0.01141 0.02066
Se3 -0.01348 0.00210 -0.00838
Ta1 -0.01947 -0.02950 -0.01949
Ta2 0.02050 0.02891 -0.00963
Ta3 0.07942 0.03817 -0.05667
Ta4 0.00304 0.00249 0.02148

O18 moved by -0.00668 -0.01343 -0.00002
O1 -0.01764 -0.00767 0.00067
O2 0.01044 -0.04575 0.01816
O3 -0.00233 0.00060 0.00106
O4 0.00218 -0.00112 0.00405
O5 -0.01779 0.02243 0.00253
O6 -0.00044 -0.03097 0.02388
O7 -0.01127 -0.00380 0.03577
O8 -0.00367 -0.00353 -0.00095
O9 0.00339 0.01940 0.01863
O10 0.02272 0.01288 0.01464
O11 -0.00698 0.01043 -0.00928
O12 0.00145 0.00109 -0.00050
O13 -0.00395 0.00133 -0.00222
O14 0.00089 -0.00126 0.00012
O15 -0.04543 -0.01894 0.01148
O16 -0.00221 -0.00062 0.00084
O17 -0.00365 -0.00309 0.00228
O18 0.17586 0.11621 -0.14038
O19 -0.04537 -0.02824 -0.03083
Se1 0.01467 0.00494 -0.00061
Se2 0.00251 0.00929 -0.02231
Se3 0.01575 -0.00223 0.00847
Ta1 0.02524 0.02435 0.02265
Ta2 -0.02195 -0.03143 0.00547
Ta3 -0.08603 -0.04162 0.05675
Ta4 -0.00634 -0.00266 -0.02034

O18 moved by 0.00029 0.00432 0.01436
O1 -0.01309 -0.00549 -0.00625
O2 0.00799 -0.03599 0.00228
O3 -0.00102 -0.00089 0.00007
O4 0.00153 -0.00033 0.00507
O5 -0.03754 0.02673 0.00498
O6 0.00138 -0.03141 0.02100
O7 -0.01532 -0.00084 0.05304
O8 -0.00299 -0.00562 0.00135
O9 -0.01639 0.02739 0.04741
O10 0.03694 0.01520 0.05333
O11 -0.01571 0.01153 -0.01665
O12 0.00171 0.00146 -0.00135
O13 -0.00168 0.00510 -0.00674
O14 0.00308 0.00234 -0.00037
O15 -0.04036 -0.01346 0.01333
O16 -0.00264 -0.00086 0.00083
O17 -0.00418 -0.00279 0.00911
O18 0.13088 0.04134 -0.23931
O19 -0.01023 -0.01224 -0.02665
Se1 0.01271 0.00629 0.00028
Se2 0.00180 0.00230 -0.02945
Se3 0.01118 -0.00536 0.01605
Ta1 0.02042 0.00245 0.01698
Ta2 -0.03744 -0.01909 0.08953
Ta3 -0.01723 0.00066 0.04000
Ta4 -0.01376 -0.00844 -0.04783

O18 moved by -0.00029 -0.00432 -0.01436
O1 0.01044 0.00284 0.00542
O2 -0.01387 0.03991 0.00020
O3 0.00023 -0.00086 0.00026
O4 0.00215 -0.00037 -0.00331
O5 0.03883 -0.02298 -0.00273
O6 -0.00146 0.03596 -0.02389
O7 0.01544 0.00028 -0.05196
O8 -0.00424 0.01015 -0.01431
O9 0.01556 -0.02145 -0.04191
O10 -0.03427 -0.01503 -0.05004
O11 0.01645 -0.01350 0.01634
O12 0.00196 0.00126 0.00044
O13 -0.00384 0.00840 0.01497
O14 0.00281 -0.00067 0.00393
O15 0.03312 0.00850 -0.01422
O16 -0.00205 -0.00088 0.00046
O17 0.00444 0.00464 -0.00825
O18 -0.13261 -0.04241 0.24542
O19 0.01036 0.01338 0.02548
Se1 0.00472 -0.02346 -0.00641
Se2 -0.00366 -0.00466 0.02812
Se3 -0.00901 0.00519 -0.01612
Ta1 -0.01519 -0.00759 -0.01427
Ta2 0.04008 0.02063 -0.10004
Ta3 0.01259 -0.00560 -0.04294
Ta4 0.01105 0.00835 0.04940

O19 moved by 0.01500 0.00000 0.00001
O1 0.00207 -0.00229 -0.00227
O2 -0.01865 0.04048 0.00188
O3 -0.00122 0.00115 0.00146
O4 0.00689 -0.00343 0.00406
O5 0.03902 -0.02719 0.01068
O6 0.00801 -0.01854 0.02795
O7 -0.00151 -0.00077 0.00985
O8 -0.00445 0.00489 -0.00909
O9 -0.00094 0.04027 0.05192
O10 0.00614 0.00329 0.00463
O11 -0.00969 0.01314 -0.00782
O12 0.00115 0.00097 -0.00053
O13 0.03319 0.02396 -0.03549
O14 0.02291 0.01605 -0.00268
O15 -0.02003 -0.01064 -0.00536
O16 -0.00179 -0.00097 0.00046
O17 -0.01904 -0.01435 0.03890
O18 0.04349 0.02955 -0.02113
O19 -0.25385 -0.12550 -0.12314
Se1 0.00804 0.00649 0.01711
Se2 -0.00007 0.01383 -0.01606
Se3 -0.00043 -0.01322 0.01047
Ta1 0.13168 0.04279 0.06648
Ta2 -0.02134 -0.00789 0.01692
Ta3 0.03593 -0.01305 -0.01152
Ta4 0.01451 0.00098 -0.02765

O19 moved by -0.01500 0.00000 -0.00001
O1 -0.00485 -0.00041 0.00132
O2 0.01340 -0.03761 0.00041
O3 0.00047 -0.00302 -0.00116
O4 -0.00318 0.00270 -0.00226
O5 -0.03908 0.03192 -0.00879
O6 -0.00820 0.02283 -0.03055
O7 0.00150 0.00012 -0.00833
O8 -0.00273 -0.00043 -0.00377
O9 0.00065 -0.03441 -0.04678
O10 -0.00283 -0.00281 -0.00019
O11 0.01010 -0.01542 0.00750
O12 0.00251 0.00175 -0.00038
O13 -0.03929 -0.01107 0.04460
O14 -0.01726 -0.01450 0.00626
O15 0.01296 0.00552 0.00399
O16 -0.00290 -0.00076 0.00085
O17 0.01982 0.01655 -0.03856
O18 -0.04278 -0.02762 0.01936
O19 0.26186 0.13147 0.12608
Se1 0.00905 -0.02392 -0.02341
Se2 -0.00170 -0.01601 0.01471
Se3 0.00273 0.01331 -0.01053
Ta1 -0.13504 -0.05393 -0.07036
Ta2 0.01916 0.00553 -0.01886
Ta3 -0.03651 0.01138 0.00973
Ta4 -0.01781 -0.00118 0.02913

O19 moved by 0.00668 0.01343 0.00002
O1 -0.00233 0.00262 -0.00234
O2 -0.01331 0.04629 0.00601
O3 -0.00246 0.00390 -0.00173
O4 0.00520 -0.00319 0.00426
O5 0.02642 -0.03061 0.00268
O6 0.00388 -0.02413 0.01676
O7 -0.00145 -0.00019 0.00850
O8 -0.00448 0.00395 -0.00920
O9 -0.00382 0.05101 0.06165
O10 0.00622 0.00311 0.00518
O11 -0.01393 0.04531 -0.00688
O12 0.00126 0.00100 -0.00070
O13 0.04642 0.01880 -0.04651
O14 0.02563 0.02235 -0.00492
O15 -0.03122 -0.01558 0.01128
O16 -0.00188 -0.00098 0.00045
O17 -0.01883 -0.02216 0.04638
O18 0.05041 0.02691 -0.02667
O19 -0.22726 -0.21760 -0.16852
Se1 0.01470 0.01745 0.02115
Se2 0.00093 0.00965 -0.01234
Se3 0.01124 -0.03001 0.02353
Ta1 0.08318 0.06404 0.05648
Ta2 -0.01797 -0.01649 0.01970
Ta3 0.04648 0.04050 0.02931
Ta4 0.01700 0.00405 -0.03347

O19 moved by -0.00668 -0.01343 -0.00002
O1 -0.00053 -0.00531 0.00136
O2 0.00774 -0.04332 -0.00389
O3 0.00168 -0.00574 0.00196
O4 -0.00154 0.00249 -0.00245
O5 -0.02567 0.03525 -0.00036
O6 -0.00416 0.02830 -0.01971
O7 0.00144 -0.00045 -0.00697
O8 -0.00270 0.00050 -0.00365
O9 0.00343 -0.04461 -0.05606
O10 -0.00284 -0.00265 -0.00063
O11 0.01403 -0.04655 0.00662
O12 0.00242 0.00172 -0.00022
O13 -0.05280 -0.00551 0.05576
O14 -0.01996 -0.02078 0.00847
O15 0.02405 0.01033 -0.01279
O16 -0.00282 -0.00076 0.00085
O17 0.01951 0.02442 -0.04591
O18 -0.04930 -0.02510 0.02462
O19 0.23282 0.21782 0.16525
Se1 0.00228 -0.03484 -0.02733
Se2 -0.00269 -0.01193 0.01096
Se3 -0.00875 0.02996 -0.02325
Ta1 -0.08681 -0.07351 -0.06017
Ta2 0.01554 0.01436 -0.02151
Ta3 -0.04407 -0.03982 -0.02559
Ta4 -0.02025 -0.00427 0.03465

O19 moved by 0.00029 0.00432 0.01436
O1 -0.00078 0.00280 -0.00295
O2 -0.01301 0.04352 0.00398
O3 -0.00126 -0.00022 0.00258
O4 0.00843 -0.00557 0.00720
O5 0.03149 -0.02845 0.00258
O6 0.01388 -0.02685 0.03077
O7 -0.00249 -0.00052 0.01339
O8 -0.00500 -0.00328 -0.00262
O9 -0.00522 0.05665 0.07420
O10 0.00466 0.00105 0.00868
O11 -0.01229 0.03337 -0.01610
O12 0.00119 0.00098 -0.00077
O13 0.00300 -0.00126 -0.02560
O14 0.02705 0.02326 -0.00498
O15 -0.03932 -0.00209 0.03531
O16 -0.00191 -0.00074 0.00086
O17 -0.01044 -0.01976 0.07319
O18 0.04434 0.02110 -0.03850
O19 -0.16206 -0.17582 -0.29604
Se1 0.02248 0.01656 0.00627
Se2 -0.00039 0.01624 -0.02056
Se3 0.00819 -0.02235 0.02512
Ta1 0.03218 0.02280 0.06425
Ta2 -0.01667 -0.01129 0.01658
Ta3 0.04889 0.04715 0.09871
Ta4 0.02510 0.01272 -0.05552

O19 moved by -0.00029 -0.00432 -0.01436
O1 -0.00212 -0.00551 0.00200
O2 0.00739 -0.04009 -0.00176
O3 0.00048 -0.00161 -0.00223
O4 -0.00474 0.00487 -0.00539
O5 -0.03056 0.03277 -0.00024
O6 -0.01374 0.03066 -0.03307
O7 0.00243 -0.00013 -0.01168
O8 -0.00221 0.00777 -0.01031
O9 0.00473 -0.04991 -0.06788
O10 -0.00116 -0.00053 -0.00403
O11 0.01252 -0.03512 0.01544
O12 0.00246 0.00172 -0.00014
O13 -0.00779 0.01490 0.03316
O14 -0.02148 -0.02172 0.00848
O15 0.03093 -0.00300 -0.03559
O16 -0.00276 -0.00098 0.00044
O17 0.01062 0.02180 -0.07368
O18 -0.04356 -0.01955 0.03580
O19 0.16067 0.17014 0.28600
Se1 -0.00504 -0.03312 -0.01182
Se2 -0.00132 -0.01830 0.01895
Se3 -0.00577 0.02236 -0.02496
Ta1 -0.03310 -0.03168 -0.06405
Ta2 0.01412 0.00900 -0.01856
Ta3 -0.04251 -0.04144 -0.09117
Ta4 -0.02848 -0.01327 0.05630

Se1 moved by 0.01500 0.00000 0.00001
O1 0.00045 -0.00146 0.00008
O2 -0.00350 0.00204 -0.00198
O3 0.00115 -0.00188 0.00061
O4 -0.00203 -0.00685 0.00492
O5 0.00407 0.00047 0.00148
O6 -0.01612 0.01258 -0.00578
O7 -0.00127 0.00090 0.00223
O8 0.09164 -0.07928 0.07812
O9 -0.00622 -0.00105 -0.00220
O10 0.00167 -0.00107 0.00786
O11 0.00082 -0.00980 0.00941
O12 0.00885 0.00361 -0.00476
O13 0.09649 -0.07597 -0.09851
O14 0.00758 -0.00063 0.00574
O15 0.26208 0.14485 0.01687
O16 -0.00766 -0.00552 0.00098
O17 0.00369 -0.00081 0.00034
O18 -0.01319 0.00078 0.00354
O19 -0.00063 0.00764 0.01165
Se1 -0.51946 -0.00334 0.01839
Se2 0.01610 -0.00757 0.00179
Se3 -0.00345 0.00540 -0.00664
Ta1 -0.00753 -0.01264 -0.00526
Ta2 -0.00330 -0.00474 -0.00255
Ta3 0.09375 0.01815 -0.03224
Ta4 -0.00393 0.01620 -0.00407

Se1 moved by -0.01500 0.00000 -0.00001
O1 -0.00329 -0.00126 -0.00108
O2 -0.00203 0.00126 0.00411
O3 -0.00195 0.00007 -0.00036
O4 0.00559 0.00624 -0.00327
O5 -0.00350 0.00383 0.00052
O6 0.01596 -0.00832 0.00313
O7 0.00127 -0.00152 -0.00080
O8 -0.09922 0.08229 -0.08927
O9 0.00572 0.00685 0.00744
O10 0.00186 0.00156 -0.00323
O11 -0.00051 0.00797 -0.00974
O12 -0.00524 -0.00093 0.00392
O13 -0.10235 0.08815 0.10491
O14 -0.00170 0.00230 -0.00220
O15 -0.25207 -0.13449 -0.01666
O16 0.00307 0.00381 0.00024
O17 -0.00330 0.00267 0.00032
O18 0.01361 0.00071 -0.00534
O19 0.00038 -0.00671 -0.01280
Se1 0.51964 -0.02705 -0.02550
Se2 -0.01794 0.00511 -0.00302
Se3 0.00590 -0.00564 0.00682
Ta1 0.01249 0.00740 0.00860
Ta2 0.00091 0.00236 0.00057
Ta3 -0.09446 -0.02093 0.02755
Ta4 0.00120 -0.01575 0.00517

Se1 moved by 0.00668 0.01343 0.00002
O1 -0.00226 -0.00206 0.00204
O2 -0.00094 -0.00301 0.00042
O3 -0.00303 0.00033 0.00745
O4 -0.01373 -0.00432 0.00131
O5 -0.00203 0.00810 0.00194
O6 -0.01192 0.02070 -0.00625
O7 -0.00002 0.00134 0.00283
O8 -0.03317 0.09336 -0.08393
O9 -0.00551 -0.02259 -0.01369
O10 0.00737 -0.00170 0.00936
O11 0.00112 -0.01592 0.01386
O12 0.00126 0.00392 0.00195
O13 -0.02842 0.13174 0.08116
O14 -0.00042 -0.00412 -0.00103
O15 0.21971 0.18887 0.03030
O16 -0.00572 -0.00080 0.00403
O17 0.00164 -0.00177 -0.00620
O18 -0.01934 -0.00596 0.01719
O19 0.01319 0.02307 0.02201
Se1 -0.22750 -0.46925 -0.01347
Se2 0.00614 -0.01571 0.00524
Se3 0.00202 0.00738 -0.01190
Ta1 -0.02404 -0.02905 0.03540
Ta2 -0.00285 0.00216 -0.01560
Ta3 0.11514 0.03070 -0.05905
Ta4 0.01334 0.06459 -0.02537

Se1 moved by -0.00668 -0.01343 -0.00002
O1 -0.00055 -0.00067 -0.00300
O2 -0.00464 0.00639 0.00171
O3 0.00222 -0.00212 -0.00714
O4 0.01755 0.00342 0.00044
O5 0.00265 -0.00379 0.00011
O6 0.01170 -0.01648 0.00364
O7 0.00006 -0.00201 -0.00135
O8 0.02804 -0.09053 0.07471
O9 0.00498 0.02854 0.01891
O10 -0.00388 0.00216 -0.00473
O11 -0.00085 0.01414 -0.01408
O12 0.00241 -0.00126 -0.00289
O13 0.02581 -0.11954 -0.07746
O14 0.00625 0.00575 0.00455
O15 -0.20220 -0.17624 -0.03012
O16 0.00105 -0.00091 -0.00270
O17 -0.00128 0.00367 0.00674
O18 0.01980 0.00752 -0.01923
O19 -0.01363 -0.02207 -0.02315
Se1 0.21449 0.43718 0.00610
Se2 -0.00830 0.01371 -0.00671
Se3 0.00037 -0.00753 0.01186
Ta1 0.02915 0.02364 -0.03180
Ta2 0.00034 -0.00456 0.01365
Ta3 -0.11559 -0.03407 0.05483
Ta4 -0.01591 -0.06432 0.02710

Se1 moved by 0.00029 0.00432 0.01436
O1 -0.00258 -0.00311 -0.00242
O2 0.00183 -0.01180 -0.00974
O3 0.00435 -0.00664 -0.01320
O4 0.00984 0.00147 0.00305
O5 -0.01048 0.01712 -0.01356
O6 -0.00148 -0.00093 0.00550
O7 -0.00054 0.00223 -0.00694
O8 0.07035 -0.07127 0.14497
O9 0.00148 0.01419 0.01627
O10 -0.00746 -0.00257 -0.01088
O11 -0.00069 -0.01070 0.00310
O12 -0.00536 0.00522 0.00646
O13 -0.10208 0.20636 0.21720
O14 -0.00731 -0.00914 -0.01018
O15 0.03677 0.04650 0.04674
O16 -0.00364 0.00553 0.00675
O17 0.02450 0.02095 -0.03611
O18 -0.00759 -0.00240 0.00791
O19 0.02351 0.02302 0.00882
Se1 0.01669 -0.16254 -0.50778
Se2 0.00123 0.00221 -0.00443
Se3 0.00460 0.01733 0.01455
Ta1 -0.03921 -0.01719 0.13241
Ta2 0.01129 -0.00248 0.01714
Ta3 0.01123 -0.00396 -0.05225
Ta4 -0.02923 -0.05739 0.03664

Se1 moved by -0.00029 -0.00432 -0.01436
O1 -0.00022 0.00040 0.00142
O2 -0.00746 0.01526 0.01190
O3 -0.00512 0.00490 0.01341
O4 -0.00612 -0.00218 -0.00119
O5 0.01120 -0.01305 0.01580
O6 0.00152 0.00516 -0.00815
O7 0.00048 -0.00286 0.00863
O8 -0.07462 0.06810 -0.15177
O9 -0.00191 -0.00816 -0.01097
O10 0.01097 0.00310 0.01550
O11 0.00101 0.00916 -0.00359
O12 0.00880 -0.00229 -0.00712
O13 0.10660 -0.21275 -0.23138
O14 0.01320 0.01091 0.01375
O15 -0.04367 -0.05198 -0.04908
O16 -0.00121 -0.00699 -0.00516
O17 -0.02432 -0.01921 0.03695
O18 0.00826 0.00407 -0.01017
O19 -0.02403 -0.02226 -0.01019
Se1 -0.01254 0.17318 0.51912
Se2 -0.00302 -0.00433 0.00278
Se3 -0.00228 -0.01774 -0.01422
Ta1 0.04512 0.01184 -0.13031
Ta2 -0.01384 0.00015 -0.01904
Ta3 -0.01303 0.00017 0.04877
Ta4 0.02628 0.05743 -0.03566

Se2 moved by 0.01500 0.00000 0.00001
O1 0.00735 0.00053 0.00611
O2 -0.00621 0.00742 0.00235
O3 0.00249 -0.00804 -0.01007
O4 0.34001 -0.06367 0.01897
O5 0.00586 -0.00562 0.00396
O6 0.05793 0.07969 -0.03152
O7 0.04118 -0.00921 -0.00334
O8 -0.02573 -0.00313 -0.00659
O9 -0.01489 0.01497 0.01282
O10 -0.02228 -0.00684 -0.00808
O11 0.00146 -0.00086 0.00244
O12 0.00239 0.00223 -0.00049
O13 -0.00635 0.00795 0.00201
O14 0.00319 -0.00111 0.00198
O15 -0.00560 0.00299 -0.00055
O16 -0.00281 -0.00201 0.00111
O17 0.00019 0.01370 -0.01712
O18 -0.00468 -0.00060 0.00244
O19 0.00053 0.00201 -0.00078
Se1 0.02583 -0.00866 -0.00139
Se2 -0.52077 0.00663 0.00618
Se3 -0.01272 0.00643 -0.00143
Ta1 -0.00213 -0.00685 0.01366
Ta2 0.01647 0.01216 -0.04032
Ta3 0.00799 -0.02129 -0.00279
Ta4 0.11133 -0.01882 0.05045

Se2 moved by -0.01500 0.00000 -0.00001
O1 -0.01002 -0.00324 -0.00703
O2 0.00046 -0.00378 -0.00010
O3 -0.00321 0.00614 0.01004
O4 -0.30266 0.05212 -0.01485
O5 -0.00508 0.00963 -0.00177
O6 -0.05861 -0.07495 0.02868
O7 -0.04053 0.00783 0.00425
O8 0.01873 0.00745 -0.00615
O9 0.01435 -0.00880 -0.00746
O10 0.02553 0.00728 0.01243
O11 -0.00118 -0.00077 -0.00282
O12 0.00121 0.00045 -0.00043
O13 0.00070 0.00554 0.00651
O14 0.00275 0.00278 0.00152
O15 -0.00227 -0.00820 -0.00032
O16 -0.00183 0.00037 0.00015
O17 0.00006 -0.01164 0.01764
O18 0.00505 0.00215 -0.00427
O19 -0.00109 -0.00122 -0.00072
Se1 -0.00821 -0.00786 -0.00537
Se2 0.48381 0.00288 -0.00901
Se3 0.01482 -0.00653 0.00181
Ta1 0.00770 0.00188 -0.01070
Ta2 -0.01826 -0.01420 0.03771
Ta3 -0.00844 0.01692 -0.00124
Ta4 -0.11374 0.01777 -0.04848

Se2 moved by 0.00668 0.01343 0.00002
O1 0.00447 -0.00012 0.00345
O2 -0.00427 0.00207 0.00269
O3 -0.00060 -0.00072 0.00067
O4 0.11512 0.01631 0.01930
O5 0.00101 0.00172 0.00310
O6 0.10032 0.23027 -0.08014
O7 0.01484 0.09101 0.12642
O8 -0.00643 0.01203 -0.00877
O9 -0.00433 -0.01277 -0.01015
O10 0.00202 0.00452 0.00832
O11 0.00814 -0.00913 0.00649
O12 0.00390 0.00168 -0.00022
O13 -0.00365 0.00966 0.00164
O14 0.00378 0.00095 0.00350
O15 0.01249 -0.00454 -0.00135
O16 -0.00342 0.00217 -0.00070
O17 -0.00114 -0.00238 0.00597
O18 -0.00961 -0.00641 0.00599
O19 0.01359 0.00527 0.01402
Se1 0.01073 -0.02072 0.00449
Se2 -0.22453 -0.39750 -0.02803
Se3 -0.00591 0.00043 -0.00317
Ta1 -0.00577 -0.00810 -0.00686
Ta2 0.00495 0.00082 -0.02180
Ta3 -0.02575 0.07196 -0.03874
Ta4 0.00008 0.01151 -0.00610

Se2 moved by -0.00668 -0.01343 -0.00002
O1 -0.00724 -0.00257 -0.00440
O2 -0.00145 0.00153 -0.00040
O3 -0.00015 -0.00102 -0.00040
O4 -0.11188 -0.01749 -0.01738
O5 -0.00030 0.00235 -0.00094
O6 -0.09598 -0.20753 0.06631
O7 -0.01569 -0.09234 -0.12311
O8 -0.00080 -0.00758 -0.00410
O9 0.00404 0.01838 0.01527
O10 0.00148 -0.00404 -0.00377
O11 -0.00780 0.00741 -0.00690
O12 -0.00023 0.00112 -0.00072
O13 -0.00198 0.00390 0.00665
O14 0.00213 0.00077 -0.00003
O15 -0.01987 -0.00060 0.00042
O16 -0.00125 -0.00406 0.00209
O17 0.00142 0.00419 -0.00516
O18 0.00997 0.00790 -0.00770
O19 -0.01382 -0.00442 -0.01520
Se1 0.00693 0.00341 -0.01077
Se2 0.21971 0.37729 0.03691
Se3 0.00826 -0.00079 0.00350
Ta1 0.01123 0.00298 0.00978
Ta2 -0.00697 -0.00286 0.01913
Ta3 0.02420 -0.07448 0.03371
Ta4 -0.00392 -0.01143 0.00723

Se2 moved by 0.00029 0.00432 0.01436
O1 -0.00368 -0.00553 -0.00971
O2 0.00565 -0.01197 -0.01023
O3 -0.00483 -0.00186 -0.00534
O4 0.03599 0.00840 0.05150
O5 -0.00974 0.01780 -0.01281
O6 -0.01158 0.01673 0.02874
O7 -0.01330 0.17954 0.38689
O8 0.00044 0.00270 0.00112
O9 -0.00501 0.01304 0.01269
O10 0.02961 0.01374 0.01141
O11 -0.00252 0.00427 -0.00899
O12 0.00258 0.00246 -0.00028
O13 -0.00458 0.00869 -0.00283
O14 0.00387 0.00040 -0.00138
O15 -0.00676 -0.00278 0.00008
O16 -0.00332 -0.00367 0.00130
O17 -0.00266 -0.00411 0.00569
O18 0.01856 0.01137 -0.03232
O19 -0.01065 -0.00337 -0.01398
Se1 0.00950 -0.00708 -0.00607
Se2 0.00163 -0.17246 -0.53948
Se3 0.00310 0.00545 0.02520
Ta1 0.01430 -0.00129 0.01740
Ta2 -0.04217 -0.02130 0.10660
Ta3 0.01149 -0.04616 0.03218
Ta4 -0.01588 -0.00300 -0.03734

Se2 moved by -0.00029 -0.00432 -0.01436
O1 0.00068 0.00281 0.00851
O2 -0.01124 0.01547 0.01236
O3 0.00386 0.00013 0.00556
O4 -0.03377 -0.00853 -0.04915
O5 0.01039 -0.01347 0.01473
O6 0.01105 -0.01172 -0.03122
O7 0.00705 -0.16471 -0.34595
O8 -0.00748 0.00175 -0.01386
O9 0.00452 -0.00704 -0.00735
O10 -0.02559 -0.01292 -0.00673
O11 0.00263 -0.00578 0.00838
O12 0.00103 0.00023 -0.00063
O13 -0.00092 0.00476 0.01095
O14 0.00195 0.00124 0.00487
O15 -0.00082 -0.00234 -0.00108
O16 -0.00134 0.00198 -0.00006
O17 0.00292 0.00586 -0.00474
O18 -0.01793 -0.00969 0.03012
O19 0.01017 0.00413 0.01244
Se1 0.00788 -0.00991 -0.00004
Se2 0.00516 0.15370 0.49693
Se3 -0.00020 -0.00563 -0.02459
Ta1 -0.00863 -0.00375 -0.01431
Ta2 0.03892 0.01861 -0.10704
Ta3 -0.01233 0.04191 -0.03572
Ta4 0.01209 0.00294 0.03764

Se3 moved by 0.01500 0.00000 0.00001
O1 0.39899 -0.04499 -0.06757
O2 -0.03757 0.00966 0.00294
O3 0.07165 -0.06813 -0.09238
O4 0.01229 -0.00030 0.00747
O5 0.00599 -0.03055 -0.00226
O6 -0.00090 0.01398 -0.00612
O7 0.00250 -0.00568 -0.01762
O8 -0.00386 0.00600 -0.00808
O9 -0.00228 0.00256 -0.00192
O10 -0.01882 -0.00787 -0.01438
O11 0.10394 -0.04431 0.12934
O12 -0.00073 -0.00059 0.00052
O13 -0.00497 0.00196 0.00096
O14 0.11319 0.13811 -0.01991
O15 -0.00042 0.00176 -0.00461
O16 -0.00029 0.00042 0.00077
O17 -0.00084 0.00445 0.00058
O18 -0.02377 -0.00358 0.01133
O19 -0.00179 0.01229 0.00298
Se1 0.00404 -0.00525 -0.00036
Se2 -0.01459 -0.00216 0.00147
Se3 -0.80101 -0.00139 0.02985
Ta1 0.02582 0.04027 -0.00309
Ta2 0.12156 0.04972 0.03482
Ta3 0.03846 -0.05029 0.02293
Ta4 0.01346 -0.01612 -0.00761

Se3 moved by -0.01500 0.00000 -0.00001
O1 -0.44988 0.04512 0.07419
O2 0.03124 -0.00629 -0.00070
O3 -0.07430 0.06596 0.09206
O4 -0.00869 -0.00045 -0.00571
O5 -0.00524 0.03514 0.00444
O6 0.00077 -0.00984 0.00353
O7 -0.00250 0.00519 0.01961
O8 -0.00332 -0.00162 -0.00477
O9 0.00181 0.00337 0.00721
O10 0.02224 0.00840 0.01887
O11 -0.10366 0.04009 -0.12424
O12 0.00439 0.00329 -0.00140
O13 -0.00051 0.01147 0.00719
O14 -0.10879 -0.13271 0.02292
O15 -0.00716 -0.00697 0.00366
O16 -0.00439 -0.00214 0.00051
O17 0.00108 -0.00276 0.00031
O18 0.02425 0.00521 -0.01340
O19 0.00134 -0.01163 -0.00450
Se1 0.01340 -0.01172 -0.00579
Se2 0.01296 -0.00003 -0.00318
Se3 0.85650 -0.00331 -0.04223
Ta1 -0.02041 -0.04461 0.00609
Ta2 -0.12426 -0.05253 -0.03659
Ta3 -0.03998 0.04711 -0.02706
Ta4 -0.01685 0.01626 0.00901

Se3 moved by 0.00668 0.01343 0.00002
O1 0.17834 0.04184 -0.02255
O2 -0.03379 0.02149 0.00261
O3 -0.02298 0.15198 0.15250
O4 0.00140 -0.00196 -0.00277
O5 -0.00441 -0.02831 -0.00071
O6 0.00229 0.00595 -0.00453
O7 -0.00355 -0.00136 -0.00639
O8 -0.00032 0.00947 -0.01846
O9 0.00299 -0.00053 0.00442
O10 0.00967 -0.00536 0.00266
O11 -0.00154 0.06789 -0.05215
O12 -0.00293 -0.00092 -0.00194
O13 -0.01038 -0.00029 -0.01698
O14 0.14838 0.45223 -0.05618
O15 -0.00748 -0.00663 -0.00060
O16 0.00145 0.00035 0.00249
O17 -0.00846 -0.01183 0.01058
O18 -0.00107 -0.00370 0.00011
O19 -0.01278 -0.01829 -0.01245
Se1 0.01156 -0.00207 0.01304
Se2 -0.00120 -0.00386 0.00601
Se3 -0.37459 -0.81545 -0.02309
Ta1 0.10061 0.08576 0.00860
Ta2 0.05605 0.00834 0.00562
Ta3 -0.01137 0.02294 -0.01509
Ta4 -0.01587 0.03235 0.02527

Se3 moved by -0.00668 -0.01343 -0.00002
O1 -0.18616 -0.04168 0.02238
O2 0.02765 -0.01783 -0.00039
O3 0.02569 -0.15546 -0.15910
O4 0.00227 0.00120 0.00456
O5 0.00544 0.03306 0.00296
O6 -0.00239 -0.00169 0.00188
O7 0.00351 0.00069 0.00810
O8 -0.00684 -0.00499 0.00550
O9 -0.00343 0.00641 0.00079
O10 -0.00602 0.00586 0.00197
O11 0.00180 -0.06820 0.05073
O12 0.00650 0.00350 0.00124
O13 0.00469 0.01363 0.02503
O14 -0.12614 -0.40358 0.05197
O15 -0.00009 0.00146 -0.00040
O16 -0.00599 -0.00195 -0.00131
O17 0.00867 0.01374 -0.00976
O18 0.00166 0.00519 -0.00219
O19 0.01235 0.01915 0.01103
Se1 0.00587 -0.01490 -0.01900
Se2 -0.00053 0.00165 -0.00761
Se3 0.36221 0.76370 0.03806
Ta1 -0.09447 -0.09071 -0.00583
Ta2 -0.05890 -0.01024 -0.00762
Ta3 0.01019 -0.02600 0.01086
Ta4 0.01250 -0.03201 -0.02381

Se3 moved by 0.00029 0.00432 0.01436
O1 -0.04408 0.02867 0.07214
O2 0.00027 0.00538 0.00900
O3 -0.09042 0.24297 0.37241
O4 -0.00531 -0.00195 -0.01771
O5 -0.00608 -0.00102 0.00800
O6 -0.00152 0.02347 -0.01797
O7 -0.00829 -0.00329 -0.00639
O8 0.00107 0.01348 -0.02725
O9 0.00273 -0.01397 -0.02811
O10 0.02588 -0.00044 0.01171
O11 0.09672 -0.05938 0.28240
O12 0.00057 -0.00080 0.00189
O13 -0.00310 -0.00061 0.00140
O14 0.01750 0.07048 0.04967
O15 0.00579 0.00733 -0.01042
O16 -0.00023 -0.00141 0.00187
O17 -0.00507 -0.01699 0.00700
O18 -0.01898 0.00171 0.01377
O19 0.00600 0.01296 0.01389
Se1 0.00380 -0.01629 0.01913
Se2 -0.00092 -0.00463 0.02684
Se3 0.00742 -0.28186 -0.85131
Ta1 0.01224 0.01660 -0.02903
Ta2 -0.00067 -0.01279 -0.04443
Ta3 0.04415 -0.07396 0.04917
Ta4 -0.03943 0.06633 0.09236

Se3 moved by -0.00029 -0.00432 -0.01436
O1 0.04308 -0.03186 -0.07419
O2 -0.00595 -0.00195 -0.00684
O3 0.10292 -0.27462 -0.40974
O4 0.00895 0.00124 0.01933
O5 0.00686 0.00526 -0.00597
O6 0.00148 -0.01952 0.01548
O7 0.00848 0.00272 0.00806
O8 -0.00826 -0.00896 0.01436
O9 -0.00315 0.01973 0.03313
O10 -0.02231 0.00098 -0.00719
O11 -0.08588 0.04656 -0.26412
O12 0.00305 0.00342 -0.00277
O13 -0.00256 0.01396 0.00685
O14 -0.01206 -0.07078 -0.04687
O15 -0.01345 -0.01249 0.00949
O16 -0.00441 -0.00026 -0.00060
O17 0.00525 0.01873 -0.00616
O18 0.01952 -0.00013 -0.01587
O19 -0.00640 -0.01199 -0.01526
Se1 0.01371 -0.00060 -0.02526
Se2 -0.00098 0.00252 -0.02850
Se3 -0.03008 0.32474 0.87180
Ta1 -0.00674 -0.02188 0.03168
Ta2 -0.00181 0.01048 0.04284
Ta3 -0.04524 0.07073 -0.05333
Ta4 0.03604 -0.06604 -0.09032

Ta1 moved by 0.01500 0.00000 0.00001
O1 -0.02542 -0.00535 0.00274
O2 0.01840 0.01111 0.00743
O3 0.00689 -0.03228 -0.01596
O4 0.00659 -0.00593 0.00488
O5 0.04580 -0.04986 0.00040
O6 -0.00702 0.01427 -0.01730
O7 -0.00259 0.00482 -0.01229
O8 -0.00384 -0.01119 0.00632
O9 -0.00194 -0.00969 -0.00751
O10 -0.02528 -0.00765 -0.01377
O11 0.01209 -0.04362 0.01880
O12 0.00545 0.00318 0.00065
O13 0.00220 0.02051 0.02076
O14 0.02667 -0.02325 0.00957
O15 0.01884 0.00249 -0.01113
O16 -0.00435 -0.00152 0.00036
O17 0.03967 -0.00356 -0.06644
O18 -0.03647 -0.00618 0.02050
O19 0.13866 0.03249 0.02597
Se1 -0.00140 -0.03305 -0.03941
Se2 -0.00582 -0.00814 0.01351
Se3 0.02395 0.09654 -0.01970
Ta1 -0.42915 -0.00011 -0.00782
Ta2 0.11687 -0.09794 0.01265
Ta3 0.04843 0.08638 0.08629
Ta4 0.03278 0.06754 -0.01946

Ta1 moved by -0.01500 0.00000 -0.00001
O1 0.02263 0.00294 -0.00361
O2 -0.02266 -0.00934 -0.00514
O3 -0.00772 0.03084 0.01651
O4 -0.00291 0.00528 -0.00311
O5 -0.04748 0.06023 0.00143
O6 0.00694 -0.00999 0.01459
O7 0.00268 -0.00550 0.01371
O8 -0.00335 0.01551 -0.01919
O9 0.00145 0.01571 0.01288
O10 0.02868 0.00797 0.01826
O11 -0.01192 0.04229 -0.01950
O12 -0.00186 -0.00052 -0.00155
O13 -0.00774 -0.00677 -0.01390
O14 -0.02537 0.02333 -0.00645
O15 -0.02626 -0.00761 0.01001
O16 -0.00024 -0.00015 0.00100
O17 -0.03960 0.00657 0.06459
O18 0.03676 0.00738 -0.02229
O19 -0.12811 -0.02467 -0.01973
Se1 0.01860 0.01627 0.03329
Se2 0.00402 0.00599 -0.01491
Se3 -0.02235 -0.09833 0.02010
Ta1 0.43117 -0.01686 0.00709
Ta2 -0.12026 0.09720 -0.01488
Ta3 -0.04896 -0.08975 -0.08979
Ta4 -0.03609 -0.06800 0.02058

Ta1 moved by 0.00668 0.01343 0.00002
O1 -0.01206 -0.02022 0.00098
O2 0.02422 0.05944 0.01977
O3 -0.00062 -0.03258 -0.01362
O4 0.00697 -0.00615 0.00442
O5 0.03142 0.02399 0.01653
O6 -0.00654 0.01415 -0.01628
O7 0.00648 -0.00777 -0.00938
O8 -0.00616 -0.01410 0.00681
O9 -0.00279 -0.00860 -0.00565
O10 -0.01651 -0.01758 -0.01234
O11 0.01034 -0.04115 0.01726
O12 0.00595 0.00326 -0.00005
O13 -0.00362 0.03878 0.01114
O14 -0.00115 -0.02005 0.00801
O15 0.02178 0.00665 -0.01201
O16 -0.00531 -0.00182 0.00108
O17 0.02724 0.01279 -0.06300
O18 -0.01939 -0.02759 0.02105
O19 0.10786 0.06303 0.02338
Se1 -0.00480 -0.04121 -0.02607
Se2 -0.00700 -0.00782 0.00795
Se3 0.04871 0.11222 -0.01231
Ta1 -0.18623 -0.42816 -0.02344
Ta2 -0.11084 0.19042 -0.00389
Ta3 0.05096 0.08491 0.08801
Ta4 0.04113 0.06517 -0.02832

Ta1 moved by -0.00668 -0.01343 -0.00002
O1 0.00920 0.01769 -0.00191
O2 -0.02643 -0.06552 -0.01946
O3 -0.00005 0.03089 0.01408
O4 -0.00325 0.00548 -0.00261
O5 -0.03406 -0.01529 -0.01460
O6 0.00644 -0.00987 0.01360
O7 -0.00652 0.00727 0.01083
O8 -0.00100 0.01846 -0.01958
O9 0.00232 0.01462 0.01092
O10 0.01966 0.01816 0.01677
O11 -0.01005 0.03969 -0.01787
O12 -0.00236 -0.00059 -0.00081
O13 -0.00159 -0.02582 -0.00393
O14 0.00483 0.02089 -0.00480
O15 -0.02933 -0.01179 0.01098
O16 0.00072 0.00014 0.00023
O17 -0.02617 -0.01146 0.06125
O18 0.01942 0.02928 -0.02285
O19 -0.09772 -0.05693 -0.01788
Se1 0.02208 0.02443 0.01970
Se2 0.00517 0.00569 -0.00937
Se3 -0.04794 -0.11327 0.01277
Ta1 0.18206 0.42787 0.02488
Ta2 0.11057 -0.19545 0.00181
Ta3 -0.05146 -0.08852 -0.09159
Ta4 -0.04450 -0.06605 0.02949

Ta1 moved by 0.00029 0.00432 0.01436
O1 -0.00431 -0.00879 0.00385
O2 0.00472 0.04851 0.03384
O3 -0.00412 0.00531 0.01028
O4 -0.01306 0.01352 -0.01586
O5 0.03008 -0.00792 0.03972
O6 -0.00618 0.01808 -0.01868
O7 0.00398 -0.00505 -0.00710
O8 -0.00272 0.04253 -0.04744
O9 0.00591 -0.02428 -0.04761
O10 0.01950 0.00763 0.01144
O11 0.00894 -0.02017 0.01448
O12 0.00239 -0.00025 0.00037
O13 -0.00093 -0.03102 0.05056
O14 -0.01005 -0.01202 0.02289
O15 -0.02194 -0.02377 -0.01838
O16 -0.00096 -0.00060 -0.00210
O17 -0.00434 0.03526 0.08746
O18 -0.02228 -0.01989 0.02336
O19 0.08507 0.04753 0.05786
Se1 -0.00148 0.02334 0.11466
Se2 0.00938 -0.01707 0.02041
Se3 0.00946 0.03444 -0.03486
Ta1 -0.01606 -0.16413 -0.44180
Ta2 -0.06057 0.08786 -0.03520
Ta3 0.07581 0.07970 0.07983
Ta4 -0.08618 -0.10874 0.09805

Ta1 moved by -0.00029 -0.00432 -0.01436
O1 0.00126 0.00601 -0.00476
O2 -0.00947 -0.04674 -0.03070
O3 0.00344 -0.00736 -0.01023
O4 0.01682 -0.01428 0.01764
O5 -0.02891 0.01197 -0.03722
O6 0.00606 -0.01383 0.01603
O7 -0.00399 0.00449 0.00833
O8 -0.00439 -0.03787 0.03456
O9 -0.00640 0.03001 0.05265
O10 -0.01630 -0.00719 -0.00712
O11 -0.00852 0.01819 -0.01460
O12 0.00119 0.00295 -0.00127
O13 -0.00616 0.04174 -0.03539
O14 0.01546 0.01305 -0.01969
O15 0.01415 0.01845 0.01749
O16 -0.00357 -0.00115 0.00344
O17 0.01013 -0.02998 -0.09722
O18 0.02234 0.02134 -0.02495
O19 -0.07891 -0.04338 -0.05745
Se1 0.01802 -0.03982 -0.11899
Se2 -0.01121 0.01495 -0.02172
Se3 -0.00715 -0.03385 0.03479
Ta1 0.00965 0.15673 0.44369
Ta2 0.05928 -0.09089 0.03354
Ta3 -0.07602 -0.08263 -0.08424
Ta4 0.08323 0.10911 -0.09655

Ta2 moved by 0.01500 0.00000 0.00001
O1 -0.00929 0.01070 0.00890
O2 0.03780 0.01724 0.01806
O3 -0.02986 0.01670 0.01870
O4 -0.02913 0.00913 -0.00499
O5 0.04236 -0.00427 0.01160
O6 -0.00052 -0.02223 0.01477
O7 0.01619 0.01284 0.01427
O8 -0.00536 0.01211 -0.01561
O9 -0.00324 -0.00478 -0.00769
O10 0.08002 0.07026 0.04535
O11 -0.02865 0.01572 -0.01565
O12 0.00424 0.00311 -0.00191
O13 -0.00787 0.01286 -0.00239
O14 -0.01985 -0.00054 0.00433
O15 -0.00984 -0.00274 0.00037
O16 -0.00482 -0.00276 0.00137
O17 -0.02838 -0.00046 0.01820
O18 0.02500 0.01164 -0.04414
O19 -0.02040 -0.00807 -0.01373
Se1 0.00657 -0.00928 0.01028
Se2 0.01645 -0.00310 -0.04312
Se3 0.12494 0.00344 -0.00247
Ta1 0.12191 -0.18655 -0.00863
Ta2 -0.44544 0.02100 -0.03508
Ta3 0.06052 0.02638 -0.02827
Ta4 0.10666 0.00165 0.05751

Ta2 moved by -0.01500 0.00000 -0.00001
O1 0.00782 -0.01191 -0.00891
O2 -0.04618 -0.00829 -0.01570
O3 0.02892 -0.01850 -0.01829
O4 0.03268 -0.00976 0.00678
O5 -0.03666 0.00236 -0.00820
O6 0.00044 0.02638 -0.01733
O7 -0.01622 -0.01340 -0.01219
O8 -0.00180 -0.00766 0.00283
O9 0.00270 0.01068 0.01286
O10 -0.08333 -0.07616 -0.04807
O11 0.02865 -0.01730 0.01503
O12 -0.00061 -0.00041 0.00099
O13 0.00220 0.00065 0.01080
O14 0.02550 0.00221 -0.00087
O15 0.00235 -0.00234 -0.00136
O16 0.00015 0.00106 -0.00005
O17 0.02858 0.00265 -0.01751
O18 -0.02487 -0.01106 0.04451
O19 0.02008 0.00916 0.01240
Se1 0.01079 -0.00776 -0.01653
Se2 -0.01828 0.00077 0.04104
Se3 -0.12087 -0.00266 0.00322
Ta1 -0.11519 0.17879 0.01152
Ta2 0.44356 -0.01518 0.03536
Ta3 -0.06109 -0.03011 0.02414
Ta4 -0.10929 -0.00223 -0.05645

Ta2 moved by 0.00668 0.01343 0.00002
O1 -0.01015 0.03156 0.01714
O2 -0.03907 0.05787 0.00051
O3 -0.02621 0.02272 0.01975
O4 -0.03473 0.01246 -0.00525
O5 0.02145 0.00351 0.00925
O6 -0.00077 -0.02238 0.01451
O7 0.01134 0.02711 0.01284
O8 -0.00258 0.01573 -0.01454
O9 -0.00392 -0.00556 -0.01033
O10 0.06510 0.11368 0.05096
O11 -0.03132 0.01946 -0.01916
O12 0.00450 0.00398 -0.00130
O13 0.00181 -0.00287 -0.00605
O14 -0.01296 -0.01726 0.00450
O15 -0.01043 -0.00450 0.00142
O16 -0.00516 -0.00258 0.00150
O17 -0.01888 -0.02672 0.02063
O18 0.01079 0.03603 -0.04701
O19 -0.01510 -0.01583 -0.01210
Se1 0.00459 -0.00390 0.00016
Se2 0.01865 -0.00607 -0.03740
Se3 0.10276 -0.01219 -0.00885
Ta1 -0.03223 0.15303 0.01120
Ta2 -0.17742 -0.38816 -0.04424
Ta3 0.06351 0.01678 -0.02501
Ta4 0.11649 -0.00588 0.06687

Ta2 moved by -0.00668 -0.01343 -0.00002
O1 0.00996 -0.03165 -0.01643
O2 0.02943 -0.05051 0.00186
O3 0.02528 -0.02435 -0.01928
O4 0.03818 -0.01307 0.00700
O5 -0.01989 -0.00097 -0.00725
O6 0.00071 0.02651 -0.01708
O7 -0.01152 -0.02743 -0.01079
O8 -0.00457 -0.01133 0.00180
O9 0.00342 0.01141 0.01548
O10 -0.07212 -0.12065 -0.05645
O11 0.03128 -0.02100 0.01855
O12 -0.00086 -0.00130 0.00038
O13 -0.00738 0.01622 0.01439
O14 0.01843 0.01900 -0.00104
O15 0.00290 -0.00060 -0.00238
O16 0.00048 0.00088 -0.00020
O17 0.01940 0.02856 -0.01998
O18 -0.01160 -0.03439 0.04752
O19 0.01492 0.01667 0.01077
Se1 0.01282 -0.01308 -0.00652
Se2 -0.02036 0.00368 0.03528
Se3 -0.09838 0.01204 0.00929
Ta1 0.03676 -0.15698 -0.00823
Ta2 0.18660 0.38718 0.04832
Ta3 -0.06428 -0.02038 0.02081
Ta4 -0.11958 0.00554 -0.06579

Ta2 moved by 0.00029 0.00432 0.01436
O1 -0.02277 0.01080 0.02303
O2 -0.02902 0.04399 0.02327
O3 -0.01722 0.02149 0.02849
O4 0.01898 -0.00460 -0.00579
O5 0.02391 -0.01018 0.03156
O6 -0.00152 0.05746 -0.04408
O7 -0.00398 -0.01786 -0.01372
O8 -0.00950 0.02221 -0.02401
O9 0.00612 -0.02741 -0.04624
O10 0.05665 0.09458 0.08704
O11 -0.00063 0.00049 -0.00183
O12 0.00144 0.00161 -0.00027
O13 0.00293 0.00201 -0.00684
O14 -0.01136 -0.00932 0.00804
O15 0.01708 0.00530 -0.01174
O16 -0.00187 -0.00112 0.00064
O17 -0.02204 -0.02150 0.02832
O18 0.01253 -0.00645 0.09332
O19 0.01472 0.00982 0.01047
Se1 0.00615 -0.02182 0.01876
Se2 -0.03387 -0.00582 0.10069
Se3 0.05247 -0.01417 -0.04372
Ta1 -0.01016 0.06032 -0.02602
Ta2 -0.03122 -0.15601 -0.40362
Ta3 -0.09879 -0.05421 0.11023
Ta4 0.08101 0.02040 0.06405

Ta2 moved by -0.00029 -0.00432 -0.01436
O1 0.02093 -0.01273 -0.02324
O2 0.02292 -0.04066 -0.02210
O3 0.01656 -0.02344 -0.02844
O4 -0.01548 0.00390 0.00754
O5 -0.02460 0.01479 -0.03029
O6 0.00151 -0.05318 0.04132
O7 0.00561 0.01853 0.01196
O8 0.00245 -0.01792 0.01135
O9 -0.00648 0.03335 0.05145
O10 -0.06215 -0.10106 -0.08804
O11 0.00108 -0.00234 0.00154
O12 0.00219 0.00107 -0.00062
O13 -0.00851 0.01144 0.01537
O14 0.01718 0.01105 -0.00457
O15 -0.02464 -0.01044 0.01085
O16 -0.00279 -0.00055 0.00065
O17 0.02262 0.02360 -0.02787
O18 -0.01694 0.00438 -0.08541
O19 -0.01486 -0.00884 -0.01171
Se1 0.01129 0.00485 -0.02527
Se2 0.03263 0.00366 -0.10350
Se3 -0.05018 0.01413 0.04410
Ta1 0.01503 -0.06553 0.02872
Ta2 0.04285 0.16229 0.40305
Ta3 0.09677 0.05037 -0.11416
Ta4 -0.08492 -0.02073 -0.06266

Ta3 moved by 0.01500 0.00000 0.00001
O1 -0.02431 -0.00524 -0.00761
O2 0.01236 -0.04529 0.00291
O3 -0.00024 -0.00640 -0.01787
O4 -0.01652 0.00620 -0.00125
O5 -0.03885 0.03148 -0.00115
O6 0.04709 -0.01825 0.01581
O7 -0.00145 -0.00165 -0.00219
O8 -0.01060 -0.03983 0.01968
O9 0.02777 -0.01273 -0.02162
O10 0.02047 0.00560 0.02418
O11 0.02224 -0.02669 -0.00174
O12 0.00328 0.00087 0.00095
O13 -0.00912 -0.01396 -0.01803
O14 -0.00261 0.00857 -0.00731
O15 0.00855 -0.01520 -0.02897
O16 -0.00267 0.00146 0.00204
O17 0.00682 0.00857 -0.01529
O18 0.14650 0.02622 -0.03158
O19 0.03641 0.03236 0.03567
Se1 0.10184 0.07271 -0.01682
Se2 0.00728 -0.03299 0.02110
Se3 0.04035 -0.03158 0.05518
Ta1 0.05166 0.03042 0.06969
Ta2 0.05972 0.04007 -0.11693
Ta3 -0.45961 -0.04232 0.02460
Ta4 -0.02632 0.02762 0.01660

Ta3 moved by -0.01500 0.00000 -0.00001
O1 0.02158 0.00252 0.00675
O2 -0.01811 0.04897 -0.00060
O3 -0.00054 0.00463 0.01817
O4 0.02034 -0.00699 0.00305
O5 0.03961 -0.02739 0.00338
O6 -0.04671 0.02100 -0.01775
O7 0.00140 0.00102 0.00390
O8 0.00342 0.04471 -0.03276
O9 -0.02780 0.01849 0.02644
O10 -0.01709 -0.00506 -0.01962
O11 -0.02204 0.02590 0.00111
O12 0.00028 0.00176 -0.00184
O13 0.00351 0.02753 0.02672
O14 0.00856 -0.00676 0.01082
O15 -0.02267 0.00905 0.03229
O16 -0.00186 -0.00313 -0.00077
O17 -0.00664 -0.00672 0.01608
O18 -0.13197 -0.02021 0.01940
O19 -0.03601 -0.03259 -0.03858
Se1 -0.08639 -0.09133 0.01110
Se2 -0.00914 0.03108 -0.02278
Se3 -0.03807 0.03167 -0.05570
Ta1 -0.04572 -0.03539 -0.06710
Ta2 -0.06197 -0.04237 0.11454
Ta3 0.45072 0.03813 -0.02023
Ta4 0.02338 -0.02853 -0.01599

Ta3 moved by 0.00668 0.01343 0.00002
O1 0.00960 -0.00792 0.00733
O2 0.00667 -0.04229 0.00368
O3 0.00130 0.00080 0.01203
O4 0.03785 -0.01528 0.01546
O5 -0.03476 0.02852 -0.00099
O6 -0.02382 0.04966 -0.02418
O7 -0.00720 -0.00453 0.03706
O8 -0.00869 -0.03696 0.01640
O9 0.04460 0.02112 0.00140
O10 0.00170 0.00072 0.00958
O11 0.00096 0.02459 0.00844
O12 0.00002 -0.00067 0.00107
O13 -0.01669 -0.01622 -0.00366
O14 -0.00900 -0.01689 0.00765
O15 -0.00750 -0.00170 -0.01488
O16 -0.00055 0.00075 0.00149
O17 0.01820 0.01862 -0.03703
O18 0.09437 0.03667 -0.01959
O19 0.00347 0.05826 0.04001
Se1 0.06770 0.05163 -0.01866
Se2 -0.01424 0.06628 -0.05628
Se3 -0.02500 0.03211 -0.05606
Ta1 0.10330 0.05964 0.09179
Ta2 0.05122 0.02313 -0.10369
Ta3 -0.24074 -0.38286 0.01824
Ta4 -0.05275 0.05282 0.06341

Ta3 moved by -0.00668 -0.01343 -0.00002
O1 -0.01246 0.00524 -0.00827
O2 -0.01234 0.04588 -0.00139
O3 -0.00209 -0.00257 -0.01177
O4 -0.03393 0.01443 -0.01363
O5 0.03549 -0.02436 0.00314
O6 0.02602 -0.04861 0.02380
O7 0.00710 0.00386 -0.03530
O8 0.00155 0.04133 -0.02927
O9 -0.04389 -0.01239 0.00793
O10 0.00164 -0.00022 -0.00517
O11 -0.00131 -0.02550 -0.00928
O12 0.00351 0.00332 -0.00199
O13 0.01114 0.02941 0.01208
O14 0.01492 0.01861 -0.00414
O15 -0.00178 -0.00336 0.01509
O16 -0.00402 -0.00241 -0.00022
O17 -0.01777 -0.01663 0.03763
O18 -0.08805 -0.03462 0.01357
O19 -0.00695 -0.06192 -0.04904
Se1 -0.05109 -0.06871 0.01268
Se2 0.01258 -0.06868 0.05500
Se3 0.02716 -0.03215 0.05583
Ta1 -0.09791 -0.06465 -0.08930
Ta2 -0.05355 -0.02566 0.10166
Ta3 0.23671 0.38315 -0.01804
Ta4 0.04936 -0.05280 -0.06158

Ta3 moved by 0.00029 0.00432 0.01436
O1 -0.00132 -0.00369 -0.00632
O2 0.00079 -0.00966 -0.00974
O3 0.00516 -0.01077 -0.02412
O4 0.01299 -0.00354 -0.00184
O5 -0.01234 0.01271 -0.01145
O6 0.01849 -0.01595 0.03473
O7 0.00796 0.00019 -0.03334
O8 0.00047 -0.00280 -0.01124
O9 0.05082 0.02283 0.02911
O10 -0.03776 -0.01630 -0.04854
O11 -0.00142 0.00175 0.00582
O12 0.00469 0.00208 0.00177
O13 -0.02903 0.01147 0.05722
O14 -0.00272 -0.00497 -0.00068
O15 -0.00188 0.00927 0.03463
O16 -0.00327 -0.00121 0.00054
O17 0.03409 0.03247 -0.07607
O18 -0.06961 -0.00921 0.04538
O19 -0.01683 0.04486 0.08703
Se1 -0.01260 -0.04603 -0.04240
Se2 -0.00711 -0.01370 0.02391
Se3 0.01182 -0.01163 0.03393
Ta1 0.11299 0.06711 0.08610
Ta2 -0.01689 -0.01047 0.09698
Ta3 0.00123 -0.11040 -0.44950
Ta4 -0.04867 0.06560 0.17813

Ta3 moved by -0.00029 -0.00432 -0.01436
O1 -0.00154 0.00101 0.00529
O2 -0.00639 0.01318 0.01186
O3 -0.00581 0.00874 0.02409
O4 -0.00895 0.00267 0.00370
O5 0.01308 -0.00848 0.01351
O6 -0.01865 0.02024 -0.03796
O7 -0.00804 -0.00081 0.03517
O8 -0.00762 0.00712 -0.00163
O9 -0.04843 -0.00892 -0.01457
O10 0.04071 0.01655 0.05262
O11 0.00233 -0.00443 -0.00558
O12 -0.00108 0.00061 -0.00264
O13 0.02356 0.00206 -0.04885
O14 0.00851 0.00664 0.00415
O15 -0.00516 -0.01406 -0.03579
O16 -0.00132 -0.00047 0.00077
O17 -0.03337 -0.03042 0.07648
O18 0.07291 0.01193 -0.04814
O19 0.00896 -0.05451 -0.10204
Se1 0.02968 0.02872 0.03600
Se2 0.00508 0.01171 -0.02587
Se3 -0.00947 0.01152 -0.03337
Ta1 -0.10821 -0.07276 -0.08331
Ta2 0.01470 0.00828 -0.09823
Ta3 -0.00036 0.10802 0.44942
Ta4 0.04494 -0.06410 -0.17504

Ta4 moved by 0.01500 0.00000 0.00001
O1 -0.01728 -0.00619 0.00102
O2 0.00472 -0.03621 0.00207
O3 0.00624 0.00316 0.00869
O4 0.01312 -0.00735 0.02289
O5 -0.03181 0.02442 0.00428
O6 -0.01090 0.04433 -0.01990
O7 -0.03403 0.00044 0.04047
O8 0.02250 -0.00153 0.00418
O9 0.06785 -0.03399 -0.05000
O10 0.09296 -0.04536 0.04237
O11 0.00634 -0.00626 0.01274
O12 -0.00189 -0.00504 0.00147
O13 -0.00842 0.01016 0.03265
O14 0.00149 0.00862 0.00583
O15 -0.01106 -0.01154 0.00304
O16 0.00366 0.00169 -0.00072
O17 0.06277 0.07347 -0.01456
O18 0.00662 0.00285 -0.01478
O19 0.01593 0.01314 0.02305
Se1 0.00611 0.00913 -0.03744
Se2 0.11079 -0.05445 -0.00193
Se3 0.01635 -0.02329 -0.03219
Ta1 0.03733 0.02816 -0.09680
Ta2 0.10697 0.07696 0.06039
Ta3 -0.02530 -0.04593 -0.03662
Ta4 -0.44101 -0.01937 0.03983

Ta4 moved by -0.01500 0.00000 -0.00001
O1 0.01451 0.00349 -0.00206
O2 -0.01040 0.03962 0.00007
O3 -0.00671 -0.00566 -0.00932
O4 -0.01550 0.00895 -0.02539
O5 0.03237 -0.02011 -0.00228
O6 0.01086 -0.04057 0.01747
O7 0.03420 -0.00116 -0.03893
O8 -0.02944 0.00594 -0.01686
O9 -0.06839 0.03817 0.05324
O10 -0.07871 0.04584 -0.02895
O11 -0.00609 0.00461 -0.01322
O12 0.00543 0.00773 -0.00233
O13 0.00287 0.00331 -0.02448
O14 0.00434 -0.00695 -0.00237
O15 0.00339 0.00642 -0.00391
O16 -0.00822 -0.00337 0.00200
O17 -0.06389 -0.07592 0.01858
O18 -0.00614 -0.00133 0.01267
O19 -0.01637 -0.01231 -0.02455
Se1 0.01121 -0.02610 0.03097
Se2 -0.11429 0.05306 -0.00046
Se3 -0.01397 0.02341 0.03316
Ta1 -0.03158 -0.03337 0.09993
Ta2 -0.10904 -0.07916 -0.06156
Ta3 0.02441 0.04329 0.03320
Ta4 0.43518 0.02217 -0.04460

Ta4 moved by 0.00668 0.01343 0.00002
O1 0.00392 -0.00615 -0.00634
O2 0.00040 -0.03881 0.00340
O3 0.00174 -0.00001 -0.01046
O4 -0.01118 0.02261 -0.00456
O5 -0.02923 0.02856 0.00806
O6 -0.00282 -0.00177 -0.00059
O7 -0.01082 -0.00215 0.00820
O8 0.04526 0.04407 -0.00009
O9 -0.02731 0.08131 0.06564
O10 0.04535 0.00319 0.02370
O11 -0.00653 0.00482 -0.01423
O12 -0.00435 -0.00227 -0.00016
O13 -0.01919 0.01067 0.06334
O14 -0.00514 -0.00976 0.00048
O15 -0.04365 -0.02639 0.00859
O16 0.00226 0.00291 -0.00110
O17 0.06853 0.13935 -0.01449
O18 0.00860 0.00154 -0.01507
O19 0.00791 0.00974 0.02083
Se1 0.02191 0.05751 -0.09056
Se2 0.03302 -0.00559 -0.00955
Se3 -0.00665 0.02896 0.03631
Ta1 0.07877 0.04667 -0.15601
Ta2 0.04865 0.02683 0.04737
Ta3 0.01391 0.01898 0.03074
Ta4 -0.21334 -0.43482 0.00660

Ta4 moved by -0.00668 -0.01343 -0.00002
O1 -0.00676 0.00344 0.00533
O2 -0.00607 0.04225 -0.00127
O3 -0.00230 -0.00227 0.01005
O4 0.01539 -0.02382 0.00686
O5 0.02987 -0.02428 -0.00600
O6 0.00273 0.00601 -0.00207
O7 0.01071 0.00167 -0.00641
O8 -0.04864 -0.03263 -0.01591
O9 0.02827 -0.07673 -0.06337
O10 -0.04097 -0.00365 -0.01770
O11 0.00681 -0.00651 0.01378
O12 0.00790 0.00496 -0.00072
O13 0.01342 0.00283 -0.05438
O14 0.01100 0.01137 0.00298
O15 0.03572 0.02134 -0.00934
O16 -0.00688 -0.00459 0.00238
O17 -0.07922 -0.15204 0.02667
O18 -0.00816 -0.00002 0.01310
O19 -0.00835 -0.00890 -0.02234
Se1 -0.00449 -0.07297 0.08238
Se2 -0.03456 0.00309 0.00786
Se3 0.00887 -0.02898 -0.03544
Ta1 -0.07335 -0.05178 0.15906
Ta2 -0.05112 -0.02960 -0.04941
Ta3 -0.01424 -0.02191 -0.03449
Ta4 0.21446 0.44374 -0.01157

Ta4 moved by 0.00029 0.00432 0.01436
O1 0.00680 -0.00640 -0.01434
O2 -0.00362 -0.00839 -0.00608
O3 0.00321 -0.01534 -0.02311
O4 -0.00988 0.00440 0.03121
O5 -0.00280 0.00696 -0.00671
O6 -0.00433 0.00482 -0.01132
O7 -0.01909 -0.00012 0.04957
O8 -0.00751 0.01071 0.00106
O9 -0.09443 0.11362 0.16737
O10 0.05779 -0.01874 0.06920
O11 -0.01775 0.01767 -0.04418
O12 -0.00156 0.00071 -0.00251
O13 0.00094 0.00471 -0.02285
O14 -0.00466 -0.01451 -0.01079
O15 -0.01330 -0.00977 -0.00765
O16 -0.00119 0.00058 0.00148
O17 -0.03345 -0.03791 0.04265
O18 0.03006 0.00929 -0.05564
O19 -0.02666 -0.02091 -0.04516
Se1 0.00876 -0.01558 0.01743
Se2 0.04338 -0.02656 -0.03283
Se3 -0.01156 0.04295 0.09888
Ta1 0.00396 -0.01192 0.06666
Ta2 0.05630 0.04207 0.05610
Ta3 0.02269 0.06882 0.17114
Ta4 0.01795 -0.14116 -0.48954

Ta4 moved by -0.00029 -0.00432 -0.01436
O1 -0.00959 0.00368 0.01336
O2 -0.00210 0.01168 0.00838
O3 -0.00487 0.01493 0.02486
O4 0.01222 -0.00485 -0.03058
O5 0.00342 -0.00268 0.00891
O6 0.00422 -0.00045 0.00861
O7 0.01904 -0.00048 -0.04762
O8 0.00008 -0.00785 -0.01358
O9 0.10335 -0.12342 -0.18136
O10 -0.04831 0.01873 -0.06156
O11 0.01819 -0.01940 0.04390
O12 0.00495 0.00196 0.00159
O13 -0.00645 0.00863 0.03084
O14 0.01047 0.01603 0.01426
O15 0.00591 0.00482 0.00675
O16 -0.00333 -0.00218 -0.00019
O17 0.03390 0.03888 -0.04285
O18 -0.02962 -0.00773 0.05350
O19 0.02643 0.02192 0.04377
Se1 0.00852 -0.00143 -0.02343
Se2 -0.04519 0.02421 0.03104
Se3 0.01314 -0.04169 -0.09714
Ta1 0.00194 0.00695 -0.06456
Ta2 -0.05812 -0.04420 -0.05808
Ta3 -0.02365 -0.07316 -0.17548
Ta4 -0.03452 0.15710 0.50670
```

### The modes' shifts

Each relaxed mode's eigenvector was applied to the two cells' dynamical matrices, which gives its frequency in each to first order and keeps the modes paired. The bulk modulus from the two cells is 1.7298/0.02400 = 72.1 GPa. For the highest mode the slope is (1588.58 − 1589.04)/1.7298 = -0.27 cm⁻¹ per GPa, and its Grüneisen parameter, the modulus times the slope over the frequency, is 72.1 × -0.27/1589.0 = -0.01. An error bar is half the difference between the slopes from squeezing and from stretching, so it holds both the noise and the curvature.

| cm⁻¹ | Symmetry | Squeezed | Stretched | Slope (cm⁻¹ per GPa) | Grüneisen parameter | Kinetic energy and motion |
| --- | --- | --- | --- | --- | --- | --- |
| 55.35 | A | 52.64 | 58.68 | -3.49 ± 0.34 | -4.55 | O 53%, Ta 28%, Se 19% |
| 67.95 | A | 69.37 | 66.88 | 1.45 ± 0.21 | 1.53 | O 87%; shifts O₂ groups |
| 68.78 | A | 69.05 | 68.80 | 0.14 ± 0.17 | 0.15 | Ta 56%, O 23%, Se 21% |
| 80.86 | A | 80.79 | 81.17 | -0.22 ± 0.14 | -0.20 | Ta 49%, O 27%, Se 24% |
| 88.21 | A | 89.72 | 88.20 | 0.88 ± 0.88 | 0.72 | O 48%, Se 38% |
| 96.08 | A | 96.65 | 95.82 | 0.48 ± 0.19 | 0.36 | O 35%, Se 34%, Ta 31% |
| 109.74 | A | 111.25 | 108.65 | 1.50 ± 0.26 | 0.99 | O 59%, Ta 21%, Se 20% |
| 113.89 | A | 113.16 | 114.98 | -1.05 ± 0.21 | -0.67 | O 47%, Ta 35%, Se 18% |
| 117.00 | A | 118.65 | 116.07 | 1.50 ± 0.43 | 0.92 | O 68%, Ta 21% |
| 127.25 | A | 127.21 | 127.40 | -0.11 ± 0.07 | -0.06 | Ta 48%, O 34%, Se 19% |
| 135.57 | A | 136.27 | 135.40 | 0.50 ± 0.32 | 0.27 | O 59%, Ta 32% |
| 140.89 | A | 141.85 | 140.27 | 0.92 ± 0.21 | 0.47 | O 56%, Ta 30% |
| 145.08 | A | 146.32 | 144.30 | 1.16 ± 0.28 | 0.58 | O 58%, Ta 33% |
| 152.91 | A | 154.02 | 152.05 | 1.14 ± 0.15 | 0.54 | O 57%, Ta 37% |
| 154.64 | A | 156.17 | 153.39 | 1.61 ± 0.18 | 0.75 | O 50%, Ta 37% |
| 157.63 | A | 158.86 | 156.65 | 1.28 ± 0.16 | 0.59 | O 70%, Se 15% |
| 164.59 | A | 165.87 | 163.51 | 1.36 ± 0.13 | 0.60 | O 57%, Se 26%, Ta 17% |
| 167.93 | A | 169.35 | 166.93 | 1.40 ± 0.26 | 0.60 | O 71%, Ta 23% |
| 174.64 | A | 176.34 | 173.28 | 1.77 ± 0.22 | 0.73 | O 62%, Ta 22%, Se 16% |
| 180.20 | A | 181.62 | 179.04 | 1.49 ± 0.17 | 0.60 | O 60%, Ta 32% |
| 192.83 | A | 193.12 | 192.65 | 0.28 ± 0.07 | 0.10 | O 47%, Se 30%, Ta 24% |
| 194.12 | A | 195.83 | 192.59 | 1.87 ± 0.12 | 0.69 | O 65%, Se 18%, Ta 17% |
| 201.55 | A | 202.14 | 201.12 | 0.59 ± 0.10 | 0.21 | O 60%, Ta 28% |
| 204.53 | A | 206.03 | 203.25 | 1.61 ± 0.14 | 0.57 | O 50%, Ta 39% |
| 211.98 | A | 211.89 | 212.37 | -0.28 ± 0.17 | -0.09 | O 72%, Ta 20% |
| 221.19 | A | 222.34 | 220.23 | 1.22 ± 0.13 | 0.40 | O 75%, Ta 16% |
| 222.83 | A | 223.22 | 222.74 | 0.28 ± 0.17 | 0.09 | O 77%, Ta 17% |
| 231.29 | A | 234.08 | 228.59 | 3.18 ± 0.08 | 0.99 | O 73% |
| 240.46 | A | 240.93 | 240.27 | 0.38 ± 0.17 | 0.12 | O 63%, Se 29% |
| 255.37 | A | 256.07 | 255.03 | 0.60 ± 0.22 | 0.17 | O 74% |
| 262.24 | A | 264.13 | 260.46 | 2.13 ± 0.09 | 0.58 | O 69%, Se 17% |
| 267.69 | A | 267.46 | 268.28 | -0.47 ± 0.21 | -0.13 | O 82% |
| 275.66 | A | 277.17 | 274.33 | 1.64 ± 0.12 | 0.43 | O 77%, Ta 17% |
| 293.24 | A | 293.93 | 292.76 | 0.68 ± 0.13 | 0.17 | O 83% |
| 296.97 | A | 298.21 | 295.76 | 1.42 ± 0.02 | 0.34 | O 63%, Ta 31% |
| 298.82 | A | 301.60 | 296.25 | 3.09 ± 0.14 | 0.75 | O 86% |
| 313.82 | A | 316.29 | 311.53 | 2.75 ± 0.12 | 0.63 | O 73% |
| 321.61 | A | 323.80 | 319.44 | 2.52 ± 0.04 | 0.56 | O 67%, Se 23% |
| 323.37 | A | 323.59 | 323.26 | 0.19 ± 0.06 | 0.04 | O 88% |
| 331.90 | A | 333.32 | 330.69 | 1.52 ± 0.14 | 0.33 | O 85% |
| 337.53 | A | 339.73 | 335.54 | 2.42 ± 0.14 | 0.52 | O 91% |
| 346.60 | A | 348.24 | 345.06 | 1.84 ± 0.07 | 0.38 | O 92%; bends SeO₄ groups |
| 352.68 | A | 356.49 | 349.14 | 4.25 ± 0.19 | 0.87 | O 85% |
| 356.85 | A | 360.07 | 353.76 | 3.65 ± 0.11 | 0.74 | O 86% |
| 373.10 | A | 373.92 | 372.37 | 0.89 ± 0.06 | 0.17 | O 93% |
| 388.77 | A | 392.70 | 385.01 | 4.44 ± 0.13 | 0.82 | O 84% |
| 398.81 | A | 403.00 | 394.83 | 4.73 ± 0.16 | 0.85 | O 79%, Ta 16% |
| 409.03 | A | 413.65 | 404.63 | 5.21 ± 0.16 | 0.92 | O 87% |
| 416.68 | A | 421.00 | 412.56 | 4.88 ± 0.15 | 0.84 | O 84% |
| 428.79 | A | 433.79 | 423.89 | 5.72 ± 0.10 | 0.96 | O 83% |
| 429.88 | A | 433.05 | 426.75 | 3.64 ± 0.05 | 0.61 | O 87%; bends SeO₃ groups |
| 446.35 | A | 448.27 | 444.52 | 2.17 ± 0.07 | 0.35 | O 77%, Se 18% |
| 465.81 | A | 468.95 | 462.67 | 3.63 ± 0.03 | 0.56 | O 85%; bends SeO₃ groups |
| 468.17 | A | 470.38 | 465.88 | 2.60 ± 0.03 | 0.40 | O 80%, Se 17%; bends SeO₄ groups |
| 483.12 | A | 485.03 | 481.23 | 2.20 ± 0.03 | 0.33 | O 85%; bends SeO₃ groups |
| 490.81 | A | 493.17 | 488.42 | 2.74 ± 0.01 | 0.40 | O 88% |
| 492.80 | A | 497.95 | 487.50 | 6.04 ± 0.06 | 0.88 | O 89%; bends SeO₄ groups |
| 549.43 | A | 562.65 | 535.29 | 15.82 ± 0.44 | 2.07 | O 98%; stretches Ta–O |
| 609.78 | A | 618.66 | 600.27 | 10.63 ± 0.30 | 1.26 | O 96%; stretches Ta–O |
| 613.47 | A | 620.53 | 605.77 | 8.54 ± 0.32 | 1.00 | O 95%; stretches Ta–O |
| 639.03 | A | 647.48 | 629.75 | 10.25 ± 0.41 | 1.16 | O 96%; stretches Ta–O |
| 664.88 | A | 673.14 | 656.05 | 9.88 ± 0.27 | 1.07 | O 92%; stretches Se–O out of phase |
| 690.44 | A | 694.44 | 685.55 | 5.14 ± 0.49 | 0.54 | O 87%; stretches Se–O out of phase |
| 717.15 | A | 721.23 | 712.38 | 5.11 ± 0.37 | 0.51 | O 88%; stretches Se–O out of phase |
| 738.68 | A | 741.68 | 734.64 | 4.07 ± 0.58 | 0.40 | O 86%; stretches Se–O out of phase |
| 819.57 | A | 825.57 | 813.28 | 7.11 ± 0.12 | 0.62 | O 86%; stretches Se–O out of phase |
| 837.95 | A | 841.31 | 834.34 | 4.03 ± 0.12 | 0.35 | O 83%, Se 17%; stretches Se–O out of phase |
| 857.77 | A | 860.72 | 854.51 | 3.59 ± 0.15 | 0.30 | O 88%; stretches Se–O |
| 878.08 | A | 878.60 | 876.50 | 1.22 ± 0.61 | 0.10 | O 93%; stretches Se–O symmetrically |
| 901.48 | A | 903.71 | 898.92 | 2.77 ± 0.18 | 0.22 | O 97%; stretches Se–O |
| 914.23 | A | 917.51 | 910.50 | 4.05 ± 0.23 | 0.32 | O 93%; stretches Se–O symmetrically |
| 973.51 | A | 978.71 | 967.86 | 6.28 ± 0.23 | 0.46 | O 94%; stretches Ta–O |
| 977.52 | A | 982.83 | 971.41 | 6.60 ± 0.43 | 0.49 | O 96%; stretches Ta–O |
| 993.63 | A | 996.32 | 990.59 | 3.31 ± 0.19 | 0.24 | O 91%; stretches Se–O out of phase |
| 1588.97 | A | 1588.58 | 1589.04 | -0.27 ± 0.19 | -0.01 | O 100%; stretches O–O |

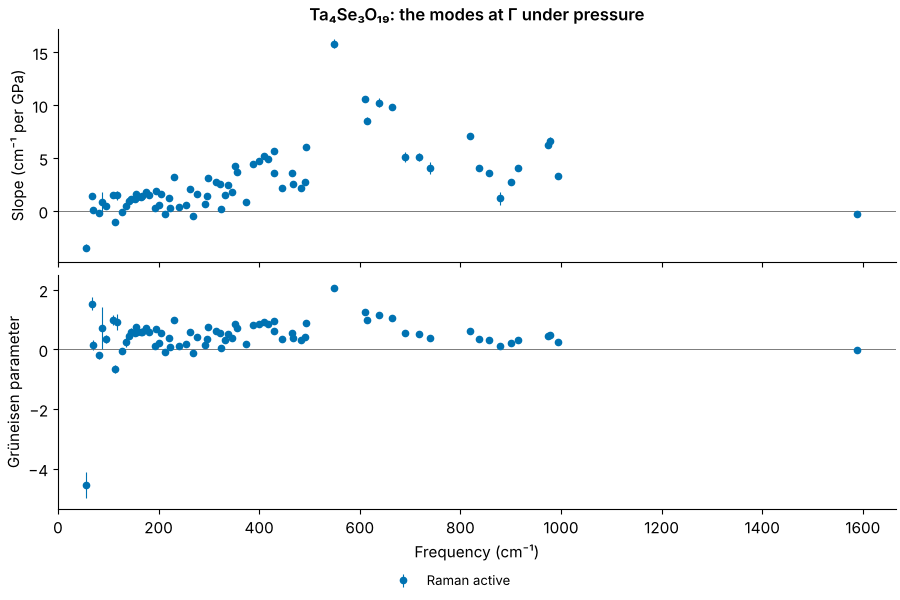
The slope with pressure (top) and the Grüneisen parameter (bottom) of each mode at Γ of polymorph S1 of Ta4Se3O19. An error bar is half the difference between the slopes from squeezing and from stretching.

The error bars are numerical, and rounded up. They leave out the functional's own error, which is usually the larger, and all effects of temperature.


```
Our DFT code, r²SCAN+rVV10 with spin, the forces in the squeezed cell: 26 atoms (P1 at rest), 5×5×4 k-points, 500 eV, 5 s (median of 157 runs) on one NVIDIA H100 GPU
Our DFT code, r²SCAN+rVV10 with spin, the forces in the stretched cell: 26 atoms (P1 at rest), 5×5×4 k-points, 500 eV, 5 s (median of 157 runs) on one NVIDIA H100 GPU
```

## The linear electro-optic effect: polymorph S1 of Ta4Se3O19

The modes are from r²SCAN+rVV10, and the response to a field from HSE06, in our DFT code. The log of the vibrations tells of the spins.

A field changes the inverse of ε∞ by r times the field, which is the linear electro-optic effect. In a field too fast for the crystal to change its shape, r has two parts. The electrons' is −4d/n⁴ along a principal axis, from the second-harmonic tensor d that was calculated for the second harmonics, in HSE06. In pm/V, with the light's pairs xx, yy, zz, yz, xz and xy as rows and the field along x, y and z as columns, it is:

```
-0.044  -0.192   0.064
-0.161  -0.267  -0.073
-0.282  -0.198  -0.558
-0.044  -0.077  -0.214
 0.060  -0.037  -0.304
-0.188  -0.163  -0.040
```

The ions' part comes from modes that both carry a dipole p and have a Raman tensor R. A field E moves the mode by p·E/ω², which changes ε∞ by 4πR/V times that. The dipoles and tensors are those calculated for the infrared and Raman spectra. The tensors are from frozen modes in HSE06, in version 0.2.0. Each mode gives the following to r₂₁, the largest entry of the whole, and to its own largest entry, in pm/V:

| cm⁻¹ | Symmetry | Size of p (e/√amu) | Size of R (Å²/√amu) | To r₂₁ | Its largest |
| --- | --- | --- | --- | --- | --- |
| 55.4 | A | 0.1159 | 0.128 | 0.0101 | 0.1784 |
| 68.0 | A | 0.0768 | 0.404 | 0.1430 | 0.1721 |
| 68.8 | A | 0.1422 | 0.383 | -0.2317 | 0.3387 |
| 80.9 | A | 0.1599 | 0.467 | -0.3671 | 0.3671 |
| 88.2 | A | 0.2396 | 0.409 | -0.0385 | 0.4535 |
| 96.1 | A | 0.2805 | 0.367 | -0.0641 | 0.3924 |
| 109.7 | A | 0.3435 | 0.158 | -0.0805 | 0.1078 |
| 113.9 | A | 0.3433 | 0.703 | -0.2881 | 0.5799 |
| 117.0 | A | 0.3321 | 0.455 | -0.1916 | 0.3365 |
| 127.3 | A | 0.2019 | 0.245 | -0.1003 | 0.1003 |
| 135.6 | A | 0.4686 | 0.574 | 0.0105 | 0.5941 |
| 140.9 | A | 0.5388 | 0.839 | -0.7292 | 0.8637 |
| 145.1 | A | 0.3538 | 0.793 | -0.0633 | 0.4158 |
| 152.9 | A | 0.3941 | 0.423 | -0.0012 | 0.2631 |
| 154.6 | A | 0.2372 | 0.456 | 0.0239 | 0.1865 |
| 157.6 | A | 0.3831 | 0.370 | 0.0891 | 0.1394 |
| 164.6 | A | 0.4826 | 0.254 | -0.0487 | 0.1402 |
| 167.9 | A | 0.1974 | 0.744 | -0.0328 | 0.1421 |
| 174.6 | A | 0.4169 | 0.787 | -0.1291 | 0.2548 |
| 180.2 | A | 0.5369 | 0.512 | -0.0148 | 0.4466 |
| 192.8 | A | 0.5960 | 0.634 | -0.0335 | 0.4542 |
| 194.1 | A | 0.2573 | 0.379 | 0.0060 | 0.0849 |
| 201.6 | A | 0.5706 | 0.547 | -0.0214 | 0.2576 |
| 204.5 | A | 0.4698 | 0.930 | -0.0585 | 0.3019 |
| 212.0 | A | 0.5384 | 0.865 | 0.0086 | 0.3539 |
| 221.2 | A | 0.4707 | 0.424 | 0.0173 | 0.1643 |
| 222.8 | A | 0.4633 | 0.636 | 0.0758 | 0.2025 |
| 231.3 | A | 0.4675 | 0.807 | 0.1270 | 0.3003 |
| 240.5 | A | 0.4088 | 0.780 | -0.1328 | 0.2059 |
| 255.4 | A | 0.6664 | 0.614 | 0.0207 | 0.2770 |
| 262.2 | A | 0.9348 | 1.130 | -0.0532 | 0.7648 |
| 267.7 | A | 0.9897 | 0.732 | 0.0120 | 0.4967 |
| 275.7 | A | 0.6768 | 0.722 | 0.1413 | 0.2068 |
| 293.2 | A | 0.4556 | 1.127 | -0.0953 | 0.2072 |
| 297.0 | A | 0.4492 | 0.549 | -0.0150 | 0.1167 |
| 298.8 | A | 0.4769 | 0.430 | -0.0526 | 0.0751 |
| 313.8 | A | 0.4476 | 0.514 | -0.0015 | 0.0607 |
| 321.6 | A | 0.3802 | 0.277 | 0.0065 | 0.0342 |
| 323.4 | A | 0.2983 | 1.210 | -0.1048 | 0.1309 |
| 331.9 | A | 0.3056 | 1.159 | 0.0288 | 0.0928 |
| 337.5 | A | 0.3917 | 1.116 | -0.0227 | 0.1296 |
| 346.6 | A | 0.5627 | 0.844 | -0.0582 | 0.1059 |
| 352.7 | A | 0.7262 | 0.923 | -0.1174 | 0.3087 |
| 356.8 | A | 0.3047 | 0.687 | 0.0005 | 0.0825 |
| 373.1 | A | 0.2289 | 0.761 | 0.0226 | 0.0406 |
| 388.8 | A | 0.4505 | 1.270 | -0.1447 | 0.1447 |
| 398.8 | A | 0.6698 | 0.893 | 0.0281 | 0.0938 |
| 409.0 | A | 0.4909 | 0.529 | 0.0180 | 0.0589 |
| 416.7 | A | 0.7680 | 1.305 | 0.0965 | 0.2395 |
| 428.8 | A | 0.7631 | 1.209 | -0.0487 | 0.2815 |
| 429.9 | A | 0.3215 | 1.112 | -0.0060 | 0.0381 |
| 446.3 | A | 0.6225 | 1.141 | 0.0817 | 0.1750 |
| 465.8 | A | 0.3919 | 1.600 | 0.0586 | 0.0988 |
| 468.2 | A | 0.3327 | 1.124 | 0.0028 | 0.0450 |
| 483.1 | A | 0.1446 | 1.139 | 0.0064 | 0.0214 |
| 490.8 | A | 0.3495 | 1.312 | 0.0351 | 0.0747 |
| 492.8 | A | 0.7138 | 3.031 | -0.2005 | 0.2992 |
| 549.4 | A | 1.8069 | 1.884 | -0.3439 | 0.5002 |
| 609.8 | A | 0.9048 | 2.170 | -0.0013 | 0.2200 |
| 613.5 | A | 2.5125 | 2.771 | 0.0393 | 0.7977 |
| 639.0 | A | 2.2448 | 2.635 | -0.1106 | 0.5606 |
| 664.9 | A | 1.5619 | 3.568 | 0.1574 | 0.3454 |
| 690.4 | A | 0.6502 | 3.170 | 0.0800 | 0.1385 |
| 717.1 | A | 0.4772 | 3.271 | -0.0611 | 0.1106 |
| 738.7 | A | 1.1981 | 2.817 | -0.0106 | 0.2028 |
| 819.6 | A | 0.7108 | 3.828 | -0.0266 | 0.1157 |
| 838.0 | A | 0.9226 | 3.147 | 0.1036 | 0.1524 |
| 857.8 | A | 0.4711 | 4.268 | 0.0357 | 0.0749 |
| 878.1 | A | 0.2911 | 1.933 | 0.0005 | 0.0228 |
| 901.5 | A | 0.5500 | 4.688 | 0.0183 | 0.1209 |
| 914.2 | A | 0.3544 | 4.259 | 0.0392 | 0.0639 |
| 973.5 | A | 0.3028 | 1.847 | 0.0238 | 0.0238 |
| 977.5 | A | 0.3016 | 1.373 | -0.0042 | 0.0133 |
| 993.6 | A | 0.4789 | 1.716 | 0.0027 | 0.0299 |
| 1589.0 | A | 0.0435 | 3.480 | 0.0019 | 0.0028 |

Together with the electrons' part, the tensor at zero strain is:

```
-1.597   0.616  -0.821
-2.694   1.837  -0.876
-1.333  -1.449  -2.690
 0.097  -0.638  -2.234
 0.777  -0.181  -1.504
-0.516  -1.284   0.330
```

So r₂₁ is -0.161 from the electrons plus -2.533 from the ions, or -2.694 pm/V. The estimate for d gives an error of 0.001, an error of 0.539 Å² in each atom's Raman slopes 0.367, the tests of the frequencies 0.011 and the error of ε∞ 0.025, which is 0.368 in quadrature. A slow field also strains the crystal, which adds a part that isn't included. The light's frequency is taken as zero.

The entries depend on the axes, which are the Cartesian ones of the relaxed cell. Over all directions the largest coefficient is 4.95, with the light polarised along (-0.28, -0.48, -0.83) and the field along (-0.28, -0.30, -0.91).

The error bars are numerical, and rounded up. They leave out the functional's own error, which is usually the larger, and all effects of temperature.

For polymorph S1 of Ta4Se3O19, the program warns that its third-order run isn't converged in its k-points, as a finer mesh didn't fit in the GPU's memory, and that the Raman and second-harmonic tensors of that run may each be off by about 8%.

## Optical properties of Ta4Se3O19 in polymorph S1

It is one ordered structure, in space group P1.

#### Set-up

The cell has 26 atoms, and these vectors in Å, which fix the axes x, y and z and all fractional coordinates: a₁ = (7.0923, 0.0090, -0.0065); a₂ = (3.1595, 6.3775, -0.0123); a₃ = (0.1628, 2.3744, 7.8694). The ground state is that of r²SCAN+rVV10 in VASP, at 600 eV on a 4×4×3 mesh, with 184 valence electrons. No Hubbard U is added. The spins are parallel, as in the relaxation, which need not be the lowest order.

```
       N       E                     dE             d eps       ncg     rms          rms(c)
DAV:   1     0.243488687252E+04    0.24349E+04   -0.10801E+05 12168   0.180E+03
DAV:   2    -0.176240374615E+03   -0.26111E+04   -0.24467E+04 19715   0.923E+02
DAV:   3    -0.494036361633E+03   -0.31780E+03   -0.31344E+03 17696   0.291E+02
DAV:   4    -0.510413235077E+03   -0.16377E+02   -0.16274E+02 18800   0.704E+01
DAV:   5    -0.510930094176E+03   -0.51686E+00   -0.51463E+00 19224   0.124E+01
DAV:   6    -0.510952203968E+03   -0.22110E-01   -0.22033E-01 18496   0.264E+00    0.609E+01
DAV:   7    -0.415394574878E+03    0.95558E+02   -0.23659E+01 16776   0.227E+01    0.510E+01
DAV:   8    -0.406016087870E+03    0.93785E+01   -0.92838E+01 18088   0.468E+01    0.405E+01
DAV:   9    -0.417658560312E+03   -0.11642E+02   -0.84491E+01 17776   0.528E+01    0.229E+01
DAV:  10    -0.405062634093E+03    0.12596E+02   -0.36254E+01 18088   0.345E+01    0.925E+00
DAV:  11    -0.405565964516E+03   -0.50333E+00   -0.36406E+00 17336   0.910E+00    0.516E+00
DAV:  12    -0.405609614994E+03   -0.43650E-01   -0.46834E-01 20688   0.390E+00    0.514E+00
DAV:  13    -0.405639673556E+03   -0.30059E-01   -0.57590E-02 18648   0.127E+00    0.523E+00
DAV:  14    -0.405625412203E+03    0.14261E-01   -0.13510E-02 18512   0.958E-01    0.361E+00
DAV:  15    -0.405596705962E+03    0.28706E-01   -0.45749E-02 17696   0.119E+00    0.149E+00
DAV:  16    -0.405593276476E+03    0.34295E-02   -0.64205E-03 18536   0.506E-01    0.166E+00
DAV:  17    -0.405589465266E+03    0.38112E-02   -0.81468E-03 17528   0.514E-01    0.917E-01
DAV:  18    -0.405589349722E+03    0.11554E-03   -0.85003E-04 18664   0.155E-01    0.331E-01
DAV:  19    -0.405589108244E+03    0.24148E-03   -0.66335E-04 17256   0.144E-01    0.874E-02
DAV:  20    -0.405589084539E+03    0.23705E-04   -0.10073E-04 16696   0.589E-02    0.129E-01
DAV:  21    -0.405589080423E+03    0.41160E-05   -0.30124E-05 11848   0.356E-02
   1 F= -.40558908E+03 E0= -.40558908E+03  d E =-.336444E-16  mag=     2.0000
```

Its density was then held while many empty bands were found on other meshes. ε₂ is the sum of the squared dipoles of all the vertical transitions at each energy, integrated by tetrahedra, and ε₁ follows from it by the Kramers–Kronig relation. This treats electrons and holes as independent, so it has no excitons, no local fields and no transitions that need a phonon. These are the optical run's main settings.

```
ENCUT = 600
NBANDS = 206
ISMEAR = -5
SIGMA = 0.03
ISPIN = 2
METAGGA = R2SCAN
LUSE_VDW = True
BPARAM = 11.95
CPARAM = 0.0093
ICHARG = 11
LOPTICS = True
OMEGAMAX = 120
NEDOS = 12001
CSHIFT = 1e-06
```

#### Convergence

On the 3×3×2 mesh VASP's real part begins with the static tensor:

```
  frequency dependent      REAL DIELECTRIC FUNCTION (independent particle, no local field effects) density-density
     E(ev)        X           Y           Z          XY          YZ          ZX
    0.000000    4.099230    4.235578    4.278655    0.064237   -0.035388   -0.091519
```

On the 4×4×3 mesh VASP's real part begins with the static tensor:

```
  frequency dependent      REAL DIELECTRIC FUNCTION (independent particle, no local field effects) density-density
     E(ev)        X           Y           Z          XY          YZ          ZX
    0.000000    4.098898    4.233620    4.263599    0.064748   -0.039010   -0.093129
```

| Mesh | Distinct points | Bands | Complete to (eV) | Least direct gap (eV) | ε₁(0) along x | Along y | Along z | Mean |
| --- | --- | --- | --- | --- | --- | --- | --- | --- |
| 3×3×2 | 10 | 208 | 26.4 | 2.864 | 4.099 | 4.236 | 4.279 | 4.204 |
| 4×4×3 | 26 | 208 | 26.28 | 2.812 | 4.099 | 4.234 | 4.264 | 4.199 |

A run is complete up to its top band's lowest level, measured from the valence top. VASP rounds the number of bands up to suit its processors, so two meshes can have unlike numbers. The finer mesh is the one used from here on. As a check, the static limit was also summed directly from the dipoles at the mesh's points, as ε = 1 + (8π e²/V) Σ w r²/ΔE, where r² is the squared dipole as a mean over x, y and z, with e² = 14.400 eV Å, V = 355.88 Å³ and w each point's weight with its spins. That gives 4.201, against 4.199 from VASP. Up to 24 eV, where both runs are complete, this sum is 4.086 on the coarser mesh and 4.080 on the finer. The table shows how this sum and the oscillator strengths build up with the transitions' energy.

| Up to (eV) | ε₁(0) so far | Electrons' worth of strength |
| --- | --- | --- |
| 3 | 1.001 | 0.00 |
| 4 | 1.052 | 0.18 |
| 5 | 1.492 | 2.55 |
| 6 | 2.026 | 6.72 |
| 7 | 2.454 | 11.35 |
| 8 | 2.728 | 15.29 |
| 9 | 2.928 | 19.03 |
| 10 | 3.108 | 23.20 |
| 12 | 3.416 | 32.78 |
| 14 | 3.624 | 41.79 |
| 16 | 3.763 | 49.82 |
| 18 | 3.875 | 58.15 |
| 20 | 3.964 | 66.39 |
| 22 | 4.027 | 73.61 |
| 24 | 4.080 | 80.82 |
| 26 | 4.115 | 86.36 |
| 28 | 4.136 | 90.30 |
| 30 | 4.146 | 92.55 |
| all | 4.201 | 116.31 |

A complete set of bands would give about the cell's 184 electrons, so 68 are missing, all in transitions above 26.28 eV. One electron's strength at the energy ΔE adds (4π e² ħ²/mV)/ΔE² = 3.87 eV²/ΔE² to the static permittivity. So the permittivity here is too low, by at most 68 × 3.87/26.28² = 0.38, and by less as far as those transitions lie higher.

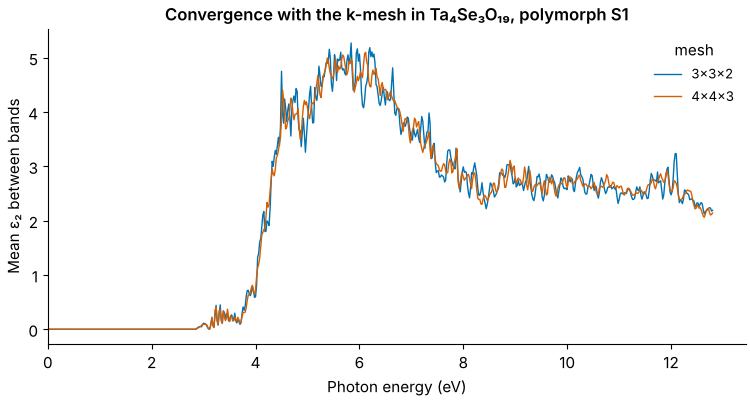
The mean ε₂ of transitions between bands on each k-mesh, as calculated, with no shift and no further smoothing.

#### The gap

The band edges were sought on the finer mesh and in a further run at the held density, at Γ and at the band edges' own points. These are VASP's levels in eV round the gap, where the edges and the least direct gap lie.

```
 spin component 1
 k-point     1 :       0.5000    0.5000    0.0000
  band No.  band energies     occupation
     92       1.7836      1.00000
     93       1.9238      1.00000
     94       5.5738      0.00000
     95       5.8696      0.00000
 spin component 2
 k-point     1 :       0.5000    0.5000    0.0000
  band No.  band energies     occupation
     90       1.6228      1.00000
     91       1.9116      1.00000
     92       4.7235      0.00000
     93       4.8530      0.00000
```

So r²SCAN+rVV10 has the valence top at (0.5, 0.5, 0), spin 1 and the conduction bottom at (0.5, 0.5, 0), spin 2, and its gap is 4.7235 − 1.9238 = 2.800 eV. The least direct gap is 2.812 eV, at (0.5, 0.5, 0), spin 2.

A semilocal functional tends to make gaps too narrow, so the levels were calculated again in the hybrid HSE06. A gap needs fewer k-points than a spectrum does. It was run at 500 eV on a 2×2×2 mesh, with the band edges' own points added at no weight where the mesh lacks them. r²SCAN was run first with the same settings and no rVV10, to give the starting orbitals and a gap to compare with.

```
 spin component 1
 k-point     1 :       0.0000    0.0000    0.0000
  band No.  band energies     occupation
     92       1.7014      1.00000
     93       1.8523      1.00000
     94       5.6516      0.00000
     95       5.7087      0.00000
 k-point     2 :       0.5000    0.0000    0.0000
  band No.  band energies     occupation
     92       1.7867      1.00000
     93       1.8679      1.00000
     94       5.6394      0.00000
     95       6.0155      0.00000
 k-point     3 :       0.0000    0.5000    0.0000
  band No.  band energies     occupation
     92       1.7293      1.00000
     93       1.8214      1.00000
     94       5.7976      0.00000
     95       5.9236      0.00000
 k-point     4 :       0.5000    0.5000    0.0000
  band No.  band energies     occupation
     92       1.7889      1.00000
     93       1.9346      1.00000
     94       5.5892      0.00000
     95       5.8859      0.00000
 k-point     5 :       0.0000    0.0000    0.5000
  band No.  band energies     occupation
     92       1.7826      1.00000
     93       1.8581      1.00000
     94       5.6997      0.00000
     95       5.8783      0.00000
 k-point     6 :       0.5000    0.0000    0.5000
  band No.  band energies     occupation
     92       1.7611      1.00000
     93       1.8511      1.00000
     94       5.7384      0.00000
     95       6.1894      0.00000
 k-point     7 :       0.0000    0.5000    0.5000
  band No.  band energies     occupation
     92       1.6692      1.00000
     93       1.8973      1.00000
     94       5.6981      0.00000
     95       5.9899      0.00000
 k-point     8 :       0.5000    0.5000    0.5000
  band No.  band energies     occupation
     92       1.7459      1.00000
     93       1.9007      1.00000
     94       5.5819      0.00000
     95       5.9499      0.00000
 spin component 2
 k-point     1 :       0.0000    0.0000    0.0000
  band No.  band energies     occupation
     90       1.6599      1.00000
     91       1.7878      1.00000
     92       4.7701      0.00000
     93       4.8349      0.00000
 k-point     2 :       0.5000    0.0000    0.0000
  band No.  band energies     occupation
     90       1.5881      1.00000
     91       1.8737      1.00000
     92       4.7625      0.00000
     93       4.8374      0.00000
 k-point     3 :       0.0000    0.5000    0.0000
  band No.  band energies     occupation
     90       1.6010      1.00000
     91       1.8167      1.00000
     92       4.7434      0.00000
     93       4.8395      0.00000
 k-point     4 :       0.5000    0.5000    0.0000
  band No.  band energies     occupation
     90       1.6376      1.00000
     91       1.9236      1.00000
     92       4.7325      0.00000
     93       4.8602      0.00000
 k-point     5 :       0.0000    0.0000    0.5000
  band No.  band energies     occupation
     90       1.5668      1.00000
     91       1.7652      1.00000
     92       4.7616      0.00000
     93       4.8355      0.00000
 k-point     6 :       0.5000    0.0000    0.5000
  band No.  band energies     occupation
     90       1.6230      1.00000
     91       1.8254      1.00000
     92       4.7696      0.00000
     93       4.8474      0.00000
 k-point     7 :       0.0000    0.5000    0.5000
  band No.  band energies     occupation
     90       1.5756      1.00000
     91       1.7250      1.00000
     92       4.7478      0.00000
     93       4.8399      0.00000
 k-point     8 :       0.5000    0.5000    0.5000
  band No.  band energies     occupation
     90       1.5714      1.00000
     91       1.9018      1.00000
     92       4.7415      0.00000
     93       4.8652      0.00000
```

Its gap is 4.7325 − 1.9346 = 2.798 eV, and its least direct gap among these few points 2.809 eV. The hybrid then took these settings and cycles.

```
ENCUT = 500
NBANDS = 104
ISPIN = 2
GGA = PE
LHFCALC = True
HFSCREEN = 0.20787
PRECFOCK = Fast
```

```
       N       E                     dE             d eps       ncg     rms          rms(c)
DAV:   1    -0.257388671308E+03   -0.25739E+03   -0.52237E+00  3680   0.117E+01    0.148E+02
DAV:   2    -0.257477400663E+03   -0.88729E-01   -0.82452E-01  5924   0.441E+00    0.221E+02
DAV:   3    -0.257462035856E+03    0.15365E-01   -0.38587E-02  5216   0.993E-01    0.184E+02
DAV:   4    -0.257457175523E+03    0.48603E-02   -0.17542E-02  4300   0.492E-01    0.147E+02
DAV:   5    -0.257457615373E+03   -0.43985E-03   -0.69206E-03  4240   0.339E-01    0.117E+02
DAV:   6    -0.257458559748E+03   -0.94438E-03   -0.22394E-03  2900   0.243E-01    0.924E+01
DAV:   7    -0.257459462527E+03   -0.90278E-03   -0.15567E-03  2600   0.202E-01    0.727E+01
DAV:   8    -0.257460210713E+03   -0.74819E-03   -0.10250E-03  2356   0.178E-01    0.587E+01
DAV:   9    -0.257460757504E+03   -0.54679E-03   -0.54549E-04  1972   0.148E-01    0.463E+01
DAV:  10    -0.257461125545E+03   -0.36804E-03   -0.42520E-04  1932   0.167E-01    0.364E+01
DAV:  11    -0.257461388940E+03   -0.26339E-03   -0.50706E-04  1948   0.143E-01    0.299E+01
DAV:  12    -0.257461576634E+03   -0.18769E-03   -0.28255E-04  1872   0.138E-01
   1 F= -.25746158E+03 E0= -.25746158E+03  d E =-.227388E-24  mag=     2.0000
```

These are its levels at every point that was run.

```
 spin component 1
 k-point     1 :       0.0000    0.0000    0.0000
  band No.  band energies     occupation
     92       0.9607      1.00000
     93       1.1468      1.00000
     94       5.9650      0.00000
     95       6.0318      0.00000
 k-point     2 :       0.5000    0.0000    0.0000
  band No.  band energies     occupation
     92       0.9332      1.00000
     93       1.2089      1.00000
     94       5.9772      0.00000
     95       6.3674      0.00000
 k-point     3 :       0.0000    0.5000    0.0000
  band No.  band energies     occupation
     92       0.8878      1.00000
     93       1.1539      1.00000
     94       6.1392      0.00000
     95       6.2764      0.00000
 k-point     4 :       0.5000    0.5000    0.0000
  band No.  band energies     occupation
     92       0.9139      1.00000
     93       1.2783      1.00000
     94       5.9158      0.00000
     95       6.2031      0.00000
 k-point     5 :       0.0000    0.0000    0.5000
  band No.  band energies     occupation
     92       0.9589      1.00000
     93       1.1399      1.00000
     94       6.0122      0.00000
     95       6.1944      0.00000
 k-point     6 :       0.5000    0.0000    0.5000
  band No.  band energies     occupation
     92       0.9593      1.00000
     93       1.1692      1.00000
     94       6.0626      0.00000
     95       6.5599      0.00000
 k-point     7 :       0.0000    0.5000    0.5000
  band No.  band energies     occupation
     92       0.9023      1.00000
     93       1.1306      1.00000
     94       6.0251      0.00000
     95       6.3497      0.00000
 k-point     8 :       0.5000    0.5000    0.5000
  band No.  band energies     occupation
     92       0.8750      1.00000
     93       1.2504      1.00000
     94       5.8943      0.00000
     95       6.3080      0.00000
 spin component 2
 k-point     1 :       0.0000    0.0000    0.0000
  band No.  band energies     occupation
     90       0.9557      1.00000
     91       1.1281      1.00000
     92       5.5281      0.00000
     93       5.6002      0.00000
 k-point     2 :       0.5000    0.0000    0.0000
  band No.  band energies     occupation
     90       0.8618      1.00000
     91       1.2265      1.00000
     92       5.5317      0.00000
     93       5.5918      0.00000
 k-point     3 :       0.0000    0.5000    0.0000
  band No.  band energies     occupation
     90       0.8898      1.00000
     91       1.1663      1.00000
     92       5.5092      0.00000
     93       5.5850      0.00000
 k-point     4 :       0.5000    0.5000    0.0000
  band No.  band energies     occupation
     90       0.9097      1.00000
     91       1.2829      1.00000
     92       5.4862      0.00000
     93       5.6063      0.00000
 k-point     5 :       0.0000    0.0000    0.5000
  band No.  band energies     occupation
     90       0.8589      1.00000
     91       1.1003      1.00000
     92       5.5105      0.00000
     93       5.6044      0.00000
 k-point     6 :       0.5000    0.0000    0.5000
  band No.  band energies     occupation
     90       0.9087      1.00000
     91       1.1758      1.00000
     92       5.5414      0.00000
     93       5.6159      0.00000
 k-point     7 :       0.0000    0.5000    0.5000
  band No.  band energies     occupation
     90       0.8715      1.00000
     91       1.0716      1.00000
     92       5.5149      0.00000
     93       5.5729      0.00000
 k-point     8 :       0.5000    0.5000    0.5000
  band No.  band energies     occupation
     90       0.8545      1.00000
     91       1.2578      1.00000
     92       5.5101      0.00000
     93       5.6245      0.00000
```

The valence top lies at (0.5, 0.5, 0) in spin 2 and the conduction bottom at (0.5, 0.5, 0) in spin 2, so the gap is 5.4862 − 1.2829 = 4.203 eV. Among these points the least direct gap is 4.203 eV, at (0.5, 0.5, 0). At the same settings the hybrid thus changes the gap by +1.405 eV. Those settings, with no rVV10, a lower cutoff and fewer points, take the gap from r²SCAN+rVV10's 2.800 to 2.798 eV, which no error bar here covers. Against the gap of the spectrum's own bands, HSE06's lies 4.2033 − 2.7997 = 1.4036 eV higher. Moving all their empty levels up by that puts their least direct gap at 2.812 + 1.404 = 4.22 eV.

These are the gaps within each spin, from the levels of those two runs.

| Spin | r²SCAN (eV) | HSE06 (eV) | Change |
| --- | --- | --- | --- |
| 1 | 3.647 | 4.616 | +0.969 |
| 2 | 2.809 | 4.203 | +1.394 |

So one shift doesn't suit every transition. The table of error bars also has the values with all of them moved by 0.969 eV, which shows what that could do to the permittivity and index, and doesn't apply to the edge.

For an error bar both were run again on a 1×2×1 mesh. First r²SCAN, then HSE06:

```
 spin component 1
 k-point     3 :       0.5000    0.5000    0.0000
  band No.  band energies     occupation
     92       1.7840      1.00000
     93       1.9230      0.99994
     94       5.5845      0.00000
     95       5.8797      0.00000
 spin component 2
 k-point     3 :       0.5000    0.5000    0.0000
  band No.  band energies     occupation
     90       1.6433      1.00000
     91       1.9090      1.00000
     92       4.7266      0.00000
     93       4.8559      0.00000
```

```
 spin component 2
 k-point     3 :       0.5000    0.5000    0.0000
  band No.  band energies     occupation
     90       0.9412      1.00000
     91       1.3012      0.14997
     92       5.4743      0.00000
     93       5.5969      0.00000
```

Filled bands are counted from the number of electrons, so the lower half of each point's levels is filled. VASP prints other occupations for some, since it smears them, and points of no weight don't set its Fermi level.

Here the gaps are 4.7266 − 1.9230 = 2.804 eV and 5.4743 − 1.3012 = 4.173 eV, so the hybrid's change is +1.369 eV. HSE06's gaps on the two meshes differ by |4.2033 − 4.1731| = 0.0302 eV.

Heavy atoms' orbitals make up part of the band edges, so r²SCAN was also run with spinors and spin–orbit coupling, self-consistently on a 2×2×2 mesh with the band edges' own points added, and with the spins along z. Without the coupling it gave edges that are already printed above. These are the edges with it, where each level holds one electron.

```
 k-point     4 :       0.5000    0.5000    0.0000
  band No.  band energies     occupation
    181       1.6494      1.00000
    182       1.7865      1.00000
    183       1.9206      1.00000
    184       1.9312      1.00000
    185       4.7287      0.00000
    186       4.8567      0.00000
    187       5.5322      0.00000
    188       5.5526      0.00000
```

The gap goes from 4.7325 − 1.9346 = 2.798 eV to 4.7287 − 1.9312 = 2.797 eV, a change of 0.000 eV. Added to HSE06's gap, that gives 4.20 eV. The spectrum below leaves the coupling out.

#### Which transitions are allowed

A transition's oscillator strength along an axis is f = ΔE |r|² / (ħ²/2m), with r the dipole between its two states, read from VASP's file WAVEDER. It is added up over degenerate levels, for one spin. ħ²/2m is 3.810 eV Å². Here and below, physical constants are CODATA's. V1 is the highest filled band and C1 the lowest empty one. Here a transition counts as allowed if f reaches 0.05 along some axis, as forbidden if it stays under 0.001, and as weak in between. These are the lowest at the points of the further run, among those from at most the 11 highest filled bands to at most the 7 lowest empty ones, with r²SCAN+rVV10's own energies.

At (0.5, 0.5, 0):

| ΔE (eV) | Spin | From | To | r² along x, y, z (Å²) | f along x | f along y | f along z | Kind |
| --- | --- | --- | --- | --- | --- | --- | --- | --- |
| 2.812 | 2 | V1 (O p 82%) | C1 (O p 94%) | 0.0032, 0.0000, 0.0013 | 0.0024 | 0.0000 | 0.0009 | weak |
| 2.941 | 2 | V1 (O p 82%) | C2 (O p 94%) | 0.0000, 0.0004, 0.0008 | 0.0000 | 0.0003 | 0.0006 | forbidden |
| 3.101 | 2 | V2 (O p 95%) | C1 (O p 94%) | 0.0050, 0.0007, 0.0045 | 0.0041 | 0.0006 | 0.0037 | weak |
| 3.217 | 2 | V3 (O p 95%) | C1 (O p 94%) | 0.0002, 0.0012, 0.0115 | 0.0002 | 0.0010 | 0.0097 | weak |
| 3.230 | 2 | V2 (O p 95%) | C2 (O p 94%) | 0.0120, 0.0001, 0.0033 | 0.0102 | 0.0001 | 0.0028 | weak |
| 3.303 | 2 | V4 (O p 87%) | C1 (O p 94%) | 0.0095, 0.0171, 0.0003 | 0.0083 | 0.0148 | 0.0003 | weak |
| 3.346 | 2 | V3 (O p 95%) | C2 (O p 94%) | 0.0054, 0.0000, 0.0012 | 0.0048 | 0.0000 | 0.0010 | weak |
| 3.409 | 2 | V5 (O p 94%) | C1 (O p 94%) | 0.0000, 0.0000, 0.0343 | 0.0000 | 0.0000 | 0.0307 | weak |
| 3.433 | 2 | V4 (O p 87%) | C2 (O p 94%) | 0.0021, 0.0075, 0.0004 | 0.0019 | 0.0068 | 0.0004 | weak |
| 3.518 | 2 | V6 (O p 87%) | C1 (O p 94%) | 0.0146, 0.0091, 0.0020 | 0.0135 | 0.0084 | 0.0018 | weak |
| 3.539 | 2 | V5 (O p 94%) | C2 (O p 94%) | 0.0139, 0.0064, 0.0000 | 0.0129 | 0.0060 | 0.0000 | weak |
| 3.566 | 2 | V7 (O p 94%) | C1 (O p 94%) | 0.0125, 0.0026, 0.0057 | 0.0117 | 0.0024 | 0.0053 | weak |

At Γ:

| ΔE (eV) | Spin | From | To | r² along x, y, z (Å²) | f along x | f along y | f along z | Kind |
| --- | --- | --- | --- | --- | --- | --- | --- | --- |
| 2.988 | 2 | V1 (O p 84%) | C1 (O p 95%) | 0.0001, 0.0010, 0.0026 | 0.0001 | 0.0008 | 0.0020 | weak |
| 3.052 | 2 | V1 (O p 84%) | C2 (O p 95%) | 0.0079, 0.0092, 0.0137 | 0.0063 | 0.0074 | 0.0110 | weak |
| 3.117 | 2 | V2 (O p 94%) | C1 (O p 95%) | 0.0000, 0.0014, 0.0076 | 0.0000 | 0.0011 | 0.0062 | weak |
| 3.182 | 2 | V2 (O p 94%) | C2 (O p 95%) | 0.0118, 0.0145, 0.0000 | 0.0098 | 0.0121 | 0.0000 | weak |
| 3.229 | 2 | V3 (O p 94%) | C1 (O p 95%) | 0.0004, 0.0071, 0.0000 | 0.0003 | 0.0060 | 0.0000 | weak |
| 3.294 | 2 | V3 (O p 94%) | C2 (O p 95%) | 0.0000, 0.0031, 0.0023 | 0.0000 | 0.0027 | 0.0020 | weak |
| 3.303 | 2 | V4 (O p 91%) | C1 (O p 95%) | 0.0016, 0.0007, 0.0074 | 0.0014 | 0.0006 | 0.0064 | weak |
| 3.367 | 2 | V4 (O p 91%) | C2 (O p 95%) | 0.0040, 0.0100, 0.0000 | 0.0036 | 0.0088 | 0.0000 | weak |
| 3.408 | 2 | V5 (O p 92%) | C1 (O p 95%) | 0.0009, 0.0105, 0.0087 | 0.0008 | 0.0094 | 0.0077 | weak |
| 3.446 | 2 | V6 (O p 90%) | C1 (O p 95%) | 0.0003, 0.0084, 0.0117 | 0.0003 | 0.0076 | 0.0106 | weak |
| 3.464 | 2 | V7 (O p 95%) | C1 (O p 95%) | 0.0223, 0.0013, 0.0032 | 0.0203 | 0.0012 | 0.0029 | weak |
| 3.473 | 2 | V5 (O p 92%) | C2 (O p 95%) | 0.0272, 0.0054, 0.0200 | 0.0248 | 0.0049 | 0.0182 | weak |

The lowest transition, at (0.5, 0.5, 0), goes from O p 82% to O p 94%. It is weak, with f = 0.002 along x. The lowest allowed one at the points listed lies 0.981 eV higher, at Γ.

#### The spectrum

These are rows of VASP's imaginary part, every 0.1 eV and then every 0.5, on the 4×4×3 mesh, from just under the gap, before any shift.

```
  frequency dependent IMAGINARY DIELECTRIC FUNCTION (independent particle, no local field effects) density-density
     E(ev)      X         Y         Z        XY        YZ        ZX
    2.600000    0.000000    0.000000    0.000000    0.000000    0.000000    0.000000
    2.700000    0.000000    0.000000    0.000000    0.000000    0.000000    0.000000
    2.800000    0.000000    0.000000    0.000000    0.000000    0.000000    0.000000
    2.900000    0.012427    0.053021    0.016556    0.002757   -0.002706    0.007301
    3.000000    0.048679    0.116863    0.102297   -0.009983   -0.041989    0.044816
    3.100000    0.000531    0.000818    0.001159   -0.000027   -0.000507    0.000453
    3.200000    0.006837    0.010454    0.002944    0.005874   -0.001322    0.000609
    3.300000    0.563534    0.494505    0.342151   -0.001608   -0.023011    0.110681
    3.400000    0.299842    0.255784    0.174206    0.054005   -0.015717    0.004502
    3.500000    0.127002    0.111315    0.132026    0.020143   -0.017134   -0.031354
    3.600000    0.173787    0.147820    0.284335    0.007137    0.037259    0.023763
    3.700000    0.070601    0.059187    0.187737    0.015863   -0.034285    0.015618
    3.800000    0.205966    0.244705    0.495129    0.054989   -0.113683    0.062554
    3.900000    0.528293    0.650155    0.847279    0.149436   -0.159357    0.221815
    4.000000    0.576177    0.824106    0.748064    0.172480   -0.187471    0.074278
    4.100000    1.333259    1.482696    1.781357    0.505137   -0.398586   -0.252323
    4.200000    1.869254    2.342186    1.862612    0.141494   -0.502782   -0.160493
    4.300000    3.109593    2.770908    2.365844   -0.331739   -0.570978   -0.188868
    4.400000    3.156149    3.499572    2.911902   -0.146845    0.049817   -0.148552
    4.500000    3.924406    3.936263    3.736174   -0.299570    0.106210    0.064198
    4.600000    3.521867    4.246012    3.351539   -0.647617    0.360058    0.259482
    4.700000    3.714237    4.853971    4.008974   -0.539135    0.262621    0.356767
    4.800000    3.249437    4.414280    4.197582   -0.779989   -0.051774    0.136583
    4.900000    3.189936    4.351360    4.092225   -0.318613   -0.058282   -0.115273
    5.000000    3.613613    4.355730    4.302393   -0.026141   -0.258695   -0.377562
    5.100000    4.017807    3.786236    4.658075    0.586427   -0.142853   -0.313833
    5.200000    4.297151    4.597005    5.192965    0.315699   -0.131985   -0.056478
    5.300000    4.212250    4.651618    5.197378    0.100167    0.059538   -0.243447
    5.400000    4.449666    5.129557    5.266900    0.109501    0.189620   -0.453089
    5.500000    4.251245    4.677384    5.029041   -0.142376    0.256311   -0.406735
    5.600000    4.265607    4.687027    5.630863    0.051390    0.182541   -0.258910
    5.700000    5.047116    4.590200    5.444937    0.403895    0.080703   -0.033225
    5.800000    4.723878    4.862148    5.300815   -0.054501   -0.036635   -0.434749
    5.900000    3.954240    4.205653    4.763563    0.395116   -0.162824   -0.361831
    6.000000    4.194772    4.475116    5.289075    0.264305   -0.648484   -0.397413
    6.100000    4.881935    4.805369    5.554768    0.564016   -0.479209    0.125080
    6.200000    3.925892    4.707512    4.907389    0.425673   -0.442990    0.145389
    6.300000    4.326163    4.643218    5.200982    0.361421   -0.609676   -0.061479
    6.400000    3.772661    4.249440    4.724900    0.214616   -0.430332   -0.319858
    6.500000    3.958881    4.166184    5.047958    0.195444    0.026880   -0.257288
    6.600000    3.913533    4.257504    5.070900    0.260541    0.013767   -0.228575
    6.700000    3.613111    4.067005    4.827003    0.449782   -0.149156   -0.443812
    6.800000    3.410232    3.824597    4.450906    0.066898   -0.068375   -0.245723
    6.900000    3.491298    3.739050    4.362631    0.063732   -0.008733   -0.401541
    7.000000    3.306359    3.622614    3.796669    0.025218    0.120706   -0.403577
    7.100000    3.359084    3.915492    3.869568    0.013495    0.258090   -0.438837
    7.200000    3.216759    3.307940    3.471387    0.038266    0.182108   -0.371473
    7.300000    3.428961    3.598942    3.444021   -0.031570    0.073078   -0.135253
    7.400000    3.607550    3.404084    3.048581    0.148351    0.086675   -0.245053
    7.500000    3.186871    3.084437    2.796029    0.087653   -0.097340   -0.256039
    7.600000    3.010000    3.182935    2.811428    0.069054   -0.020988   -0.064936
    7.700000    3.083627    3.121327    2.430383    0.158870   -0.062035   -0.187602
    7.800000    3.228851    3.039485    2.349934    0.523028   -0.236396   -0.352665
    7.900000    3.011870    2.715245    2.340860    0.118059   -0.217664   -0.159022
    8.000000    3.226569    2.720085    2.445618    0.288119   -0.263158   -0.332489
    8.100000    3.432015    2.694666    2.421532    0.155778   -0.192997   -0.261923
    8.200000    3.527727    2.804603    2.319064    0.395856   -0.270358   -0.410452
    8.300000    2.855848    2.113702    2.167506    0.048908   -0.143892   -0.273238
    8.400000    2.649946    2.255284    2.503582   -0.152793   -0.275491   -0.227751
    8.500000    2.372626    2.588781    2.419470    0.282708   -0.104247   -0.100029
    8.600000    2.724035    2.561777    2.761150    0.184281   -0.122427   -0.094771
    8.700000    2.574545    2.847070    3.003963    0.206250    0.005804   -0.007017
    8.800000    2.485511    2.556068    2.764918    0.188798    0.146496    0.126693
    8.900000    2.881180    3.196249    3.223149    0.286568    0.305521    0.178612
    9.000000    2.493891    2.963185    2.721540   -0.002495    0.297758    0.065413
    9.100000    2.790559    2.918214    2.584155   -0.133495    0.196883   -0.024463
    9.200000    2.611370    3.187608    2.894676   -0.327552    0.399450   -0.084622
    9.300000    2.486804    2.979104    2.907781   -0.140125    0.489169   -0.246617
    9.400000    2.583467    2.849779    2.588936   -0.197294    0.387031   -0.084824
    9.500000    2.498194    2.858881    2.392126   -0.042292    0.243856    0.074480
    9.600000    2.252595    2.681757    2.457570    0.062872    0.254129   -0.032553
    9.700000    2.525438    2.886292    2.591403   -0.056331    0.187405   -0.127781
    9.800000    2.425606    2.577099    2.372189    0.060589    0.065239   -0.066197
    9.900000    2.518338    2.805153    2.686438    0.160813    0.136920    0.072443
   10.000000    2.475501    2.697765    2.596007    0.176428    0.037213    0.024793
   10.100000    2.540692    2.718287    2.779784    0.176328    0.092907   -0.053483
   10.200000    2.756046    2.711520    2.844043    0.220780   -0.043320   -0.069185
   10.300000    2.606988    2.606604    2.658440    0.072985   -0.094731   -0.205311
   10.400000    2.422620    2.570368    2.885641    0.049643   -0.014054   -0.110657
   10.500000    2.445552    2.722156    2.854268    0.083131   -0.077767   -0.165496
   10.600000    2.309389    2.446146    2.683166    0.121631   -0.014501   -0.218308
   10.700000    2.527115    2.670008    2.702332    0.145242   -0.081207   -0.165138
   10.800000    2.659756    2.713611    2.715985    0.216898    0.018713   -0.095834
   10.900000    2.608144    2.623204    2.864695    0.182005   -0.135260   -0.121536
   11.000000    2.557145    2.592477    2.649947    0.282043   -0.134506   -0.129604
   11.100000    2.471156    2.416677    2.490485    0.270086   -0.032197    0.022862
   11.200000    2.626879    2.585304    2.518505    0.196177    0.036838    0.035598
   11.300000    2.464996    2.503285    2.434690   -0.010491    0.014286    0.031345
   11.400000    2.694507    2.550324    2.496080    0.011887    0.027994    0.034710
   11.500000    2.526539    2.613780    2.316120    0.027699    0.107626   -0.019878
   11.600000    2.579533    2.869456    2.481032   -0.017127    0.100873    0.112670
   11.700000    2.599987    2.509767    2.608624   -0.121051    0.300907    0.073431
   11.800000    2.499544    3.192994    2.871611    0.023662   -0.113129    0.073189
   11.900000    2.785753    2.895145    2.908484    0.084895    0.160555    0.225766
   12.000000    2.494228    2.643913    2.510694    0.039676   -0.015684   -0.000075
   12.100000    2.529836    2.813675    2.732052   -0.077277   -0.130776    0.046215
   12.200000    2.323831    2.421822    2.473525   -0.095626   -0.073120    0.047618
   12.300000    2.758884    2.396859    2.469376   -0.184930    0.009411    0.142508
   12.400000    2.801290    2.282101    2.338315   -0.072610    0.046242    0.173312
   12.500000    2.661570    2.150445    2.087143   -0.148688    0.037595    0.073967
   12.600000    2.316353    2.014576    2.090507   -0.145094    0.034823   -0.036573
   12.700000    2.465276    1.867714    2.322970   -0.162273   -0.046823   -0.130601
   12.800000    2.334230    1.818536    2.255679   -0.111966    0.012508   -0.136702
   13.000000    1.995599    1.764187    2.181451   -0.098155    0.042833   -0.039646
   13.500000    1.994962    1.789347    1.963740    0.074092    0.103116    0.034166
   14.000000    1.629299    1.822512    1.908680    0.035891    0.191112    0.102026
   14.500000    1.563373    1.579360    1.489251   -0.096232    0.173074    0.008850
   15.000000    1.526420    1.735274    1.466000   -0.152256   -0.011078    0.055644
   15.500000    1.463523    1.520271    1.374291   -0.043648    0.020922    0.103318
   16.000000    1.499296    1.408431    1.373610    0.100876   -0.016493   -0.003690
   16.500000    1.577474    1.587547    1.314051    0.078424    0.006084    0.062388
   17.000000    1.633598    1.513135    1.442826    0.101230   -0.022500   -0.031351
   17.500000    1.671706    1.524867    1.360316    0.226752   -0.080788   -0.054529
   18.000000    1.542964    1.418573    1.493478    0.068734    0.003997   -0.070363
   18.500000    1.492287    1.275640    1.365813    0.039376   -0.036533   -0.036963
   19.000000    1.491421    1.220693    1.325019    0.093722   -0.004582   -0.021413
   19.500000    1.252575    1.207313    1.238501    0.048375    0.006845   -0.020314
   20.000000    1.185682    1.144852    1.117645   -0.004319    0.050797   -0.012577
   20.500000    1.170239    1.089988    1.000907    0.003364   -0.008823    0.043236
   21.000000    1.091775    1.065730    1.049767    0.003378   -0.027129    0.019452
   21.500000    0.981859    1.014767    1.027481   -0.005096   -0.046073    0.020581
   22.000000    1.065690    0.980077    0.985665    0.006795   -0.028605    0.061420
   22.500000    1.015370    0.966383    1.010074   -0.004824    0.025410    0.045635
   23.000000    0.977337    1.016592    1.010851   -0.008535   -0.002057    0.007041
   23.500000    0.873644    0.854444    0.912647   -0.043355    0.001184    0.013607
```

Every transition under 30 eV was moved up by the 1.404 eV that brings the gap to HSE06's, with its dipole kept, and ε₁ was found again. That takes the mean static permittivity from 4.20 to 3.71, with principal values from 3.58 to 3.82.

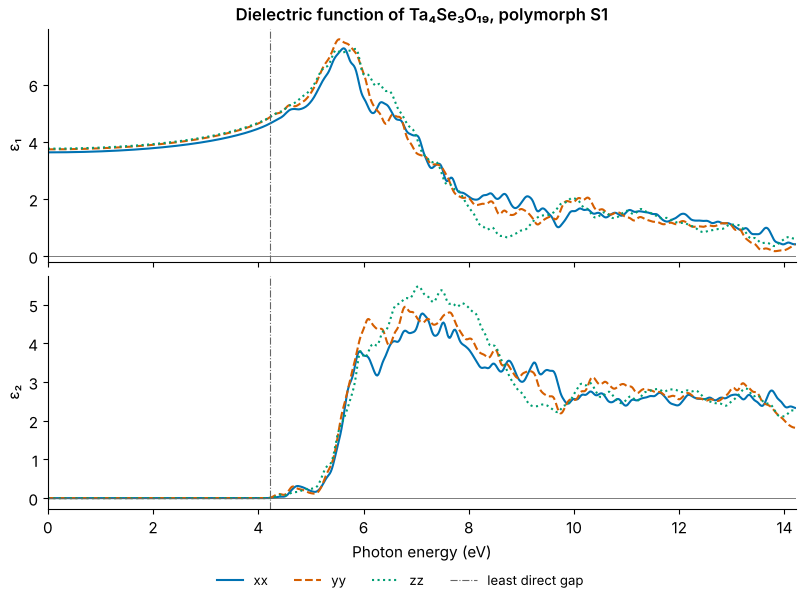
The real (top) and imaginary (bottom) diagonal parts of the dielectric tensor from independent transitions in r²SCAN+rVV10, moved up by 1.40 eV to HSE06's gap, smoothed by 0.05 eV.

The table gives the tensor that results, in the axes above, each value as a mean over 0.02 eV. The complex index is n + ik = √ε, the absorption coefficient is α = 4πk/λ, and the reflectance face on is |(√ε − 1)/(√ε + 1)|². In the table n, k and α are those of the mean of the tensor's diagonal, and R is the mean over its three principal polarisations.

| Energy (eV) | ε₁ xx | ε₁ yy | ε₁ zz | ε₁ xy | ε₁ xz | ε₁ yz | ε₂ xx | ε₂ yy | ε₂ zz | ε₂ xy | ε₂ xz | ε₂ yz | n | k | α (1/µm) | R (%) |
| --- | --- | --- | --- | --- | --- | --- | --- | --- | --- | --- | --- | --- | --- | --- | --- | --- |
| 0.0 | 3.63 | 3.74 | 3.76 | 0.05 | -0.08 | -0.03 | 0.00 | 0.00 | 0.00 | 0.00 | 0.00 | 0.00 | 1.926 | 0.000 | 0.00 | 10.0 |
| 0.5 | 3.64 | 3.74 | 3.77 | 0.05 | -0.08 | -0.03 | 0.00 | 0.00 | 0.00 | 0.00 | 0.00 | 0.00 | 1.928 | 0.000 | 0.00 | 10.0 |
| 1.0 | 3.66 | 3.77 | 3.80 | 0.06 | -0.08 | -0.03 | 0.00 | 0.00 | 0.00 | 0.00 | 0.00 | 0.00 | 1.935 | 0.000 | 0.00 | 10.1 |
| 1.5 | 3.71 | 3.82 | 3.85 | 0.06 | -0.08 | -0.03 | 0.00 | 0.00 | 0.00 | 0.00 | 0.00 | 0.00 | 1.947 | 0.000 | 0.00 | 10.3 |
| 2.0 | 3.78 | 3.89 | 3.92 | 0.06 | -0.08 | -0.03 | 0.00 | 0.00 | 0.00 | 0.00 | 0.00 | 0.00 | 1.965 | 0.000 | 0.00 | 10.6 |
| 2.5 | 3.87 | 4.00 | 4.02 | 0.06 | -0.09 | -0.04 | 0.00 | 0.00 | 0.00 | 0.00 | 0.00 | 0.00 | 1.991 | 0.000 | 0.00 | 11.0 |
| 3.0 | 4.00 | 4.14 | 4.16 | 0.06 | -0.09 | -0.04 | 0.00 | 0.00 | 0.00 | 0.00 | 0.00 | 0.00 | 2.025 | 0.000 | 0.00 | 11.5 |
| 3.3 | 4.10 | 4.25 | 4.28 | 0.06 | -0.09 | -0.05 | 0.00 | 0.00 | 0.00 | 0.00 | 0.00 | 0.00 | 2.052 | 0.000 | 0.00 | 11.9 |
| 3.4 | 4.14 | 4.29 | 4.32 | 0.07 | -0.09 | -0.05 | 0.00 | 0.00 | 0.00 | 0.00 | 0.00 | 0.00 | 2.062 | 0.000 | 0.00 | 12.0 |
| 3.5 | 4.19 | 4.34 | 4.36 | 0.07 | -0.10 | -0.05 | 0.00 | 0.00 | 0.00 | 0.00 | 0.00 | 0.00 | 2.073 | 0.000 | 0.00 | 12.2 |
| 3.6 | 4.23 | 4.39 | 4.41 | 0.07 | -0.10 | -0.05 | 0.00 | 0.00 | 0.00 | 0.00 | 0.00 | 0.00 | 2.084 | 0.000 | 0.00 | 12.4 |
| 3.7 | 4.28 | 4.44 | 4.47 | 0.07 | -0.10 | -0.05 | 0.00 | 0.00 | 0.00 | 0.00 | 0.00 | 0.00 | 2.097 | 0.000 | 0.00 | 12.5 |
| 3.8 | 4.33 | 4.50 | 4.53 | 0.07 | -0.10 | -0.06 | 0.00 | 0.00 | 0.00 | 0.00 | 0.00 | 0.00 | 2.110 | 0.000 | 0.00 | 12.7 |
| 3.9 | 4.39 | 4.57 | 4.59 | 0.07 | -0.10 | -0.06 | 0.00 | 0.00 | 0.00 | 0.00 | 0.00 | 0.00 | 2.125 | 0.000 | 0.00 | 13.0 |
| 4.0 | 4.46 | 4.64 | 4.66 | 0.08 | -0.10 | -0.06 | 0.00 | 0.00 | 0.00 | 0.00 | 0.00 | 0.00 | 2.142 | 0.000 | 0.00 | 13.2 |
| 4.1 | 4.53 | 4.72 | 4.74 | 0.08 | -0.10 | -0.07 | 0.00 | 0.00 | 0.00 | 0.00 | 0.00 | 0.00 | 2.160 | 0.000 | 0.00 | 13.5 |
| 4.2 | 4.62 | 4.83 | 4.84 | 0.08 | -0.10 | -0.08 | 0.00 | 0.00 | 0.00 | 0.00 | 0.00 | 0.00 | 2.182 | 0.000 | 0.00 | 13.8 |
| 4.3 | 4.71 | 4.97 | 4.95 | 0.09 | -0.10 | -0.08 | 0.01 | 0.05 | 0.02 | 0.00 | 0.01 | 0.00 | 2.209 | 0.006 | 0.25 | 14.2 |
| 4.4 | 4.82 | 4.99 | 5.06 | 0.11 | -0.11 | -0.09 | 0.05 | 0.12 | 0.10 | -0.01 | 0.04 | -0.04 | 2.226 | 0.020 | 0.91 | 14.4 |
| 4.5 | 4.93 | 5.11 | 5.11 | 0.11 | -0.15 | -0.09 | 0.01 | 0.01 | 0.01 | 0.00 | 0.00 | 0.00 | 2.247 | 0.002 | 0.10 | 14.7 |
| 4.6 | 5.20 | 5.41 | 5.30 | 0.15 | -0.10 | -0.07 | 0.03 | 0.05 | 0.03 | 0.02 | 0.00 | -0.01 | 2.303 | 0.008 | 0.38 | 15.6 |
| 4.7 | 5.30 | 5.31 | 5.41 | 0.09 | -0.12 | -0.08 | 0.36 | 0.31 | 0.22 | 0.02 | 0.06 | -0.01 | 2.311 | 0.064 | 3.06 | 15.7 |
| 4.8 | 5.09 | 5.31 | 5.48 | 0.08 | -0.13 | -0.13 | 0.34 | 0.27 | 0.20 | 0.06 | 0.00 | -0.01 | 2.302 | 0.058 | 2.83 | 15.6 |
| 4.9 | 5.21 | 5.45 | 5.64 | -0.02 | -0.14 | -0.05 | 0.17 | 0.14 | 0.17 | 0.04 | -0.04 | -0.03 | 2.331 | 0.033 | 1.66 | 16.0 |
| 5.0 | 5.40 | 5.72 | 5.85 | 0.05 | -0.09 | -0.13 | 0.18 | 0.15 | 0.28 | 0.00 | 0.01 | 0.03 | 2.379 | 0.043 | 2.17 | 16.7 |
| 5.1 | 5.66 | 6.02 | 6.08 | 0.11 | -0.12 | -0.19 | 0.09 | 0.07 | 0.21 | 0.01 | 0.01 | -0.04 | 2.433 | 0.025 | 1.31 | 17.4 |
| 5.2 | 6.02 | 6.49 | 6.51 | 0.13 | -0.06 | -0.27 | 0.22 | 0.24 | 0.48 | 0.05 | 0.05 | -0.11 | 2.519 | 0.062 | 3.28 | 18.6 |
| 5.3 | 6.34 | 6.81 | 6.64 | 0.13 | -0.23 | -0.16 | 0.53 | 0.64 | 0.84 | 0.15 | 0.21 | -0.17 | 2.571 | 0.131 | 7.01 | 19.5 |
| 5.4 | 6.81 | 7.17 | 7.01 | 0.15 | -0.43 | -0.28 | 0.58 | 0.81 | 0.75 | 0.18 | 0.08 | -0.18 | 2.648 | 0.135 | 7.36 | 20.5 |
| 5.5 | 7.10 | 7.66 | 7.31 | -0.13 | -0.27 | -0.14 | 1.30 | 1.44 | 1.72 | 0.50 | -0.25 | -0.41 | 2.726 | 0.273 | 15.21 | 21.9 |
| 5.6 | 7.38 | 7.55 | 7.21 | -0.52 | -0.14 | 0.06 | 1.85 | 2.33 | 1.89 | 0.17 | -0.16 | -0.51 | 2.741 | 0.369 | 20.95 | 22.5 |
| 5.7 | 7.14 | 7.59 | 7.23 | -0.57 | -0.11 | 0.43 | 3.07 | 2.76 | 2.35 | -0.31 | -0.20 | -0.58 | 2.750 | 0.496 | 28.63 | 23.2 |
| 5.8 | 6.79 | 7.28 | 7.16 | -0.12 | -0.08 | 0.49 | 3.08 | 3.42 | 2.86 | -0.18 | -0.17 | 0.02 | 2.721 | 0.573 | 33.68 | 23.2 |
| 5.9 | 6.25 | 7.15 | 7.73 | -0.30 | 0.25 | 0.52 | 3.92 | 3.91 | 3.65 | -0.31 | 0.03 | 0.11 | 2.744 | 0.698 | 41.73 | 24.3 |
| 6.0 | 5.56 | 6.45 | 6.22 | -0.09 | -0.15 | -0.03 | 3.53 | 4.24 | 3.39 | -0.64 | 0.27 | 0.37 | 2.569 | 0.724 | 44.02 | 22.5 |
| 6.1 | 5.06 | 5.53 | 6.29 | 0.09 | -0.25 | -0.21 | 3.74 | 4.88 | 4.00 | -0.53 | 0.33 | 0.25 | 2.515 | 0.836 | 51.70 | 23.0 |
| 6.2 | 4.96 | 5.35 | 5.99 | 0.55 | -0.46 | -0.12 | 3.28 | 4.43 | 4.21 | -0.78 | 0.13 | -0.04 | 2.467 | 0.806 | 50.63 | 22.3 |
| 6.3 | 5.54 | 5.14 | 6.40 | 0.70 | -0.52 | -0.14 | 3.15 | 4.32 | 4.01 | -0.32 | -0.11 | -0.06 | 2.506 | 0.764 | 48.76 | 22.3 |
| 6.4 | 5.21 | 4.47 | 5.66 | 0.94 | -0.47 | -0.13 | 3.62 | 4.37 | 4.31 | -0.05 | -0.36 | -0.24 | 2.416 | 0.849 | 55.04 | 22.1 |
| 6.5 | 5.07 | 4.84 | 5.83 | 0.65 | -0.16 | 0.16 | 4.06 | 3.80 | 4.63 | 0.56 | -0.31 | -0.15 | 2.445 | 0.852 | 56.12 | 22.2 |
| 6.6 | 4.78 | 4.91 | 5.36 | 0.13 | -0.21 | 0.07 | 4.25 | 4.53 | 5.16 | 0.33 | -0.05 | -0.12 | 2.435 | 0.954 | 63.82 | 23.3 |
| 6.7 | 4.89 | 5.07 | 5.05 | 0.18 | -0.57 | 0.17 | 4.14 | 4.58 | 5.11 | 0.10 | -0.23 | 0.04 | 2.430 | 0.949 | 64.45 | 23.2 |
| 6.8 | 4.30 | 4.17 | 4.71 | 0.09 | -0.21 | 0.12 | 4.46 | 5.14 | 5.26 | 0.12 | -0.47 | 0.18 | 2.347 | 1.055 | 72.75 | 23.7 |
| 6.9 | 4.31 | 4.07 | 4.59 | 0.15 | -0.06 | 0.00 | 4.24 | 4.69 | 5.03 | -0.13 | -0.42 | 0.25 | 2.310 | 1.007 | 70.39 | 22.8 |
| 7.0 | 4.23 | 3.53 | 4.30 | 0.58 | 0.08 | -0.21 | 4.23 | 4.67 | 5.57 | 0.04 | -0.26 | 0.18 | 2.270 | 1.063 | 75.43 | 23.3 |
| 7.1 | 3.86 | 3.45 | 3.58 | 0.17 | -0.26 | -0.37 | 5.03 | 4.58 | 5.45 | 0.42 | -0.04 | 0.08 | 2.216 | 1.133 | 81.51 | 23.8 |
| 7.2 | 3.47 | 3.60 | 3.51 | 0.25 | -0.18 | -0.30 | 4.68 | 4.76 | 5.26 | -0.03 | -0.42 | -0.03 | 2.187 | 1.120 | 81.74 | 23.3 |
| 7.3 | 2.95 | 3.12 | 3.17 | 0.36 | -0.01 | -0.39 | 4.04 | 4.29 | 4.88 | 0.37 | -0.39 | -0.16 | 2.056 | 1.071 | 79.23 | 21.5 |
| 7.4 | 3.18 | 3.20 | 3.42 | 0.58 | 0.25 | -0.31 | 4.20 | 4.46 | 5.24 | 0.26 | -0.41 | -0.63 | 2.114 | 1.095 | 82.13 | 22.4 |
| 7.5 | 3.30 | 3.15 | 2.87 | 0.21 | 0.28 | 0.03 | 4.82 | 4.78 | 5.53 | 0.57 | 0.10 | -0.49 | 2.125 | 1.186 | 90.17 | 23.9 |
| 7.6 | 2.48 | 2.77 | 2.44 | 0.04 | -0.16 | -0.01 | 3.92 | 4.68 | 4.88 | 0.43 | 0.13 | -0.40 | 1.966 | 1.142 | 87.98 | 22.1 |
| 7.7 | 2.94 | 2.20 | 2.39 | -0.19 | -0.40 | 0.10 | 4.33 | 4.67 | 5.18 | 0.40 | -0.04 | -0.60 | 1.983 | 1.191 | 92.94 | 23.2 |
| 7.8 | 2.13 | 2.13 | 2.40 | -0.06 | -0.30 | 0.39 | 3.90 | 4.33 | 4.78 | 0.21 | -0.33 | -0.41 | 1.883 | 1.151 | 90.98 | 21.8 |
| 7.9 | 2.29 | 2.01 | 1.95 | 0.00 | -0.04 | 0.42 | 3.98 | 4.19 | 5.08 | 0.21 | -0.26 | 0.02 | 1.866 | 1.183 | 94.74 | 22.3 |
| 8.0 | 2.11 | 2.13 | 1.68 | 0.13 | -0.14 | 0.22 | 3.89 | 4.20 | 5.02 | 0.24 | -0.24 | 0.01 | 1.839 | 1.188 | 96.36 | 22.3 |
| 8.1 | 1.97 | 1.70 | 1.55 | -0.16 | -0.11 | 0.15 | 3.63 | 4.08 | 4.79 | 0.45 | -0.43 | -0.12 | 1.769 | 1.178 | 96.68 | 21.7 |
| 8.2 | 1.91 | 1.81 | 0.97 | -0.17 | -0.11 | 0.09 | 3.43 | 3.81 | 4.51 | 0.08 | -0.25 | -0.05 | 1.701 | 1.152 | 95.77 | 21.2 |
| 8.3 | 2.16 | 1.83 | 1.06 | -0.03 | -0.04 | 0.27 | 3.49 | 3.76 | 4.36 | 0.07 | -0.40 | -0.02 | 1.718 | 1.126 | 94.76 | 20.7 |
| 8.4 | 2.30 | 2.01 | 1.06 | -0.11 | -0.08 | 0.27 | 3.28 | 3.57 | 3.78 | 0.05 | -0.40 | 0.12 | 1.697 | 1.044 | 88.85 | 19.1 |
| 8.5 | 1.93 | 1.80 | 0.92 | -0.02 | 0.06 | 0.24 | 3.42 | 3.92 | 3.90 | 0.03 | -0.45 | 0.23 | 1.674 | 1.120 | 96.49 | 20.4 |
| 8.6 | 2.04 | 1.33 | 0.63 | 0.05 | 0.26 | -0.06 | 3.20 | 3.34 | 3.49 | 0.04 | -0.39 | 0.19 | 1.570 | 1.065 | 92.85 | 19.3 |
| 8.7 | 2.33 | 1.71 | 0.65 | 0.13 | 0.06 | -0.05 | 3.39 | 3.57 | 3.45 | -0.01 | -0.14 | 0.08 | 1.638 | 1.059 | 93.40 | 19.5 |
| 8.8 | 1.91 | 1.57 | 0.81 | 0.01 | 0.11 | -0.15 | 3.54 | 3.32 | 3.03 | 0.16 | -0.24 | 0.10 | 1.584 | 1.040 | 92.76 | 18.6 |
| 8.9 | 1.68 | 1.48 | 0.80 | 0.10 | 0.12 | -0.08 | 3.20 | 3.09 | 2.82 | 0.08 | -0.26 | -0.10 | 1.522 | 0.997 | 89.97 | 17.4 |
| 9.0 | 1.92 | 1.76 | 0.97 | 0.12 | 0.10 | -0.10 | 2.99 | 3.19 | 2.77 | 0.07 | -0.08 | -0.02 | 1.567 | 0.952 | 86.82 | 16.6 |
| 9.1 | 2.26 | 1.63 | 0.94 | 0.54 | -0.10 | -0.13 | 3.07 | 3.13 | 2.45 | 0.15 | -0.17 | -0.07 | 1.567 | 0.920 | 84.88 | 16.2 |
| 9.2 | 2.11 | 1.39 | 1.19 | 0.32 | -0.02 | -0.14 | 3.25 | 3.10 | 2.34 | 0.56 | -0.35 | -0.24 | 1.558 | 0.930 | 86.69 | 15.8 |
| 9.3 | 1.04 | 0.74 | 1.33 | -0.63 | 0.25 | 0.23 | 3.24 | 2.89 | 2.35 | 0.33 | -0.23 | -0.28 | 1.423 | 0.994 | 93.65 | 17.4 |
| 9.4 | 1.67 | 1.18 | 1.40 | -0.22 | 0.15 | 0.14 | 3.25 | 2.74 | 2.45 | 0.31 | -0.33 | -0.27 | 1.511 | 0.931 | 88.73 | 15.7 |
| 9.5 | 1.49 | 1.34 | 1.44 | -0.27 | 0.20 | 0.12 | 3.43 | 2.70 | 2.43 | 0.17 | -0.26 | -0.19 | 1.518 | 0.939 | 90.43 | 15.9 |
| 9.6 | 1.46 | 1.45 | 1.56 | -0.03 | 0.07 | 0.15 | 3.48 | 2.78 | 2.32 | 0.36 | -0.39 | -0.26 | 1.535 | 0.931 | 90.58 | 15.7 |
| 9.7 | 0.94 | 1.36 | 1.76 | -0.32 | 0.31 | 0.23 | 2.89 | 2.12 | 2.17 | 0.07 | -0.28 | -0.15 | 1.432 | 0.836 | 82.15 | 13.9 |
| 9.8 | 1.24 | 1.91 | 1.87 | -0.08 | 0.33 | 0.20 | 2.63 | 2.24 | 2.48 | -0.15 | -0.22 | -0.26 | 1.524 | 0.804 | 79.86 | 13.5 |
| 9.9 | 1.55 | 1.92 | 2.01 | 0.08 | 0.31 | 0.42 | 2.36 | 2.57 | 2.40 | 0.26 | -0.10 | -0.11 | 1.561 | 0.782 | 78.52 | 13.2 |
| 10.0 | 1.53 | 1.80 | 1.99 | -0.16 | 0.31 | 0.36 | 2.71 | 2.58 | 2.77 | 0.18 | -0.09 | -0.12 | 1.580 | 0.850 | 86.20 | 14.7 |
| 10.1 | 1.79 | 2.22 | 2.00 | -0.08 | 0.34 | 0.49 | 2.54 | 2.76 | 2.96 | 0.20 | 0.00 | 0.00 | 1.644 | 0.836 | 85.61 | 14.8 |
| 10.2 | 1.45 | 1.89 | 1.59 | -0.21 | 0.19 | 0.47 | 2.55 | 2.59 | 2.79 | 0.20 | 0.14 | 0.15 | 1.542 | 0.857 | 88.61 | 14.6 |
| 10.3 | 1.60 | 2.08 | 1.59 | -0.26 | 0.09 | 0.29 | 2.90 | 3.18 | 3.18 | 0.31 | 0.17 | 0.31 | 1.629 | 0.947 | 98.86 | 16.6 |
| 10.4 | 1.37 | 1.50 | 1.24 | -0.42 | -0.02 | 0.17 | 2.58 | 3.06 | 2.79 | 0.00 | 0.08 | 0.30 | 1.499 | 0.936 | 98.65 | 15.9 |
| 10.5 | 1.49 | 1.60 | 1.39 | -0.37 | 0.03 | 0.29 | 2.77 | 2.90 | 2.58 | -0.12 | -0.03 | 0.18 | 1.521 | 0.905 | 96.28 | 15.4 |
| 10.6 | 1.21 | 1.42 | 1.46 | -0.05 | 0.00 | 0.18 | 2.64 | 3.21 | 2.85 | -0.34 | -0.08 | 0.40 | 1.512 | 0.960 | 103.09 | 16.3 |
| 10.7 | 1.38 | 1.35 | 1.21 | -0.04 | 0.05 | 0.08 | 2.52 | 3.00 | 2.93 | -0.15 | -0.25 | 0.50 | 1.487 | 0.948 | 102.78 | 15.9 |
| 10.8 | 1.54 | 1.57 | 1.33 | 0.06 | 0.25 | -0.02 | 2.58 | 2.83 | 2.59 | -0.20 | -0.10 | 0.37 | 1.505 | 0.886 | 96.96 | 14.7 |
| 10.9 | 1.31 | 1.44 | 1.43 | 0.15 | 0.09 | -0.02 | 2.51 | 2.88 | 2.39 | -0.06 | 0.06 | 0.24 | 1.473 | 0.881 | 97.31 | 14.5 |
| 11.0 | 1.52 | 1.22 | 1.57 | 0.13 | 0.07 | -0.17 | 2.27 | 2.73 | 2.48 | 0.05 | -0.03 | 0.26 | 1.469 | 0.849 | 94.65 | 13.9 |
| 11.1 | 1.60 | 1.28 | 1.46 | 0.15 | 0.00 | -0.18 | 2.54 | 2.91 | 2.62 | -0.06 | -0.11 | 0.19 | 1.500 | 0.896 | 100.83 | 15.0 |
| 11.2 | 1.60 | 1.36 | 1.59 | 0.19 | 0.24 | -0.11 | 2.43 | 2.58 | 2.39 | 0.06 | -0.08 | 0.07 | 1.486 | 0.830 | 94.22 | 13.6 |
| 11.3 | 1.55 | 1.35 | 1.70 | 0.07 | 0.12 | -0.07 | 2.54 | 2.81 | 2.69 | 0.16 | 0.06 | 0.14 | 1.520 | 0.881 | 100.90 | 14.7 |
| 11.4 | 1.56 | 1.26 | 1.52 | 0.11 | -0.05 | -0.20 | 2.50 | 2.72 | 2.62 | 0.17 | 0.04 | 0.05 | 1.489 | 0.878 | 101.45 | 14.6 |
| 11.5 | 1.39 | 1.16 | 1.44 | -0.06 | -0.09 | -0.22 | 2.57 | 2.74 | 2.79 | 0.19 | -0.05 | 0.10 | 1.473 | 0.916 | 106.79 | 15.4 |
| 11.6 | 1.50 | 1.23 | 1.39 | -0.02 | 0.01 | -0.21 | 2.75 | 2.72 | 2.84 | 0.22 | -0.07 | -0.03 | 1.494 | 0.927 | 109.02 | 15.6 |
| 11.7 | 1.27 | 1.07 | 1.29 | -0.04 | -0.02 | -0.04 | 2.62 | 2.64 | 2.68 | 0.08 | -0.20 | -0.09 | 1.435 | 0.922 | 109.37 | 15.3 |
| 11.8 | 1.19 | 1.16 | 1.33 | -0.03 | 0.02 | -0.09 | 2.44 | 2.57 | 2.87 | 0.06 | -0.11 | -0.01 | 1.436 | 0.915 | 109.46 | 15.2 |
| 11.9 | 1.33 | 1.16 | 1.31 | 0.02 | 0.04 | 0.01 | 2.44 | 2.71 | 2.83 | 0.08 | -0.17 | -0.09 | 1.452 | 0.917 | 110.59 | 15.2 |
| 12.0 | 1.49 | 1.21 | 1.17 | 0.05 | 0.14 | -0.03 | 2.32 | 2.46 | 2.70 | 0.12 | -0.22 | -0.01 | 1.431 | 0.871 | 105.92 | 14.2 |
| 12.1 | 1.51 | 1.23 | 1.19 | 0.00 | 0.16 | 0.01 | 2.52 | 2.67 | 2.70 | 0.15 | -0.16 | -0.08 | 1.458 | 0.903 | 110.70 | 15.0 |
| 12.2 | 1.23 | 0.99 | 0.96 | -0.07 | 0.19 | -0.09 | 2.68 | 2.74 | 2.75 | 0.22 | -0.10 | 0.03 | 1.411 | 0.965 | 119.30 | 16.4 |
| 12.3 | 1.22 | 0.99 | 1.00 | -0.02 | 0.13 | -0.04 | 2.61 | 2.62 | 2.86 | 0.18 | -0.12 | -0.13 | 1.409 | 0.957 | 119.34 | 16.1 |
| 12.4 | 1.27 | 1.06 | 0.86 | -0.01 | 0.24 | 0.07 | 2.56 | 2.60 | 2.66 | 0.27 | -0.13 | -0.13 | 1.392 | 0.936 | 117.62 | 15.6 |
| 12.5 | 1.25 | 1.04 | 0.83 | -0.18 | 0.28 | 0.10 | 2.49 | 2.43 | 2.50 | 0.27 | 0.02 | -0.03 | 1.365 | 0.907 | 114.87 | 15.1 |
| 12.6 | 1.13 | 1.05 | 0.91 | -0.32 | 0.16 | 0.08 | 2.64 | 2.59 | 2.52 | 0.20 | 0.04 | 0.04 | 1.380 | 0.937 | 119.62 | 15.8 |
| 12.7 | 1.24 | 1.06 | 0.96 | -0.29 | 0.13 | 0.07 | 2.47 | 2.51 | 2.43 | 0.00 | 0.03 | 0.01 | 1.375 | 0.898 | 115.62 | 14.9 |
| 12.8 | 1.16 | 1.20 | 0.95 | -0.19 | 0.15 | 0.12 | 2.67 | 2.53 | 2.49 | 0.02 | 0.03 | 0.03 | 1.396 | 0.919 | 119.18 | 15.3 |
| 12.9 | 1.21 | 1.11 | 1.07 | -0.22 | 0.18 | 0.10 | 2.53 | 2.63 | 2.32 | 0.03 | -0.02 | 0.10 | 1.391 | 0.897 | 117.22 | 14.8 |
| 13.0 | 1.09 | 1.14 | 1.07 | -0.17 | 0.21 | -0.01 | 2.62 | 2.87 | 2.50 | -0.02 | 0.11 | 0.09 | 1.411 | 0.945 | 124.52 | 15.9 |
| 13.1 | 0.99 | 0.85 | 1.11 | -0.20 | 0.13 | 0.00 | 2.63 | 2.54 | 2.61 | -0.11 | 0.09 | 0.29 | 1.371 | 0.946 | 125.60 | 15.9 |
| 13.2 | 0.87 | 0.79 | 1.04 | -0.10 | 0.12 | -0.09 | 2.50 | 3.21 | 2.85 | 0.03 | 0.07 | -0.12 | 1.395 | 1.023 | 136.93 | 17.7 |
| 13.3 | 1.07 | 0.71 | 0.78 | -0.04 | 0.00 | -0.06 | 2.75 | 2.85 | 2.87 | 0.07 | 0.22 | 0.15 | 1.379 | 1.024 | 138.06 | 17.8 |
| 13.4 | 0.72 | 0.44 | 0.63 | -0.24 | -0.03 | -0.07 | 2.50 | 2.65 | 2.51 | 0.05 | 0.00 | -0.01 | 1.269 | 1.007 | 136.77 | 17.8 |
| 13.5 | 0.72 | 0.23 | 0.53 | -0.17 | 0.07 | -0.02 | 2.52 | 2.82 | 2.74 | -0.07 | 0.04 | -0.13 | 1.271 | 1.059 | 144.92 | 19.1 |
| 13.6 | 0.97 | 0.29 | 0.46 | -0.23 | 0.07 | 0.06 | 2.32 | 2.41 | 2.46 | -0.09 | 0.04 | -0.06 | 1.233 | 0.972 | 133.97 | 17.2 |
| 13.7 | 1.01 | 0.26 | 0.48 | -0.11 | 0.10 | 0.05 | 2.74 | 2.41 | 2.47 | -0.18 | 0.13 | -0.01 | 1.263 | 1.006 | 139.62 | 18.0 |
| 13.8 | 0.47 | 0.15 | 0.29 | -0.04 | -0.10 | 0.13 | 2.81 | 2.29 | 2.35 | -0.08 | 0.18 | 0.03 | 1.184 | 1.048 | 146.65 | 19.4 |
| 13.9 | 0.53 | 0.21 | 0.51 | -0.13 | -0.12 | 0.00 | 2.61 | 2.14 | 2.08 | -0.14 | 0.07 | 0.05 | 1.170 | 0.974 | 137.21 | 17.4 |
| 14.0 | 0.34 | 0.18 | 0.57 | -0.05 | -0.15 | 0.00 | 2.34 | 2.02 | 2.10 | -0.15 | -0.03 | 0.04 | 1.128 | 0.954 | 135.39 | 17.2 |
| 14.1 | 0.51 | 0.30 | 0.70 | -0.05 | -0.08 | 0.05 | 2.45 | 1.88 | 2.31 | -0.16 | -0.13 | -0.05 | 1.178 | 0.940 | 134.32 | 16.4 |
| 14.2 | 0.43 | 0.44 | 0.63 | 0.07 | 0.01 | 0.10 | 2.33 | 1.82 | 2.26 | -0.12 | -0.14 | 0.01 | 1.161 | 0.920 | 132.48 | 15.8 |
| 14.5 | 0.45 | 0.62 | 0.48 | 0.06 | 0.01 | 0.02 | 1.88 | 1.74 | 2.05 | -0.06 | -0.06 | 0.11 | 1.112 | 0.850 | 124.95 | 14.2 |
| 15.0 | 0.54 | 0.64 | 0.57 | 0.12 | 0.04 | -0.17 | 1.84 | 1.79 | 1.94 | 0.17 | -0.01 | -0.04 | 1.125 | 0.825 | 125.47 | 13.5 |
| 15.5 | 0.51 | 0.49 | 0.10 | -0.03 | -0.05 | 0.06 | 1.65 | 1.75 | 1.97 | 0.02 | 0.01 | 0.04 | 1.049 | 0.854 | 134.16 | 14.9 |
| 16.0 | 0.48 | 0.46 | 0.52 | 0.07 | 0.07 | -0.06 | 1.59 | 2.07 | 1.62 | -0.28 | 0.00 | 0.16 | 1.076 | 0.818 | 132.65 | 13.4 |
| 16.5 | 1.01 | 0.50 | 0.42 | 0.23 | 0.12 | 0.01 | 2.12 | 1.85 | 1.54 | 0.14 | 0.12 | 0.05 | 1.137 | 0.807 | 134.98 | 13.4 |
| 17.0 | 0.42 | 0.19 | -0.13 | 0.28 | -0.16 | -0.02 | 1.49 | 1.39 | 1.32 | 0.02 | 0.07 | 0.02 | 0.887 | 0.790 | 136.09 | 16.1 |
| 17.5 | 0.66 | 0.57 | 0.39 | 0.10 | -0.01 | -0.05 | 1.44 | 1.39 | 1.35 | 0.09 | 0.02 | 0.03 | 1.009 | 0.690 | 122.44 | 10.7 |
| 18.0 | 0.66 | 0.48 | 0.47 | 0.03 | -0.03 | -0.07 | 1.50 | 1.45 | 1.24 | 0.05 | -0.02 | -0.03 | 1.007 | 0.692 | 126.32 | 10.7 |
| 18.5 | 0.63 | 0.46 | 0.45 | 0.06 | -0.01 | -0.07 | 1.74 | 1.63 | 1.42 | 0.09 | 0.01 | -0.03 | 1.047 | 0.763 | 143.12 | 12.3 |
| 19.0 | 0.32 | 0.32 | 0.51 | -0.09 | 0.06 | 0.02 | 1.69 | 1.54 | 1.37 | 0.11 | 0.03 | -0.09 | 0.991 | 0.773 | 148.89 | 13.1 |
| 19.5 | 0.33 | 0.28 | 0.35 | -0.06 | 0.04 | -0.02 | 1.51 | 1.44 | 1.43 | 0.10 | -0.07 | -0.05 | 0.952 | 0.767 | 151.53 | 13.4 |
| 20.0 | 0.38 | 0.38 | 0.37 | -0.04 | 0.05 | 0.07 | 1.57 | 1.28 | 1.29 | 0.05 | 0.00 | 0.01 | 0.951 | 0.725 | 146.98 | 12.2 |
| 20.5 | 0.16 | 0.36 | 0.27 | -0.06 | 0.08 | -0.01 | 1.37 | 1.29 | 1.28 | 0.11 | -0.03 | 0.00 | 0.895 | 0.734 | 152.50 | 13.3 |
| 21.0 | 0.18 | 0.18 | 0.23 | -0.09 | 0.05 | 0.03 | 1.33 | 1.21 | 1.20 | 0.11 | 0.01 | 0.01 | 0.854 | 0.730 | 155.33 | 13.9 |
| 21.5 | 0.23 | 0.32 | 0.26 | -0.09 | 0.11 | -0.01 | 1.17 | 1.16 | 1.07 | 0.01 | -0.01 | 0.00 | 0.847 | 0.669 | 145.79 | 12.3 |
| 22.0 | 0.15 | 0.26 | 0.36 | -0.08 | 0.06 | -0.02 | 1.11 | 1.04 | 0.96 | 0.00 | 0.04 | 0.01 | 0.813 | 0.637 | 142.12 | 12.0 |
| 22.5 | 0.23 | 0.27 | 0.34 | -0.06 | 0.06 | -0.01 | 1.02 | 1.03 | 1.02 | 0.03 | 0.04 | -0.06 | 0.819 | 0.624 | 142.39 | 11.5 |
| 23.0 | 0.23 | 0.25 | 0.34 | -0.05 | 0.05 | 0.05 | 0.94 | 0.99 | 1.03 | 0.04 | 0.02 | -0.01 | 0.805 | 0.612 | 142.55 | 11.4 |
| 23.5 | 0.24 | 0.24 | 0.32 | -0.07 | 0.03 | 0.02 | 1.02 | 1.00 | 0.99 | 0.02 | 0.03 | -0.03 | 0.808 | 0.621 | 147.88 | 11.6 |
| 24.0 | 0.21 | 0.30 | 0.30 | -0.05 | -0.02 | 0.01 | 1.04 | 1.02 | 1.02 | 0.00 | 0.04 | 0.05 | 0.816 | 0.628 | 152.86 | 11.6 |
| 24.5 | 0.11 | 0.11 | 0.16 | -0.06 | -0.01 | -0.01 | 0.94 | 0.97 | 0.98 | -0.02 | -0.02 | -0.01 | 0.741 | 0.651 | 161.62 | 14.3 |
| 25.0 | 0.09 | 0.16 | 0.11 | -0.02 | 0.02 | 0.00 | 0.90 | 0.87 | 0.90 | -0.02 | 0.03 | 0.02 | 0.713 | 0.624 | 158.23 | 14.2 |

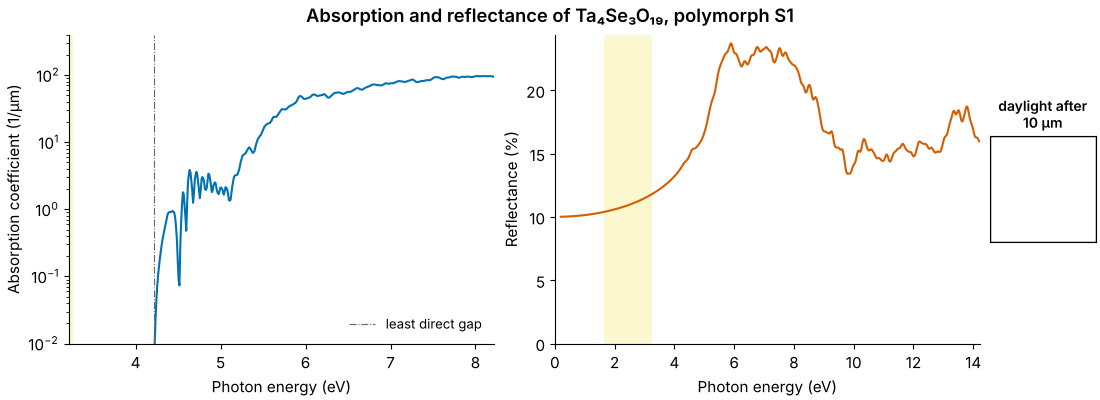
The absorption coefficient of the mean permittivity (left), and the reflectance face on as a mean over polarisations, smoothed by 0.05 eV (middle), moved up by 1.40 eV to HSE06's gap. Yellow marks the visible range. The square is the colour of daylight after 10 µm of the crystal, with no loss to reflection.

Daylight that has passed 10 µm of the crystal has the CIELAB coordinates L* 100, a* 0, b* 0, which is colourless. With no shift it has L* 100, a* -6, b* 11, which is pale yellow-green. Daylight and the eye are the CIE's standards, D65 and the observer of 1931. Excitons, which are left out, absorb below the gap, and so could colour it.

These are the most prominent peaks of the mean ε₂ between bands below 14 eV, after smoothing by 0.1 eV. The shares are those of the transitions within 0.25 eV of each, by the shells on which they start and end.

| Energy (eV) | ε₂ | Largest shares |
| --- | --- | --- |
| 7.08 | 4.85 | O p → Ta d 58% and O p → O p 19% |
| 10.32 | 2.86 | O p → Ta d 33%, O p → O p 24% and O p → Se p 14% |

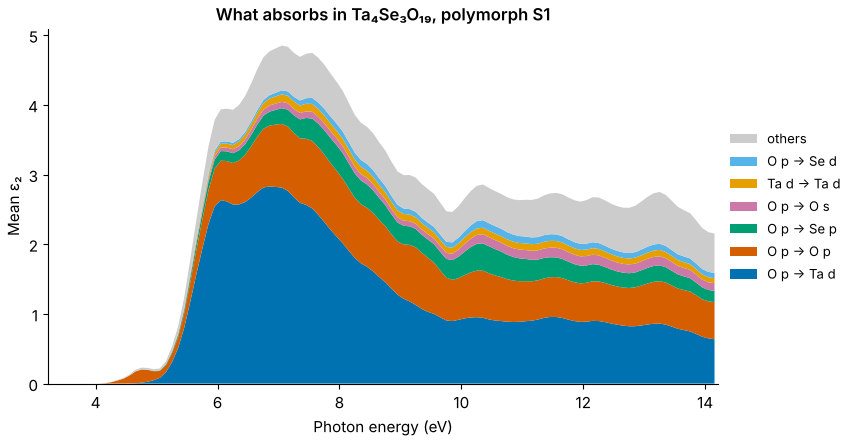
The mean ε₂, moved up by 1.40 eV to HSE06's gap, smoothed by 0.1 eV and split by the shells on which its transitions start and end. The shares are those at the coarser mesh's points, by the states' weights in the atoms' spheres.

#### Energy loss and films

A fast electron loses energy in proportion to −Im(1/ε), which peaks at a plasmon, where ε₁ passes through zero. A peak at which ε₁ stays far from zero comes from transitions between bands, and the main plasmon can lie above the range shown. Local fields, which are left out, move such peaks, and transitions above 30 eV count here only by their static part. The curve is highest near the end of its range, and isn't reliable there, since local fields can damp such a rise strongly and the calculated bands are running out.

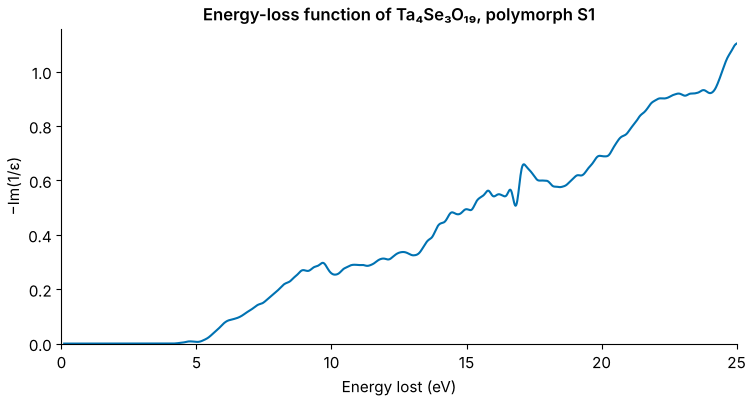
The loss function of the mean permittivity, as fast electrons would see it at small angles, moved up by 1.40 eV to HSE06's gap, smoothed by 0.1 eV.

A free-standing film of thickness d passes the share |(1 − r²) e^(iδ) / (1 − r² e^(2iδ))|² of the light, with r = (√ε − 1)/(√ε + 1) and δ = 2π √ε d/λ. The table gives it in %, for the mean permittivity.

| Wavelength (nm) | 50 nm | 200 nm | 1000 nm |
| --- | --- | --- | --- |
| 193 | 4.7 | 0.0 | 0.0 |
| 248 | 85.4 | 50.5 | 8.2 |
| 355 | 62.9 | 67.8 | 68.3 |
| 405 | 62.9 | 100.0 | 99.6 |
| 486 | 66.1 | 68.8 | 83.3 |
| 589 | 71.3 | 71.0 | 73.2 |
| 656 | 74.5 | 85.1 | 99.8 |
| 1064 | 87.1 | 77.7 | 70.9 |
| 1550 | 93.2 | 66.7 | 66.7 |
| 2500 | 97.2 | 74.8 | 67.2 |

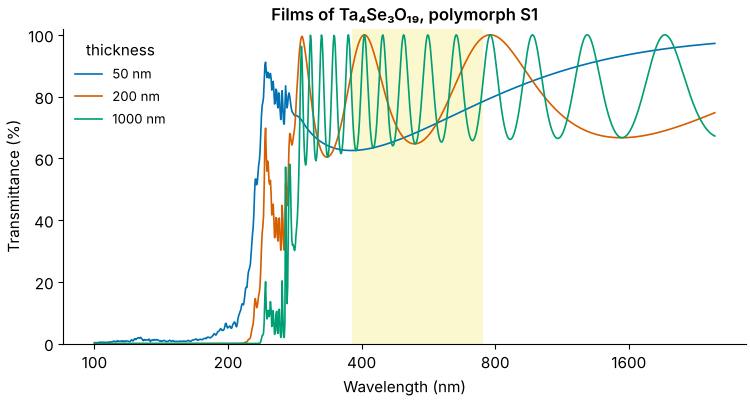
The transmittance of free-standing films of fine grains, with their interference fringes, moved up by 1.40 eV to HSE06's gap. Yellow marks the visible range.

#### Refractive index

Under the gap the principal indices are the roots of the tensor's eigenvalues, and the birefringence is the greatest less the least. The lattice's part, which lowers the index in the infrared, is left out.

| Wavelength (nm) | Least | Middle | Greatest | Mean | Birefringence |
| --- | --- | --- | --- | --- | --- |
| 355 | 2.032 | 2.073 | 2.109 | 2.072 | 0.077 |
| 405 | 1.993 | 2.032 | 2.065 | 2.030 | 0.072 |
| 486 | 1.958 | 1.995 | 2.027 | 1.994 | 0.069 |
| 589 | 1.936 | 1.972 | 2.002 | 1.970 | 0.066 |
| 656 | 1.927 | 1.963 | 1.992 | 1.961 | 0.066 |
| 1064 | 1.906 | 1.941 | 1.969 | 1.938 | 0.063 |
| 1550 | 1.899 | 1.934 | 1.962 | 1.932 | 0.063 |
| 2500 | 1.896 | 1.930 | 1.958 | 1.928 | 0.062 |
| 5000 | 1.894 | 1.928 | 1.956 | 1.926 | 0.062 |

The Abbe number is (n₅₈₉ − 1)/(n₄₈₆ − n₆₅₆) = 0.9699/0.03282 = 30. Infrared phonons and excitons, which are missing, would both lower it.

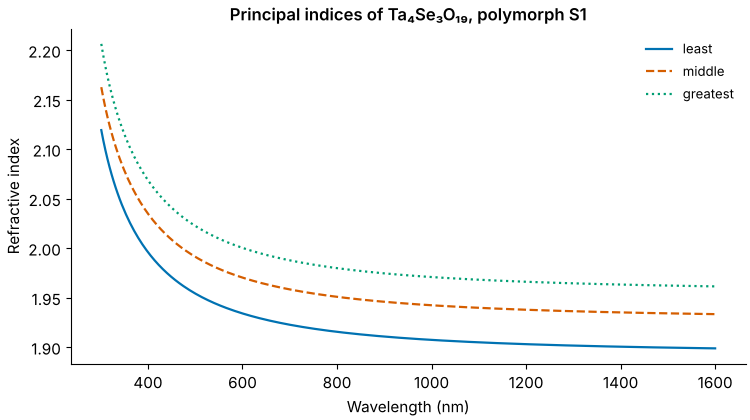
The three principal refractive indices where the crystal doesn't absorb by direct transitions, moved up by 1.40 eV to HSE06's gap. The lattice's part is left out.

Up to 3.16 eV the mean permittivity fits Sellmeier's form n² = 2.0320 + 1.6764 λ²/(λ² − 0.03242), with λ in µm, and misses by 1.3e-04 as a root mean square. From it come the group index, n − λ dn/dλ, and the dispersion of the group velocity, λ³/(2πc²) d²n/dλ². The lattice's part, which turns the dispersion negative in the infrared, is left out.

| Wavelength (nm) | Index | Group index | Dispersion (fs²/mm) |
| --- | --- | --- | --- |
| 405 | 2.030 | 2.284 | 702 |
| 486 | 1.994 | 2.149 | 475 |
| 589 | 1.970 | 2.067 | 339 |
| 656 | 1.961 | 2.036 | 288 |
| 1064 | 1.939 | 1.965 | 154 |
| 1550 | 1.932 | 1.944 | 101 |
| 2500 | 1.928 | 1.933 | 61 |

#### Error bars

Each value was found again from the coarser mesh's spectrum, and with the gap raised by its own error bar. Its error bar is the root of the sum of the two changes' squares. That covers the sampling of the Brillouin zone alone. The last column has each value with r²SCAN+rVV10's own gap, and so shows how much it hangs on the functional. Neither covers excitons, local fields or the lattice's motion.

|  | Finer mesh | Coarser mesh | Gap raised by its error bar | ± | Shifted by 0.97 eV | With no shift |
| --- | --- | --- | --- | --- | --- | --- |
| Mean electronic permittivity after the shift | 3.708 | 3.713 | 3.700 | 0.010 | 3.840 | 4.199 |
| Least principal permittivity | 3.585 | 3.587 | 3.577 | 0.009 | 3.709 | 4.046 |
| Greatest principal permittivity | 3.824 | 3.828 | 3.815 | 0.010 | 3.963 | 4.343 |
| Mean index at 589 nm | 1.9699 | 1.9712 | 1.9671 | 0.0031 | 2.0127 | 2.1355 |
| Birefringence at 589 nm without local fields | 0.0664 | 0.0669 | 0.0662 | 0.0005 | 0.0702 | 0.0813 |
| Abbe number | 29.6 | 29.5 | 29.9 | 0.3 | 25.1 | 15.5 |
| Energy at which absorption first reaches 1 per µm (eV) | 4.544 | 4.395 | 4.573 | 0.152 | 4.110 | 3.148 |
| Absorption 0.5 eV above the least direct gap (1/µm) | 3.58 | 3.97 | 3.52 | 0.40 | 3.27 | 2.53 |
| Absorption 1 eV above the least direct gap (1/µm) | 3.79 | 5.54 | 3.84 | 1.75 | 3.45 | 2.71 |
| Reflectance at 589 nm (%) | 10.67 | 10.69 | 10.62 | 0.05 | 11.30 | 13.11 |

The error bar of HSE06's gaps is the 0.0302 eV between its two meshes, and covers the mesh alone.

#### Limits

The shift rests on HSE06. Another hybrid can give another gap, which the error bars don't cover.

Local fields differ between the axes, so they can change the birefringence by far more than its error bar here. A self-consistent response to a field includes them, and this spectrum doesn't.

Transitions within an open shell (d–d or f–f), which are weak but can set a crystal's colour, aren't described by independent electrons. Nor are the multiplets and the pull of a hole left in such a shell, so an edge that starts on one is rough.



Further known sources of error: the limited number of empty bands.

## Carrier masses and polarons of Ta4Se3O19 (S1)

The bands are VASP's, in r²SCAN, with a Hubbard U where the polymorph has one.

The values are those of state S1, which stands for the polymorph.

### The bands

The cell, in Å, is the one relaxed in r²SCAN+rVV10, with 26 atoms. Tensors below are in its Cartesian frame, directions in square brackets are the nearest short multiples of its vectors, within 8°, and k-points are fractions of its reciprocal vectors.

```
    7.0923     0.0090    -0.0065
    3.1595     6.3775    -0.0123
    0.1628     2.3744     7.8694
```

The density was found in r²SCAN without spin–orbit coupling, in VASP, with plane waves to 500 eV on a 4×4×4 mesh. rVV10, which serves the forces, is left out. No Hubbard term is added. The moments were started parallel, which needn't be the lowest order, and the cell ended with 2.0 μB. That state is kept at every temperature. That parts the two spins' edges by 11 meV for holes and 820 meV for electrons. Once heat disorders the moments both spins would count alike, which can double a band's effective density of states and add up to (k/e) ln 2 to the size of its Seebeck coefficient.

VASP printed these iterations, with the energy, its change and the residuals:

```
       N       E                     dE             d eps       ncg     rms          rms(c)
DAV:   1     0.199354322030E+04    0.19935E+04   -0.10052E+05 16848   0.156E+03
DAV:   2    -0.287323093329E+03   -0.22809E+04   -0.21784E+04 27712   0.751E+02
DAV:   3    -0.507274757209E+03   -0.21995E+03   -0.21768E+03 23680   0.213E+02
DAV:   4    -0.516903187443E+03   -0.96284E+01   -0.95827E+01 25824   0.476E+01
DAV:   5    -0.517115618708E+03   -0.21243E+00   -0.21176E+00 25328   0.711E+00
DAV:   6    -0.517122885079E+03   -0.72664E-02   -0.72510E-02 25672   0.137E+00    0.652E+01
DAV:   7    -0.421307028331E+03    0.95816E+02   -0.23716E+01 22800   0.214E+01    0.566E+01
DAV:   8    -0.411505758945E+03    0.98013E+01   -0.87919E+01 25032   0.419E+01    0.452E+01
DAV:   9    -0.430482135326E+03   -0.18976E+02   -0.11358E+02 24192   0.553E+01    0.288E+01
DAV:  10    -0.410839440640E+03    0.19643E+02   -0.58556E+01 24296   0.397E+01    0.914E+00
DAV:  11    -0.411475984555E+03   -0.63654E+00   -0.41579E+00 23920   0.888E+00    0.556E+00
DAV:  12    -0.411528542525E+03   -0.52558E-01   -0.78408E-01 26280   0.464E+00    0.509E+00
DAV:  13    -0.411534403859E+03   -0.58613E-02   -0.62856E-02 22760   0.124E+00    0.575E+00
DAV:  14    -0.411503443931E+03    0.30960E-01   -0.40613E-02 23976   0.121E+00    0.403E+00
DAV:  15    -0.411501443193E+03    0.20007E-02   -0.67447E-03 24808   0.431E-01    0.220E+00
DAV:  16    -0.411493513028E+03    0.79302E-02   -0.13899E-02 24464   0.644E-01    0.232E+00
DAV:  17    -0.411493004109E+03    0.50892E-03   -0.13620E-03 23600   0.176E-01    0.174E+00
DAV:  18    -0.411492582993E+03    0.42112E-03   -0.33377E-04 21416   0.110E-01    0.119E+00
DAV:  19    -0.411491662187E+03    0.92081E-03   -0.17852E-03 24864   0.251E-01    0.521E-01
DAV:  20    -0.411491539904E+03    0.12228E-03   -0.12278E-04 12688   0.653E-02    0.328E-01
DAV:  21    -0.411491408382E+03    0.13152E-03   -0.63847E-04 22216   0.106E-01    0.164E-01
DAV:  22    -0.411491395524E+03    0.12858E-04   -0.23272E-05 10584   0.333E-02    0.909E-02
DAV:  23    -0.411491399419E+03   -0.38944E-05   -0.77756E-06 10176   0.233E-02
   1 F= -.41149140E+03 E0= -.41149140E+03  d E =-.833812E-43  mag=     2.0000
```

Transport needs the bands' slopes within a few kT of each edge, which a uniform mesh smooths over where a valley is narrow. So the levels were found on an 8×8×6 mesh. No band bends sharply enough near an edge to need a finer spacing there. The mesh has 196 distinct k-points. 28 valence and 8 conduction levels come within 1.2 eV of the edges, and BoltzTraP2 fitted each by a Fourier series that reaches 93 Å in real space.

These are the levels in eV that VASP returned at the 160 k-points that come nearest to either edge, with the nearest first. V1 is the highest valence level and C1 the lowest conduction level.

| k | V3 | V2 | V1 | C1 | C2 | C3 |
| --- | --- | --- | --- | --- | --- | --- |
| (0.5, 0.5, 0) | 1.7886 | 1.9233 | 1.9343 | 4.7320 | 4.8596 | 5.5898 |
| (0.375, 0.5, −0.167) | 1.7592 | 1.8979 | 1.8987 | 4.7339 | 4.8563 | 5.7025 |
| (0.5, 0.5, 0.167) | 1.7753 | 1.9168 | 1.9275 | 4.7340 | 4.8604 | 5.6302 |
| (0.375, 0.5, 0) | 1.7833 | 1.9060 | 1.9179 | 4.7342 | 4.8557 | 5.6291 |
| (0.5, 0.375, 0) | 1.7805 | 1.9155 | 1.9232 | 4.7358 | 4.8540 | 5.6324 |
| (0.5, 0.375, 0.167) | 1.7620 | 1.9158 | 1.9184 | 4.7360 | 4.8524 | 5.6392 |
| (0.375, −0.375, −0.167) | 1.7582 | 1.8845 | 1.8931 | 4.7361 | 4.8539 | 5.7211 |
| (0.375, 0.5, −0.333) | 1.7448 | 1.8840 | 1.8850 | 4.7371 | 4.8599 | 5.6548 |
| (0.375, 0.5, 0.167) | 1.7850 | 1.8976 | 1.9256 | 4.7374 | 4.8589 | 5.6394 |
| (0.375, −0.375, 0) | 1.7749 | 1.8976 | 1.8977 | 4.7375 | 4.8506 | 5.7015 |
| (0.25, 0.5, −0.167) | 1.7526 | 1.8494 | 1.8537 | 4.7378 | 4.8495 | 5.7867 |
| (0.375, 0.375, 0) | 1.7770 | 1.8985 | 1.9175 | 4.7380 | 4.8520 | 5.6133 |
| (0.5, 0.5, 0.333) | 1.7530 | 1.9057 | 1.9106 | 4.7382 | 4.8628 | 5.6181 |
| (0.25, 0.5, 0) | 1.7671 | 1.8670 | 1.8795 | 4.7387 | 4.8479 | 5.7245 |
| (0.375, −0.375, −0.333) | 1.7548 | 1.8793 | 1.8818 | 4.7393 | 4.8623 | 5.7020 |
| (0.25, 0.5, −0.333) | 1.7333 | 1.8307 | 1.8548 | 4.7394 | 4.8533 | 5.7051 |
| (0.5, 0.375, −0.167) | 1.7805 | 1.9030 | 1.9175 | 4.7394 | 4.8603 | 5.7182 |
| (0.375, 0.375, −0.167) | 1.7649 | 1.8860 | 1.8980 | 4.7395 | 4.8566 | 5.7180 |
| (0.375, 0.375, 0.167) | 1.7667 | 1.8984 | 1.9225 | 4.7398 | 4.8497 | 5.5775 |
| (0.25, −0.375, −0.167) | 1.7548 | 1.8375 | 1.8449 | 4.7404 | 4.8524 | 5.7435 |
| (0.375, 0.5, 0.5) | 1.7441 | 1.8777 | 1.8938 | 4.7406 | 4.8632 | 5.6124 |
| (0.5, 0.375, 0.333) | 1.7506 | 1.9043 | 1.9058 | 4.7406 | 4.8584 | 5.6344 |
| (0.375, 0.5, 0.333) | 1.7633 | 1.8821 | 1.9150 | 4.7407 | 4.8627 | 5.6398 |
| (0.5, 0.5, 0.5) | 1.7454 | 1.9005 | 1.9016 | 4.7409 | 4.8645 | 5.5827 |
| (0.25, 0.5, 0.167) | 1.7625 | 1.8526 | 1.9084 | 4.7414 | 4.8505 | 5.7110 |
| (0.25, −0.375, −0.333) | 1.7391 | 1.8208 | 1.8606 | 4.7415 | 4.8589 | 5.7248 |
| (0.25, −0.375, 0) | 1.7656 | 1.8537 | 1.8599 | 4.7418 | 4.8455 | 5.7559 |
| (0.375, −0.375, 0.167) | 1.7843 | 1.8855 | 1.9094 | 4.7418 | 4.8555 | 5.7606 |
| (0.25, 0.5, 0.5) | 1.7279 | 1.8169 | 1.8881 | 4.7419 | 4.8565 | 5.6619 |
| (0.125, 0.5, −0.167) | 1.7325 | 1.8090 | 1.8219 | 4.7420 | 4.8423 | 5.7956 |
| (0.125, 0.5, 0) | 1.7410 | 1.8313 | 1.8406 | 4.7421 | 4.8414 | 5.7897 |
| (0.25, 0.375, −0.167) | 1.7585 | 1.8477 | 1.8578 | 4.7428 | 4.8484 | 5.7952 |
| (0, 0.5, 0) | 1.7290 | 1.8165 | 1.8213 | 4.7429 | 4.8389 | 5.7980 |
| (0.25, 0.5, 0.333) | 1.7439 | 1.8248 | 1.9114 | 4.7429 | 4.8553 | 5.6879 |
| (0.25, 0.375, 0) | 1.7608 | 1.8593 | 1.8908 | 4.7430 | 4.8465 | 5.6694 |
| (0.375, 0.375, −0.333) | 1.7506 | 1.8774 | 1.8824 | 4.7433 | 4.8586 | 5.6772 |
| (0.375, 0.375, 0.333) | 1.7446 | 1.8871 | 1.9073 | 4.7437 | 4.8531 | 5.5652 |
| (0.125, 0.5, 0.167) | 1.7201 | 1.8109 | 1.8809 | 4.7438 | 4.8419 | 5.8020 |
| (0.25, −0.375, 0.5) | 1.7386 | 1.8062 | 1.8920 | 4.7438 | 4.8588 | 5.7330 |
| (0.375, −0.375, 0.5) | 1.7604 | 1.8670 | 1.8958 | 4.7438 | 4.8668 | 5.7135 |
| (0.125, 0.5, −0.333) | 1.7039 | 1.7705 | 1.8550 | 4.7439 | 4.8437 | 5.7314 |
| (0, 0.5, 0.167) | 1.7081 | 1.7921 | 1.8420 | 4.7441 | 4.8386 | 5.8046 |
| (0.5, 0.375, −0.333) | 1.7652 | 1.8930 | 1.9073 | 4.7441 | 4.8650 | 5.7203 |
| (0.25, −0.375, 0.167) | 1.7585 | 1.8467 | 1.8875 | 4.7443 | 4.8454 | 5.8076 |
| (0.25, 0.375, −0.333) | 1.7470 | 1.8340 | 1.8499 | 4.7444 | 4.8481 | 5.7032 |
| (0.25, 0.375, 0.167) | 1.7499 | 1.8507 | 1.9104 | 4.7447 | 4.8454 | 5.6099 |
| (0.375, −0.375, 0.333) | 1.7750 | 1.8689 | 1.9097 | 4.7448 | 4.8633 | 5.7736 |
| (0.5, 0.375, 0.5) | 1.7546 | 1.8954 | 1.8986 | 4.7450 | 4.8647 | 5.6435 |
| (0.5, 0.25, 0) | 1.7715 | 1.8974 | 1.8993 | 4.7452 | 4.8443 | 5.6955 |
| (0.125, 0.5, 0.333) | 1.6952 | 1.7686 | 1.9036 | 4.7453 | 4.8441 | 5.7258 |
| (0.125, 0.5, 0.5) | 1.6953 | 1.7523 | 1.8931 | 4.7453 | 4.8452 | 5.6895 |
| (0.25, −0.375, 0.333) | 1.7465 | 1.8176 | 1.9044 | 4.7454 | 4.8523 | 5.7886 |
| (0.125, −0.375, 0) | 1.7482 | 1.8213 | 1.8252 | 4.7455 | 4.8415 | 5.7742 |
| (0.375, −0.25, −0.167) | 1.7725 | 1.8674 | 1.8774 | 4.7455 | 4.8523 | 5.6998 |
| (0.5, 0.25, 0.167) | 1.7669 | 1.8997 | 1.9036 | 4.7455 | 4.8466 | 5.6826 |
| (0.125, −0.375, 0.167) | 1.7269 | 1.8102 | 1.8574 | 4.7456 | 4.8377 | 5.8442 |
| (0.375, 0.375, 0.5) | 1.7443 | 1.8788 | 1.8859 | 4.7456 | 4.8571 | 5.5847 |
| (0.125, 0.375, −0.167) | 1.7469 | 1.8100 | 1.8251 | 4.7458 | 4.8404 | 5.8320 |
| (0.125, −0.375, −0.333) | 1.7009 | 1.7643 | 1.8663 | 4.7458 | 4.8485 | 5.7287 |
| (0.125, −0.375, −0.167) | 1.7250 | 1.7995 | 1.8273 | 4.7458 | 4.8470 | 5.7485 |
| (0.125, −0.375, 0.333) | 1.6963 | 1.7686 | 1.8903 | 4.7459 | 4.8393 | 5.8036 |
| (0.125, −0.375, 0.5) | 1.6976 | 1.7482 | 1.8938 | 4.7460 | 4.8449 | 5.7328 |
| (0.25, 0.375, 0.333) | 1.7267 | 1.8316 | 1.9029 | 4.7462 | 4.8474 | 5.5786 |
| (0, 0.375, −0.167) | 1.7304 | 1.7928 | 1.8259 | 4.7463 | 4.8360 | 5.8452 |
| (0, 0.5, 0.333) | 1.6698 | 1.7447 | 1.8803 | 4.7463 | 4.8387 | 5.7411 |
| (0.25, 0.375, 0.5) | 1.7264 | 1.8267 | 1.8757 | 4.7463 | 4.8477 | 5.6001 |
| (0.125, 0.375, −0.333) | 1.7312 | 1.7818 | 1.8422 | 4.7465 | 4.8376 | 5.7577 |
| (0, 0.375, −0.333) | 1.7020 | 1.7505 | 1.8633 | 4.7468 | 4.8333 | 5.7985 |
| (0.125, 0.375, 0) | 1.7356 | 1.8246 | 1.8566 | 4.7468 | 4.8423 | 5.7503 |
| (0, 0.5, 0.5) | 1.6689 | 1.7249 | 1.8972 | 4.7472 | 4.8393 | 5.6989 |
| (0.375, −0.25, 0) | 1.7753 | 1.8691 | 1.8787 | 4.7472 | 4.8446 | 5.7065 |
| (0, 0.375, 0) | 1.7283 | 1.8108 | 1.8250 | 4.7473 | 4.8403 | 5.7721 |
| (0.375, 0.25, 0) | 1.7590 | 1.8854 | 1.9045 | 4.7474 | 4.8419 | 5.6702 |
| (0.125, 0.375, 0.5) | 1.7014 | 1.7643 | 1.8806 | 4.7478 | 4.8380 | 5.6592 |
| (0.125, 0.375, 0.167) | 1.7103 | 1.8038 | 1.8904 | 4.7480 | 4.8415 | 5.7146 |
| (0, 0.375, 0.5) | 1.6809 | 1.7295 | 1.8908 | 4.7483 | 4.8357 | 5.7110 |
| (0.375, −0.25, −0.333) | 1.7669 | 1.8614 | 1.8731 | 4.7483 | 4.8606 | 5.7302 |
| (0.125, 0.375, 0.333) | 1.6888 | 1.7712 | 1.9001 | 4.7484 | 4.8405 | 5.6484 |
| (0, 0.375, 0.167) | 1.6934 | 1.7842 | 1.8568 | 4.7488 | 4.8420 | 5.7500 |
| (0.25, −0.25, −0.333) | 1.7362 | 1.8068 | 1.8637 | 4.7488 | 4.8557 | 5.7483 |
| (0.375, 0.25, 0.167) | 1.7522 | 1.8931 | 1.9088 | 4.7489 | 4.8394 | 5.6221 |
| (0, 0.375, 0.333) | 1.6679 | 1.7445 | 1.8870 | 4.7490 | 4.8399 | 5.7086 |
| (0.25, −0.25, −0.167) | 1.7531 | 1.8305 | 1.8385 | 4.7493 | 4.8527 | 5.7160 |
| (0.5, 0.25, −0.167) | 1.7704 | 1.8764 | 1.8905 | 4.7496 | 4.8505 | 5.8275 |
| (0.375, 0.25, −0.167) | 1.7560 | 1.8608 | 1.8816 | 4.7501 | 4.8497 | 5.8103 |
| (0.25, −0.25, 0.5) | 1.7349 | 1.7934 | 1.8822 | 4.7505 | 4.8503 | 5.7702 |
| (0.5, 0.25, 0.333) | 1.7649 | 1.8910 | 1.8923 | 4.7505 | 4.8557 | 5.7006 |
| (0.125, −0.25, 0.5) | 1.7137 | 1.7507 | 1.8829 | 4.7507 | 4.8381 | 5.7686 |
| (0.375, −0.25, 0.167) | 1.7704 | 1.8627 | 1.8784 | 4.7513 | 4.8452 | 5.8043 |
| (0.125, −0.25, −0.333) | 1.7011 | 1.7611 | 1.8706 | 4.7515 | 4.8442 | 5.7474 |
| (0.25, −0.25, 0) | 1.7772 | 1.8288 | 1.8448 | 4.7516 | 4.8437 | 5.7207 |
| (0, 0.25, 0.5) | 1.7324 | 1.7476 | 1.8762 | 4.7519 | 4.8313 | 5.7285 |
| (0.125, −0.25, 0.333) | 1.7344 | 1.7703 | 1.8665 | 4.7519 | 4.8341 | 5.8356 |
| (0.25, 0.25, 0) | 1.7393 | 1.8484 | 1.8899 | 4.7521 | 4.8388 | 5.6602 |
| (0, 0.25, −0.333) | 1.7574 | 1.7618 | 1.8455 | 4.7523 | 4.8325 | 5.8492 |
| (0.375, −0.25, 0.5) | 1.7659 | 1.8460 | 1.8833 | 4.7525 | 4.8601 | 5.7613 |
| (0.25, 0.25, −0.167) | 1.7514 | 1.8273 | 1.8566 | 4.7526 | 4.8448 | 5.8001 |
| (0.25, −0.25, 0.333) | 1.7380 | 1.8054 | 1.8804 | 4.7528 | 4.8422 | 5.8202 |
| (0.25, 0.25, 0.167) | 1.7290 | 1.8501 | 1.9011 | 4.7530 | 4.8350 | 5.5738 |
| (0.25, −0.25, 0.167) | 1.7600 | 1.8336 | 1.8561 | 4.7534 | 4.8386 | 5.8018 |
| (0.375, 0.25, 0.333) | 1.7501 | 1.8832 | 1.8941 | 4.7534 | 4.8465 | 5.6145 |
| (0.125, 0.25, 0.5) | 1.7487 | 1.7820 | 1.8656 | 4.7535 | 4.8343 | 5.6528 |
| (0, 0.25, 0.333) | 1.6956 | 1.7521 | 1.8830 | 4.7537 | 4.8347 | 5.6889 |
| (0.125, −0.25, −0.167) | 1.7075 | 1.7890 | 1.8406 | 4.7537 | 4.8467 | 5.7253 |
| (0.125, 0.25, −0.333) | 1.7621 | 1.7852 | 1.8364 | 4.7538 | 4.8373 | 5.7932 |
| (0.375, −0.25, 0.333) | 1.7672 | 1.8455 | 1.8865 | 4.7540 | 4.8527 | 5.8270 |
| (0.25, 0.25, −0.333) | 1.7568 | 1.8197 | 1.8443 | 4.7542 | 4.8460 | 5.7479 |
| (0.125, 0.25, 0.333) | 1.7093 | 1.7848 | 1.8881 | 4.7543 | 4.8338 | 5.5914 |
| (0.375, 0.25, −0.333) | 1.7529 | 1.8520 | 1.8682 | 4.7543 | 4.8542 | 5.7740 |
| (0.125, −0.25, 0.167) | 1.7591 | 1.8043 | 1.8325 | 4.7544 | 4.8357 | 5.8245 |
| (0.25, 0.25, 0.333) | 1.7302 | 1.8399 | 1.8900 | 4.7544 | 4.8387 | 5.5524 |
| (0.5, 0.25, −0.333) | 1.7661 | 1.8653 | 1.8861 | 4.7545 | 4.8578 | 5.8240 |
| (0, 0.25, −0.167) | 1.7544 | 1.7888 | 1.8229 | 4.7548 | 4.8370 | 5.8249 |
| (0.125, 0.25, −0.167) | 1.7509 | 1.7995 | 1.8341 | 4.7548 | 4.8405 | 5.8138 |
| (0.5, 0.25, 0.5) | 1.7644 | 1.8751 | 1.8862 | 4.7550 | 4.8607 | 5.7336 |
| (0.125, −0.25, 0) | 1.7517 | 1.8127 | 1.8184 | 4.7553 | 4.8422 | 5.7325 |
| (0.25, 0.25, 0.5) | 1.7510 | 1.8290 | 1.8637 | 4.7554 | 4.8432 | 5.6168 |
| (0.125, 0.25, 0.167) | 1.6967 | 1.8005 | 1.8868 | 4.7557 | 4.8347 | 5.6349 |
| (0.125, 0.25, 0) | 1.7211 | 1.8132 | 1.8651 | 4.7558 | 4.8388 | 5.7069 |
| (0.375, 0.25, 0.5) | 1.7539 | 1.8662 | 1.8750 | 4.7560 | 4.8531 | 5.6620 |
| (0, 0.25, 0.167) | 1.6780 | 1.7765 | 1.8636 | 4.7561 | 4.8392 | 5.7218 |
| (0.5, 0.125, 0) | 1.7805 | 1.8774 | 1.8803 | 4.7566 | 4.8385 | 5.6631 |
| (0, 0.25, 0) | 1.7184 | 1.7997 | 1.8371 | 4.7569 | 4.8408 | 5.7245 |
| (0.375, −0.125, −0.167) | 1.7730 | 1.8566 | 1.8593 | 4.7569 | 4.8479 | 5.6919 |
| (0.5, 0.125, 0.167) | 1.7793 | 1.8772 | 1.8825 | 4.7576 | 4.8430 | 5.6777 |
| (0, 0.125, 0.5) | 1.7627 | 1.7744 | 1.8622 | 4.7579 | 4.8327 | 5.7179 |
| (0.375, 0.125, 0) | 1.7605 | 1.8723 | 1.8876 | 4.7581 | 4.8355 | 5.6832 |
| (0.125, −0.125, 0.5) | 1.7566 | 1.7615 | 1.8668 | 4.7583 | 4.8340 | 5.7568 |
| (0.25, −0.125, −0.333) | 1.7256 | 1.7903 | 1.8634 | 4.7583 | 4.8461 | 5.7721 |
| (0.375, −0.125, 0) | 1.7844 | 1.8555 | 1.8649 | 4.7584 | 4.8401 | 5.6648 |
| (0.375, −0.125, −0.333) | 1.7601 | 1.8347 | 1.8621 | 4.7589 | 4.8521 | 5.7447 |
| (0.125, −0.125, −0.333) | 1.7272 | 1.7625 | 1.8681 | 4.7590 | 4.8370 | 5.7654 |
| (0.25, −0.125, −0.167) | 1.7337 | 1.8159 | 1.8524 | 4.7591 | 4.8465 | 5.7169 |
| (0.5, 0.125, −0.167) | 1.7670 | 1.8557 | 1.8677 | 4.7596 | 4.8417 | 5.7577 |
| (0.375, 0.125, −0.167) | 1.7443 | 1.8409 | 1.8699 | 4.7597 | 4.8421 | 5.7840 |
| (0, 0.125, 0.333) | 1.7429 | 1.7673 | 1.8737 | 4.7599 | 4.8320 | 5.6838 |
| (0.25, −0.125, 0.5) | 1.7391 | 1.7825 | 1.8650 | 4.7599 | 4.8408 | 5.7649 |
| (0, 0.125, −0.333) | 1.7688 | 1.7764 | 1.8454 | 4.7600 | 4.8349 | 5.8226 |
| (0.125, 0.125, 0.5) | 1.7713 | 1.7841 | 1.8573 | 4.7603 | 4.8358 | 5.6825 |
| (0.375, 0.125, 0.167) | 1.7635 | 1.8799 | 1.8884 | 4.7606 | 4.8357 | 5.6839 |
| (0.125, −0.125, 0.333) | 1.7755 | 1.7814 | 1.8500 | 4.7607 | 4.8333 | 5.7987 |
| (0, 0, 0.5) | 1.7652 | 1.7824 | 1.8580 | 4.7610 | 4.8349 | 5.7006 |
| (0.125, 0.125, 0.333) | 1.7521 | 1.7992 | 1.8760 | 4.7614 | 4.8325 | 5.6212 |
| (0.125, 0.125, −0.333) | 1.7654 | 1.7748 | 1.8416 | 4.7614 | 4.8381 | 5.8136 |
| (0.5, 0.125, 0.333) | 1.7730 | 1.8646 | 1.8677 | 4.7616 | 4.8502 | 5.7173 |
| (0.25, 0.125, 0) | 1.7257 | 1.8416 | 1.8822 | 4.7617 | 4.8328 | 5.6883 |
| (0.25, 0.125, −0.167) | 1.7285 | 1.8110 | 1.8591 | 4.7617 | 4.8393 | 5.7935 |
| (0.5, 0, 0) | 1.7864 | 1.8679 | 1.8736 | 4.7619 | 4.8367 | 5.6400 |
| (0.375, −0.125, 0.167) | 1.7768 | 1.8496 | 1.8534 | 4.7620 | 4.8377 | 5.7423 |
| (0.125, −0.125, −0.167) | 1.7019 | 1.7825 | 1.8528 | 4.7621 | 4.8402 | 5.7290 |
| (0.25, −0.125, 0) | 1.7669 | 1.8358 | 1.8409 | 4.7621 | 4.8401 | 5.6866 |
| (0.375, −0.125, 0.5) | 1.7563 | 1.8201 | 1.8629 | 4.7625 | 4.8489 | 5.7555 |
| (0.375, 0, −0.167) | 1.7561 | 1.8399 | 1.8639 | 4.7626 | 4.8419 | 5.7192 |
| (0.25, −0.125, 0.333) | 1.7612 | 1.8027 | 1.8539 | 4.7628 | 4.8356 | 5.7817 |
| (0.125, 0, 0.5) | 1.7730 | 1.7747 | 1.8563 | 4.7630 | 4.8353 | 5.7169 |
| (0.25, 0.125, −0.333) | 1.7531 | 1.7931 | 1.8408 | 4.7631 | 4.8421 | 5.8060 |
| (0, 0, 0.333) | 1.7667 | 1.7716 | 1.8600 | 4.7632 | 4.8344 | 5.7438 |
| (0.25, 0.125, 0.167) | 1.7393 | 1.8496 | 1.8874 | 4.7632 | 4.8308 | 5.6504 |
| (0.125, 0.125, −0.167) | 1.7387 | 1.7880 | 1.8458 | 4.7634 | 4.8377 | 5.7588 |
| (0.375, 0, 0) | 1.7747 | 1.8635 | 1.8683 | 4.7634 | 4.8361 | 5.6542 |

BoltzTraP2 returned 1.9342 eV for the valence band's top and 4.7320 eV for the conduction band's bottom. Their difference is a gap of 2.798 eV, against 2.800 eV in the run that relaxed the cell, which had rVV10 and other settings. The gap is left as it is, with no hybrid's correction.

A series can swing between its points, so 32 further k-points beside the edges were calculated and kept out of the fit:

| k | V1 calculated | V1 fitted | C1 calculated | C1 fitted |
| --- | --- | --- | --- | --- |
| (0.38, 0.384, 0.162) | 1.9237 | 1.9237 | 4.7391 | 4.7391 |
| (0.361, 0.381, 0.193) | 1.9210 | 1.9210 | 4.7407 | 4.7406 |
| (0.41, 0.351, 0.183) | 1.9207 | 1.9206 | 4.7401 | 4.7401 |
| (0.347, 0.331, 0.235) | 1.9129 | 1.9129 | 4.7449 | 4.7449 |
| (0.38, −0.491, −0.005) | 1.9181 | 1.9180 | 4.7339 | 4.7340 |
| (0.361, −0.493, 0.026) | 1.9163 | 1.9163 | 4.7351 | 4.7350 |
| (0.41, 0.476, 0.016) | 1.9275 | 1.9275 | 4.7334 | 4.7335 |
| (0.347, 0.456, 0.068) | 1.9200 | 1.9201 | 4.7367 | 4.7366 |
| (0.38, −0.491, 0.162) | 1.9257 | 1.9257 | 4.7372 | 4.7372 |
| (0.361, −0.493, 0.193) | 1.9236 | 1.9237 | 4.7385 | 4.7385 |
| (0.41, 0.476, 0.183) | 1.9282 | 1.9281 | 4.7365 | 4.7365 |
| (0.347, 0.456, 0.235) | 1.9213 | 1.9215 | 4.7399 | 4.7399 |
| (0.38, −0.491, −0.171) | 1.8993 | 1.8994 | 4.7337 | 4.7337 |
| (0.361, −0.493, −0.141) | 1.8964 | 1.8963 | 4.7339 | 4.7339 |
| (0.41, 0.476, −0.15) | 1.9128 | 1.9129 | 4.7337 | 4.7338 |
| (0.347, 0.456, −0.099) | 1.9005 | 1.9004 | 4.7352 | 4.7353 |
| (0.38, −0.366, −0.171) | 1.8937 | 1.8936 | 4.7365 | 4.7365 |
| (0.361, −0.368, −0.141) | 1.8896 | 1.8896 | 4.7367 | 4.7367 |
| (0.41, −0.399, −0.15) | 1.9057 | 1.9058 | 4.7344 | 4.7344 |
| (0.347, −0.419, −0.099) | 1.8920 | 1.8920 | 4.7350 | 4.7351 |
| (−0.495, 0.384, −0.005) | 1.9242 | 1.9241 | 4.7354 | 4.7354 |
| (0.486, 0.381, 0.026) | 1.9254 | 1.9254 | 4.7353 | 4.7353 |
| (−0.465, 0.351, 0.016) | 1.9143 | 1.9143 | 4.7371 | 4.7370 |
| (0.472, 0.331, 0.068) | 1.9190 | 1.9190 | 4.7383 | 4.7383 |
| (−0.495, −0.491, −0.005) | 1.9343 | 1.9342 | 4.7320 | 4.7320 |
| (0.486, −0.493, 0.026) | 1.9341 | 1.9340 | 4.7321 | 4.7322 |
| (−0.465, 0.476, 0.016) | 1.9316 | 1.9315 | 4.7322 | 4.7323 |
| (0.472, 0.456, 0.068) | 1.9328 | 1.9328 | 4.7328 | 4.7329 |
| (−0.495, −0.491, 0.162) | 1.9274 | 1.9274 | 4.7339 | 4.7340 |
| (0.486, −0.493, 0.193) | 1.9266 | 1.9266 | 4.7350 | 4.7350 |
| (−0.465, 0.476, 0.183) | 1.9201 | 1.9202 | 4.7335 | 4.7336 |
| (0.472, 0.456, 0.235) | 1.9225 | 1.9225 | 4.7359 | 4.7360 |

Over all the bands, weighted by how near each level is to its edge, the root mean square miss is 0.3 meV. The series doesn't overshoot the calculated edges.

### Valleys and band edges

A valley is a minimum of a band's distance from the gap. Minima with a barrier of under 15 meV between them count as one valley, which is placed at a point of symmetry if it holds one, and its depth is that of its lowest point. These lie within 0.3 eV of their edge. Copies are those that symmetry makes, less any that are joined in that way, and more copies or bands hold more carriers at the same energy. Each band here holds one electron to a cell, since the two spins are counted apart.

| Carriers | k | Depth (eV) | Copies | Bands |
| --- | --- | --- | --- | --- |
| holes | (0.5, 0.5, 0) | 0.000 | 1 | 2 |
| holes | (0.5, 0.5, 0) | 0.145 | 1 | 1 |
| holes | (0, 0, 0) | 0.244 | 1 | 1 |
| holes | (0, 0, 0) | 0.275 | 1 | 1 |
| holes | (0.5, 0.5, 0) | 0.297 | 1 | 1 |
| electrons | (0.5, 0.5, 0) | 0.000 | 1 | 1 |
| electrons | (0, 0, 0) | 0.098 | 1 | 1 |

The highest valence band is 0.12 eV wide among the calculated points, and the lowest conduction band 0.04 eV.

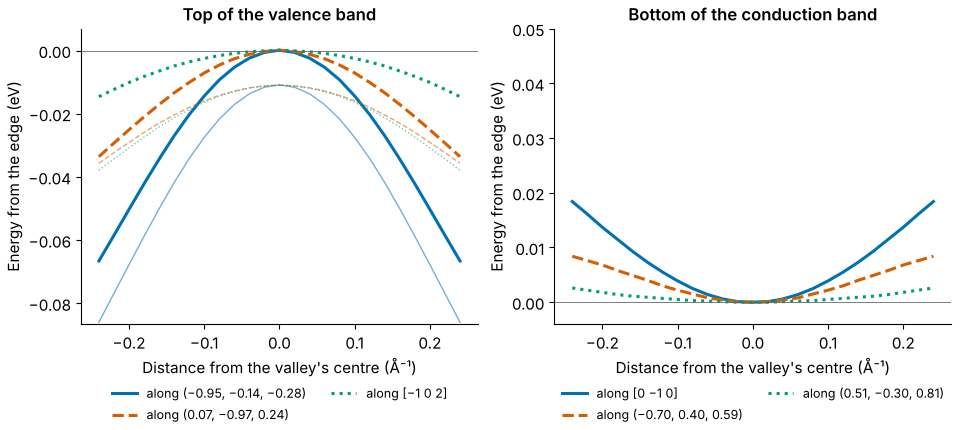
The interpolated bands of Ta4Se3O19 (S1) near each edge, in r²SCAN, along the three principal axes of that side's conductivity. Thick lines are the band at the edge, and thin ones any of the next three that come into view. The two panels have their own scales.

The band at the holes' edge, in eV from that edge, through k = (0.5, 0.5, 0):

| Distance (Å⁻¹) | Along (−0.95, −0.14, −0.28) | Along (0.07, −0.97, 0.24) | Along [−1 0 2] |
| --- | --- | --- | --- |
| −0.24 | −0.0666 | −0.0336 | −0.0146 |
| −0.22 | −0.0585 | −0.0293 | −0.0123 |
| −0.20 | −0.0503 | −0.0251 | −0.0101 |
| −0.18 | −0.0422 | −0.0210 | −0.0082 |
| −0.16 | −0.0344 | −0.0171 | −0.0065 |
| −0.14 | −0.0270 | −0.0134 | −0.0049 |
| −0.12 | −0.0203 | −0.0101 | −0.0036 |
| −0.10 | −0.0144 | −0.0071 | −0.0025 |
| −0.08 | −0.0093 | −0.0046 | −0.0016 |
| −0.06 | −0.0053 | −0.0026 | −0.0009 |
| −0.04 | −0.0024 | −0.0012 | −0.0004 |
| −0.02 | −0.0006 | −0.0003 | −0.0001 |
| 0.00 | 0.0001 | 0.0001 | 0.0001 |
| 0.02 | −0.0006 | −0.0003 | −0.0001 |
| 0.04 | −0.0024 | −0.0012 | −0.0004 |
| 0.06 | −0.0053 | −0.0026 | −0.0009 |
| 0.08 | −0.0093 | −0.0046 | −0.0016 |
| 0.10 | −0.0144 | −0.0071 | −0.0025 |
| 0.12 | −0.0203 | −0.0101 | −0.0036 |
| 0.14 | −0.0270 | −0.0134 | −0.0049 |
| 0.16 | −0.0344 | −0.0171 | −0.0065 |
| 0.18 | −0.0422 | −0.0210 | −0.0082 |
| 0.20 | −0.0503 | −0.0251 | −0.0101 |
| 0.22 | −0.0585 | −0.0293 | −0.0123 |
| 0.24 | −0.0666 | −0.0336 | −0.0146 |

Its rise is its mean move away from the gap at ±0.04 Å⁻¹, and a parabola has m/mₑ = 3.81 eV Å² × k² over that rise. These masses are the fitted series' at this one point, and the next section's average over all the warm carriers.

| Along | Rise (meV) | Mass (mₑ) |
| --- | --- | --- |
| (−0.95, −0.14, −0.28) | 2.50 | 2.4 |
| (0.07, −0.97, 0.24) | 1.30 | 4.7 |
| [−1 0 2] | 0.50 | 12 |

The band at the electrons' edge, in eV from that edge, through k = (0.5, 0.5, 0):

| Distance (Å⁻¹) | Along [0 −1 0] | Along (−0.70, 0.40, 0.59) | Along (0.51, −0.30, 0.81) |
| --- | --- | --- | --- |
| −0.24 | 0.0184 | 0.0084 | 0.0026 |
| −0.22 | 0.0161 | 0.0076 | 0.0022 |
| −0.20 | 0.0137 | 0.0068 | 0.0018 |
| −0.18 | 0.0115 | 0.0058 | 0.0014 |
| −0.16 | 0.0093 | 0.0049 | 0.0011 |
| −0.14 | 0.0073 | 0.0040 | 0.0009 |
| −0.12 | 0.0055 | 0.0030 | 0.0007 |
| −0.10 | 0.0039 | 0.0022 | 0.0005 |
| −0.08 | 0.0025 | 0.0015 | 0.0003 |
| −0.06 | 0.0014 | 0.0008 | 0.0002 |
| −0.04 | 0.0006 | 0.0004 | 0.0001 |
| −0.02 | 0.0001 | 0.0001 | 0.0000 |
| 0.00 | 0.0000 | 0.0000 | 0.0000 |
| 0.02 | 0.0001 | 0.0001 | 0.0000 |
| 0.04 | 0.0006 | 0.0004 | 0.0001 |
| 0.06 | 0.0014 | 0.0008 | 0.0002 |
| 0.08 | 0.0025 | 0.0015 | 0.0003 |
| 0.10 | 0.0039 | 0.0022 | 0.0005 |
| 0.12 | 0.0055 | 0.0030 | 0.0007 |
| 0.14 | 0.0073 | 0.0040 | 0.0009 |
| 0.16 | 0.0093 | 0.0049 | 0.0011 |
| 0.18 | 0.0115 | 0.0058 | 0.0014 |
| 0.20 | 0.0137 | 0.0068 | 0.0018 |
| 0.22 | 0.0161 | 0.0076 | 0.0022 |
| 0.24 | 0.0184 | 0.0084 | 0.0026 |

Its rises and masses are found in the same way.

| Along | Rise (meV) | Mass (mₑ) |
| --- | --- | --- |
| [0 −1 0] | 0.60 | 10 |
| (−0.70, 0.40, 0.59) | 0.40 | 15 |
| (0.51, −0.30, 0.81) | 0.10 | flat |

### Effective masses

The mass that counts for conduction averages over every valley and band that the carriers occupy. With one time τ between collisions, σ = ne²τ/m, so the calculated σ/τ and n give the tensor 1/m without any knowledge of τ.

For holes at 300 K, BoltzTraP2 returned these densities and conductivities, with σ/τ in 10¹⁶ S/(m s):

| Fermi level into the band (eV) | Holes per cm³ | xx | xy | xz | yy | yz | zz |
| --- | --- | --- | --- | --- | --- | --- | --- |
| −0.280 | 1.09×10¹⁶ | 0.0049 | 0.0004 | 0.0010 | 0.0020 | 0.0001 | 0.0020 |
| −0.260 | 2.35×10¹⁶ | 0.0106 | 0.0010 | 0.0021 | 0.0043 | 0.0002 | 0.0042 |
| −0.240 | 5.10×10¹⁶ | 0.0230 | 0.0021 | 0.0046 | 0.0092 | 0.0004 | 0.0092 |
| −0.220 | 1.11×10¹⁷ | 0.0498 | 0.0045 | 0.0099 | 0.0200 | 0.0008 | 0.0199 |
| −0.200 | 2.40×10¹⁷ | 0.1080 | 0.0098 | 0.0215 | 0.0433 | 0.0017 | 0.0431 |
| −0.180 | 5.19×10¹⁷ | 0.2341 | 0.0213 | 0.0466 | 0.0939 | 0.0036 | 0.0934 |
| −0.160 | 1.12×10¹⁸ | 0.5072 | 0.0462 | 0.1010 | 0.2034 | 0.0079 | 0.2023 |
| −0.140 | 2.44×10¹⁸ | 1.0984 | 0.1000 | 0.2186 | 0.4403 | 0.0171 | 0.4381 |
| −0.120 | 5.27×10¹⁸ | 2.3763 | 0.2163 | 0.4727 | 0.9522 | 0.0368 | 0.9477 |
| −0.100 | 1.14×10¹⁹ | 5.1297 | 0.4663 | 1.0192 | 2.0536 | 0.0786 | 2.0458 |
| −0.080 | 2.45×10¹⁹ | 11.0203 | 0.9991 | 2.1843 | 4.4032 | 0.1656 | 4.3953 |
| −0.060 | 5.25×10¹⁹ | 23.4398 | 2.1126 | 4.6230 | 9.3261 | 0.3374 | 9.3493 |

Between those rows, the 1.0×10¹⁷ holes per cm³ of a net doping of 10¹⁷ have this σ/τ, in the same unit:

```
    0.045095     0.004109     0.008978
    0.004109     0.018084     0.000703
    0.008978     0.000703     0.017984
```

Dividing by ne²/mₑ = 0.2818, also in that unit, gives 1/m in 1/mₑ:

```
    0.16003     0.01458     0.03186
    0.01458     0.06418     0.00250
    0.03186     0.00250     0.06382
```

Its principal masses are 5.8 along (0.95, 0.14, 0.28), 16 along (−0.07, 0.97, −0.24) and 19 along [−1 0 2]. The conductivity mass of grains side by side is their harmonic mean, 10.4 mₑ. The Fermi level lies 0.223 eV from the edge, inside the gap, where one parabolic band of free electrons would hold 4.57×10¹⁵ per cm³. The density-of-states mass is therefore (1.00×10¹⁷/4.57×10¹⁵)^(2/3) = 7.82 mₑ.

With four different tenths of the k-points left out of the fit, though never the two at the edges, the conductivity mass is 10.41, 10.43, 10.42 and 10.41. Its largest change, 0.010 mₑ, is taken as the error from the sampling.

For electrons at 300 K, BoltzTraP2 returned these densities and conductivities, with σ/τ in 10¹⁶ S/(m s):

| Fermi level into the band (eV) | Electrons per cm³ | xx | xy | xz | yy | yz | zz |
| --- | --- | --- | --- | --- | --- | --- | --- |
| −0.298 | 1.38×10¹⁶ | 0.0003 | 0.0003 | 0.0000 | 0.0006 | 0.0000 | 0.0001 |
| −0.278 | 2.99×10¹⁶ | 0.0006 | 0.0007 | −0.0001 | 0.0014 | 0.0000 | 0.0001 |
| −0.258 | 6.48×10¹⁶ | 0.0013 | 0.0015 | −0.0001 | 0.0030 | 0.0001 | 0.0003 |
| −0.238 | 1.40×10¹⁷ | 0.0028 | 0.0033 | −0.0003 | 0.0066 | 0.0002 | 0.0007 |
| −0.218 | 3.04×10¹⁷ | 0.0061 | 0.0071 | −0.0006 | 0.0143 | 0.0004 | 0.0015 |
| −0.198 | 6.60×10¹⁷ | 0.0132 | 0.0154 | −0.0013 | 0.0310 | 0.0010 | 0.0033 |
| −0.178 | 1.43×10¹⁸ | 0.0285 | 0.0333 | −0.0028 | 0.0671 | 0.0021 | 0.0071 |
| −0.158 | 3.10×10¹⁸ | 0.0618 | 0.0721 | −0.0061 | 0.1453 | 0.0045 | 0.0153 |
| −0.138 | 6.70×10¹⁸ | 0.1335 | 0.1558 | −0.0131 | 0.3141 | 0.0097 | 0.0331 |
| −0.118 | 1.45×10¹⁹ | 0.2878 | 0.3359 | −0.0282 | 0.6771 | 0.0210 | 0.0713 |
| −0.098 | 3.12×10¹⁹ | 0.6162 | 0.7195 | −0.0604 | 1.4500 | 0.0447 | 0.1525 |
| −0.078 | 6.67×10¹⁹ | 1.3009 | 1.5201 | −0.1273 | 3.0631 | 0.0933 | 0.3218 |

Between those rows, the 1.0×10¹⁷ electrons per cm³ of a net doping of 10¹⁷ have this σ/τ, in the same unit:

```
    0.001997     0.002330    -0.000196
    0.002330     0.004696     0.000146
   -0.000196     0.000146     0.000495
```

Dividing by ne²/mₑ = 0.2818, also in that unit, gives 1/m in 1/mₑ:

```
    0.00709     0.00827    -0.00070
    0.00827     0.01667     0.00052
   -0.00070     0.00052     0.00176
```

Its principal masses are over 30 along [0 1 0], over 30 along (0.70, −0.40, −0.59) and over 30 along (0.51, −0.30, 0.81). The conductivity mass of grains side by side is their harmonic mean, 118 mₑ, which says only that the band is flat and its carriers are localised. The Fermi level lies 0.247 eV from the edge, inside the gap, where one parabolic band of free electrons would hold 1.81×10¹⁵ per cm³. The density-of-states mass is therefore (1.00×10¹⁷/1.81×10¹⁵)^(2/3) = 14.5 mₑ.

With four different tenths of the k-points left out of the fit, though never the two at the edges, the conductivity mass is 117.8, 117.6, 117.7 and 117.7. Its largest change, 0.17 mₑ, is taken as the error from the sampling. BoltzTraP2's four fits and sums, for both carriers, took 33 s on 4 CPUs (AMD EPYC).

Hotter carriers reach further from the edge, where a band is no longer a parabola and other valleys begin:

| Carriers | T (K) | Lightest | Middle | Heaviest | Conductivity mass | Density-of-states mass |
| --- | --- | --- | --- | --- | --- | --- |
| holes | 300 | 5.83 | 16.0 | 18.6 | 10.4 | 7.82 |
| holes | 600 | 9.76 | 27.2 | over 30 | 17.6 | 7.78 |
| holes | 900 | 14.5 | over 30 | over 30 | 25.6 | 7.33 |
| electrons | 300 | over 30 | over 30 | over 30 | over 30 | 14.5 |
| electrons | 600 | over 30 | over 30 | over 30 | over 30 | 9.98 |
| electrons | 900 | over 30 | over 30 | over 30 | over 30 | 7.78 |

### Polarons

A carrier in a polar crystal polarises the ions round it, and drags that cloud along. The coupling comes from the gap between the electronic permittivity ε∞ and the static one ε₀, which were calculated with the infrared response:

```
    3.698     0.065    -0.080
    0.065     3.776    -0.131
   -0.080    -0.131     3.873
```

```
   16.644    -0.235    -0.644
   -0.235    18.350    -1.797
   -0.644    -1.797    19.699
```

For long waves along x, y and z the longitudinal modes are the zeros of ε(ω), and each contributes a part of 1/ε∞ − 1/ε₀, here divided by three for the mean over the directions. The strongest are:

| Wave along | Energy (meV) | Frequency (THz) | Part of 1/ε∞ − 1/ε₀ |
| --- | --- | --- | --- |
| y | 115.3 | 27.89 | 0.0175 |
| z | 114.6 | 27.71 | 0.0139 |
| x | 97.9 | 23.67 | 0.0128 |
| y | 98.0 | 23.70 | 0.0127 |
| x | 109.9 | 26.57 | 0.0125 |
| x | 114.5 | 27.69 | 0.0071 |
| z | 110.5 | 26.72 | 0.0071 |
| z | 124.5 | 30.11 | 0.0057 |
| z | 100.1 | 24.21 | 0.0047 |
| y | 108.3 | 26.19 | 0.0043 |
| z | 87.9 | 21.26 | 0.0039 |
| y | 109.4 | 26.44 | 0.0039 |
| z | 108.2 | 26.16 | 0.0036 |
| z | 43.5 | 10.53 | 0.0036 |
| x | 122.0 | 29.49 | 0.0034 |
| z | 112.8 | 27.28 | 0.0034 |
| x | 108.6 | 26.26 | 0.0030 |
| x | 38.1 | 9.21 | 0.0026 |
| y | 35.3 | 8.53 | 0.0025 |
| x | 70.3 | 17.00 | 0.0023 |
| y | 105.5 | 25.50 | 0.0022 |
| y | 71.6 | 17.31 | 0.0021 |
| z | 42.6 | 10.30 | 0.0020 |
| y | 123.6 | 29.88 | 0.0019 |
| z | 105.8 | 25.59 | 0.0018 |
| x | 45.7 | 11.05 | 0.0018 |
| y | 102.7 | 24.82 | 0.0017 |
| z | 103.1 | 24.94 | 0.0017 |
| x | 56.4 | 13.64 | 0.0017 |
| x | 46.7 | 11.28 | 0.0015 |

All of them add up to 0.2094. They are replaced by the one phonon that a slow carrier would absorb as often, which is 59.5 meV at 300 K.

The electrons have a mass over 30, so they are localised already, and the models of a polaron and a hydrogen-like dopant don't apply to them.

For holes, with their conductivity mass at 300 K, Fröhlich's coupling is α = (1/ε∞ − 1/ε₀) √(m Ry/ħω) = 0.2094 × √(10.4 × 13.606/0.0595) = 10.22. Feynman's model ties the carrier by a spring to a second particle that stands for the cloud, and chooses its two frequencies v and w, in units of ω, to make the energy least. At 0 K they are 13.10 and 1.20, which binds the polaron by 830 meV. At 300 K the free energy is least for 15.76 and 1.41. The length √(ħ/mω) is 3.5 Å, so the radius is 3.5 × √(3v/(2(v² − w²))) = 1.1 Å. That is under 5 Å, no more than a few bonds, so the continuum fails: its binding isn't to be believed, and its mass and mobility aren't given. Such a carrier is likely to trap itself on one site and move by hopping.

| Carriers | T (K) | Phonon (meV) | α | v | w | Radius (Å) |
| --- | --- | --- | --- | --- | --- | --- |
| holes | 300 | 59.5 | 10.22 | 15.76 | 1.41 | 1.1 |
| holes | 600 | 66.4 | 9.67 | 15.99 | 2.40 | 1.0 |
| holes | 900 | 67.8 | 9.57 | 17.79 | 3.94 | 0.98 |

The model takes one round, parabolic band, with its mass at 300 K in every row, and one phonon, and leaves out the short-range pull of the lattice, which can trap a carrier even where the radius is large.

### The undoped crystal, and its dopants

A band holds carriers as N = 2(m kT/2πħ²)^(3/2) levels at its edge would, with m the density-of-states mass above. Heat then excites nᵢ = √(N_c N_v) exp(−E_g/2kT) of each kind. The gap is 2.798 eV, as these bands have it, with no hybrid's correction, which may make nᵢ too high, and is kept at its value for atoms at rest.

| T (K) | N_c (per cm³) | N_v (per cm³) | E_g/2kT | nᵢ (per cm³) | Fermi level above the valence top (eV) |
| --- | --- | --- | --- | --- | --- |
| 300 | 1.39×10²¹ | 5.49×10²⁰ | 54.11 | 0.00276 | 1.387 |
| 600 | 2.24×10²¹ | 1.54×10²¹ | 27.06 | 3.30×10⁹ | 1.389 |
| 900 | 2.83×10²¹ | 2.59×10²¹ | 18.04 | 3.97×10¹³ | 1.395 |

A singly charged acceptor that kept the band's shape would hold one of its holes as a hydrogen atom does. With the mean static permittivity of 18.23, it is bound by 13.606 eV × 10.4/18.23² = 426 meV, at a radius of 0.529 Å × 18.23/10.4 = 0.93 Å. That is under 5 Å, too small for this picture, so the real level depends on the dopant and is likely to be deep.

### Limits

A mass's error bar is its largest change when a tenth of the k-points is left out of the fit. That covers the sampling alone, and not the functional or the model. Any open shell's filling is the one in which the run settled, and wasn't compared with others. No Boltzmann mobility is given. Moments that heat has disordered would scatter the carriers and change their bands, which this calculation leaves out. Whether the crystal can be doped is a question for its defects.

## The gap against temperature of Ta4Se3O19 in polymorph S1

Structure: S1 (P1), 26 atoms
Spins: parallel (O↑, O↑), held fully ordered at every temperature; U − J: none

Atoms move even at 0 K, and that moves the band edges. The shift is found here by freezing the motion. In a supercell every phonon is given its root mean square amplitude at a temperature, with a random sign, and DFT gives the levels of that one arrangement. Each pattern of signs is calculated forward and reversed, which cancels every term that is odd in the displacements, and several patterns show how much is left of the cross terms between modes. The same signs serve at every temperature. Freezing the atoms is sound between levels that lie far more than a phonon's energy apart, and is rough for closer ones.

The levels are from VASP with r²SCAN+rVV10 at a cutoff of 500 eV. The density is summed at the one wave vector (¼, ¼, ¼) of the supercell, which can split degenerate levels a little, and the wave vectors of the band edges are added with no weight. The weighted point alone sets the Fermi level, so the occupations that VASP prints at the others mean nothing, and the edges are found by counting bands. Only differences from the same supercell at rest are used. A single edge's shift is measured from the cell's mean electrostatic potential, and only the gap's is free of that reference.

### The magnetic state

The crystal's own cell was first run in r²SCAN+rVV10 with its moment free, at 600 eV and on a 4×4×3 mesh. VASP's last line, and its levels at the edges, were:

```
   1 F= -.40558910E+03 E0= -.40558910E+03  d E =-.225494E-31  mag=     2.0000
 spin component 1
 k-point    10 :       0.5000    0.5000    0.0000
  band No.  band energies     occupation
     92       1.7847      1.00000
     93       1.9256      1.00000
     94       5.5725      0.00000
     95       5.8683      0.00000
 spin component 2
 k-point    10 :       0.5000    0.5000    0.0000
  band No.  band energies     occupation
     90       1.6252      1.00000
     91       1.9136      1.00000
     92       4.7245      0.00000
     93       4.8540      0.00000
```

The moments within the atoms' spheres, in μB, are +0.60 on O and +0.54 on O, and the gap is 2.799 eV. Every supercell is held at this cell's net moment, 2 μB for each cell in it, and takes these edges' wave vectors. The supercells' energies can't be compared with this one, as their cutoff and wave vectors differ.

### The supercells and their phonons

A displaced supercell samples only the phonons whose waves fit it, so it should be wide in every direction. Among the multiples of the cell of its size, the roundest was taken, and a smaller one to show how much the size matters.

| Supercell | Atoms | Rows, in the cell's vectors | Lengths (Å) | Volume (Å³) |
| --- | --- | --- | --- | --- |
| Main | 78 | 1 −1 1; 1 0 −1; 1 1 0 | 9.73, 10.75, 12.08 | 1068 |
| Small | 26 | 1 0 0; 0 1 0; 0 0 1 | 7.09, 7.12, 8.22 | 356 |

The phonons come from PET-MAD, a potential learned from r²SCAN, which is the one meant here unless another is named, by displacements of 0.02 Å at DFT's lattice. Its atoms were first relaxed, and moved by at most 0.267 Å. The modes are then laid on DFT's own positions. The main supercell has 231 modes besides the translations, all real. Their frequencies in THz are:

```
1.47 1.47 1.67 1.67 1.77 1.77 1.77 1.95 1.95 1.95 2.31 2.31 2.32 2.45 2.45 2.61
2.67 2.67 2.78 2.97 3.02 3.02 3.14 3.14 3.23 3.33 3.33 3.34 3.50 3.50 3.52 3.60
3.60 3.76 3.79 3.89 3.89 4.05 4.05 4.08 4.08 4.13 4.25 4.25 4.33 4.44 4.44 4.45
4.54 4.65 4.65 4.75 4.84 4.84 4.91 4.97 4.97 5.08 5.16 5.16 5.36 5.38 5.38 5.53
5.58 5.58 5.64 5.75 5.75 5.87 5.87 5.90 5.91 6.05 6.07 6.07 6.16 6.16 6.29 6.30
6.30 6.50 6.53 6.60 6.60 6.63 6.63 6.77 6.88 6.88 7.05 7.29 7.29 7.47 7.47 7.51
7.61 7.67 7.67 7.91 7.91 8.04 8.11 8.11 8.13 8.53 8.53 8.56 8.62 8.63 8.63 8.73
8.86 8.86 8.99 8.99 9.14 9.28 9.28 9.42 9.45 9.50 9.50 9.66 9.66 9.67 9.87 9.96
9.96 10.17 10.17 10.18 10.34 10.44 10.44 10.44 10.66 10.66 10.93 11.03 11.03 11.31 11.31 11.32
11.69 11.69 11.73 12.00 12.11 12.12 12.12 12.43 12.43 12.54 12.71 12.77 12.77 12.93 12.93 13.07
13.30 13.30 13.42 13.47 13.47 13.69 13.69 13.71 14.04 14.04 14.08 14.22 14.39 14.39 14.39 14.48
14.48 16.05 17.59 17.59 17.92 17.94 17.94 18.02 18.34 18.34 18.77 19.06 19.06 19.57 20.19 20.19
20.36 21.25 21.33 21.33 21.68 21.68 21.90 23.90 23.90 24.01 24.01 24.56 24.91 24.91 24.97 25.44
25.59 25.59 25.68 25.99 25.99 26.44 26.59 26.59 27.03 28.20 28.20 28.47 28.47 28.77 29.02 29.02
29.05 29.24 29.24 29.32 43.33 43.33 44.63
```

A mode of angular frequency ω has the mean square amplitude σ² = (ħ/2ω) coth(ħω/2kT), in coordinates weighted by the square root of the mass. Summed over the modes, that gives each element's root mean square displacement along one axis, in pm:

| T (K) | O | Se | Ta |
| --- | --- | --- | --- |
| 0 | 6.2 | 3.6 | 2.6 |
| 75 | 6.8 | 4.2 | 3.2 |
| 150 | 8.0 | 5.4 | 4.1 |
| 300 | 10.4 | 7.3 | 5.6 |
| 600 | 14.4 | 10.2 | 7.9 |

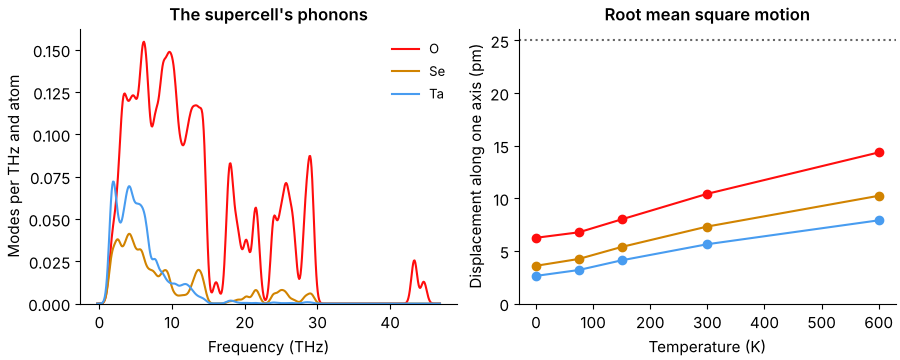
The phonons from which the supercell of 78 atoms is displaced, divided among the elements by their shares of each mode's kinetic energy (left), and each element's harmonic motion (right). Temperatures at which any element passes the dotted line aren't used.

Harmonic motion is taken as a guide only up to 25 pm, and the supercells are displaced as at 0, 300 and 600 K.

### The main supercell, of 78 atoms

At rest its 552 electrons fill 279 and 273 bands in the two spins. VASP's settings, its cycles and its levels round the gap were:

```
ENCUT = 500
EDIFF = 2.34e-05
NBANDS = 350
ISMEAR = 0
SIGMA = 0.02
ISPIN = 2
NUPDOWN = 6
METAGGA = R2SCAN
LUSE_VDW = True
BPARAM = 11.95
CPARAM = 0.0093
ISYM = -1
```

```
       N       E                     dE             d eps       ncg     rms          rms(c)
DAV:   1     0.597563327354E+04    0.59756E+04   -0.29923E+05  2880   0.152E+03
DAV:   2    -0.818540049747E+03   -0.67942E+04   -0.64330E+04  4635   0.739E+02
DAV:   3    -0.150155901619E+04   -0.68302E+03   -0.67490E+03  4125   0.214E+02
DAV:   4    -0.153148609854E+04   -0.29927E+02   -0.29763E+02  4425   0.471E+01
DAV:   5    -0.153212051671E+04   -0.63442E+00   -0.63218E+00  4410   0.700E+00
DAV:   6    -0.153214092784E+04   -0.20411E-01   -0.20375E-01  4395   0.134E+00    0.113E+02
DAV:   7    -0.124606508716E+04    0.28608E+03   -0.67715E+01  3930   0.208E+01    0.977E+01
DAV:   8    -0.121657274380E+04    0.29492E+02   -0.24389E+02  4230   0.400E+01    0.784E+01
DAV:   9    -0.127025650731E+04   -0.53684E+02   -0.29864E+02  4245   0.525E+01    0.486E+01
DAV:  10    -0.121490817033E+04    0.55348E+02   -0.15476E+02  4260   0.374E+01    0.138E+01
DAV:  11    -0.121666292881E+04   -0.17548E+01   -0.12230E+01  4200   0.851E+00    0.691E+00
DAV:  12    -0.121672776885E+04   -0.64840E-01   -0.12407E+00  4650   0.339E+00    0.107E+01
DAV:  13    -0.121690421578E+04   -0.17645E+00   -0.37133E-01  4320   0.177E+00    0.837E+00
DAV:  14    -0.121677346593E+04    0.13075E+00   -0.15765E-01  4200   0.136E+00    0.493E+00
DAV:  15    -0.121676283020E+04    0.10636E-01   -0.34435E-02  4140   0.603E-01    0.196E+00
DAV:  16    -0.121672695669E+04    0.35874E-01   -0.63528E-02  4335   0.800E-01    0.270E+00
DAV:  17    -0.121672502625E+04    0.19304E-02   -0.53871E-03  4320   0.187E-01    0.216E+00
DAV:  18    -0.121672370430E+04    0.13220E-02   -0.92764E-04  4290   0.102E-01    0.149E+00
DAV:  19    -0.121672028886E+04    0.34154E-02   -0.64238E-03  4200   0.271E-01    0.443E-01
DAV:  20    -0.121671983278E+04    0.45608E-03   -0.75223E-04  4245   0.794E-02    0.290E-01
DAV:  21    -0.121671945962E+04    0.37316E-03   -0.67359E-04  4020   0.820E-02    0.241E-01
DAV:  22    -0.121671941491E+04    0.44711E-04   -0.41460E-05  2055   0.222E-02    0.178E-01
DAV:  23    -0.121671938827E+04    0.26647E-04   -0.61467E-05  2130   0.307E-02    0.466E-02
DAV:  24    -0.121671938631E+04    0.19556E-05   -0.26917E-05  1800   0.177E-02
   1 F= -.12167194E+04 E0= -.12167194E+04  d E =-.666640E-53  mag=     6.0000
```

```
 spin component 1
 k-point     2 :       0.0000   -0.5000    0.0000
  band No.  band energies     occupation
    274       1.7083      1.00000
    275       1.7084      1.00000
    276       1.7857      1.00000
    277       1.8626      1.00000
    278       1.8626      1.00000
    279       1.9260      1.00000
    280       5.5742      0.00000
    281       5.7517      0.00000
    282       5.7517      0.00000
    283       5.8704      0.00000
    284       5.9530      0.00000
    285       5.9530      0.00000
 spin component 2
 k-point     2 :       0.0000   -0.5000    0.0000
  band No.  band energies     occupation
    268       1.6038      1.00000
    269       1.6039      1.00000
    270       1.6249      1.00000
    271       1.7583      1.00000
    272       1.7584      1.00000
    273       1.9138      1.00000
    274       4.7223      0.00000
    275       4.7470      0.00000
    276       4.7471      0.00000
    277       4.8344      0.00000
    278       4.8344      0.00000
    279       4.8519      0.00000
```

In the supercell's zone the valence edge lies at (0, −0.5, 0) in spin 1, and the conduction edge at (0, −0.5, 0) in spin 2. The gap at rest is 4.7223 − 1.9260 = 2.7963 eV, the energy is −1216.7194 eV, and the root mean square force 0.019 eV/Å.

Vibrations mix levels that are closer than a phonon's energy, which here reaches 185 meV. So each edge is followed as the mean of a group of levels, cut off at the widest spacing that starts within 100 meV of the edge and ends beyond 35 meV. That is the mean of 3 levels within 0.063 eV for the valence edge, at 1.8837 eV, and the mean of 3 levels within 0.025 eV for the conduction edge, at 4.7388 eV. Their separation at rest is 2.8551 eV, and its change is taken as the gap's shift.

#### Main supercell at 0 K

Pattern 1, forward: 24 cycles, energy −1213.7307 eV, root mean square force 1.039 eV/Å.

```
 spin component 1
 k-point     2 :       0.0000   -0.5000    0.0000
  band No.  band energies     occupation
    274       1.7572      1.00000
    275       1.7747      1.00000
    276       1.8081      1.00000
    277       1.8958      1.00000
    278       1.9650      1.00000
    279       2.0004      1.00000
    280       5.4781      0.00000
    281       5.6163      0.00000
    282       5.7247      0.00000
    283       5.7840      0.00000
    284       5.8657      0.00000
    285       5.8893      0.00000
 spin component 2
 k-point     2 :       0.0000   -0.5000    0.0000
  band No.  band energies     occupation
    268       1.6919      1.00000
    269       1.7113      1.00000
    270       1.7445      1.00000
    271       1.7693      1.00000
    272       1.8044      1.00000
    273       1.9433      1.00000
    274       3.8472      0.00000
    275       3.9572      0.00000
    276       4.7600      0.00000
    277       4.8446      0.00000
    278       4.9266      0.00000
    279       5.0284      0.00000
```

Pattern 1, reversed: 23 cycles, energy −1213.7218 eV, root mean square force 1.064 eV/Å.

```
 spin component 1
 k-point     2 :       0.0000   -0.5000    0.0000
  band No.  band energies     occupation
    274       1.7931      1.00000
    275       1.9107      1.00000
    276       2.0207      1.00000
    277       2.1897      1.00000
    278       2.2552      1.00000
    279       2.3999      1.00000
    280       5.5904      0.00000
    281       5.6048      0.00000
    282       5.7326      0.00000
    283       5.7912      0.00000
    284       5.8756      0.00000
    285       5.9521      0.00000
 spin component 2
 k-point     2 :       0.0000   -0.5000    0.0000
  band No.  band energies     occupation
    268       1.6460      1.00000
    269       1.7248      1.00000
    270       1.7952      1.00000
    271       1.9484      1.00000
    272       2.0230      1.00000
    273       2.2156      1.00000
    274       4.4880      0.00000
    275       4.5526      0.00000
    276       4.7089      0.00000
    277       4.7831      0.00000
    278       5.3438      0.00000
    279       5.4963      0.00000
```

Pattern 2, forward: 24 cycles, energy −1213.8748 eV, root mean square force 1.034 eV/Å.

```
 spin component 1
 k-point     2 :       0.0000   -0.5000    0.0000
  band No.  band energies     occupation
    274       1.7573      1.00000
    275       1.7978      1.00000
    276       1.8463      1.00000
    277       1.9181      1.00000
    278       1.9342      1.00000
    279       2.0969      1.00000
    280       5.5464      0.00000
    281       5.5585      0.00000
    282       5.7272      0.00000
    283       5.7606      0.00000
    284       5.8552      0.00000
    285       5.9424      0.00000
 spin component 2
 k-point     2 :       0.0000   -0.5000    0.0000
  band No.  band energies     occupation
    268       1.6695      1.00000
    269       1.7002      1.00000
    270       1.7254      1.00000
    271       1.7879      1.00000
    272       1.9066      1.00000
    273       2.0778      1.00000
    274       4.0909      0.00000
    275       4.2526      0.00000
    276       4.7513      0.00000
    277       4.8226      0.00000
    278       4.9035      0.00000
    279       4.9867      0.00000
```

Pattern 2, reversed: 24 cycles, energy −1213.8853 eV, root mean square force 0.924 eV/Å.

```
 spin component 1
 k-point     2 :       0.0000   -0.5000    0.0000
  band No.  band energies     occupation
    274       1.8184      1.00000
    275       1.8378      1.00000
    276       1.8521      1.00000
    277       1.9271      1.00000
    278       2.0515      1.00000
    279       2.0958      1.00000
    280       5.4301      0.00000
    281       5.6805      0.00000
    282       5.6958      0.00000
    283       5.7932      0.00000
    284       5.9075      0.00000
    285       5.9395      0.00000
 spin component 2
 k-point     2 :       0.0000   -0.5000    0.0000
  band No.  band energies     occupation
    268       1.7141      1.00000
    269       1.7373      1.00000
    270       1.8054      1.00000
    271       1.8331      1.00000
    272       1.9349      1.00000
    273       2.0431      1.00000
    274       4.5314      0.00000
    275       4.6119      0.00000
    276       4.6385      0.00000
    277       4.7557      0.00000
    278       4.9675      0.00000
    279       5.0171      0.00000
```

Pattern 3, forward: 24 cycles, energy −1213.8675 eV, root mean square force 0.988 eV/Å.

```
 spin component 1
 k-point     2 :       0.0000   -0.5000    0.0000
  band No.  band energies     occupation
    274       1.7471      1.00000
    275       1.7718      1.00000
    276       1.7909      1.00000
    277       1.8332      1.00000
    278       1.9089      1.00000
    279       2.0092      1.00000
    280       5.4961      0.00000
    281       5.7304      0.00000
    282       5.7759      0.00000
    283       5.8354      0.00000
    284       5.9075      0.00000
    285       5.9622      0.00000
 spin component 2
 k-point     2 :       0.0000   -0.5000    0.0000
  band No.  band energies     occupation
    268       1.6509      1.00000
    269       1.7112      1.00000
    270       1.7312      1.00000
    271       1.7808      1.00000
    272       1.8609      1.00000
    273       1.9949      1.00000
    274       4.2276      0.00000
    275       4.3430      0.00000
    276       4.6737      0.00000
    277       4.7641      0.00000
    278       4.7694      0.00000
    279       4.8201      0.00000
```

Pattern 3, reversed: 24 cycles, energy −1213.7804 eV, root mean square force 1.077 eV/Å.

```
 spin component 1
 k-point     2 :       0.0000   -0.5000    0.0000
  band No.  band energies     occupation
    274       1.8087      1.00000
    275       1.8765      1.00000
    276       1.9440      1.00000
    277       1.9834      1.00000
    278       2.1179      1.00000
    279       2.2104      1.00000
    280       5.4195      0.00000
    281       5.6273      0.00000
    282       5.6979      0.00000
    283       5.7839      0.00000
    284       5.8478      0.00000
    285       5.8954      0.00000
 spin component 2
 k-point     2 :       0.0000   -0.5000    0.0000
  band No.  band energies     occupation
    268       1.7119      1.00000
    269       1.7204      1.00000
    270       1.7493      1.00000
    271       1.8068      1.00000
    272       1.8639      1.00000
    273       1.9892      0.99999
    274       4.6942      0.00000
    275       4.7192      0.00000
    276       4.8281      0.00000
    277       4.8862      0.00000
    278       5.2650      0.00000
    279       5.3348      0.00000
```

| Pattern | Separation, forward (eV) | Reversed (eV) | Their mean (eV) | Less that at rest (meV) | Valence edge's shift (meV) | Conduction edge's shift (meV) |
| --- | --- | --- | --- | --- | --- | --- |
| 1 | 2.2344 | 2.3016 | 2.2680 | −587.1 | +233.9 | −353.2 |
| 2 | 2.3819 | 2.5691 | 2.4755 | −379.6 | +120.2 | −259.4 |
| 3 | 2.4977 | 2.6433 | 2.5705 | −284.6 | +126.8 | −157.8 |

The mean shift of the gap is −417.1 meV, with a standard error of 89.3 meV over the 3 patterns.

#### Main supercell at 300 K

Pattern 1, forward: 23 cycles, energy −1211.7209 eV, root mean square force 1.206 eV/Å.

```
 spin component 1
 k-point     2 :       0.0000   -0.5000    0.0000
  band No.  band energies     occupation
    274       1.7995      1.00000
    275       1.8189      1.00000
    276       1.8352      1.00000
    277       2.0042      1.00000
    278       2.0578      1.00000
    279       2.1006      1.00000
    280       5.4344      0.00000
    281       5.5833      0.00000
    282       5.7174      0.00000
    283       5.8029      0.00000
    284       5.8352      0.00000
    285       5.8694      0.00000
 spin component 2
 k-point     2 :       0.0000   -0.5000    0.0000
  band No.  band energies     occupation
    268       1.7039      1.00000
    269       1.7383      1.00000
    270       1.7981      1.00000
    271       1.8168      1.00000
    272       1.8399      1.00000
    273       2.0244      1.00000
    274       3.2703      0.00000
    275       3.4303      0.00000
    276       4.7342      0.00000
    277       4.7911      0.00000
    278       5.0691      0.00000
    279       5.1878      0.00000
```

Pattern 1, reversed: 24 cycles, energy −1212.0833 eV, root mean square force 1.113 eV/Å.

```
 spin component 1
 k-point     2 :       0.0000   -0.5000    0.0000
  band No.  band energies     occupation
    274       1.8253      1.00000
    275       1.9182      1.00000
    276       1.9727      1.00000
    277       2.1164      1.00000
    278       2.2075      1.00000
    279       2.2599      1.00000
    280       5.5410      0.00000
    281       5.5834      0.00000
    282       5.7370      0.00000
    283       5.7459      0.00000
    284       5.8573      0.00000
    285       5.9466      0.00000
 spin component 2
 k-point     2 :       0.0000   -0.5000    0.0000
  band No.  band energies     occupation
    268       1.6899      1.00000
    269       1.7882      1.00000
    270       1.8766      1.00000
    271       2.0173      1.00000
    272       2.0893      1.00000
    273       2.2350      1.00000
    274       4.2357      0.00000
    275       4.3201      0.00000
    276       4.6779      0.00000
    277       4.7719      0.00000
    278       4.9620      0.00000
    279       5.1881      0.00000
```

Pattern 2, forward: 23 cycles, energy −1212.2631 eV, root mean square force 1.174 eV/Å.

```
 spin component 1
 k-point     2 :       0.0000   -0.5000    0.0000
  band No.  band energies     occupation
    274       1.7714      1.00000
    275       1.8451      1.00000
    276       1.8914      1.00000
    277       1.9591      1.00000
    278       2.0309      1.00000
    279       2.1315      1.00000
    280       5.4975      0.00000
    281       5.5556      0.00000
    282       5.7262      0.00000
    283       5.7720      0.00000
    284       5.8487      0.00000
    285       5.9246      0.00000
 spin component 2
 k-point     2 :       0.0000   -0.5000    0.0000
  band No.  band energies     occupation
    268       1.7387      1.00000
    269       1.7658      1.00000
    270       1.7773      1.00000
    271       1.8585      1.00000
    272       1.9130      1.00000
    273       2.1022      1.00000
    274       3.8366      0.00000
    275       4.0352      0.00000
    276       4.4798      0.00000
    277       4.5609      0.00000
    278       4.9990      0.00000
    279       5.1023      0.00000
```

Pattern 2, reversed: 24 cycles, energy −1211.8074 eV, root mean square force 1.210 eV/Å.

```
 spin component 1
 k-point     2 :       0.0000   -0.5000    0.0000
  band No.  band energies     occupation
    274       1.7801      1.00000
    275       1.8655      1.00000
    276       1.8985      1.00000
    277       1.9454      1.00000
    278       1.9956      1.00000
    279       2.1004      1.00000
    280       5.4279      0.00000
    281       5.6362      0.00000
    282       5.6721      0.00000
    283       5.7637      0.00000
    284       5.8916      0.00000
    285       5.9176      0.00000
 spin component 2
 k-point     2 :       0.0000   -0.5000    0.0000
  band No.  band energies     occupation
    268       1.7640      1.00000
    269       1.7958      1.00000
    270       1.8621      1.00000
    271       1.9422      1.00000
    272       1.9830      1.00000
    273       2.1062      1.00000
    274       4.3118      0.00000
    275       4.3322      0.00000
    276       4.3864      0.00000
    277       4.4125      0.00000
    278       4.5837      0.00000
    279       4.7595      0.00000
```

Pattern 3, forward: 24 cycles, energy −1212.3913 eV, root mean square force 1.092 eV/Å.

```
 spin component 1
 k-point     2 :       0.0000   -0.5000    0.0000
  band No.  band energies     occupation
    274       1.7870      1.00000
    275       1.8284      1.00000
    276       1.8751      1.00000
    277       1.8922      1.00000
    278       1.9792      1.00000
    279       2.0788      1.00000
    280       5.4543      0.00000
    281       5.6964      0.00000
    282       5.7536      0.00000
    283       5.8293      0.00000
    284       5.9119      0.00000
    285       5.9380      0.00000
 spin component 2
 k-point     2 :       0.0000   -0.5000    0.0000
  band No.  band energies     occupation
    268       1.6976      1.00000
    269       1.7476      1.00000
    270       1.7920      1.00000
    271       1.8276      1.00000
    272       1.9462      1.00000
    273       2.0740      1.00000
    274       4.0481      0.00000
    275       4.1497      0.00000
    276       4.6929      0.00000
    277       4.7681      0.00000
    278       4.8076      0.00000
    279       4.8467      0.00000
```

Pattern 3, reversed: 24 cycles, energy −1212.2877 eV, root mean square force 1.197 eV/Å.

```
 spin component 1
 k-point     2 :       0.0000   -0.5000    0.0000
  band No.  band energies     occupation
    274       1.8511      1.00000
    275       1.8876      1.00000
    276       1.9591      1.00000
    277       2.0216      1.00000
    278       2.2651      1.00000
    279       2.3415      1.00000
    280       5.4190      0.00000
    281       5.6300      0.00000
    282       5.6893      0.00000
    283       5.7556      0.00000
    284       5.8046      0.00000
    285       5.8775      0.00000
 spin component 2
 k-point     2 :       0.0000   -0.5000    0.0000
  band No.  band energies     occupation
    268       1.7691      1.00000
    269       1.7954      1.00000
    270       1.8368      1.00000
    271       1.8500      1.00000
    272       1.8992      1.00000
    273       2.0155      1.00000
    274       4.4964      0.00000
    275       4.6474      0.00000
    276       4.7138      0.00000
    277       4.8022      0.00000
    278       5.4053      0.00000
    279       5.4410      0.00000
```

| Pattern | Separation, forward (eV) | Reversed (eV) | Their mean (eV) | Less that at rest (meV) | Valence edge's shift (meV) | Conduction edge's shift (meV) |
| --- | --- | --- | --- | --- | --- | --- |
| 1 | 1.7574 | 2.2166 | 1.9870 | −868.1 | +240.7 | −627.4 |
| 2 | 2.0767 | 2.3297 | 2.2032 | −651.9 | +143.4 | −508.5 |
| 3 | 2.3135 | 2.4098 | 2.3617 | −493.4 | +212.7 | −280.8 |

The mean shift of the gap is −671.1 meV, with a standard error of 108.6 meV over the 3 patterns.

#### Main supercell at 600 K

Pattern 1, forward: 23 cycles, energy −1208.1548 eV, root mean square force 1.411 eV/Å.

```
 spin component 1
 k-point     2 :       0.0000   -0.5000    0.0000
  band No.  band energies     occupation
    274       1.8542      1.00000
    275       1.8828      1.00000
    276       1.9040      1.00000
    277       2.1297      1.00000
    278       2.1801      1.00000
    279       2.2138      1.00000
    280       5.3690      0.00000
    281       5.4524      0.00000
    282       5.5230      0.00000
    283       5.7055      0.00000
    284       5.7818      0.00000
    285       5.8248      0.00000
 spin component 2
 k-point     2 :       0.0000   -0.5000    0.0000
  band No.  band energies     occupation
    268       1.7786      1.00000
    269       1.8187      1.00000
    270       1.8658      1.00000
    271       1.9001      1.00000
    272       1.9160      1.00000
    273       2.1963      1.00000
    274       2.9379      0.00000
    275       3.1381      0.00000
    276       4.6656      0.00000
    277       4.7102      0.00000
    278       5.1641      0.00000
    279       5.2978      0.00000
```

Pattern 1, reversed: 24 cycles, energy −1208.3894 eV, root mean square force 1.464 eV/Å.

```
 spin component 1
 k-point     2 :       0.0000   -0.5000    0.0000
  band No.  band energies     occupation
    274       1.8639      1.00000
    275       1.9518      1.00000
    276       1.9970      1.00000
    277       2.1453      1.00000
    278       2.2171      1.00000
    279       2.3276      1.00000
    280       5.3911      0.00000
    281       5.4891      0.00000
    282       5.5828      0.00000
    283       5.7013      0.00000
    284       5.8428      0.00000
    285       5.8865      0.00000
 spin component 2
 k-point     2 :       0.0000   -0.5000    0.0000
  band No.  band energies     occupation
    268       1.7930      1.00000
    269       1.9017      1.00000
    270       1.9829      1.00000
    271       2.1208      1.00000
    272       2.1827      1.00000
    273       2.3113      1.00000
    274       4.0125      0.00000
    275       4.1483      0.00000
    276       4.5164      0.00000
    277       4.6638      0.00000
    278       4.7617      0.00000
    279       4.7698      0.00000
```

Pattern 2, forward: 24 cycles, energy −1209.0456 eV, root mean square force 1.450 eV/Å.

```
 spin component 1
 k-point     2 :       0.0000   -0.5000    0.0000
  band No.  band energies     occupation
    274       1.8604      1.00000
    275       1.8759      1.00000
    276       1.9466      1.00000
    277       2.0558      1.00000
    278       2.1060      1.00000
    279       2.1797      1.00000
    280       5.4162      0.00000
    281       5.5384      0.00000
    282       5.6899      0.00000
    283       5.7497      0.00000
    284       5.8343      0.00000
    285       5.8982      0.00000
 spin component 2
 k-point     2 :       0.0000   -0.5000    0.0000
  band No.  band energies     occupation
    268       1.8216      1.00000
    269       1.8637      1.00000
    270       1.8725      1.00000
    271       1.9275      1.00000
    272       2.0580      1.00000
    273       2.1702      1.00000
    274       3.4509      0.00000
    275       3.6537      0.00000
    276       4.2579      0.00000
    277       4.4092      0.00000
    278       4.9818      0.00000
    279       5.0954      0.00000
```

Pattern 2, reversed: 24 cycles, energy −1207.6363 eV, root mean square force 1.620 eV/Å.

```
 spin component 1
 k-point     2 :       0.0000   -0.5000    0.0000
  band No.  band energies     occupation
    274       1.8703      1.00000
    275       1.9159      1.00000
    276       1.9611      1.00000
    277       2.0926      1.00000
    278       2.1146      1.00000
    279       2.2389      1.00000
    280       5.3356      0.00000
    281       5.5121      0.00000
    282       5.6316      0.00000
    283       5.7192      0.00000
    284       5.8566      0.00000
    285       5.8856      0.00000
 spin component 2
 k-point     2 :       0.0000   -0.5000    0.0000
  band No.  band energies     occupation
    268       1.8684      1.00000
    269       1.8927      1.00000
    270       1.9456      1.00000
    271       2.0968      1.00000
    272       2.1072      1.00000
    273       2.2586      1.00000
    274       3.9410      0.00000
    275       4.0246      0.00000
    276       4.1786      0.00000
    277       4.2828      0.00000
    278       4.4288      0.00000
    279       4.6370      0.00000
```

Pattern 3, forward: 24 cycles, energy −1209.5470 eV, root mean square force 1.332 eV/Å.

```
 spin component 1
 k-point     2 :       0.0000   -0.5000    0.0000
  band No.  band energies     occupation
    274       1.8570      1.00000
    275       1.9175      1.00000
    276       1.9546      1.00000
    277       1.9854      1.00000
    278       2.0876      1.00000
    279       2.1904      1.00000
    280       5.3919      0.00000
    281       5.6203      0.00000
    282       5.7154      0.00000
    283       5.8026      0.00000
    284       5.8808      0.00000
    285       5.9040      0.00000
 spin component 2
 k-point     2 :       0.0000   -0.5000    0.0000
  band No.  band energies     occupation
    268       1.7839      1.00000
    269       1.8203      1.00000
    270       1.8768      1.00000
    271       1.9270      1.00000
    272       2.0669      1.00000
    273       2.1894      1.00000
    274       3.9207      0.00000
    275       4.0117      0.00000
    276       4.6665      0.00000
    277       4.7545      0.00000
    278       4.7705      0.00000
    279       4.8750      0.00000
```

Pattern 3, reversed: 24 cycles, energy −1209.4065 eV, root mean square force 1.433 eV/Å.

```
 spin component 1
 k-point     2 :       0.0000   -0.5000    0.0000
  band No.  band energies     occupation
    274       1.9474      1.00000
    275       2.0112      1.00000
    276       2.0251      1.00000
    277       2.1085      1.00000
    278       2.3440      1.00000
    279       2.4083      1.00000
    280       5.3542      0.00000
    281       5.5851      0.00000
    282       5.6640      0.00000
    283       5.7005      0.00000
    284       5.7618      0.00000
    285       5.8542      0.00000
 spin component 2
 k-point     2 :       0.0000   -0.5000    0.0000
  band No.  band energies     occupation
    268       1.8917      1.00000
    269       1.9121      1.00000
    270       1.9289      1.00000
    271       1.9735      1.00000
    272       2.0202      1.00000
    273       2.0967      1.00000
    274       4.2716      0.00000
    275       4.5427      0.00000
    276       4.6111      0.00000
    277       4.7870      0.00000
    278       5.3588      0.00000
    279       5.4994      0.00000
```

| Pattern | Separation, forward (eV) | Reversed (eV) | Their mean (eV) | Less that at rest (meV) | Valence edge's shift (meV) | Conduction edge's shift (meV) |
| --- | --- | --- | --- | --- | --- | --- |
| 1 | 1.4060 | 1.9957 | 1.7009 | −1154.2 | +318.5 | −835.7 |
| 2 | 1.6737 | 1.8994 | 1.7865 | −1068.6 | +247.5 | −821.0 |
| 3 | 2.1118 | 2.1882 | 2.1500 | −705.1 | +303.6 | −401.4 |

The mean shift of the gap is −975.9 meV, with a standard error of 137.7 meV over the 3 patterns.

### The small supercell, of 26 atoms

At rest its 184 electrons fill 93 and 91 bands in the two spins. VASP's settings, its cycles and its levels round the gap were:

```
ENCUT = 500
EDIFF = 7.8e-06
NBANDS = 117
ISMEAR = 0
SIGMA = 0.02
ISPIN = 2
NUPDOWN = 2
METAGGA = R2SCAN
LUSE_VDW = True
BPARAM = 11.95
CPARAM = 0.0093
ISYM = -1
```

```
       N       E                     dE             d eps       ncg     rms          rms(c)
DAV:   1     0.197022049964E+04    0.19702E+04   -0.99945E+04   960   0.151E+03
DAV:   2    -0.284087354585E+03   -0.22543E+04   -0.21353E+04  1576   0.734E+02
DAV:   3    -0.500690028301E+03   -0.21660E+03   -0.21395E+03  1352   0.209E+02
DAV:   4    -0.510271575666E+03   -0.95815E+01   -0.95369E+01  1496   0.464E+01
DAV:   5    -0.510455325584E+03   -0.18375E+00   -0.18326E+00  1416   0.652E+00
DAV:   6    -0.510461415084E+03   -0.60895E-02   -0.60820E-02  1472   0.126E+00    0.650E+01
DAV:   7    -0.414885634598E+03    0.95576E+02   -0.22580E+01  1304   0.209E+01    0.558E+01
DAV:   8    -0.405193715400E+03    0.96919E+01   -0.87809E+01  1424   0.418E+01    0.447E+01
DAV:   9    -0.421203971326E+03   -0.16010E+02   -0.99220E+01  1392   0.517E+01    0.266E+01
DAV:  10    -0.404363391239E+03    0.16841E+02   -0.46457E+01  1408   0.352E+01    0.760E+00
DAV:  11    -0.404877572424E+03   -0.51418E+00   -0.37621E+00  1376   0.806E+00    0.521E+00
DAV:  12    -0.404940194088E+03   -0.62622E-01   -0.55331E-01  1512   0.389E+00    0.459E+00
DAV:  13    -0.404952705447E+03   -0.12511E-01   -0.49890E-02  1312   0.102E+00    0.507E+00
DAV:  14    -0.404917399388E+03    0.35306E-01   -0.42202E-02  1384   0.129E+00    0.328E+00
DAV:  15    -0.404913027760E+03    0.43716E-02   -0.91268E-03  1400   0.510E-01    0.161E+00
DAV:  16    -0.404906395868E+03    0.66319E-02   -0.10283E-02  1448   0.563E-01    0.184E+00
DAV:  17    -0.404905644161E+03    0.75171E-03   -0.12737E-03  1392   0.179E-01    0.131E+00
DAV:  18    -0.404904898259E+03    0.74590E-03   -0.61698E-04  1472   0.140E-01    0.802E-01
DAV:  19    -0.404904170310E+03    0.72795E-03   -0.10494E-03  1400   0.187E-01    0.304E-01
DAV:  20    -0.404903952996E+03    0.21731E-03   -0.35725E-04  1440   0.101E-01    0.154E-01
DAV:  21    -0.404903900527E+03    0.52469E-04   -0.70387E-05  1320   0.466E-02    0.814E-02
DAV:  22    -0.404903892694E+03    0.78331E-05   -0.46326E-06   584   0.139E-02    0.636E-02
DAV:  23    -0.404903888728E+03    0.39664E-05   -0.15852E-05   672   0.233E-02
   1 F= -.40490389E+03 E0= -.40490389E+03  d E =-.183037E-23  mag=     2.0000
```

```
 spin component 1
 k-point     2 :      -0.5000   -0.5000    0.0000
  band No.  band energies     occupation
     88       1.4035      1.00000
     89       1.4946      1.00000
     90       1.5840      1.00000
     91       1.6810      1.00000
     92       1.7930      1.00000
     93       1.9333      1.00000
     94       5.5491      0.00000
     95       5.8434      0.00000
     96       5.9579      0.00000
     97       6.4496      0.00000
     98       6.6742      0.00000
     99       6.8913      0.00000
 spin component 2
 k-point     2 :      -0.5000   -0.5000    0.0000
  band No.  band energies     occupation
     86       1.2522      1.00000
     87       1.3873      1.00000
     88       1.4166      1.00000
     89       1.5184      1.00000
     90       1.6694      1.00000
     91       1.9234      1.00000
     92       4.7210      0.00000
     93       4.8517      0.00000
     94       5.5704      0.00000
     95       5.8550      0.00000
     96       5.9723      0.00000
     97       6.4791      0.00000
```

In the supercell's zone the valence edge lies at (−0.5, −0.5, 0) in spin 1 (the other spin's is within 10 meV), and the conduction edge at (−0.5, −0.5, 0) in spin 2. The gap at rest is 4.7210 − 1.9333 = 2.7877 eV, the energy is −404.9039 eV, and the root mean square force 0.141 eV/Å.

Vibrations mix levels that are closer than a phonon's energy, which here reaches 185 meV. So each edge is followed as the mean of a group of levels, cut off at the widest spacing that starts within 100 meV of the edge and ends beyond 35 meV. That is one level for the valence edge, at 1.9333 eV, and one level for the conduction edge, at 4.7210 eV. Their separation at rest is 2.7877 eV, and its change is taken as the gap's shift.

#### Small supercell at 300 K

Pattern 1, forward: 23 cycles, energy −403.4942 eV, root mean square force 1.111 eV/Å.

```
 spin component 1
 k-point     2 :      -0.5000   -0.5000    0.0000
  band No.  band energies     occupation
     88       1.3805      1.00000
     89       1.4187      1.00000
     90       1.5995      1.00000
     91       1.6088      1.00000
     92       1.7253      1.00000
     93       2.3776      1.00000
     94       5.3810      0.00000
     95       5.8404      0.00000
     96       5.8881      0.00000
     97       6.0919      0.00000
     98       6.4156      0.00000
     99       6.7018      0.00000
 spin component 2
 k-point     2 :      -0.5000   -0.5000    0.0000
  band No.  band energies     occupation
     86       1.3310      1.00000
     87       1.4199      1.00000
     88       1.5312      1.00000
     89       1.6183      1.00000
     90       1.7327      1.00000
     91       2.3851      1.00000
     92       4.2338      0.00000
     93       4.3279      0.00000
     94       5.3869      0.00000
     95       5.8475      0.00000
     96       5.8923      0.00000
     97       6.1143      0.00000
```

Pattern 1, reversed: 23 cycles, energy −403.5466 eV, root mean square force 1.090 eV/Å.

```
 spin component 1
 k-point     2 :      -0.5000   -0.5000    0.0000
  band No.  band energies     occupation
     88       1.4935      1.00000
     89       1.6059      1.00000
     90       1.6954      1.00000
     91       1.7932      1.00000
     92       1.8884      1.00000
     93       1.9550      1.00000
     94       5.5941      0.00000
     95       5.7625      0.00000
     96       5.9882      0.00000
     97       6.5599      0.00000
     98       6.6812      0.00000
     99       6.8425      0.00000
 spin component 2
 k-point     2 :      -0.5000   -0.5000    0.0000
  band No.  band energies     occupation
     86       1.3268      1.00000
     87       1.4063      1.00000
     88       1.5104      1.00000
     89       1.6766      1.00000
     90       1.7565      1.00000
     91       1.8916      1.00000
     92       4.6955      0.00000
     93       4.9818      0.00000
     94       5.6275      0.00000
     95       5.7737      0.00000
     96       5.9962      0.00000
     97       6.5951      0.00000
```

Pattern 2, forward: 22 cycles, energy −403.4535 eV, root mean square force 1.233 eV/Å.

```
 spin component 1
 k-point     2 :      -0.5000   -0.5000    0.0000
  band No.  band energies     occupation
     88       1.4711      1.00000
     89       1.5181      1.00000
     90       1.6272      1.00000
     91       1.6687      1.00000
     92       1.8004      1.00000
     93       1.9513      1.00000
     94       5.5595      0.00000
     95       5.8323      0.00000
     96       5.9991      0.00000
     97       6.4535      0.00000
     98       6.7347      0.00000
     99       6.8017      0.00000
 spin component 2
 k-point     2 :      -0.5000   -0.5000    0.0000
  band No.  band energies     occupation
     86       1.3288      1.00000
     87       1.4238      1.00000
     88       1.5685      1.00000
     89       1.6480      1.00000
     90       1.7743      1.00000
     91       1.9641      1.00000
     92       4.4256      0.00000
     93       4.5315      0.00000
     94       5.5824      0.00000
     95       5.8493      0.00000
     96       6.0085      0.00000
     97       6.4654      0.00000
```

Pattern 2, reversed: 23 cycles, energy −403.3982 eV, root mean square force 1.232 eV/Å.

```
 spin component 1
 k-point     2 :      -0.5000   -0.5000    0.0000
  band No.  band energies     occupation
     88       1.4339      1.00000
     89       1.4664      1.00000
     90       1.5506      1.00000
     91       1.6584      1.00000
     92       1.7452      1.00000
     93       2.0199      1.00000
     94       5.3845      0.00000
     95       5.7331      0.00000
     96       5.8226      0.00000
     97       6.3481      0.00000
     98       6.4835      0.00000
     99       6.5541      0.00000
 spin component 2
 k-point     2 :      -0.5000   -0.5000    0.0000
  band No.  band energies     occupation
     86       1.4144      1.00000
     87       1.4472      1.00000
     88       1.5587      1.00000
     89       1.6425      1.00000
     90       1.7498      1.00000
     91       2.0095      1.00000
     92       4.1436      0.00000
     93       4.2863      0.00000
     94       5.3895      0.00000
     95       5.7378      0.00000
     96       5.8384      0.00000
     97       6.3753      0.00000
```

| Pattern | Separation, forward (eV) | Reversed (eV) | Their mean (eV) | Less that at rest (meV) | Valence edge's shift (meV) | Conduction edge's shift (meV) |
| --- | --- | --- | --- | --- | --- | --- |
| 1 | 1.8562 | 2.7405 | 2.2983 | −489.4 | +233.0 | −256.4 |
| 2 | 2.4743 | 2.1237 | 2.2990 | −488.7 | +52.3 | −436.4 |

The mean shift of the gap is −489.0 meV, with a standard error of 0.3 meV over the 2 patterns.

### Wider groups of levels

Displacements also make the edge's levels repel those a little further out. That narrows the gap in the real crystal too, but a supercell holds only a few of those levels, and one that happens to lie close can push far too hard. In a flat band the outermost level is also just that of the site which the displacements favour most. The mean of a wider group, cut off at the widest spacing between 0.15 and 0.35 eV from the edge, has none of these effects among its own levels, real or not, though it keeps those with deeper ones, and may take in other bands that move differently. Its difference from the edge's own shift is counted as an error. In the main supercell the wide groups have 4 and 6 of the valence and conduction levels, whose means lie 2.9303 eV apart at rest. In the small supercell the wide groups have 2 and 2 of the valence and conduction levels, whose means lie 2.9232 eV apart at rest.

| Supercell | T (K) | Pattern | Separation, forward (eV) | Reversed (eV) | Their mean less that at rest (meV) |
| --- | --- | --- | --- | --- | --- |
| Main | 0 | 1 | 2.6433 | 2.6791 | −269.1 |
| Main | 0 | 2 | 2.6857 | 2.7721 | −201.4 |
| Main | 0 | 3 | 2.7141 | 2.8907 | −127.9 |
| Main | 300 | 1 | 2.4143 | 2.5535 | −446.4 |
| Main | 300 | 2 | 2.4991 | 2.4794 | −441.1 |
| Main | 300 | 3 | 2.5959 | 2.7709 | −246.9 |
| Main | 600 | 1 | 2.2121 | 2.3070 | −670.8 |
| Main | 600 | 2 | 2.2361 | 2.1470 | −738.7 |
| Main | 600 | 3 | 2.4453 | 2.6236 | −395.8 |
| Small | 300 | 1 | 2.2294 | 2.9169 | −350.0 |
| Small | 300 | 2 | 2.6027 | 2.3324 | −455.7 |

### The amplitudes against DFT's forces

The displaced supercells also test the amplitudes. DFT's forces F do the work W = −F·u against the displacements u, which for harmonic motion is twice the energy E above rest. So 2E − W/2 is the quadratic part of DFT's energy, which should equal the potential's harmonic energy, and W/2 − E is the quartic part.

| T (K) | Pattern | Potential's harmonic energy (eV) | E, mean of the pair (eV) | W, mean of the pair (eV) | Quadratic part (eV) | Quartic part (eV) |
| --- | --- | --- | --- | --- | --- | --- |
| 0 | 1 | 2.741 | 2.993 | 5.960 | 3.006 | −0.013 |
| 0 | 2 | 2.741 | 2.839 | 5.768 | 2.795 | 0.045 |
| 0 | 3 | 2.741 | 2.895 | 5.834 | 2.874 | 0.022 |
| 300 | 1 | 4.052 | 4.817 | 9.974 | 4.648 | 0.170 |
| 300 | 2 | 4.052 | 4.684 | 10.055 | 4.341 | 0.344 |
| 300 | 3 | 4.052 | 4.380 | 8.880 | 4.320 | 0.060 |
| 600 | 1 | 6.581 | 8.447 | 17.972 | 7.909 | 0.539 |
| 600 | 2 | 6.581 | 8.378 | 18.482 | 7.516 | 0.863 |
| 600 | 3 | 6.581 | 7.243 | 14.867 | 7.052 | 0.191 |

The mean work over twice the potential's mean harmonic energy is r = 1.068 at 0 K, r = 1.189 at 300 K and r = 1.300 at 600 K. A ratio above 1, from either part, means that DFT's own amplitudes would be smaller. Their squares, and with them the shift, go as 1/√r at 0 K and nearer to 1/r when warm.

### Polar waves longer than the supercell

A periodic supercell holds no wave longer than itself, and so misses the long-range field of those longitudinal optical phonons, which binds a free electron and a free hole. That part is added by Fröhlich's model, to lowest order, over a sphere of wave vectors with the volume of the supercell's zone. Its radius is q = (6π²/1068)^(1/3) = 0.3814 Å⁻¹. A phonon of energy ħω and strength s moves an edge of mass m into the gap by s (e²k/π) [(n + 1) arctan(q/k) + (n/2) ln|(q − k)/(q + k)|], where k = √(2mω/ħ), n is its Bose occupation and e² = 14.400 eV Å. The second term, for absorption, works against the first, so this part need not grow on warming. Its singularity at q = k is rounded off over a tenth of k.

The phonons and strengths are the poles of the inverse of the direction-averaged permittivity, from this structure's Born charges, modes at Γ and electronic permittivity, ε∞ = 3.782. Those three are taken from the calculation of the permittivity and Born charges, by perturbation theory and finite displacements. The strengths add up to 0.2092, which is 1/ε∞ less the inverse of the static permittivity. The bands' curvatures are second differences of VASP's r²SCAN levels in the relaxed structure, at each edge and 0.05 Å⁻¹ to either side of it:

| Inverse mass (1/mₑ) | Along x | Along y | Along z |
| --- | --- | --- | --- |
| Holes | 0.325 | 0.220 | 0.105 |
| Electrons | 0.063 | 0.084 | 0.031 |

The masses are the inverses of these, and are capped at 50 electron masses. An inverse mass under 0.1 means that the level moves by under 1 meV over that step, or the wrong way, so it shows little more than that the band is flat there. The formula is averaged over 400 directions d, along each of which the inverse mass is the sum of d²/m over x, y and z. Those masses are from a run without a U that started from parallel spins, and the permittivity has its own calculation's spin order and U, so they need not be of the supercell's electronic state.

| Phonon (meV) | Strength s | Hole at 0 K (meV) | Electron at 0 K (meV) | Hole at 300 K (meV) | Electron at 300 K (meV) | Hole at 600 K (meV) | Electron at 600 K (meV) |
| --- | --- | --- | --- | --- | --- | --- | --- |
| 6.90 | 0.0005 | 0.3 | 0.4 | 1.0 | 1.2 | 1.8 | 2.1 |
| 8.57 | 0.0005 | 0.3 | 0.5 | 0.9 | 1.1 | 1.7 | 1.8 |
| 10.06 | 0.0003 | 0.2 | 0.3 | 0.6 | 0.6 | 1.0 | 0.9 |
| 11.02 | 0.0006 | 0.4 | 0.7 | 1.0 | 1.1 | 1.8 | 1.6 |
| 12.02 | 0.0008 | 0.6 | 0.9 | 1.3 | 1.3 | 2.2 | 1.8 |
| 13.71 | 0.0005 | 0.3 | 0.5 | 0.7 | 0.6 | 1.1 | 0.8 |
| 14.23 | 0.0005 | 0.4 | 0.6 | 0.7 | 0.7 | 1.2 | 0.8 |
| 14.69 | 0.0014 | 1.1 | 1.6 | 2.0 | 1.8 | 3.3 | 2.1 |
| 15.82 | 0.0002 | 0.2 | 0.3 | 0.3 | 0.3 | 0.5 | 0.3 |
| 16.96 | 0.0005 | 0.4 | 0.6 | 0.7 | 0.6 | 1.1 | 0.5 |
| 17.71 | 0.0008 | 0.6 | 0.9 | 1.1 | 0.9 | 1.6 | 0.7 |
| 18.18 | 0.0012 | 1.0 | 1.5 | 1.6 | 1.3 | 2.5 | 1.1 |
| 19.06 | 0.0003 | 0.2 | 0.3 | 0.4 | 0.3 | 0.6 | 0.2 |
| 19.25 | 0.0004 | 0.3 | 0.5 | 0.5 | 0.4 | 0.8 | 0.3 |
| 19.73 | 0.0010 | 0.9 | 1.3 | 1.3 | 1.0 | 2.0 | 0.7 |
| 20.64 | 0.0009 | 0.8 | 1.1 | 1.2 | 0.9 | 1.7 | 0.5 |
| 20.90 | 0.0007 | 0.6 | 0.8 | 0.9 | 0.7 | 1.3 | 0.4 |
| 21.80 | 0.0006 | 0.5 | 0.8 | 0.8 | 0.6 | 1.1 | 0.3 |
| 22.66 | 0.0016 | 1.4 | 2.0 | 2.0 | 1.5 | 2.9 | 0.7 |
| 24.27 | 0.0010 | 0.9 | 1.3 | 1.2 | 0.9 | 1.8 | 0.4 |
| 25.17 | 0.0003 | 0.3 | 0.4 | 0.4 | 0.3 | 0.6 | 0.1 |
| 25.68 | 0.0014 | 1.3 | 1.8 | 1.7 | 1.3 | 2.3 | 0.4 |
| 26.63 | 0.0016 | 1.5 | 2.1 | 1.9 | 1.5 | 2.6 | 0.4 |
| 27.51 | 0.0001 | 0.1 | 0.2 | 0.2 | 0.1 | 0.2 | 0.0 |
| 28.01 | 0.0019 | 1.8 | 2.5 | 2.2 | 1.8 | 3.0 | 0.5 |
| 28.97 | 0.0016 | 1.6 | 2.2 | 2.0 | 1.6 | 2.6 | 0.4 |
| 29.99 | 0.0009 | 0.9 | 1.2 | 1.1 | 0.9 | 1.4 | 0.2 |
| 31.84 | 0.0003 | 0.3 | 0.5 | 0.4 | 0.3 | 0.5 | 0.1 |
| 32.81 | 0.0003 | 0.3 | 0.4 | 0.4 | 0.3 | 0.5 | 0.1 |
| 33.89 | 0.0007 | 0.7 | 0.9 | 0.8 | 0.7 | 1.0 | 0.2 |
| 35.52 | 0.0047 | 4.8 | 6.5 | 5.4 | 4.9 | 6.7 | 1.7 |
| 36.54 | 0.0006 | 0.6 | 0.8 | 0.7 | 0.6 | 0.8 | 0.2 |
| 36.94 | 0.0002 | 0.2 | 0.2 | 0.2 | 0.2 | 0.2 | 0.1 |
| 37.99 | 0.0055 | 5.8 | 7.8 | 6.4 | 6.1 | 7.7 | 2.6 |
| 39.26 | 0.0022 | 2.4 | 3.2 | 2.6 | 2.5 | 3.0 | 1.2 |
| 39.99 | 0.0003 | 0.3 | 0.4 | 0.3 | 0.3 | 0.4 | 0.2 |
| 40.41 | 0.0028 | 3.0 | 4.0 | 3.3 | 3.3 | 3.8 | 1.6 |
| 41.28 | 0.0009 | 0.9 | 1.2 | 1.0 | 1.0 | 1.1 | 0.5 |
| 42.04 | 0.0011 | 1.2 | 1.6 | 1.3 | 1.3 | 1.5 | 0.7 |
| 43.20 | 0.0007 | 0.7 | 1.0 | 0.8 | 0.8 | 0.9 | 0.5 |
| 44.15 | 0.0004 | 0.4 | 0.6 | 0.4 | 0.5 | 0.5 | 0.3 |
| 45.03 | 0.0074 | 8.2 | 10.7 | 8.6 | 9.3 | 9.5 | 5.7 |
| 46.35 | 0.0008 | 0.9 | 1.2 | 1.0 | 1.1 | 1.1 | 0.7 |
| 48.37 | 0.0007 | 0.8 | 1.1 | 0.8 | 0.9 | 0.9 | 0.7 |
| 49.82 | 0.0014 | 1.6 | 2.1 | 1.6 | 1.9 | 1.7 | 1.3 |
| 50.89 | 0.0006 | 0.7 | 0.9 | 0.7 | 0.8 | 0.8 | 0.6 |
| 52.18 | 0.0017 | 2.0 | 2.6 | 2.0 | 2.4 | 2.1 | 1.8 |
| 54.07 | 0.0040 | 4.7 | 6.0 | 4.7 | 5.6 | 4.9 | 4.3 |
| 55.93 | 0.0039 | 4.6 | 5.8 | 4.6 | 5.5 | 4.7 | 4.4 |
| 57.86 | 0.0003 | 0.4 | 0.5 | 0.4 | 0.5 | 0.4 | 0.4 |
| 58.23 | 0.0014 | 1.6 | 2.0 | 1.6 | 1.9 | 1.6 | 1.6 |
| 61.59 | 0.0022 | 2.6 | 3.3 | 2.6 | 3.2 | 2.6 | 2.7 |
| 69.74 | 0.0037 | 4.5 | 5.6 | 4.4 | 5.5 | 4.2 | 4.9 |
| 77.76 | 0.0012 | 1.5 | 1.8 | 1.4 | 1.8 | 1.3 | 1.6 |
| 81.61 | 0.0012 | 1.5 | 1.8 | 1.5 | 1.8 | 1.4 | 1.7 |
| 85.37 | 0.0007 | 0.9 | 1.1 | 0.9 | 1.0 | 0.8 | 1.0 |
| 88.61 | 0.0020 | 2.6 | 3.2 | 2.6 | 3.1 | 2.4 | 3.0 |
| 90.23 | 0.0052 | 6.8 | 8.2 | 6.7 | 8.1 | 6.1 | 7.7 |
| 98.97 | 0.0280 | 37.2 | 44.4 | 36.7 | 44.1 | 33.7 | 42.6 |
| 102.52 | 0.0049 | 6.6 | 7.8 | 6.5 | 7.8 | 6.0 | 7.5 |
| 105.87 | 0.0044 | 6.0 | 7.1 | 5.9 | 7.1 | 5.4 | 6.9 |
| 108.34 | 0.0115 | 15.5 | 18.4 | 15.4 | 18.3 | 14.2 | 17.8 |
| 109.84 | 0.0208 | 28.2 | 33.2 | 27.9 | 33.1 | 25.8 | 32.3 |
| 112.78 | 0.0075 | 10.3 | 12.1 | 10.2 | 12.1 | 9.4 | 11.8 |
| 114.74 | 0.0368 | 50.3 | 59.0 | 49.9 | 58.9 | 46.3 | 57.7 |
| 120.84 | 0.0010 | 1.4 | 1.6 | 1.4 | 1.6 | 1.3 | 1.6 |
| 121.46 | 0.0035 | 4.9 | 5.7 | 4.9 | 5.7 | 4.5 | 5.6 |
| 123.85 | 0.0096 | 13.3 | 15.5 | 13.2 | 15.4 | 12.4 | 15.2 |
| Sum | 0.2092 | 260.1 | 319.4 | 271.8 | 306.5 | 278.7 | 273.2 |

Both edges move into the gap, so its shift is minus their sum. A band isn't parabolic over the whole sphere, so the sum is repeated with every mass halved and doubled, and the larger change is its error bar.

| T (K) | Shift of the gap (meV) | With the masses halved | Doubled | Error bar |
| --- | --- | --- | --- | --- |
| 0 | −579.5 | −510.0 | −634.3 | 69.5 |
| 300 | −578.3 | −528.3 | −615.3 | 49.9 |
| 600 | −551.9 | −544.2 | −564.8 | 12.9 |

Fröhlich's coupling constant, the sum of s e²k/2ħω averaged over directions, is 6.60 for holes and 12.53 for electrons with these masses. The carriers' calculation uses its own bands' thermally averaged masses and one effective phonon, so its constants differ.

### Thermal expansion

The supercells keep the static lattice. In the calculation of compression and biaxial strain, VASP's relaxations under pressure changed this polymorph's gap by dE/d ln V = 0.96 eV. The calculation of thermal expansion and heat capacity works to first order in the phonons' Grüneisen tensors, in the structure search's learned potential, which isn't PET-MAD. It gave the volume's expansion coefficient, in 10⁻⁶/K, as 5.3 at 100 K, 10.9 at 200 K, 14.2 at 300 K, 16.1 at 400 K and 17.9 at 600 K. That is joined by straight lines from zero at 0 K and integrated. This leaves out the expansion by zero-point motion, and takes the cell to swell in the shape in which it shrinks under pressure.

| T (K) | ΔV/V | Shift of the gap (meV) |
| --- | --- | --- |
| 300 | 0.00233 | 0.96 eV × 0.00233 = +2.2 |
| 600 | 0.00724 | 0.96 eV × 0.00724 = +7.0 |

### Error bars and the sum

The sampling error is the standard error over the patterns. The error from the choice of levels is the difference from the wide groups' mean shifts, of −199.5 meV at 0 K, −378.1 meV at 300 K and −601.8 meV at 600 K. The error from the size is the difference between the two supercells' wide groups at 300 K, |−378.1 − (−402.8)| = 24.7 meV, or that difference's standard error of 84.2 meV if it is more. It includes the smaller supercell's sampling noise and its coarser sum over the electrons' wave vectors, and tests no direction in which the two are equally long. At another temperature it is multiplied by the ratio of the wide groups' shifts, capped at 2. The error from the amplitudes is the shift times |1/√r − 1| at 0 K, and times |1/r − 1| above.

| T (K) | Sampling (meV) | Choice of levels (meV) | Supercell's size, by the wider groups (meV) | Amplitudes (meV) | In quadrature (meV) | DFT's restoring work over the harmonic one |
| --- | --- | --- | --- | --- | --- | --- |
| 0 | 89.3 | 217.6 | 44.4 | 13.5 | 239.8 | 1.07 |
| 300 | 108.6 | 293.0 | 84.2 | 106.7 | 340.8 | 1.19 |
| 600 | 137.7 | 374.2 | 134.0 | 225.0 | 477.0 | 1.30 |

The parts add up as follows, and their bars in quadrature.

| T (K) | In the supercell (meV) | By longer polar waves (meV) | By expansion (meV) | In all (meV) |
| --- | --- | --- | --- | --- |
| 0 | −417 ± 240 | −580 ± 69 | 0 | −997 ± 250 |
| 300 | −671 ± 341 | −578 ± 50 | +2 | −1247 ± 344 |
| 600 | −976 ± 477 | −552 ± 13 | +7 | −1521 ± 477 |

Between 300 and 600 K the slope is (−1521 − (−1247))/300 = −0.913 meV/K. The patterns' own slopes in the supercell are −0.954, −1.389 and −0.705 meV/K, with a standard error of 0.200. The errors from the levels, the size and the amplitudes change between those temperatures by 0.271, 0.166 and 0.394 meV/K, and all four in quadrature give ±0.544 meV/K.

If one phonon of energy E did it all, the supercell's shift would be A coth(E/2kT). A least-squares fit to the three temperatures gives A = −448.0 meV and E = 49.7 meV, and misses by at most 69.3 meV. Fitted one at a time, the patterns give 62.3, 39.3 and 47.0 meV, a standard error of 6.8. Fitted in the same way, the wider groups of levels give 36.9. The supercell's mean phonon has 47.5 meV.

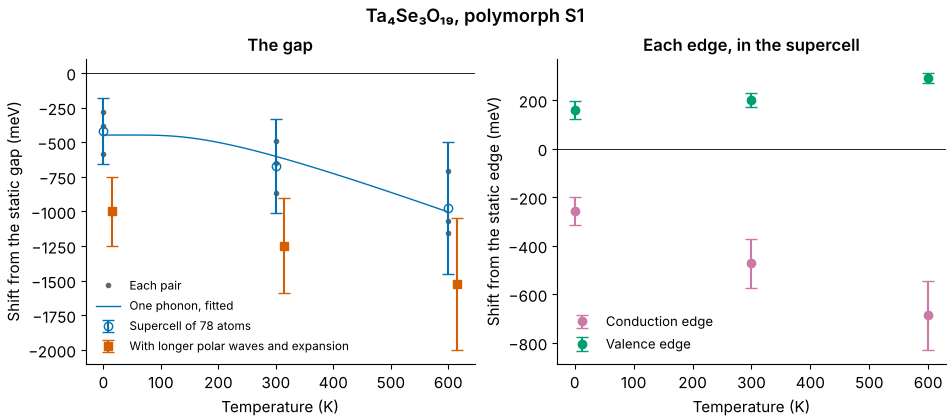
The gap's shift from its value with the atoms at rest, with its error bars (left), and each edge's shift in the main supercell, with its standard error (right). Points of one temperature are set a little apart.

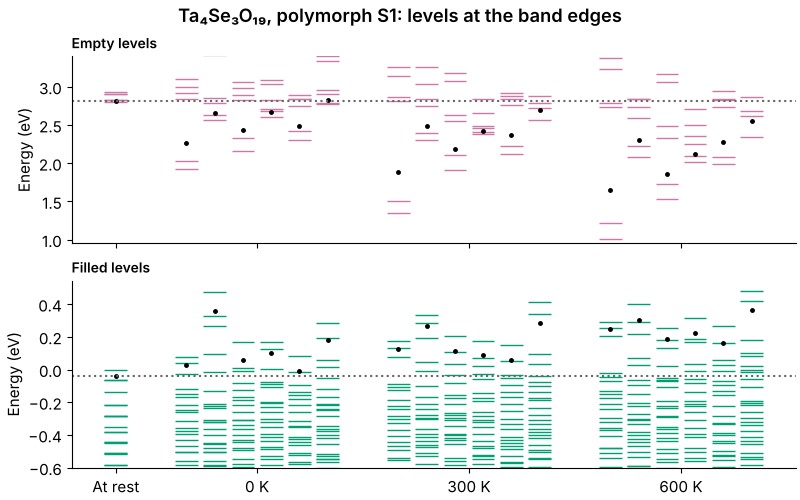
The levels at each band edge's wave vector in the main supercell, at rest and in each displaced arrangement that is used, measured from the highest filled level at rest. Black dots are the means that stand for the edges, and the dotted lines are those at rest.

### Limits

No bar covers the functional's error in the coupling, or the error of the expansion's part. Self-trapping, spin disorder and spin–orbit coupling are left out. Each edge is followed at one wave vector and in one spin, and another may pass it.

The phonons are those of the potential's own structure, whose atoms lie up to 0.27 Å from DFT's.

At 600 K DFT's restoring work is over 1.25 times the harmonic one. The amplitudes' error is then one-sided, towards a smaller shift.

Fröhlich's coupling constant is 6.6 for holes and 12.5 for electrons, from the masses at the very edges and summed over all polar phonons (thermally averaged masses and one effective phonon, as used for mobility, give other values). The longer polar waves are taken only to lowest order, which no bar covers.

The longer polar waves' part is for a free electron and a free hole, and would be smaller for a bound pair. Its bar is from halving and doubling the masses. They come from a run without a U that started from parallel spins, so this state's own may lie outside that range.

The expansion by zero-point motion is left out.

### Wall time and hardware

Phonons by finite displacements in PET-MAD, supercells of 78 and 26 atoms: 61 s of wall time on 16 virtual x86-64 CPUs (Intel(R) Xeon(R) Processor), loading included

## Molecular dynamics of Ta4Se3O19, polymorph S1

Classical molecular dynamics in a learned interatomic potential, by velocity Verlet with stochastic rescaling of the velocities and of the cell, which sample the constant-temperature, constant-pressure ensemble. It asks whether the structure survives heat, where it melts, and how its atoms move. The nuclei are classical, which overstates the heat capacity and the expansion of light or stiffly bound atoms near room temperature, and understates their motion. The potential has no explicit electrons or spins. The runs last tens of picoseconds in small boxes, so surviving them shows that nothing happens quickly, and says nothing of slow decomposition.

### The box

Relaxed again in the learned potential, the cell has 26 atoms, with a = 7.083, b = 7.103 and c = 8.212 Å, α = 74.4°, β = 88.8° and γ = 63.7°. Its volume is 13.631 Å³ per atom, 0.4% less than in r²SCAN+rVV10. This is the smallest cell with its shortest edges, and all directions below refer to it.

| Atom | Element | x | y | z |
| --- | --- | --- | --- | --- |
| 1 | O | 0.2680 | 0.0764 | 0.1835 |
| 2 | O | 0.8841 | 0.1559 | 0.1024 |
| 3 | O | 0.5914 | 0.9876 | 0.9906 |
| 4 | O | 0.4877 | 0.9852 | 0.6703 |
| 5 | O | 0.4283 | 0.6808 | 0.1277 |
| 6 | O | 0.1500 | 0.3369 | 0.5560 |
| 7 | O | 0.1799 | 0.0828 | 0.8624 |
| 8 | O | 0.7643 | 0.1444 | 0.7118 |
| 9 | O | 0.9081 | 0.7429 | 0.6267 |
| 10 | O | 0.0124 | 0.7915 | 0.9559 |
| 11 | O | 0.6547 | 0.9145 | 0.3300 |
| 12 | O | 0.2875 | 0.4599 | 0.8076 |
| 13 | O | 0.7116 | 0.2618 | 0.3866 |
| 14 | O | 0.4632 | 0.3202 | 0.1228 |
| 15 | O | 0.7052 | 0.5324 | 0.5546 |
| 16 | O | 0.3666 | 0.5829 | 0.7857 |
| 17 | O | 0.7462 | 0.5888 | 0.9230 |
| 18 | O | 0.0928 | 0.7372 | 0.3100 |
| 19 | O | 0.8661 | 0.5241 | 0.2507 |
| 20 | Se | 0.6031 | 0.3599 | 0.5480 |
| 21 | Se | 0.2246 | 0.0671 | 0.6654 |
| 22 | Se | 0.4992 | 0.0700 | 0.1528 |
| 23 | Ta | 0.6996 | 0.4346 | 0.1400 |
| 24 | Ta | 0.1313 | 0.8980 | 0.0904 |
| 25 | Ta | 0.9203 | 0.6208 | 0.4317 |
| 26 | Ta | 0.7770 | 0.8390 | 0.8056 |

It was repeated 2×2×2 times, which gives 208 atoms and a box 12.2 Å wide at its narrowest. The time step was 2 fs, set by the lightest atom.

### Heating until it flows

Three independent runs began at 100 K and were heated at 20 K/ps at zero pressure, with the cell free to change size and shape. The first run's table has every element. Each row is a mean over 2 ps. An element's order is the projection of its 20 strongest Bragg amplitudes on those of the crystal at rest, Re Σ F(hkl) F₀(hkl)* / Σ |F₀(hkl)|². Vibration lowers it gently, and melting takes it to 0. Its move is the mean squared shift, in Å², of its atoms' mean positions since two rows before. The order counts as lost from where its mean over the atoms stays under 0.25, which sliding layers or turning groups can bring about too. The box flows from where every element's move stays over 1.5 Å².

| T (K) | Enthalpy (meV/atom) | V (Å³/atom) | O order | Se order | Ta order | Mean order | O move | Se move | Ta move |
| --- | --- | --- | --- | --- | --- | --- | --- | --- | --- |
| 120 | 0.0 | 13.655 | 0.98 | 0.99 | 1.00 | 0.99 | 0.00 | 0.00 | 0.00 |
| 160 | 12.0 | 13.638 | 0.98 | 0.99 | 0.99 | 0.98 | 0.00 | 0.00 | 0.00 |
| 200 | 21.4 | 13.696 | 0.98 | 0.99 | 0.99 | 0.98 | 0.00 | 0.00 | 0.00 |
| 240 | 33.1 | 13.743 | 0.97 | 0.99 | 0.99 | 0.97 | 0.00 | 0.00 | 0.00 |
| 280 | 38.2 | 13.749 | 0.97 | 0.99 | 0.99 | 0.97 | 0.00 | 0.00 | 0.00 |
| 320 | 48.9 | 13.672 | 0.96 | 0.99 | 0.99 | 0.97 | 0.00 | 0.00 | 0.00 |
| 360 | 58.8 | 13.706 | 0.96 | 0.98 | 0.99 | 0.97 | 0.00 | 0.00 | 0.00 |
| 400 | 73.9 | 13.711 | 0.95 | 0.98 | 0.98 | 0.96 | 0.00 | 0.00 | 0.00 |
| 440 | 85.4 | 13.743 | 0.95 | 0.98 | 0.98 | 0.96 | 0.00 | 0.00 | 0.00 |
| 480 | 92.7 | 13.785 | 0.94 | 0.98 | 0.98 | 0.95 | 0.00 | 0.00 | 0.00 |
| 520 | 104.8 | 13.786 | 0.93 | 0.98 | 0.98 | 0.95 | 0.00 | 0.00 | 0.00 |
| 560 | 113.7 | 13.828 | 0.92 | 0.97 | 0.98 | 0.94 | 0.00 | 0.00 | 0.00 |
| 600 | 132.4 | 13.727 | 0.92 | 0.96 | 0.98 | 0.93 | 0.00 | 0.00 | 0.00 |
| 640 | 132.2 | 13.811 | 0.92 | 0.97 | 0.98 | 0.93 | 0.04 | 0.00 | 0.00 |
| 680 | 156.5 | 13.829 | 0.91 | 0.97 | 0.98 | 0.92 | 0.05 | 0.00 | 0.00 |
| 720 | 158.6 | 13.873 | 0.91 | 0.97 | 0.98 | 0.92 | 0.04 | 0.00 | 0.00 |
| 760 | 174.6 | 13.863 | 0.90 | 0.96 | 0.97 | 0.92 | 0.06 | 0.00 | 0.00 |
| 800 | 182.9 | 13.821 | 0.89 | 0.95 | 0.97 | 0.91 | 0.04 | 0.00 | 0.00 |
| 840 | 187.3 | 13.956 | 0.88 | 0.95 | 0.97 | 0.90 | 0.04 | 0.00 | 0.00 |
| 880 | 203.6 | 13.903 | 0.89 | 0.95 | 0.97 | 0.91 | 0.04 | 0.00 | 0.00 |
| 920 | 216.8 | 13.903 | 0.88 | 0.95 | 0.96 | 0.90 | 0.06 | 0.00 | 0.00 |
| 960 | 234.5 | 13.989 | 0.86 | 0.95 | 0.96 | 0.89 | 0.05 | 0.00 | 0.00 |
| 1000 | 231.2 | 13.950 | 0.87 | 0.95 | 0.97 | 0.89 | 0.03 | 0.00 | 0.00 |
| 1040 | 240.5 | 13.885 | 0.86 | 0.95 | 0.96 | 0.89 | 0.03 | 0.00 | 0.00 |
| 1080 | 253.6 | 13.971 | 0.84 | 0.94 | 0.96 | 0.87 | 0.04 | 0.00 | 0.00 |
| 1120 | 265.1 | 14.004 | 0.84 | 0.94 | 0.95 | 0.87 | 0.03 | 0.00 | 0.00 |
| 1160 | 278.8 | 13.933 | 0.83 | 0.93 | 0.94 | 0.86 | 0.03 | 0.00 | 0.00 |
| 1200 | 302.9 | 13.972 | 0.83 | 0.93 | 0.95 | 0.86 | 0.03 | 0.00 | 0.00 |
| 1240 | 297.3 | 13.995 | 0.82 | 0.93 | 0.95 | 0.85 | 0.04 | 0.01 | 0.00 |
| 1280 | 308.1 | 13.938 | 0.82 | 0.93 | 0.95 | 0.85 | 0.03 | 0.00 | 0.00 |
| 1320 | 308.1 | 14.017 | 0.82 | 0.93 | 0.95 | 0.85 | 0.04 | 0.01 | 0.00 |
| 1360 | 324.5 | 14.036 | 0.82 | 0.93 | 0.95 | 0.85 | 0.02 | 0.00 | 0.00 |
| 1400 | 347.2 | 14.165 | 0.80 | 0.92 | 0.94 | 0.83 | 0.05 | 0.01 | 0.00 |
| 1440 | 339.8 | 14.136 | 0.81 | 0.93 | 0.94 | 0.84 | 0.03 | 0.00 | 0.00 |
| 1480 | 372.4 | 14.069 | 0.81 | 0.92 | 0.94 | 0.84 | 0.04 | 0.01 | 0.00 |
| 1520 | 375.6 | 14.016 | 0.80 | 0.93 | 0.95 | 0.83 | 0.04 | 0.00 | 0.00 |
| 1560 | 386.8 | 14.045 | 0.79 | 0.92 | 0.94 | 0.83 | 0.02 | 0.01 | 0.00 |
| 1600 | 393.6 | 14.109 | 0.81 | 0.93 | 0.95 | 0.84 | 0.03 | 0.00 | 0.00 |
| 1640 | 407.5 | 14.186 | 0.76 | 0.90 | 0.93 | 0.81 | 0.03 | 0.01 | 0.00 |
| 1680 | 399.8 | 14.142 | 0.78 | 0.90 | 0.93 | 0.82 | 0.02 | 0.01 | 0.00 |
| 1720 | 419.7 | 14.149 | 0.78 | 0.91 | 0.94 | 0.82 | 0.03 | 0.01 | 0.00 |
| 1760 | 428.6 | 14.264 | 0.75 | 0.90 | 0.92 | 0.79 | 0.03 | 0.01 | 0.01 |
| 1800 | 463.2 | 14.254 | 0.76 | 0.90 | 0.93 | 0.80 | 0.03 | 0.01 | 0.00 |
| 1840 | 466.9 | 14.350 | 0.71 | 0.87 | 0.90 | 0.76 | 0.12 | 0.02 | 0.01 |
| 1880 | 473.7 | 14.278 | 0.72 | 0.87 | 0.91 | 0.76 | 0.21 | 0.05 | 0.01 |
| 1920 | 484.9 | 14.180 | 0.74 | 0.88 | 0.91 | 0.78 | 0.06 | 0.02 | 0.01 |
| 1960 | 520.2 | 14.157 | 0.64 | 0.82 | 0.89 | 0.70 | 0.22 | 0.12 | 0.03 |
| 2000 | 528.7 | 14.390 | 0.67 | 0.84 | 0.89 | 0.72 | 0.21 | 0.03 | 0.02 |
| 2040 | 514.2 | 14.362 | 0.65 | 0.83 | 0.89 | 0.71 | 0.18 | 0.06 | 0.01 |
| 2080 | 558.7 | 14.546 | 0.60 | 0.80 | 0.86 | 0.66 | 0.09 | 0.03 | 0.01 |
| 2120 | 550.6 | 14.635 | 0.59 | 0.83 | 0.85 | 0.66 | 0.45 | 0.14 | 0.02 |
| 2160 | 579.2 | 14.603 | 0.54 | 0.78 | 0.82 | 0.61 | 0.34 | 0.14 | 0.08 |
| 2200 | 603.6 | 15.106 | 0.46 | 0.71 | 0.72 | 0.53 | 0.60 | 0.23 | 0.31 |
| 2240 | 666.7 | 15.394 | 0.27 | 0.42 | 0.54 | 0.33 | 1.66 | 1.10 | 0.63 |
| 2280 | 692.2 | 17.063 | 0.12 | 0.25 | 0.38 | 0.17 | 5.39 | 3.14 | 1.37 |
| 2320 | 726.6 | 17.557 | 0.10 | 0.14 | 0.25 | 0.13 | 4.69 | 2.26 | 1.44 |
| 2360 | 721.6 | 17.075 | 0.05 | 0.09 | 0.15 | 0.07 | 3.65 | 2.76 | 1.15 |
| 2400 | 744.1 | 17.717 | 0.08 | 0.05 | 0.21 | 0.10 | 6.38 | 4.40 | 1.22 |
| 2440 | 810.8 | 18.851 | 0.01 | 0.01 | 0.09 | 0.02 | 9.17 | 8.63 | 1.84 |
| 2480 | 836.3 | 20.357 | 0.01 | 0.01 | 0.01 | 0.01 | 16.05 | 13.52 | 4.64 |
| 2520 | 874.4 | 22.106 | 0.01 | -0.02 | 0.03 | 0.01 | 18.45 | 15.33 | 5.31 |
| 2560 | 866.0 | 24.076 | -0.01 | -0.01 | 0.01 | -0.01 | 26.55 | 19.97 | 6.04 |
| 2600 | 883.3 | 24.641 | -0.01 | 0.01 | -0.04 | -0.01 | 43.29 | 43.71 | 8.00 |

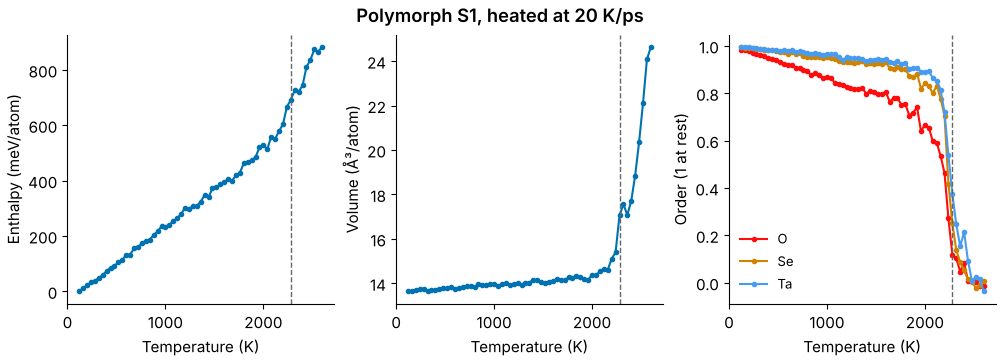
The enthalpy (from the first point), volume and each element's order as polymorph S1 is heated at 20 K/ps in the learned potential. The dashed line, at 2280 K, is where the order's mean over the atoms falls under 0.25 for good.

Heated at 20 K/ps, the crystal lost its order at about 2280 K, and all its atoms flowed from about 2440 K. A perfect crystal with no surface superheats at this rate, so it would melt below where it flowed.

Another run, with the order's mean over the atoms, and the least move among the elements:

| T (K) | Enthalpy (meV/atom) | V (Å³/atom) | Mean order | Move |
| --- | --- | --- | --- | --- |
| 120 | 0.0 | 13.655 | 0.99 | 0.00 |
| 160 | 11.6 | 13.679 | 0.98 | 0.00 |
| 200 | 18.7 | 13.714 | 0.98 | 0.00 |
| 240 | 27.3 | 13.701 | 0.98 | 0.00 |
| 280 | 40.8 | 13.682 | 0.97 | 0.00 |
| 320 | 51.4 | 13.763 | 0.97 | 0.00 |
| 360 | 61.0 | 13.732 | 0.97 | 0.00 |
| 400 | 70.9 | 13.732 | 0.96 | 0.00 |
| 440 | 83.2 | 13.750 | 0.95 | 0.00 |
| 480 | 98.4 | 13.812 | 0.94 | 0.00 |
| 520 | 104.1 | 13.828 | 0.94 | 0.00 |
| 560 | 118.4 | 13.830 | 0.94 | 0.00 |
| 600 | 125.8 | 13.774 | 0.93 | 0.00 |
| 640 | 136.1 | 13.832 | 0.93 | 0.00 |
| 680 | 146.2 | 13.876 | 0.92 | 0.00 |
| 720 | 155.4 | 13.852 | 0.92 | 0.00 |
| 760 | 169.7 | 13.789 | 0.92 | 0.00 |
| 800 | 182.3 | 13.858 | 0.91 | 0.00 |
| 840 | 194.4 | 13.859 | 0.91 | 0.00 |
| 880 | 194.6 | 13.995 | 0.91 | 0.00 |
| 920 | 210.8 | 13.969 | 0.90 | 0.00 |
| 960 | 212.4 | 13.889 | 0.90 | 0.00 |
| 1000 | 228.0 | 13.872 | 0.90 | 0.00 |
| 1040 | 243.6 | 13.938 | 0.89 | 0.00 |
| 1080 | 252.5 | 13.944 | 0.88 | 0.00 |
| 1120 | 268.1 | 13.999 | 0.88 | 0.00 |
| 1160 | 270.0 | 13.988 | 0.87 | 0.00 |
| 1200 | 276.0 | 13.967 | 0.88 | 0.00 |
| 1240 | 296.5 | 14.042 | 0.86 | 0.00 |
| 1280 | 302.2 | 14.014 | 0.84 | 0.00 |
| 1320 | 330.0 | 14.031 | 0.84 | 0.00 |
| 1360 | 328.7 | 14.035 | 0.85 | 0.00 |
| 1400 | 334.9 | 13.954 | 0.87 | 0.00 |
| 1440 | 359.3 | 14.013 | 0.84 | 0.00 |
| 1480 | 373.9 | 13.960 | 0.83 | 0.00 |
| 1520 | 388.0 | 14.203 | 0.82 | 0.01 |
| 1560 | 376.7 | 14.085 | 0.84 | 0.00 |
| 1600 | 402.4 | 14.189 | 0.83 | 0.01 |
| 1640 | 414.5 | 14.230 | 0.81 | 0.00 |
| 1680 | 443.7 | 14.183 | 0.79 | 0.00 |
| 1720 | 421.1 | 14.199 | 0.80 | 0.01 |
| 1760 | 467.7 | 14.511 | 0.76 | 0.01 |
| 1800 | 468.8 | 14.366 | 0.74 | 0.02 |
| 1840 | 464.6 | 14.318 | 0.71 | 0.02 |
| 1880 | 509.1 | 14.763 | 0.62 | 0.06 |
| 1920 | 506.6 | 14.505 | 0.70 | 0.03 |
| 1960 | 530.4 | 14.710 | 0.64 | 0.19 |
| 2000 | 529.5 | 14.486 | 0.66 | 0.04 |
| 2040 | 560.0 | 14.771 | 0.61 | 0.05 |
| 2080 | 590.4 | 14.963 | 0.54 | 0.10 |
| 2120 | 577.5 | 15.139 | 0.52 | 0.35 |
| 2160 | 611.3 | 15.427 | 0.44 | 0.43 |
| 2200 | 670.0 | 16.609 | 0.30 | 0.80 |
| 2240 | 692.4 | 17.708 | 0.15 | 1.10 |
| 2280 | 712.8 | 19.152 | 0.08 | 1.66 |
| 2320 | 755.9 | 20.498 | 0.04 | 2.85 |
| 2360 | 782.8 | 21.452 | 0.02 | 4.73 |
| 2400 | 807.5 | 21.458 | 0.00 | 7.43 |
| 2440 | 810.2 | 22.906 | 0.02 | 4.99 |

Another run, with the order's mean over the atoms, and the least move among the elements:

| T (K) | Enthalpy (meV/atom) | V (Å³/atom) | Mean order | Move |
| --- | --- | --- | --- | --- |
| 120 | 0.0 | 13.651 | 0.99 | 0.00 |
| 160 | 8.3 | 13.667 | 0.99 | 0.00 |
| 200 | 19.0 | 13.681 | 0.98 | 0.00 |
| 240 | 31.3 | 13.726 | 0.98 | 0.00 |
| 280 | 39.5 | 13.705 | 0.97 | 0.00 |
| 320 | 52.0 | 13.687 | 0.97 | 0.00 |
| 360 | 61.5 | 13.701 | 0.96 | 0.00 |
| 400 | 73.7 | 13.741 | 0.96 | 0.00 |
| 440 | 82.5 | 13.726 | 0.96 | 0.00 |
| 480 | 88.7 | 13.760 | 0.95 | 0.00 |
| 520 | 106.4 | 13.795 | 0.95 | 0.00 |
| 560 | 125.7 | 13.843 | 0.94 | 0.00 |
| 600 | 124.1 | 13.822 | 0.94 | 0.00 |
| 640 | 139.9 | 13.738 | 0.93 | 0.00 |
| 680 | 150.0 | 13.856 | 0.92 | 0.00 |
| 720 | 156.6 | 13.849 | 0.91 | 0.00 |
| 760 | 160.9 | 13.923 | 0.92 | 0.00 |
| 800 | 175.9 | 13.863 | 0.91 | 0.00 |
| 840 | 184.1 | 13.850 | 0.91 | 0.00 |
| 880 | 191.4 | 13.901 | 0.91 | 0.00 |
| 920 | 219.7 | 13.954 | 0.89 | 0.00 |
| 960 | 233.8 | 13.979 | 0.89 | 0.00 |
| 1000 | 235.7 | 13.892 | 0.90 | 0.00 |
| 1040 | 242.7 | 14.018 | 0.88 | 0.00 |
| 1080 | 268.7 | 13.959 | 0.88 | 0.00 |
| 1120 | 273.6 | 13.913 | 0.88 | 0.00 |
| 1160 | 280.6 | 13.968 | 0.86 | 0.00 |
| 1200 | 283.4 | 13.990 | 0.86 | 0.00 |
| 1240 | 297.2 | 14.010 | 0.85 | 0.00 |
| 1280 | 315.9 | 14.114 | 0.83 | 0.00 |
| 1320 | 337.4 | 14.014 | 0.84 | 0.00 |
| 1360 | 348.6 | 14.124 | 0.82 | 0.01 |
| 1400 | 356.2 | 14.165 | 0.80 | 0.01 |
| 1440 | 370.9 | 14.051 | 0.83 | 0.01 |
| 1480 | 370.6 | 13.994 | 0.82 | 0.01 |
| 1520 | 386.1 | 14.143 | 0.79 | 0.01 |
| 1560 | 378.8 | 14.148 | 0.81 | 0.00 |
| 1600 | 388.2 | 14.126 | 0.83 | 0.01 |
| 1640 | 418.3 | 14.306 | 0.76 | 0.01 |
| 1680 | 425.3 | 14.345 | 0.77 | 0.01 |
| 1720 | 417.5 | 14.291 | 0.82 | 0.01 |
| 1760 | 439.7 | 14.160 | 0.80 | 0.01 |
| 1800 | 457.6 | 14.312 | 0.76 | 0.01 |
| 1840 | 485.3 | 14.519 | 0.72 | 0.02 |
| 1880 | 491.4 | 14.395 | 0.74 | 0.01 |
| 1920 | 490.6 | 14.462 | 0.71 | 0.04 |
| 1960 | 518.1 | 14.363 | 0.71 | 0.01 |
| 2000 | 522.2 | 14.738 | 0.67 | 0.08 |
| 2040 | 535.5 | 14.481 | 0.71 | 0.01 |
| 2080 | 568.0 | 14.381 | 0.69 | 0.08 |
| 2120 | 577.5 | 14.863 | 0.63 | 0.03 |
| 2160 | 597.2 | 14.690 | 0.65 | 0.02 |
| 2200 | 623.8 | 14.896 | 0.62 | 0.06 |
| 2240 | 649.0 | 14.763 | 0.56 | 0.10 |
| 2280 | 656.8 | 15.143 | 0.43 | 0.39 |
| 2320 | 704.6 | 15.438 | 0.32 | 0.54 |
| 2360 | 727.1 | 15.860 | 0.26 | 0.86 |
| 2400 | 750.0 | 16.189 | 0.05 | 1.25 |
| 2440 | 783.1 | 17.886 | 0.01 | 2.82 |
| 2480 | 798.5 | 18.750 | 0.00 | 3.54 |
| 2520 | 818.6 | 20.439 | 0.00 | 9.97 |
| 2560 | 844.8 | 21.230 | 0.00 | 12.01 |
| 2600 | 884.0 | 22.037 | 0.01 | 7.11 |

Read in the same way, the runs give:

| Run | Order lost (K) | Flows (K) |
| --- | --- | --- |
| 1 | 2280 | 2440 |
| 2 | 2240 | 2280 |
| 3 | 2400 | 2440 |

Over 3 independent heating runs the order was lost at 2307 ± 48 K. That error is the runs' scatter, and leaves out the potential's own. It is the standard error of the mean, or half the step between rows if that is larger.

### The crystal beside its own melt

A second copy of the box was melted, and cooled to 1640 K. That melt and the crystal were each followed there for 8 ps at zero pressure. The enthalpy is from the crystal at rest. Errors are from five blocks, and are doubled, since blocks so short are correlated.

|  | Enthalpy (meV/atom) | V (Å³/atom) |
| --- | --- | --- |
| Crystal | 443.3 ± 6.8 | 14.214 ± 0.050 |
| Melt | 573.8 ± 19.2 | 20.648 ± 0.157 |

So the difference in enthalpy at that temperature is 573.8 − 443.3 = 130 ± 20 meV per atom, and the volume changes by 20.648/14.214 − 1 = 45%. A melt that is thick at that temperature may not have had time to settle, which those errors leave out. This is not given as a heat of melting, since a separate melt at 2050 K boiled.

That separate melt had volumes of 37.29, 48.57, 54.42, 68.83, 75.49, 84.75, 92.10, 97.57, 101.57 and 117.14 Å³ per atom in successive tenths of its run.

A surface takes away the barrier to melting, so such a melt was stacked on a slab of the crystal 31.7 Å thick, cut across the c axis where that leaves the least dipole. That gave 624 atoms, 55.9 Å long, with two interfaces of 186 Å². Copies settled for 4 ps at each temperature and then ran for 40 ps at zero pressure. Melting takes up heat and freezing gives it out, so the enthalpy shows which side grows. The table has it in meV per atom, from the mean of each run's first three values.

| Time (ps) | 1300 K | 1460 K | 1620 K | 1790 K | 1950 K | 2110 K |
| --- | --- | --- | --- | --- | --- | --- |
| 1 | 5.1 | 4.0 | 10.5 | -7.1 | 10.0 | -12.2 |
| 3 | 5.0 | 3.2 | -11.1 | -3.8 | -7.6 | -0.7 |
| 5 | -10.1 | -7.2 | 0.7 | 10.8 | -2.4 | 12.9 |
| 7 | -1.5 | -11.1 | -3.0 | 12.7 | 8.5 | 14.4 |
| 9 | 0.9 | -11.6 | -4.0 | 10.8 | 18.6 | 23.3 |
| 11 | -5.0 | -20.9 | -1.8 | 5.1 | 10.1 | 23.4 |
| 13 | 1.1 | -11.9 | 5.7 | -4.4 | 9.0 | 41.7 |
| 15 | -4.7 | -7.0 | 2.2 | 6.0 | 7.4 | 46.2 |
| 17 | -3.4 | -12.9 | -4.2 | 7.0 | 1.2 | 55.0 |
| 19 | -1.9 | -9.8 | 7.2 | 6.0 | 3.5 | 32.0 |
| 21 | -4.7 | -5.2 | -1.1 | 16.8 | 17.7 | 34.9 |
| 23 | -1.7 | 1.6 | 2.8 | 3.8 | 17.4 | 40.6 |
| 25 | -12.4 | -2.3 | -4.1 | 4.9 | 11.6 | 61.1 |
| 27 | -10.4 | -15.8 | 0.6 | 8.1 | 22.7 | 52.1 |
| 29 | -6.8 | -11.8 | 4.9 | -3.2 | 14.7 | 46.9 |
| 31 | -11.6 | -4.2 | 3.7 | 1.8 | 17.9 | 50.3 |
| 33 | -8.6 | -9.4 | 5.3 | 12.7 | 38.8 | 55.2 |
| 35 | -9.3 | -8.6 | 3.6 | 4.3 | 24.0 | 59.8 |
| 37 | 0.7 | 1.2 | -13.8 | 1.9 | 29.8 | 57.0 |
| 39 | -6.5 | -4.1 | 2.8 | 9.0 | 28.5 | 61.4 |

The mean of the last three values, over the melt's excess enthalpy of 130 meV per atom, is the run's rise. It misses what melted sooner, so it can be small in a hot run whose slab has gone. Its error is from the scatter between successive values, taken 1.6 times since they are correlated. The table also gives the share of each element's atoms in the slab that ended within 1.5 Å of where they began, and the share of the melt's atoms within 0.7 Å of the crystal's lattice, carried on beyond its faces, at the start and at the end. A run melts if its rise is over 6% and over twice its error. If instead no element kept 30% of its places, its slab counts as gone, by melting while it settled, provided that a colder run melted. Otherwise it has only left its places, as sliding would do too. It grows if half the melt ends on the lattice, or if the enthalpy fell by 6% and the share on the lattice rose by 10 points, since a cold melt also gives out heat by relaxing.

| T (K) | Rise (%) | O kept (%) | Se kept (%) | Ta kept (%) | Melt on the lattice (%) | Verdict |
| --- | --- | --- | --- | --- | --- | --- |
| 1300 | -4 ± 4 | 88 | 90 | 98 | 6 to 7 | steady |
| 1460 | -3 ± 5 | 77 | 73 | 92 | 8 to 7 | steady |
| 1620 | -2 ± 7 | 74 | 79 | 92 | 6 to 6 | steady |
| 1790 | 4 ± 6 | 64 | 73 | 80 | 8 to 7 | steady |
| 1950 | 21 ± 7 | 13 | 12 | 27 | 6 to 6 | melts |
| 2110 | 45 ± 7 | 2 | 0 | 5 | 6 to 7 | melts |

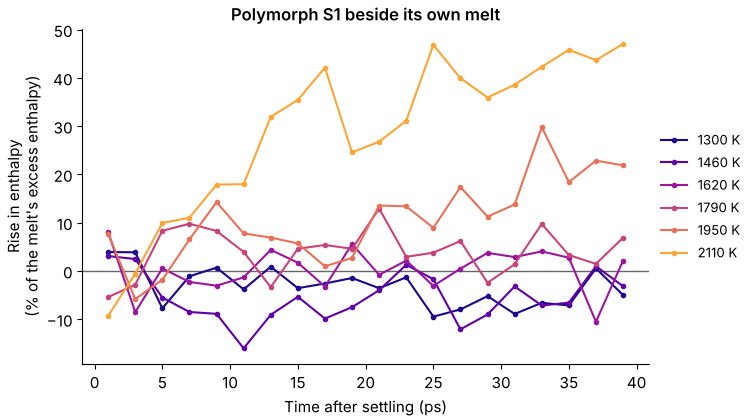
The enthalpy of a box of polymorph S1 and its melt against time, at 6 temperatures, from each run's start and as a share of the melt's excess enthalpy. A rising line is melting, and a falling one is growth or a relaxing melt. A level line is a slab that neither melts nor grows, or one that has already gone.

Beside its own melt it melted from 1950 K, and at 1790 K did not clearly melt in 40 ps. It was never seen to grow, so the melting point may be well below 1950 K, and below runs in which the slab stood. A complex crystal grows far more slowly than it melts, and a slab this thin can melt a little below the bulk. This is melting to a liquid of the same composition, and a real sample may first split into other compounds, which takes longer than any of these runs.

### Runs at fixed temperatures

Independent runs began from the crystal at rest. Each settled for 10 ps and was measured for 20 ps at zero pressure, and then ran for 20 ps in its mean cell with a weak thermostat, so that the vibrations are undisturbed. The temperatures were chosen from the runs above. The enthalpy is measured from the crystal at rest, and errors are from five blocks.

| T set (K) | T found (K) | Enthalpy (meV/atom) | V (Å³/atom) | a (Å) | b (Å) | c (Å) | α (°) | β (°) | γ (°) |
| --- | --- | --- | --- | --- | --- | --- | --- | --- | --- |
| 300 | 303 | 79.2 ± 0.8 | 13.710 ± 0.007 | 7.117 ± 0.004 | 7.126 ± 0.004 | 8.203 ± 0.001 | 74.46 ± 0.07 | 88.97 ± 0.12 | 63.59 ± 0.07 |
| 675 | 668 | 176.1 ± 0.9 | 13.823 ± 0.014 | 7.138 ± 0.005 | 7.171 ± 0.005 | 8.214 ± 0.009 | 74.32 ± 0.05 | 89.00 ± 0.16 | 63.44 ± 0.13 |
| 1050 | 1069 | 284.5 ± 5.0 | 13.965 ± 0.021 | 7.183 ± 0.004 | 7.228 ± 0.017 | 8.226 ± 0.011 | 74.21 ± 0.17 | 88.71 ± 0.14 | 62.87 ± 0.10 |
| 1425 | 1439 | 386.4 ± 3.1 | 14.093 ± 0.035 | 7.213 ± 0.012 | 7.233 ± 0.017 | 8.272 ± 0.017 | 74.21 ± 0.07 | 88.97 ± 0.58 | 62.82 ± 0.33 |
| 1800 | 1794 | 501.8 ± 7.9 | 14.491 ± 0.027 | 7.411 ± 0.025 | 7.474 ± 0.021 | 8.291 ± 0.027 | 73.32 ± 0.23 | 86.42 ± 0.26 | 59.47 ± 0.35 |

A run that is still changing shows a drift. These are successive tenths of each measured stretch, as the enthalpy in meV per atom and V in Å³ per atom.

| Tenth | 300 K | 675 K | 1050 K | 1425 K | 1800 K |
| --- | --- | --- | --- | --- | --- |
| 1 | 78.6, 13.756 | 182.2, 13.803 | 296.0, 13.959 | 383.8, 14.045 | 507.0, 14.465 |
| 2 | 82.3, 13.653 | 174.1, 13.818 | 296.4, 13.975 | 370.1, 14.005 | 460.1, 14.585 |
| 3 | 80.1, 13.697 | 171.8, 13.772 | 279.1, 13.931 | 393.1, 14.036 | 475.7, 14.370 |
| 4 | 78.8, 13.708 | 180.0, 13.838 | 295.1, 13.838 | 399.1, 14.058 | 503.5, 14.460 |
| 5 | 82.7, 13.743 | 174.4, 13.871 | 288.9, 13.999 | 390.6, 14.129 | 523.8, 14.739 |
| 6 | 77.3, 13.682 | 172.1, 13.884 | 265.1, 13.969 | 385.4, 13.937 | 506.7, 14.386 |
| 7 | 76.1, 13.710 | 181.1, 13.796 | 258.6, 13.985 | 384.2, 14.107 | 529.5, 14.517 |
| 8 | 75.9, 13.762 | 169.2, 13.836 | 279.7, 13.970 | 386.8, 14.246 | 520.5, 14.503 |
| 9 | 78.9, 13.721 | 178.2, 13.843 | 294.3, 14.016 | 375.9, 14.192 | 510.5, 14.490 |
| 10 | 81.4, 13.670 | 177.6, 13.766 | 291.4, 14.004 | 395.2, 14.172 | 480.2, 14.400 |

Straight lines were put through the runs at 300, 675, 1050 and 1425 K. They take the two coldest runs, and further ones for as long as the framework stands, no element diffuses and the relaxed frame stays within 3 meV per atom of the coldest's (below). A line's slope is Σ (T − T̄) y / Σ (T − T̄)², where T is the temperature found and Σ (T − T̄)² = 725655 K². With y = ln V, the volume's expansion is 17.675/725655 = 24 ± 2 × 10⁻⁶/K. The same for a, b and c gives 12 ± 1, 14 ± 3 and 7 ± 2 × 10⁻⁶/K. With y the enthalpy in meV, the heat capacity is 196230/725655 = 0.2704 meV/K per atom, or 3.14 ± 0.03 k. The errors are from the blocks' errors, or from the points' scatter about the line where that is larger. These are means over that range with classical nuclei, and a classical harmonic crystal has exactly 3 k.

### Whether it survives

The last frame of each run was relaxed at 0 K, cell and all. A crystal that only vibrated returns to its starting energy, one that gathered defects ends above it, and an end below it is a lower structure or distortion that this box can hold. The framework counts as standing if the order's mean over the atoms is over 0.2 and some element's is over 0.3.

| T (K) | O order | Se order | Ta order | Mean order | Relaxed energy (meV/atom) | Relaxed V (Å³/atom) | Atoms off their sites |
| --- | --- | --- | --- | --- | --- | --- | --- |
| 300 | 0.96 | 0.99 | 0.99 | 0.97 | 0.0 | 13.631 | 0 |
| 675 | 0.91 | 0.97 | 0.98 | 0.93 | 0.0 | 13.633 | 0 |
| 1050 | 0.86 | 0.95 | 0.96 | 0.88 | 0.0 | 13.631 | 0 |
| 1425 | 0.79 | 0.91 | 0.94 | 0.83 | 0.0 | 13.631 | 0 |
| 1800 | 0.69 | 0.85 | 0.89 | 0.74 | 7.5 | 13.612 | 6 O |

The framework stood for 50 ps at 300, 675, 1050, 1425 and 1800 K. Relaxed at 0 K, the last frame from 300, 675, 1050 and 1425 K returned to the starting structure. That from 1800 K ended 7.5 meV per atom above the starting structure, with 6 atoms more than 0.7 Å from any starting site of their element. O changed place at 1800 K without travelling far, whether by hops, by groups that turn or by a part that slid.

### Thermal motion

The atoms' paths were followed over the last 40 ps of each run.

The mean squared displacement of O, in Å²:

| Time (ps) | 300 K | 675 K | 1050 K | 1425 K | 1800 K |
| --- | --- | --- | --- | --- | --- |
| 0.05 | 0.047 | 0.101 | 0.164 | 0.219 | 0.282 |
| 0.10 | 0.074 | 0.159 | 0.262 | 0.351 | 0.477 |
| 0.15 | 0.085 | 0.187 | 0.313 | 0.426 | 0.616 |
| 0.25 | 0.084 | 0.198 | 0.338 | 0.461 | 0.719 |
| 0.45 | 0.067 | 0.177 | 0.319 | 0.456 | 0.769 |
| 0.75 | 0.069 | 0.173 | 0.310 | 0.429 | 0.754 |
| 1.35 | 0.074 | 0.193 | 0.336 | 0.454 | 0.823 |
| 2.30 | 0.074 | 0.200 | 0.333 | 0.450 | 0.856 |
| 4.00 | 0.072 | 0.214 | 0.341 | 0.457 | 0.897 |
| 6.00 | 0.071 | 0.225 | 0.345 | 0.464 | 0.914 |
| 8.00 | 0.075 | 0.226 | 0.348 | 0.447 | 0.929 |
| 10.00 | 0.072 | 0.234 | 0.340 | 0.449 | 0.952 |
| 12.00 | 0.076 | 0.239 | 0.331 | 0.448 | 1.021 |
| 14.00 | 0.071 | 0.250 | 0.325 | 0.475 | 1.053 |
| 16.00 | 0.076 | 0.229 | 0.336 | 0.433 | 1.025 |

The mean squared displacement of Se, in Å²:

| Time (ps) | 300 K | 675 K | 1050 K | 1425 K | 1800 K |
| --- | --- | --- | --- | --- | --- |
| 0.05 | 0.015 | 0.031 | 0.051 | 0.068 | 0.088 |
| 0.10 | 0.032 | 0.068 | 0.114 | 0.153 | 0.207 |
| 0.15 | 0.042 | 0.089 | 0.149 | 0.203 | 0.290 |
| 0.25 | 0.047 | 0.101 | 0.169 | 0.230 | 0.348 |
| 0.45 | 0.033 | 0.079 | 0.137 | 0.201 | 0.355 |
| 0.75 | 0.033 | 0.069 | 0.120 | 0.169 | 0.317 |
| 1.35 | 0.038 | 0.081 | 0.137 | 0.196 | 0.350 |
| 2.30 | 0.037 | 0.076 | 0.129 | 0.187 | 0.364 |
| 4.00 | 0.034 | 0.078 | 0.132 | 0.185 | 0.366 |
| 6.00 | 0.034 | 0.076 | 0.135 | 0.198 | 0.372 |
| 8.00 | 0.034 | 0.080 | 0.139 | 0.188 | 0.339 |
| 10.00 | 0.037 | 0.070 | 0.135 | 0.190 | 0.368 |
| 12.00 | 0.035 | 0.077 | 0.129 | 0.189 | 0.361 |
| 14.00 | 0.034 | 0.083 | 0.124 | 0.191 | 0.400 |
| 16.00 | 0.034 | 0.076 | 0.127 | 0.176 | 0.360 |

The mean squared displacement of Ta, in Å²:

| Time (ps) | 300 K | 675 K | 1050 K | 1425 K | 1800 K |
| --- | --- | --- | --- | --- | --- |
| 0.05 | 0.008 | 0.018 | 0.030 | 0.039 | 0.050 |
| 0.10 | 0.020 | 0.043 | 0.072 | 0.095 | 0.124 |
| 0.15 | 0.027 | 0.058 | 0.099 | 0.131 | 0.176 |
| 0.25 | 0.034 | 0.075 | 0.129 | 0.169 | 0.239 |
| 0.45 | 0.023 | 0.055 | 0.094 | 0.138 | 0.236 |
| 0.75 | 0.024 | 0.049 | 0.087 | 0.117 | 0.199 |
| 1.35 | 0.024 | 0.053 | 0.094 | 0.131 | 0.213 |
| 2.30 | 0.026 | 0.055 | 0.091 | 0.128 | 0.225 |
| 4.00 | 0.024 | 0.055 | 0.091 | 0.128 | 0.231 |
| 6.00 | 0.024 | 0.053 | 0.085 | 0.128 | 0.223 |
| 8.00 | 0.025 | 0.053 | 0.087 | 0.131 | 0.207 |
| 10.00 | 0.023 | 0.052 | 0.090 | 0.128 | 0.224 |
| 12.00 | 0.023 | 0.054 | 0.088 | 0.128 | 0.230 |
| 14.00 | 0.022 | 0.055 | 0.084 | 0.137 | 0.226 |
| 16.00 | 0.024 | 0.052 | 0.086 | 0.128 | 0.227 |

U is the variance of an atom's position along one direction, for the atoms that kept to one site, with their mean position over each picosecond within 1 Å of it, and B = 8π²U is the thermal factor that diffraction would measure. Their errors are from the scatter among copies of one site, and from how far the run was off its temperature, and are doubled, since the copies don't move independently. The counts and the furthest move compare an atom's mean position in the last picosecond with that in the first, so they leave out vibration and fast turning. D is a sixth of the slope of the mean squared displacement, between a tenth and four tenths of the run. It is resolved if it's over three times its error, from resampling the atoms, and ten atoms went beyond 2 Å, or if it's over twice its error and five went beyond 6 Å. The element then diffuses if two went beyond 6 Å, and otherwise D is an upper limit. Short of that, it changes place if any atom went beyond 2 Å, and strays if over a quarter of its atoms didn't keep to one site. Otherwise it vibrates, off its site if half its atoms ended over 0.5 Å from any.

| T (K) | Element | Atoms | Kept one site | Median from a site (Å) | U (Å²) | B (Å²) | Over 2 Å | Over 6 Å | Furthest (Å) | D (cm²/s) | Verdict |
| --- | --- | --- | --- | --- | --- | --- | --- | --- | --- | --- | --- |
| 300 | O | 152 | 150 | 0.03 | 0.0115 ± 0.0003 | 0.90 ± 0.02 | 0 | 0 | 1.2 | not resolved | vibrates |
| 300 | Se | 24 | 24 | 0.02 | 0.0058 ± 0.0002 | 0.46 ± 0.01 | 0 | 0 | 0.1 | not resolved | vibrates |
| 300 | Ta | 32 | 32 | 0.02 | 0.0039 ± 0.0001 | 0.31 ± 0.01 | 0 | 0 | 0.0 | not resolved | vibrates |
| 675 | O | 152 | 136 | 0.05 | 0.0206 ± 0.0005 | 1.62 ± 0.04 | 0 | 0 | 2.0 | not resolved | vibrates |
| 675 | Se | 24 | 24 | 0.04 | 0.0129 ± 0.0004 | 1.02 ± 0.03 | 0 | 0 | 0.2 | not resolved | vibrates |
| 675 | Ta | 32 | 32 | 0.02 | 0.0088 ± 0.0003 | 0.69 ± 0.02 | 0 | 0 | 0.1 | not resolved | vibrates |
| 1050 | O | 152 | 136 | 0.07 | 0.0352 ± 0.0013 | 2.78 ± 0.10 | 0 | 0 | 1.0 | not resolved | vibrates |
| 1050 | Se | 24 | 24 | 0.07 | 0.0219 ± 0.0009 | 1.73 ± 0.07 | 0 | 0 | 0.3 | not resolved | vibrates |
| 1050 | Ta | 32 | 32 | 0.04 | 0.0152 ± 0.0006 | 1.20 ± 0.05 | 0 | 0 | 0.2 | not resolved | vibrates |
| 1425 | O | 152 | 134 | 0.09 | 0.0491 ± 0.0011 | 3.87 ± 0.08 | 0 | 0 | 1.8 | not resolved | vibrates |
| 1425 | Se | 24 | 24 | 0.07 | 0.0316 ± 0.0012 | 2.50 ± 0.10 | 0 | 0 | 0.2 | not resolved | vibrates |
| 1425 | Ta | 32 | 32 | 0.04 | 0.0210 ± 0.0006 | 1.66 ± 0.04 | 0 | 0 | 0.2 | not resolved | vibrates |
| 1800 | O | 152 | 104 | 0.21 | 0.0758 ± 0.0012 | 5.98 ± 0.09 | 14 | 0 | 3.2 | at most 2.24e-7 ± 6.65e-8 | changes place |
| 1800 | Se | 24 | 21 | 0.20 | 0.0584 ± 0.0045 | 4.61 ± 0.36 | 0 | 0 | 0.6 | not resolved | vibrates |
| 1800 | Ta | 32 | 29 | 0.14 | 0.0351 ± 0.0011 | 2.77 ± 0.09 | 0 | 0 | 0.6 | not resolved | vibrates |

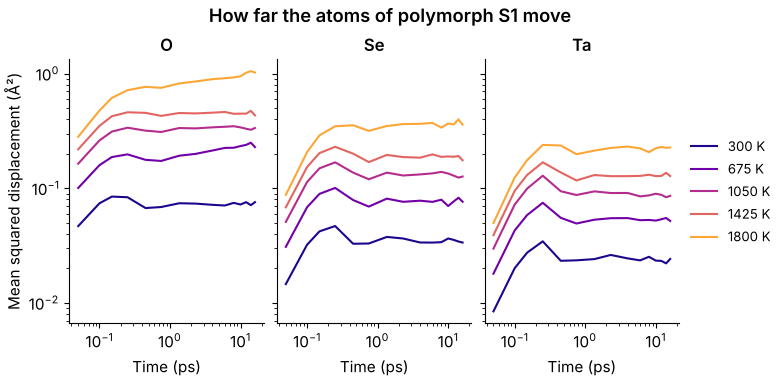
Each element's mean squared displacement against time in polymorph S1, with no defects put in. A level line is bounded motion, such as vibration or a group's turning, and one that keeps rising is hopping, diffusion or the sliding of layers or chains.

### Radial distributions

g(r) is the density of one element's atoms at a distance r from another's, over their mean density. It was gathered in the mean cell in steps of 0.05 Å, and is printed in steps of 0.1 Å from the first that isn't empty.

At 300 K:

| r (Å) | O–O | O–Se | O–Ta | Se–Se | Se–Ta | Ta–Ta |
| --- | --- | --- | --- | --- | --- | --- |
| 1.15 | 0.41 | 0 | 0 | 0 | 0 | 0 |
| 1.25 | 0.66 | 0 | 0 | 0 | 0 | 0 |
| 1.35 | 0 | 0 | 0 | 0 | 0 | 0 |
| 1.45 | 0 | 0 | 0 | 0 | 0 | 0 |
| 1.55 | 0 | 1.34 | 0 | 0 | 0 | 0 |
| 1.65 | 0 | 12.59 | 0 | 0 | 0 | 0 |
| 1.75 | 0 | 3.97 | 0.15 | 0 | 0 | 0 |
| 1.85 | 0 | 0.04 | 5.33 | 0 | 0 | 0 |
| 1.95 | 0 | 0 | 8.91 | 0 | 0 | 0 |
| 2.05 | 0 | 0 | 5.05 | 0 | 0 | 0 |
| 2.15 | 0 | 0 | 2.28 | 0 | 0 | 0 |
| 2.25 | 0 | 0 | 0.90 | 0 | 0 | 0 |
| 2.35 | 0.06 | 0 | 0.12 | 0 | 0 | 0 |
| 2.45 | 0.45 | 0 | 0.01 | 0 | 0 | 0 |
| 2.55 | 1.83 | 0.02 | 0 | 0 | 0 | 0 |
| 2.65 | 3.43 | 0.06 | 0 | 0 | 0 | 0 |
| 2.75 | 3.44 | 0.23 | 0 | 0 | 0 | 0 |
| 2.85 | 2.79 | 0.50 | 0 | 0 | 0 | 0 |
| 2.95 | 1.89 | 0.75 | 0 | 0 | 0 | 0 |
| 3.05 | 1.15 | 1.03 | 0.02 | 0 | 0 | 0 |
| 3.15 | 0.82 | 1.14 | 0.04 | 0 | 0.04 | 0 |
| 3.25 | 0.68 | 1.16 | 0.11 | 0 | 0.78 | 0 |
| 3.35 | 0.61 | 1.32 | 0.26 | 0 | 2.81 | 0 |
| 3.45 | 0.60 | 1.10 | 0.55 | 0 | 7.13 | 0.01 |
| 3.55 | 0.54 | 0.92 | 1.05 | 0 | 5.46 | 0.95 |
| 3.65 | 0.52 | 0.91 | 1.37 | 0.05 | 1.72 | 6.55 |
| 3.75 | 0.66 | 1.25 | 1.38 | 0.44 | 1.00 | 6.16 |
| 3.85 | 0.84 | 1.60 | 1.37 | 1.28 | 0.35 | 3.66 |
| 3.95 | 1.06 | 1.75 | 1.41 | 2.21 | 0.15 | 0.51 |
| 4.05 | 0.91 | 1.77 | 1.31 | 2.31 | 0.81 | 0.01 |
| 4.15 | 0.71 | 1.57 | 1.23 | 1.33 | 1.66 | 0 |
| 4.25 | 0.66 | 1.37 | 1.30 | 0.38 | 1.37 | 0 |
| 4.35 | 0.69 | 1.28 | 1.53 | 0.84 | 0.79 | 0 |
| 4.45 | 0.72 | 1.13 | 1.72 | 2.72 | 0.50 | 0 |
| 4.55 | 0.82 | 0.94 | 1.76 | 3.27 | 0.52 | 0 |
| 4.65 | 0.95 | 0.85 | 1.58 | 1.87 | 0.36 | 0 |
| 4.75 | 1.01 | 0.71 | 1.28 | 1.14 | 0.32 | 0.08 |
| 4.85 | 1.14 | 0.53 | 0.84 | 1.77 | 0.57 | 0.59 |
| 4.95 | 1.29 | 0.50 | 0.60 | 2.31 | 1.58 | 1.33 |
| 5.05 | 1.44 | 0.62 | 0.43 | 1.96 | 2.45 | 1.17 |
| 5.15 | 1.45 | 0.82 | 0.45 | 0.81 | 2.91 | 0.81 |
| 5.25 | 1.37 | 0.82 | 0.47 | 0.12 | 2.37 | 0.52 |
| 5.35 | 1.33 | 0.86 | 0.44 | 0.01 | 1.60 | 0.84 |
| 5.45 | 1.28 | 1.02 | 0.64 | 0 | 0.76 | 1.11 |
| 5.55 | 1.14 | 1.08 | 1.03 | 0 | 0.56 | 0.91 |
| 5.65 | 0.99 | 0.98 | 1.20 | 0 | 0.70 | 0.97 |
| 5.75 | 0.88 | 0.90 | 1.25 | 0 | 0.48 | 1.31 |
| 5.85 | 0.82 | 0.91 | 0.99 | 0 | 0.41 | 1.34 |
| 5.95 | 0.81 | 0.89 | 0.85 | 0 | 0.37 | 1.28 |

At 675 K:

| r (Å) | O–O | O–Se | O–Ta | Se–Se | Se–Ta | Ta–Ta |
| --- | --- | --- | --- | --- | --- | --- |
| 1.15 | 0.46 | 0 | 0 | 0 | 0 | 0 |
| 1.25 | 0.62 | 0 | 0 | 0 | 0 | 0 |
| 1.35 | 0 | 0 | 0 | 0 | 0 | 0 |
| 1.45 | 0 | 0 | 0 | 0 | 0 | 0 |
| 1.55 | 0 | 1.83 | 0 | 0 | 0 | 0 |
| 1.65 | 0 | 11.20 | 0 | 0 | 0 | 0 |
| 1.75 | 0 | 4.63 | 0.48 | 0 | 0 | 0 |
| 1.85 | 0 | 0.33 | 5.41 | 0 | 0 | 0 |
| 1.95 | 0 | 0.01 | 7.83 | 0 | 0 | 0 |
| 2.05 | 0 | 0 | 5.05 | 0 | 0 | 0 |
| 2.15 | 0 | 0 | 2.44 | 0 | 0 | 0 |
| 2.25 | 0.02 | 0 | 1.10 | 0 | 0 | 0 |
| 2.35 | 0.19 | 0 | 0.35 | 0 | 0 | 0 |
| 2.45 | 0.77 | 0.02 | 0.08 | 0 | 0 | 0 |
| 2.55 | 1.89 | 0.07 | 0.01 | 0 | 0 | 0 |
| 2.65 | 3.07 | 0.17 | 0 | 0 | 0 | 0 |
| 2.75 | 3.08 | 0.32 | 0 | 0 | 0 | 0 |
| 2.85 | 2.61 | 0.45 | 0.01 | 0 | 0 | 0 |
| 2.95 | 1.90 | 0.67 | 0.02 | 0 | 0 | 0 |
| 3.05 | 1.25 | 0.86 | 0.05 | 0 | 0.04 | 0 |
| 3.15 | 0.90 | 1.11 | 0.08 | 0 | 0.25 | 0 |
| 3.25 | 0.74 | 1.17 | 0.14 | 0 | 1.04 | 0 |
| 3.35 | 0.64 | 1.21 | 0.29 | 0 | 3.22 | 0 |
| 3.45 | 0.59 | 1.11 | 0.58 | 0 | 5.70 | 0.18 |
| 3.55 | 0.58 | 1.08 | 0.94 | 0.06 | 4.91 | 1.44 |
| 3.65 | 0.61 | 1.06 | 1.22 | 0.26 | 2.58 | 4.92 |
| 3.75 | 0.69 | 1.21 | 1.40 | 0.79 | 1.03 | 6.08 |
| 3.85 | 0.84 | 1.41 | 1.39 | 1.31 | 0.51 | 4.00 |
| 3.95 | 0.98 | 1.61 | 1.33 | 1.87 | 0.35 | 1.16 |
| 4.05 | 0.89 | 1.69 | 1.29 | 1.93 | 0.70 | 0.09 |
| 4.15 | 0.73 | 1.58 | 1.29 | 1.24 | 1.29 | 0.01 |
| 4.25 | 0.66 | 1.45 | 1.32 | 1.17 | 1.25 | 0 |
| 4.35 | 0.72 | 1.30 | 1.53 | 1.31 | 0.95 | 0 |
| 4.45 | 0.75 | 1.17 | 1.61 | 2.13 | 0.71 | 0 |
| 4.55 | 0.85 | 0.95 | 1.73 | 2.33 | 0.54 | 0 |
| 4.65 | 0.92 | 0.83 | 1.57 | 1.89 | 0.42 | 0.04 |
| 4.75 | 1.05 | 0.72 | 1.24 | 1.52 | 0.45 | 0.20 |
| 4.85 | 1.15 | 0.63 | 0.94 | 1.54 | 0.86 | 0.68 |
| 4.95 | 1.25 | 0.59 | 0.68 | 1.91 | 1.55 | 1.06 |
| 5.05 | 1.34 | 0.64 | 0.50 | 1.77 | 2.18 | 1.06 |
| 5.15 | 1.40 | 0.77 | 0.46 | 1.06 | 2.46 | 0.75 |
| 5.25 | 1.36 | 0.85 | 0.45 | 0.51 | 2.09 | 0.64 |
| 5.35 | 1.31 | 0.95 | 0.49 | 0.23 | 1.67 | 0.82 |
| 5.45 | 1.25 | 1.00 | 0.69 | 0.09 | 1.10 | 1.04 |
| 5.55 | 1.15 | 1.04 | 0.94 | 0.02 | 0.78 | 1.00 |
| 5.65 | 1.04 | 0.90 | 1.10 | 0 | 0.62 | 1.07 |
| 5.75 | 0.94 | 0.89 | 1.13 | 0 | 0.54 | 1.11 |
| 5.85 | 0.86 | 0.88 | 1.05 | 0 | 0.44 | 1.32 |
| 5.95 | 0.81 | 0.86 | 0.95 | 0 | 0.41 | 1.25 |

At 1050 K:

| r (Å) | O–O | O–Se | O–Ta | Se–Se | Se–Ta | Ta–Ta |
| --- | --- | --- | --- | --- | --- | --- |
| 1.15 | 0.44 | 0 | 0 | 0 | 0 | 0 |
| 1.25 | 0.66 | 0 | 0 | 0 | 0 | 0 |
| 1.35 | 0 | 0 | 0 | 0 | 0 | 0 |
| 1.45 | 0 | 0.02 | 0 | 0 | 0 | 0 |
| 1.55 | 0 | 2.38 | 0 | 0 | 0 | 0 |
| 1.65 | 0 | 9.85 | 0.02 | 0 | 0 | 0 |
| 1.75 | 0 | 4.97 | 0.94 | 0 | 0 | 0 |
| 1.85 | 0 | 0.78 | 5.17 | 0 | 0 | 0 |
| 1.95 | 0 | 0.05 | 7.29 | 0 | 0 | 0 |
| 2.05 | 0 | 0.01 | 4.90 | 0 | 0 | 0 |
| 2.15 | 0.01 | 0 | 2.42 | 0 | 0 | 0 |
| 2.25 | 0.07 | 0 | 1.26 | 0 | 0 | 0 |
| 2.35 | 0.34 | 0.02 | 0.49 | 0 | 0 | 0 |
| 2.45 | 0.97 | 0.07 | 0.19 | 0 | 0 | 0 |
| 2.55 | 1.94 | 0.13 | 0.08 | 0 | 0 | 0 |
| 2.65 | 2.71 | 0.21 | 0.05 | 0 | 0 | 0 |
| 2.75 | 2.83 | 0.32 | 0.01 | 0 | 0 | 0 |
| 2.85 | 2.38 | 0.45 | 0.03 | 0 | 0 | 0 |
| 2.95 | 1.86 | 0.68 | 0.03 | 0 | 0.01 | 0 |
| 3.05 | 1.38 | 0.80 | 0.06 | 0 | 0.13 | 0 |
| 3.15 | 1.01 | 1.03 | 0.11 | 0 | 0.47 | 0 |
| 3.25 | 0.80 | 1.04 | 0.19 | 0.01 | 1.27 | 0 |
| 3.35 | 0.71 | 1.22 | 0.35 | 0 | 2.91 | 0.02 |
| 3.45 | 0.63 | 1.12 | 0.54 | 0.05 | 4.72 | 0.32 |
| 3.55 | 0.62 | 1.07 | 0.83 | 0.19 | 4.66 | 1.42 |
| 3.65 | 0.63 | 1.11 | 1.13 | 0.41 | 2.91 | 4.37 |
| 3.75 | 0.72 | 1.26 | 1.22 | 0.67 | 1.37 | 5.59 |
| 3.85 | 0.84 | 1.35 | 1.26 | 1.04 | 0.83 | 4.17 |
| 3.95 | 0.92 | 1.57 | 1.37 | 1.50 | 0.47 | 1.71 |
| 4.05 | 0.82 | 1.60 | 1.35 | 1.52 | 0.76 | 0.28 |
| 4.15 | 0.79 | 1.58 | 1.38 | 1.63 | 1.07 | 0.04 |
| 4.25 | 0.72 | 1.49 | 1.47 | 1.43 | 1.09 | 0.01 |
| 4.35 | 0.72 | 1.32 | 1.52 | 1.61 | 0.95 | 0 |
| 4.45 | 0.78 | 1.14 | 1.59 | 2.04 | 0.79 | 0 |
| 4.55 | 0.84 | 0.97 | 1.63 | 2.09 | 0.56 | 0.01 |
| 4.65 | 0.94 | 0.83 | 1.49 | 2.05 | 0.52 | 0.14 |
| 4.75 | 1.04 | 0.72 | 1.25 | 1.69 | 0.76 | 0.23 |
| 4.85 | 1.14 | 0.68 | 1.03 | 1.56 | 0.95 | 0.59 |
| 4.95 | 1.24 | 0.67 | 0.74 | 1.53 | 1.42 | 0.81 |
| 5.05 | 1.30 | 0.71 | 0.57 | 1.49 | 1.86 | 0.91 |
| 5.15 | 1.31 | 0.77 | 0.46 | 0.95 | 2.17 | 0.86 |
| 5.25 | 1.31 | 0.86 | 0.47 | 0.76 | 2.04 | 0.71 |
| 5.35 | 1.31 | 0.94 | 0.55 | 0.42 | 1.70 | 0.84 |
| 5.45 | 1.22 | 0.94 | 0.73 | 0.24 | 1.26 | 0.86 |
| 5.55 | 1.15 | 0.93 | 0.89 | 0.08 | 0.93 | 1.08 |
| 5.65 | 1.06 | 0.90 | 1.04 | 0.04 | 0.76 | 1.12 |
| 5.75 | 0.97 | 0.92 | 1.05 | 0 | 0.58 | 1.25 |
| 5.85 | 0.92 | 0.91 | 1.03 | 0.01 | 0.50 | 1.20 |
| 5.95 | 0.87 | 0.92 | 1.02 | 0 | 0.42 | 1.39 |

At 1425 K:

| r (Å) | O–O | O–Se | O–Ta | Se–Se | Se–Ta | Ta–Ta |
| --- | --- | --- | --- | --- | --- | --- |
| 1.15 | 0.40 | 0 | 0 | 0 | 0 | 0 |
| 1.25 | 0.63 | 0 | 0 | 0 | 0 | 0 |
| 1.35 | 0.06 | 0 | 0 | 0 | 0 | 0 |
| 1.45 | 0 | 0.05 | 0 | 0 | 0 | 0 |
| 1.55 | 0 | 2.66 | 0 | 0 | 0 | 0 |
| 1.65 | 0 | 8.79 | 0.06 | 0 | 0 | 0 |
| 1.75 | 0 | 5.36 | 1.16 | 0 | 0 | 0 |
| 1.85 | 0 | 1.08 | 5.31 | 0 | 0 | 0 |
| 1.95 | 0 | 0.15 | 6.68 | 0 | 0 | 0 |
| 2.05 | 0 | 0.02 | 4.77 | 0 | 0 | 0 |
| 2.15 | 0.02 | 0.01 | 2.51 | 0 | 0 | 0 |
| 2.25 | 0.13 | 0.01 | 1.27 | 0 | 0 | 0 |
| 2.35 | 0.46 | 0.03 | 0.59 | 0 | 0 | 0 |
| 2.45 | 1.08 | 0.09 | 0.27 | 0 | 0 | 0 |
| 2.55 | 1.90 | 0.16 | 0.13 | 0 | 0 | 0 |
| 2.65 | 2.50 | 0.24 | 0.09 | 0 | 0 | 0 |
| 2.75 | 2.66 | 0.32 | 0.04 | 0 | 0 | 0 |
| 2.85 | 2.27 | 0.43 | 0.03 | 0 | 0.01 | 0 |
| 2.95 | 1.82 | 0.64 | 0.05 | 0 | 0.03 | 0 |
| 3.05 | 1.44 | 0.81 | 0.08 | 0 | 0.14 | 0 |
| 3.15 | 1.07 | 0.92 | 0.17 | 0 | 0.57 | 0 |
| 3.25 | 0.83 | 1.10 | 0.24 | 0 | 1.29 | 0.01 |
| 3.35 | 0.73 | 1.18 | 0.37 | 0.01 | 2.78 | 0.08 |
| 3.45 | 0.65 | 1.15 | 0.57 | 0.11 | 4.28 | 0.39 |
| 3.55 | 0.63 | 1.07 | 0.81 | 0.34 | 4.38 | 1.69 |
| 3.65 | 0.68 | 1.13 | 1.00 | 0.52 | 2.99 | 4.12 |
| 3.75 | 0.75 | 1.21 | 1.13 | 0.94 | 1.68 | 4.96 |
| 3.85 | 0.82 | 1.39 | 1.27 | 1.00 | 0.82 | 4.10 |
| 3.95 | 0.90 | 1.48 | 1.37 | 1.30 | 0.72 | 1.88 |
| 4.05 | 0.83 | 1.54 | 1.36 | 1.45 | 0.81 | 0.70 |
| 4.15 | 0.79 | 1.57 | 1.40 | 1.35 | 0.99 | 0.08 |
| 4.25 | 0.73 | 1.43 | 1.41 | 1.47 | 0.96 | 0.03 |
| 4.35 | 0.74 | 1.38 | 1.53 | 1.81 | 0.94 | 0 |
| 4.45 | 0.79 | 1.20 | 1.57 | 2.05 | 0.73 | 0 |
| 4.55 | 0.85 | 1.01 | 1.54 | 1.99 | 0.73 | 0.03 |
| 4.65 | 0.95 | 0.83 | 1.46 | 1.57 | 0.74 | 0.10 |
| 4.75 | 1.04 | 0.77 | 1.24 | 1.67 | 0.94 | 0.33 |
| 4.85 | 1.14 | 0.67 | 1.04 | 1.53 | 1.01 | 0.48 |
| 4.95 | 1.21 | 0.68 | 0.81 | 1.38 | 1.37 | 0.71 |
| 5.05 | 1.24 | 0.73 | 0.64 | 1.39 | 1.67 | 0.94 |
| 5.15 | 1.28 | 0.78 | 0.53 | 1.11 | 2.08 | 0.90 |
| 5.25 | 1.31 | 0.84 | 0.52 | 0.89 | 1.80 | 0.81 |
| 5.35 | 1.25 | 0.95 | 0.56 | 0.59 | 1.65 | 0.78 |
| 5.45 | 1.21 | 0.92 | 0.70 | 0.30 | 1.29 | 0.91 |
| 5.55 | 1.14 | 0.97 | 0.85 | 0.20 | 1.05 | 0.93 |
| 5.65 | 1.08 | 0.89 | 1.00 | 0.10 | 0.82 | 1.08 |
| 5.75 | 1.00 | 0.91 | 1.02 | 0.04 | 0.62 | 1.07 |
| 5.85 | 0.95 | 0.91 | 1.01 | 0.03 | 0.49 | 1.30 |
| 5.95 | 0.88 | 0.95 | 1.02 | 0.01 | 0.46 | 1.26 |

At 1800 K:

| r (Å) | O–O | O–Se | O–Ta | Se–Se | Se–Ta | Ta–Ta |
| --- | --- | --- | --- | --- | --- | --- |
| 1.15 | 0.37 | 0 | 0 | 0 | 0 | 0 |
| 1.25 | 0.66 | 0 | 0 | 0 | 0 | 0 |
| 1.35 | 0.09 | 0 | 0 | 0 | 0 | 0 |
| 1.45 | 0 | 0.07 | 0 | 0 | 0 | 0 |
| 1.55 | 0 | 2.96 | 0 | 0 | 0 | 0 |
| 1.65 | 0 | 8.08 | 0.08 | 0 | 0 | 0 |
| 1.75 | 0 | 5.32 | 1.67 | 0 | 0 | 0 |
| 1.85 | 0 | 1.59 | 5.45 | 0 | 0 | 0 |
| 1.95 | 0 | 0.36 | 6.14 | 0 | 0 | 0 |
| 2.05 | 0.01 | 0.05 | 4.41 | 0 | 0 | 0 |
| 2.15 | 0.04 | 0.01 | 2.49 | 0 | 0 | 0 |
| 2.25 | 0.20 | 0.02 | 1.28 | 0 | 0 | 0 |
| 2.35 | 0.54 | 0.03 | 0.61 | 0 | 0 | 0 |
| 2.45 | 1.06 | 0.09 | 0.30 | 0 | 0 | 0 |
| 2.55 | 1.81 | 0.18 | 0.16 | 0 | 0 | 0 |
| 2.65 | 2.28 | 0.28 | 0.12 | 0 | 0 | 0 |
| 2.75 | 2.32 | 0.32 | 0.09 | 0 | 0 | 0 |
| 2.85 | 2.15 | 0.41 | 0.09 | 0 | 0.02 | 0 |
| 2.95 | 1.87 | 0.53 | 0.12 | 0 | 0.05 | 0 |
| 3.05 | 1.47 | 0.61 | 0.15 | 0 | 0.18 | 0 |
| 3.15 | 1.19 | 0.77 | 0.22 | 0.02 | 0.47 | 0 |
| 3.25 | 0.93 | 0.89 | 0.29 | 0.02 | 1.34 | 0.04 |
| 3.35 | 0.81 | 0.99 | 0.38 | 0.06 | 2.33 | 0.16 |
| 3.45 | 0.75 | 1.13 | 0.54 | 0.08 | 3.61 | 0.69 |
| 3.55 | 0.72 | 1.19 | 0.75 | 0.24 | 4.00 | 1.65 |
| 3.65 | 0.71 | 1.23 | 0.88 | 0.49 | 2.86 | 3.40 |
| 3.75 | 0.77 | 1.27 | 1.11 | 0.60 | 1.78 | 4.72 |
| 3.85 | 0.83 | 1.42 | 1.21 | 1.02 | 1.13 | 4.01 |
| 3.95 | 0.86 | 1.51 | 1.35 | 1.24 | 0.92 | 2.38 |
| 4.05 | 0.83 | 1.64 | 1.38 | 1.37 | 0.78 | 0.94 |
| 4.15 | 0.76 | 1.61 | 1.46 | 1.52 | 0.93 | 0.26 |
| 4.25 | 0.74 | 1.47 | 1.51 | 2.04 | 1.00 | 0.08 |
| 4.35 | 0.75 | 1.41 | 1.52 | 1.88 | 1.08 | 0.02 |
| 4.45 | 0.78 | 1.21 | 1.55 | 1.77 | 1.01 | 0.02 |
| 4.55 | 0.85 | 1.07 | 1.47 | 1.84 | 1.04 | 0.03 |
| 4.65 | 0.93 | 0.90 | 1.43 | 1.72 | 1.09 | 0.13 |
| 4.75 | 1.00 | 0.77 | 1.24 | 1.72 | 1.21 | 0.25 |
| 4.85 | 1.08 | 0.67 | 1.02 | 1.53 | 1.25 | 0.38 |
| 4.95 | 1.18 | 0.67 | 0.87 | 1.45 | 1.40 | 0.54 |
| 5.05 | 1.23 | 0.70 | 0.72 | 1.24 | 1.46 | 0.71 |
| 5.15 | 1.24 | 0.75 | 0.61 | 0.90 | 1.69 | 0.80 |
| 5.25 | 1.26 | 0.77 | 0.59 | 0.80 | 1.48 | 0.75 |
| 5.35 | 1.26 | 0.87 | 0.61 | 0.61 | 1.54 | 0.80 |
| 5.45 | 1.22 | 0.89 | 0.68 | 0.41 | 1.28 | 0.85 |
| 5.55 | 1.16 | 0.91 | 0.79 | 0.40 | 1.21 | 0.93 |
| 5.65 | 1.12 | 0.92 | 0.88 | 0.30 | 0.94 | 1.02 |
| 5.75 | 1.04 | 0.95 | 0.94 | 0.11 | 0.83 | 1.18 |
| 5.85 | 0.99 | 0.96 | 0.95 | 0.11 | 0.66 | 1.34 |
| 5.95 | 0.94 | 1.01 | 1.01 | 0.09 | 0.61 | 1.30 |

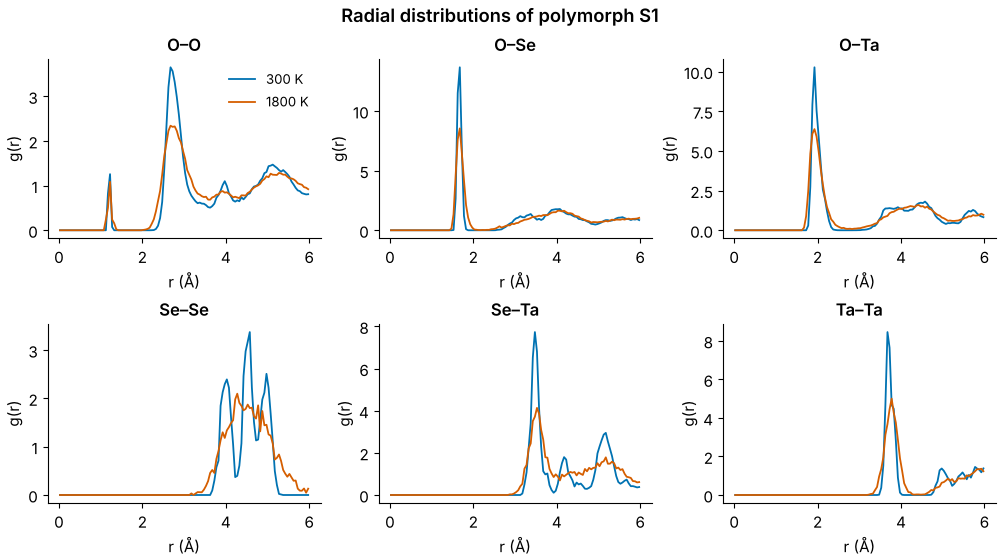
The radial distribution of each pair of elements in polymorph S1, at 300 and 1800 K.

The number of neighbours is the integral of 4πr²ρ g(r) out to the minimum after the first peak, on the finer steps. A peak under 0.8 doesn't count, and a pair is left out unless g(r), smoothed, then falls to under 1 and under 0.6 of the peak within the range gathered.

| T (K) | Pair | Peak (Å) | Height | Minimum (Å) | Of the second round the first | Of the first round the second |
| --- | --- | --- | --- | --- | --- | --- |
| 300 | O–O | 2.68 | 3.7 | 3.65 | 10.44 | 10.44 |
| 675 | O–O | 2.68 | 3.2 | 3.55 | 9.87 | 9.87 |
| 1050 | O–O | 2.73 | 2.8 | 3.60 | 10.04 | 10.04 |
| 1425 | O–O | 2.73 | 2.7 | 3.55 | 9.67 | 9.67 |
| 1800 | O–O | 2.68 | 2.3 | 3.65 | 10.03 | 10.03 |
| 300 | O–Se | 1.68 | 13.7 | 2.00 | 0.53 | 3.33 |
| 675 | O–Se | 1.68 | 11.6 | 2.10 | 0.53 | 3.33 |
| 1050 | O–Se | 1.68 | 10.3 | 2.20 | 0.53 | 3.33 |
| 1425 | O–Se | 1.68 | 9.0 | 2.20 | 0.53 | 3.33 |
| 1800 | O–Se | 1.68 | 8.5 | 2.20 | 0.53 | 3.34 |
| 300 | O–Ta | 1.93 | 10.3 | 2.65 | 1.26 | 6.00 |
| 675 | O–Ta | 1.93 | 8.3 | 2.70 | 1.26 | 6.00 |
| 1050 | O–Ta | 1.93 | 7.8 | 2.80 | 1.26 | 6.00 |
| 1425 | O–Ta | 1.93 | 6.9 | 2.85 | 1.26 | 6.00 |
| 1800 | O–Ta | 1.93 | 6.4 | 2.85 | 1.23 | 5.83 |
| 300 | Se–Se | 4.03 | 2.4 | 4.30 | 1.35 | 1.35 |
| 1050 | Se–Se | 4.53 | 2.2 | 5.85 | 5.33 | 5.33 |
| 1800 | Se–Se | 4.28 | 2.1 | 5.85 | 5.30 | 5.30 |
| 300 | Se–Ta | 3.48 | 7.7 | 3.95 | 3.34 | 2.50 |
| 675 | Se–Ta | 3.48 | 6.3 | 3.95 | 3.34 | 2.51 |
| 1050 | Se–Ta | 3.48 | 5.0 | 4.00 | 3.39 | 2.54 |
| 1425 | Se–Ta | 3.48 | 4.6 | 4.60 | 4.66 | 3.50 |
| 1800 | Se–Ta | 3.53 | 4.1 | 4.10 | 3.30 | 2.48 |
| 300 | Ta–Ta | 3.68 | 8.5 | 4.20 | 3.50 | 3.50 |
| 675 | Ta–Ta | 3.73 | 6.7 | 4.30 | 3.50 | 3.50 |
| 1050 | Ta–Ta | 3.78 | 5.6 | 4.40 | 3.50 | 3.50 |
| 1425 | Ta–Ta | 3.73 | 5.0 | 4.45 | 3.50 | 3.50 |
| 1800 | Ta–Ta | 3.78 | 5.0 | 4.45 | 3.49 | 3.49 |

### Vibrational spectra

Each element's spectrum is the power of the Fourier transform of its velocities, in overlapping windows of 4 ps, with the frequencies corrected for the time step. For comparison the 624 harmonic modes of the same box were found at 0 K by finite displacements, up to 47.3 THz, and none is imaginary beyond 0.3i THz. The difference between the two is from expansion and anharmonic motion.

The spectrum of O in 1/THz, smoothed by a Gaussian of σ = 0.60 THz, up to 53.5 THz and without the empty rows:

| THz | Harmonic | 300 K | 675 K | 1050 K | 1425 K | 1800 K |
| --- | --- | --- | --- | --- | --- | --- |
| 0.50 | 0.003 | 0.003 | 0.004 | 0.005 | 0.006 | 0.009 |
| 1.50 | 0.017 | 0.017 | 0.020 | 0.021 | 0.021 | 0.028 |
| 2.50 | 0.034 | 0.035 | 0.036 | 0.037 | 0.037 | 0.044 |
| 3.50 | 0.045 | 0.050 | 0.047 | 0.049 | 0.051 | 0.052 |
| 4.50 | 0.059 | 0.060 | 0.057 | 0.057 | 0.057 | 0.054 |
| 5.50 | 0.060 | 0.060 | 0.058 | 0.058 | 0.054 | 0.053 |
| 6.50 | 0.056 | 0.057 | 0.054 | 0.057 | 0.051 | 0.051 |
| 7.50 | 0.049 | 0.053 | 0.051 | 0.055 | 0.052 | 0.052 |
| 8.50 | 0.053 | 0.054 | 0.055 | 0.058 | 0.057 | 0.060 |
| 9.50 | 0.063 | 0.064 | 0.063 | 0.065 | 0.065 | 0.066 |
| 10.50 | 0.060 | 0.061 | 0.062 | 0.059 | 0.063 | 0.061 |
| 11.50 | 0.048 | 0.051 | 0.052 | 0.051 | 0.054 | 0.055 |
| 12.50 | 0.045 | 0.045 | 0.047 | 0.048 | 0.049 | 0.049 |
| 13.50 | 0.043 | 0.042 | 0.044 | 0.045 | 0.041 | 0.039 |
| 14.50 | 0.046 | 0.042 | 0.041 | 0.038 | 0.035 | 0.028 |
| 15.50 | 0.028 | 0.024 | 0.024 | 0.022 | 0.022 | 0.020 |
| 16.50 | 0.007 | 0.010 | 0.014 | 0.016 | 0.017 | 0.017 |
| 17.50 | 0.018 | 0.016 | 0.017 | 0.018 | 0.018 | 0.018 |
| 18.50 | 0.024 | 0.020 | 0.018 | 0.018 | 0.018 | 0.018 |
| 19.50 | 0.011 | 0.014 | 0.015 | 0.016 | 0.017 | 0.018 |
| 20.50 | 0.011 | 0.013 | 0.015 | 0.016 | 0.016 | 0.017 |
| 21.50 | 0.017 | 0.017 | 0.017 | 0.015 | 0.015 | 0.016 |
| 22.50 | 0.020 | 0.015 | 0.013 | 0.012 | 0.014 | 0.015 |
| 23.50 | 0.006 | 0.008 | 0.010 | 0.013 | 0.015 | 0.015 |
| 24.50 | 0.011 | 0.013 | 0.014 | 0.016 | 0.017 | 0.016 |
| 25.50 | 0.018 | 0.018 | 0.021 | 0.021 | 0.021 | 0.019 |
| 26.50 | 0.026 | 0.025 | 0.026 | 0.024 | 0.023 | 0.021 |
| 27.50 | 0.027 | 0.026 | 0.023 | 0.022 | 0.021 | 0.020 |
| 28.50 | 0.021 | 0.020 | 0.019 | 0.021 | 0.019 | 0.017 |
| 29.50 | 0.025 | 0.022 | 0.019 | 0.016 | 0.014 | 0.012 |
| 30.50 | 0.023 | 0.016 | 0.012 | 0.008 | 0.007 | 0.007 |
| 31.50 | 0.005 | 0.005 | 0.004 | 0.004 | 0.004 | 0.004 |
| 32.50 | 0.000 | 0.001 | 0.002 | 0.002 | 0.002 | 0.002 |
| 33.50 | 0.000 | 0.001 | 0.001 | 0.001 | 0.002 | 0.002 |
| 34.50 | 0.000 | 0.000 | 0.001 | 0.001 | 0.001 | 0.001 |
| 35.50 | 0.000 | 0.000 | 0.000 | 0.001 | 0.001 | 0.001 |
| 36.50 | 0.000 | 0.000 | 0.000 | 0.001 | 0.001 | 0.001 |
| 37.50 | 0.000 | 0.000 | 0.000 | 0.000 | 0.001 | 0.001 |
| 38.50 | 0.000 | 0.000 | 0.000 | 0.000 | 0.001 | 0.001 |
| 39.50 | 0.000 | 0.000 | 0.000 | 0.000 | 0.001 | 0.001 |
| 40.50 | 0.000 | 0.000 | 0.000 | 0.000 | 0.001 | 0.001 |
| 41.50 | 0.000 | 0.000 | 0.000 | 0.000 | 0.001 | 0.001 |
| 42.50 | 0.000 | 0.000 | 0.000 | 0.000 | 0.001 | 0.001 |
| 43.50 | 0.000 | 0.000 | 0.001 | 0.001 | 0.001 | 0.002 |
| 44.50 | 0.000 | 0.000 | 0.001 | 0.001 | 0.003 | 0.003 |
| 45.50 | 0.000 | 0.001 | 0.001 | 0.001 | 0.005 | 0.004 |
| 46.50 | 0.005 | 0.008 | 0.007 | 0.003 | 0.004 | 0.003 |
| 47.50 | 0.011 | 0.009 | 0.006 | 0.003 | 0.002 | 0.002 |
| 48.50 | 0.002 | 0.001 | 0.001 | 0.001 | 0.001 | 0.001 |
| 49.50 | 0.000 | 0.000 | 0.000 | 0.000 | 0.001 | 0.001 |
| 50.50 | 0.000 | 0.000 | 0.000 | 0.000 | 0.001 | 0.000 |

The spectrum of Se in 1/THz, smoothed by a Gaussian of σ = 0.60 THz, up to 53.5 THz and without the empty rows:

| THz | Harmonic | 300 K | 675 K | 1050 K | 1425 K | 1800 K |
| --- | --- | --- | --- | --- | --- | --- |
| 0.50 | 0.014 | 0.010 | 0.013 | 0.012 | 0.014 | 0.023 |
| 1.50 | 0.066 | 0.060 | 0.065 | 0.065 | 0.065 | 0.078 |
| 2.50 | 0.101 | 0.093 | 0.098 | 0.099 | 0.104 | 0.117 |
| 3.50 | 0.099 | 0.107 | 0.104 | 0.112 | 0.119 | 0.122 |
| 4.50 | 0.100 | 0.107 | 0.107 | 0.108 | 0.111 | 0.096 |
| 5.50 | 0.087 | 0.091 | 0.091 | 0.088 | 0.087 | 0.076 |
| 6.50 | 0.069 | 0.073 | 0.069 | 0.070 | 0.066 | 0.059 |
| 7.50 | 0.055 | 0.061 | 0.055 | 0.058 | 0.054 | 0.047 |
| 8.50 | 0.049 | 0.053 | 0.049 | 0.047 | 0.046 | 0.039 |
| 9.50 | 0.051 | 0.048 | 0.043 | 0.041 | 0.038 | 0.036 |
| 10.50 | 0.027 | 0.027 | 0.027 | 0.027 | 0.028 | 0.032 |
| 11.50 | 0.015 | 0.018 | 0.020 | 0.023 | 0.026 | 0.034 |
| 12.50 | 0.019 | 0.022 | 0.026 | 0.029 | 0.030 | 0.038 |
| 13.50 | 0.032 | 0.033 | 0.036 | 0.036 | 0.032 | 0.031 |
| 14.50 | 0.048 | 0.040 | 0.037 | 0.031 | 0.026 | 0.019 |
| 15.50 | 0.024 | 0.019 | 0.017 | 0.014 | 0.013 | 0.011 |
| 16.50 | 0.002 | 0.004 | 0.006 | 0.007 | 0.008 | 0.008 |
| 17.50 | 0.001 | 0.003 | 0.004 | 0.006 | 0.007 | 0.008 |
| 18.50 | 0.002 | 0.003 | 0.005 | 0.006 | 0.007 | 0.009 |
| 19.50 | 0.004 | 0.005 | 0.007 | 0.008 | 0.009 | 0.010 |
| 20.50 | 0.007 | 0.008 | 0.010 | 0.011 | 0.011 | 0.010 |
| 21.50 | 0.014 | 0.014 | 0.014 | 0.011 | 0.010 | 0.010 |
| 22.50 | 0.018 | 0.012 | 0.010 | 0.009 | 0.010 | 0.009 |
| 23.50 | 0.005 | 0.006 | 0.007 | 0.009 | 0.010 | 0.010 |
| 24.50 | 0.008 | 0.009 | 0.011 | 0.012 | 0.012 | 0.009 |
| 25.50 | 0.015 | 0.015 | 0.016 | 0.014 | 0.012 | 0.009 |
| 26.50 | 0.018 | 0.015 | 0.015 | 0.012 | 0.011 | 0.010 |
| 27.50 | 0.012 | 0.010 | 0.010 | 0.010 | 0.010 | 0.010 |
| 28.50 | 0.008 | 0.008 | 0.009 | 0.010 | 0.009 | 0.010 |
| 29.50 | 0.011 | 0.010 | 0.009 | 0.007 | 0.006 | 0.006 |
| 30.50 | 0.012 | 0.009 | 0.006 | 0.003 | 0.003 | 0.003 |
| 31.50 | 0.004 | 0.002 | 0.002 | 0.001 | 0.001 | 0.001 |
| 32.50 | 0.000 | 0.000 | 0.001 | 0.001 | 0.001 | 0.001 |
| 33.50 | 0.000 | 0.000 | 0.000 | 0.000 | 0.001 | 0.001 |

The spectrum of Ta in 1/THz, smoothed by a Gaussian of σ = 0.60 THz, up to 53.5 THz and without the empty rows:

| THz | Harmonic | 300 K | 675 K | 1050 K | 1425 K | 1800 K |
| --- | --- | --- | --- | --- | --- | --- |
| 0.50 | 0.029 | 0.022 | 0.023 | 0.023 | 0.027 | 0.038 |
| 1.50 | 0.115 | 0.117 | 0.117 | 0.124 | 0.118 | 0.124 |
| 2.50 | 0.137 | 0.134 | 0.141 | 0.151 | 0.145 | 0.144 |
| 3.50 | 0.121 | 0.132 | 0.124 | 0.126 | 0.139 | 0.138 |
| 4.50 | 0.116 | 0.128 | 0.125 | 0.123 | 0.134 | 0.132 |
| 5.50 | 0.124 | 0.127 | 0.134 | 0.127 | 0.127 | 0.123 |
| 6.50 | 0.100 | 0.100 | 0.102 | 0.100 | 0.091 | 0.088 |
| 7.50 | 0.062 | 0.063 | 0.060 | 0.061 | 0.056 | 0.051 |
| 8.50 | 0.041 | 0.040 | 0.039 | 0.037 | 0.036 | 0.033 |
| 9.50 | 0.031 | 0.029 | 0.028 | 0.027 | 0.026 | 0.026 |
| 10.50 | 0.024 | 0.024 | 0.023 | 0.021 | 0.021 | 0.020 |
| 11.50 | 0.026 | 0.023 | 0.022 | 0.019 | 0.018 | 0.017 |
| 12.50 | 0.025 | 0.020 | 0.018 | 0.016 | 0.015 | 0.014 |
| 13.50 | 0.015 | 0.013 | 0.012 | 0.011 | 0.010 | 0.010 |
| 14.50 | 0.007 | 0.007 | 0.008 | 0.007 | 0.007 | 0.007 |
| 15.50 | 0.004 | 0.004 | 0.004 | 0.005 | 0.005 | 0.005 |
| 16.50 | 0.001 | 0.002 | 0.002 | 0.003 | 0.003 | 0.004 |
| 17.50 | 0.002 | 0.002 | 0.002 | 0.003 | 0.003 | 0.003 |
| 18.50 | 0.003 | 0.002 | 0.002 | 0.002 | 0.003 | 0.003 |
| 19.50 | 0.001 | 0.001 | 0.002 | 0.002 | 0.002 | 0.003 |
| 20.50 | 0.001 | 0.001 | 0.001 | 0.002 | 0.002 | 0.002 |
| 21.50 | 0.001 | 0.001 | 0.001 | 0.001 | 0.001 | 0.002 |
| 22.50 | 0.001 | 0.001 | 0.001 | 0.001 | 0.001 | 0.001 |
| 23.50 | 0.000 | 0.001 | 0.001 | 0.001 | 0.001 | 0.001 |
| 24.50 | 0.001 | 0.001 | 0.001 | 0.001 | 0.001 | 0.001 |
| 25.50 | 0.001 | 0.001 | 0.001 | 0.001 | 0.001 | 0.001 |
| 26.50 | 0.001 | 0.001 | 0.001 | 0.001 | 0.001 | 0.001 |
| 27.50 | 0.001 | 0.001 | 0.001 | 0.001 | 0.001 | 0.001 |
| 28.50 | 0.001 | 0.001 | 0.001 | 0.001 | 0.001 | 0.001 |
| 29.50 | 0.001 | 0.001 | 0.001 | 0.001 | 0.001 | 0.001 |
| 30.50 | 0.001 | 0.001 | 0.001 | 0.000 | 0.000 | 0.000 |

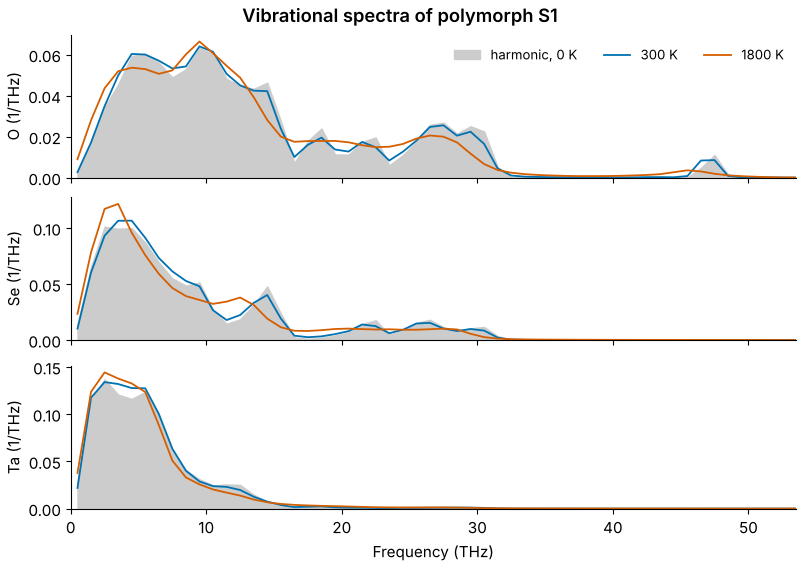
Each element's vibrational spectrum in polymorph S1, from its velocities at 300 and 1800 K, over the harmonic spectrum of the same box at 0 K (grey). Each curve has an area of 1.

Each element's mean frequency is the first moment of its spectrum before smoothing, from 0.2 THz to a quarter above the highest harmonic mode. Broad tails count in it, so it can rise while the peaks fall. The table has it in THz, with the error from the scatter between parts of the run, and its change from the harmonic one.

| Element | Harmonic | 300 K | 675 K | 1050 K | 1425 K | 1800 K |
| --- | --- | --- | --- | --- | --- | --- |
| O | 13.55 | 13.38 ± 0.13 (−1.2%) | 13.32 ± 0.08 (−1.7%) | 12.92 ± 0.08 (−4.6%) | 13.26 ± 0.08 (−2.1%) | 12.89 ± 0.08 (−4.9%) |
| Se | 9.11 | 9.00 ± 0.04 (−1.2%) | 9.00 ± 0.04 (−1.2%) | 8.83 ± 0.12 (−3.1%) | 8.72 ± 0.06 (−4.3%) | 8.50 ± 0.07 (−6.7%) |
| Ta | 5.48 | 5.47 ± 0.09 (−0.1%) | 5.48 ± 0.06 (+0.1%) | 5.39 ± 0.04 (−1.5%) | 5.38 ± 0.03 (−1.8%) | 5.32 ± 0.05 (−2.9%) |

## Field gradients at the nuclei of Ta4Se3O19, polymorph S1

A nucleus with a spin above 1/2 isn't spherical, so its energy depends on its direction in the gradient of the electric field at its site. That gradient is a traceless tensor, zero at a cubic site, and comes mostly from the atom's own p and d electrons close to the nucleus. It is therefore a sensitive mark of how a site is bonded. Its principal values are ordered so that |Vxx| ≤ |Vyy| ≤ |Vzz|, and it is described by Vzz and the asymmetry η = |Vxx − Vyy|/|Vzz|. The sign of Vzz means little where η is near 1.

VASP finds the tensor from the all-electron density that the PAW method rebuilds inside each atom. The structures are held as they were relaxed in r²SCAN+rVV10, and the dispersion term, which hardly touches the density, is left out here. Each run is made in r²SCAN and again in LAK, a meta-GGA of another design, and the difference is the error bar. Each functional has its own zero of total energy, so the two energies can't be compared. The bar shows how far a value hangs on the functional, and leaves out the error of the structure, vibrations and spin–orbit coupling. Like atoms' values are averaged. A gradient under 0.005×10²¹ V/m² is within the numerical noise, and gets no η or coupling.

The coupling C_Q = eQVzz/h sets the levels of H = h C_Q [3Iz² − I(I + 1) + η(Ix² − Iy²)]/(4I(2I − 1)), whose transitions in no magnetic field are the lines of quadrupole resonance. Nuclear constants, which are inputs: ¹⁷O, spin 5/2, Q = -25.6 mb; ¹⁸¹Ta, spin 7/2, Q = 3170 mb. The usual NMR nuclei of Se have no quadrupole moment, so their gradients split no NMR line.

In a magnet, the spin density at and around a nucleus gives it a field. The contact part has a share from the valence electrons and one from the core, which their exchange polarises. VASP estimates the core's share afterwards, and in PBE whatever the valence's functional. The field at an ion with a large moment also hangs strongly on how exchange is treated, so it is far less sure than the change between two meta-GGAs says. The core here is only what the PAW file freezes, so a semicore s shell that the file treats as valence counts in the valence share. The two shares have opposite signs at an ion with a large moment. The dipolar part, from the spin density round the nucleus, is a traceless tensor, of which the principal value of largest size is given. The orbital part is left out.

Polymorph S1 has the space group P1 and 26 atoms in its cell.

Spins in S1 are parallel (ferromagnetic), as relaxed, which need not be the lowest order; in O2 are parallel (ferromagnetic), as relaxed, which need not be the lowest order. No phase here has a Hubbard U.

For reference, Ta2Se2O9, Ta2O5 and O2 are relaxed in the same way and put through the same calculation. They made up the lowest mixture of competing phases at 0 K in the learned potential of the structure search. DFT may favour another mixture, so a sample that split could hold other phases, with other spectra.

### Ta4Se3O19, polymorph S1

Within 0.02 Å its space group is P1, and its cell of 26 atoms has these vectors in Å, which fix x, y and z: a₁ = (7.0923, 0.0090, -0.0065); a₂ = (3.1595, 6.3775, -0.0123); a₃ = (0.1628, 2.3744, 7.8694). Each atom's number in VASP's tables for this cell (a supercell has its own), its site and its fractional coordinates are:

```
  1 O1    0.26458 0.07682 0.18547
  2 O2    0.87971 0.15562 0.10010
  3 O3    0.59037 0.98753 0.99077
  4 O4    0.48810 0.97868 0.67166
  5 O5    0.42849 0.68159 0.12524
  6 O6    0.15283 0.33626 0.55326
  7 O7    0.17618 0.08610 0.86209
  8 O8    0.75943 0.14562 0.71269
  9 O9    0.91112 0.74304 0.62633
 10 O10   0.01312 0.79156 0.95457
 11 O11   0.65423 0.91521 0.33301
 12 O12   0.28700 0.45955 0.80984
 13 O13   0.71863 0.25939 0.38624
 14 O14   0.45882 0.32365 0.12596
 15 O15   0.70825 0.53125 0.55583
 16 O16   0.37092 0.57821 0.78635
 17 O17   0.75064 0.58605 0.92261
 18 O18   0.09331 0.73818 0.30861
 19 O19   0.86514 0.52693 0.24932
 20 Se1   0.60223 0.36153 0.54548
 21 Se2   0.22225 0.06631 0.66485
 22 Se3   0.49734 0.07152 0.15409
 23 Ta1   0.70114 0.43512 0.13882
 24 Ta2   0.13137 0.89862 0.09066
 25 Ta3   0.92071 0.62200 0.43235
 26 Ta4   0.77748 0.83909 0.80613
```

| Site | Atoms in the cell | Neighbours (within 1.2 times either atom's nearest, as they are or scaled by covalent radii, with no atom but hydrogen between; a cation among anions lists only those) |
| --- | --- | --- |
| O1 | 1 | 1 Se at 1.65 Å; 1 Ta at 2.17 Å |
| O2 | 1 | 2 Ta at 1.92–1.93 Å |
| O3 | 1 | 1 Se at 1.62 Å; 1 Ta at 2.17 Å |
| O4 | 1 | 1 Se at 1.70 Å; 1 Ta at 2.03 Å |
| O5 | 1 | 2 Ta at 1.93–1.95 Å |
| O6 | 1 | 1 Se at 1.74 Å; 1 Ta at 1.96 Å |
| O7 | 1 | 1 Se at 1.68 Å; 1 Ta at 2.11 Å |
| O8 | 1 | 1 Se at 1.70 Å; 1 Ta at 2.06 Å |
| O9 | 1 | 2 Ta at 1.86–1.99 Å |
| O10 | 1 | 2 Ta at 1.90–1.94 Å |
| O11 | 1 | 1 Se at 1.65 Å; 1 Ta at 2.06 Å |
| O12 | 1 | 1 O at 1.21 Å |
| O13 | 1 | 1 Se at 1.69 Å; 1 Ta at 2.06 Å |
| O14 | 1 | 1 Se at 1.64 Å; 1 Ta at 2.20 Å |
| O15 | 1 | 1 Se at 1.70 Å; 1 Ta at 2.04 Å |
| O16 | 1 | 1 O at 1.21 Å |
| O17 | 1 | 2 Ta at 1.89–1.93 Å |
| O18 | 1 | 2 Ta at 1.90–1.94 Å |
| O19 | 1 | 2 Ta at 1.91–1.92 Å |
| Se1 | 1 | 3 O at 1.69–1.70 Å |
| Se2 | 1 | 3 O at 1.68–1.74 Å |
| Se3 | 1 | 4 O at 1.62–1.65 Å |
| Ta1 | 1 | 6 O at 1.91–2.20 Å |
| Ta2 | 1 | 6 O at 1.90–2.17 Å |
| Ta3 | 1 | 6 O at 1.90–2.06 Å |
| Ta4 | 1 | 6 O at 1.86–2.17 Å |

The main run is in r²SCAN, on a 4×4×3 mesh of k-points. Its settings, its last cycles and its gradients are:

```
ENCUT = 600
LASPH = True
EDIFF = 5.199999999999999e-06
ISMEAR = 0
SIGMA = 0.03
ISPIN = 2
METAGGA = R2SCAN
LEFG = True
LHYPERFINE = True
NGYROMAG = 1 1 1

       N       E                     dE             d eps       ncg     rms          rms(c)
DAV:  19    -0.411517143611E+03    0.22251E-03   -0.56149E-04 17256   0.134E-01    0.105E-01
DAV:  20    -0.411517110480E+03    0.33132E-04   -0.13067E-04 16936   0.664E-02    0.152E-01
DAV:  21    -0.411517107931E+03    0.25482E-05   -0.27772E-05 13392   0.343E-02
   1 F= -.41151711E+03 E0= -.41151711E+03  d E =-.120886E-27  mag=     2.0000

Electric field gradients (V/A^2)
---------------------------------------------------------------------
 ion       V_xx      V_yy      V_zz      V_xy      V_xz      V_yz
---------------------------------------------------------------------
   1     176.799   -92.831   -83.968    -5.980   -37.925    19.649
   2       2.462    10.269   -12.731   -24.286     1.708    -5.261
   3     -80.074    -8.127    88.201   -41.748   -50.296   122.463
   4     126.099   -62.641   -63.458   -61.227    16.018    -8.655
   5     -22.060    22.757    -0.697   -25.036    -0.043     2.181
   6     -55.773    73.584   -17.811    29.405   -18.969   -91.926
   7     -85.857   -38.996   124.853   -13.158   -40.172    51.857
   8     -50.006     8.690    41.317   -24.626    41.516  -101.184
   9      -8.823    -1.876    10.699    -2.373     8.853    14.961
  10      15.771   -11.682    -4.088     8.113    18.016     4.147
  11     -56.547   -45.591   102.137   -46.476    86.674   -75.319
  12      64.954     1.695   -66.649    98.033   -25.731   -18.515
  13     -73.401    14.848    58.553   -38.706   -56.089    75.825
  14     -42.563   145.583  -103.020    88.735    -9.569   -37.452
  15      61.166     4.012   -65.179   103.710    -0.786     4.465
  16      68.552     3.749   -72.301   101.312   -30.798   -16.514
  17      -2.242    -3.381     5.624     5.350    -0.852   -12.148
  18       1.554   -10.863     9.309     6.141    -6.511    -6.369
  19       4.795     6.979   -11.774     6.126    17.021    18.980
  20    -276.584   110.999   165.585   197.474    19.414    12.591
  21     -47.439    23.244    24.195  -195.611  -159.800  -163.118
  22     -17.885   -17.978    35.864   -30.332    11.195     6.043
  23     177.887  -258.615    80.728    77.864   155.241    48.206
  24     -19.176   -97.200   116.377   219.116   -15.499    34.291
  25      36.629    69.511  -106.140  -146.471    55.191  -109.940
  26      -1.422    19.551   -18.130  -162.910    -1.765    80.269
```

The run in LAK gave nothing, since the electrons didn't settle.

At Ta1, atom 23 of the table, the tensor's principal values are -33.15, -273.57 and 306.72 V/Å². As 1 V/Å² is 10²⁰ V/m², Vzz = 30.672×10²¹ V/m², and η = |-3.315 − (-27.357)|/30.672 = 0.78. Its coupling is C_Q = eQVzz/h = 0.02418 × (3170) × (30.672) = 2350.998 MHz.

| Site | Atoms | Vzz (10²¹ V/m²) | η |
| --- | --- | --- | --- |
| O1 | 1 | +18.248 | 0.20 |
| O2 | 1 | +3.155 | 0.20 |
| O3 | 1 | +18.747 | 0.07 |
| O4 | 1 | +14.574 | 0.12 |
| O5 | 1 | +3.406 | 0.95 |
| O6 | 1 | +13.690 | 0.09 |
| O7 | 1 | +14.753 | 0.27 |
| O8 | 1 | +13.946 | 0.16 |
| O9 | 1 | +2.189 | 0.62 |
| O10 | 1 | +2.847 | 0.05 |
| O11 | 1 | +17.519 | 0.15 |
| O12 | 1 | +14.117 | 0.01 |
| O13 | 1 | +13.759 | 0.39 |
| O14 | 1 | +18.592 | 0.17 |
| O15 | 1 | +14.019 | 0.09 |
| O16 | 1 | +14.796 | 0.08 |
| O17 | 1 | +1.493 | 0.78 |
| O18 | 1 | +1.579 | 0.77 |
| O19 | 1 | +2.831 | 0.98 |
| Se1 | 1 | -35.979 | 0.13 |
| Se2 | 1 | -34.942 | 0.13 |
| Se3 | 1 | -5.000 | 0.52 |
| Ta1 | 1 | +30.672 | 0.78 |
| Ta2 | 1 | -28.403 | 0.17 |
| Ta3 | 1 | +24.140 | 0.33 |
| Ta4 | 1 | +19.017 | 0.83 |

| Site | Nucleus | C_Q (MHz) | Lines with no applied or hyperfine field (MHz) |
| --- | --- | --- | --- |
| O1 | ¹⁷O | -11.30 | 1.77, 3.36 |
| O2 | ¹⁷O | -1.95 | 0.31, 0.58 |
| O3 | ¹⁷O | -11.60 | 1.75, 3.48 |
| O4 | ¹⁷O | -9.02 | 1.37, 2.70 |
| O5 | ¹⁷O | -2.11 | 0.54, 0.56 |
| O6 | ¹⁷O | -8.47 | 1.28, 2.54 |
| O7 | ¹⁷O | -9.13 | 1.47, 2.70 |
| O8 | ¹⁷O | -8.63 | 1.33, 2.58 |
| O9 | ¹⁷O | -1.36 | 0.28, 0.38 |
| O10 | ¹⁷O | -1.76 | 0.27, 0.53 |
| O11 | ¹⁷O | -10.84 | 1.67, 3.24 |
| O12 | ¹⁷O | -8.74 | 1.31, 2.62 |
| O13 | ¹⁷O | -8.52 | 1.47, 2.48 |
| O14 | ¹⁷O | -11.51 | 1.78, 3.43 |
| O15 | ¹⁷O | -8.68 | 1.31, 2.60 |
| O16 | ¹⁷O | -9.16 | 1.38, 2.74 |
| O17 | ¹⁷O | -0.924 | 0.210, 0.253 |
| O18 | ¹⁷O | -0.978 | 0.221, 0.269 |
| O19 | ¹⁷O | -1.75 | 0.46, 0.47 |
| Ta1 | ¹⁸¹Ta | +2351.0 | 376.1, 305.9, 470.7 |
| Ta2 | ¹⁸¹Ta | -2177.1 | 171.5, 306.2, 465.1 |
| Ta3 | ¹⁸¹Ta | +1850.3 | 176.5, 252.2, 392.1 |
| Ta4 | ¹⁸¹Ta | +1457.7 | 242.9, 190.5, 289.3 |

No fields are given, since they need both runs, each with a net moment, by which VASP divides its couplings.

### Ta2Se2O9, a competing phase

Within 0.02 Å its space group is P21/c, and its cell of 52 atoms has these vectors in Å, which fix x, y and z: a₁ = (7.1478, 0.0000, -0.0003); a₂ = (0.0000, 7.4119, 0.0000); a₃ = (-3.2967, 0.0000, 13.9807). Each atom's number in VASP's tables for this cell (a supercell has its own), its site and its fractional coordinates are:

```
  1 O1    0.38593 0.85195 0.82826
  2 O1    0.61407 0.35195 0.67174
  3 O1    0.61407 0.14805 0.17174
  4 O1    0.38593 0.64805 0.32826
  5 O2    0.87900 0.90611 0.15048
  6 O2    0.12100 0.40611 0.34952
  7 O2    0.12100 0.09389 0.84952
  8 O2    0.87900 0.59389 0.65048
  9 O3    0.50000 0.50000 0.50000
 10 O3    0.50000 0.00000 0.00000
 11 O4    0.09305 0.58614 0.19159
 12 O4    0.90695 0.08614 0.30841
 13 O4    0.90695 0.41386 0.80841
 14 O4    0.09305 0.91386 0.69159
 15 O5    0.78239 0.70111 0.45349
 16 O5    0.21761 0.20111 0.04651
 17 O5    0.21761 0.29889 0.54651
 18 O5    0.78239 0.79889 0.95349
 19 O6    0.48013 0.28957 0.33255
 20 O6    0.51987 0.78957 0.16745
 21 O7    0.00000 0.00000 0.50000
 22 O7    0.00000 0.50000 0.00000
 23 O8    0.71184 0.94234 0.59006
 24 O8    0.28816 0.44234 0.90994
 25 O8    0.28816 0.05766 0.40994
 26 O8    0.71184 0.55766 0.09006
 27 O9    0.16792 0.66425 0.55365
 28 O9    0.83208 0.16425 0.94636
 29 O9    0.83208 0.33575 0.44636
 30 O9    0.16792 0.83575 0.05364
 31 O10   0.70962 0.95802 0.77217
 32 O10   0.29038 0.45802 0.72783
 33 O10   0.29038 0.04198 0.22783
 34 O10   0.70962 0.54198 0.27217
 35 O6    0.48013 0.21043 0.83255
 36 O6    0.51987 0.71043 0.66745
 37 Se1   0.55403 0.56443 0.16158
 38 Se1   0.44597 0.06443 0.33842
 39 Se1   0.44598 0.43557 0.83842
 40 Se1   0.55403 0.93557 0.66158
 41 Se2   0.14234 0.62159 0.31179
 42 Se2   0.85766 0.12159 0.18821
 43 Se2   0.85766 0.37841 0.68821
 44 Se2   0.14234 0.87841 0.81179
 45 Ta1   0.62760 0.50288 0.39777
 46 Ta1   0.37240 0.00288 0.10223
 47 Ta1   0.37240 0.49712 0.60223
 48 Ta1   0.62760 0.99712 0.89777
 49 Ta2   0.94524 0.70425 0.06752
 50 Ta2   0.05476 0.20425 0.43248
 51 Ta2   0.05476 0.29575 0.93248
 52 Ta2   0.94524 0.79575 0.56752
```

| Site | Atoms in the cell | Neighbours (within 1.2 times either atom's nearest, as they are or scaled by covalent radii, with no atom but hydrogen between; a cation among anions lists only those) |
| --- | --- | --- |
| O1 | 4 | 1 Se at 1.71 Å; 1 Ta at 2.08 Å |
| O2 | 4 | 1 Se at 1.70 Å; 1 Ta at 2.04 Å |
| O3 | 2 | 2 Ta at 1.90 Å |
| O4 | 4 | 1 Se at 1.70 Å; 1 Ta at 2.05 Å |
| O5 | 4 | 2 Ta at 1.90–1.91 Å |
| O6 | 4 | 1 Se at 1.69 Å; 1 Ta at 2.01 Å |
| O7 | 2 | 2 Ta at 1.89 Å |
| O8 | 4 | 1 Se at 1.69 Å; 1 Ta at 2.08 Å |
| O9 | 4 | 2 Ta at 1.92–1.92 Å |
| O10 | 4 | 1 Se at 1.73 Å; 1 Ta at 2.04 Å |
| Se1 | 4 | 3 O at 1.69–1.73 Å |
| Se2 | 4 | 3 O at 1.70–1.71 Å |
| Ta1 | 4 | 6 O at 1.90–2.08 Å |
| Ta2 | 4 | 6 O at 1.89–2.08 Å |

The main run is in r²SCAN, on a 4×3×2 mesh of k-points. Its settings, its last cycles and its gradients are:

```
ENCUT = 600
LASPH = True
EDIFF = 1.0399999999999999e-05
ISMEAR = 0
SIGMA = 0.03
METAGGA = R2SCAN
LEFG = True

       N       E                     dE             d eps       ncg     rms          rms(c)
DAV:   8    -0.845948733508E+03   -0.10614E-04   -0.21734E-04  7696   0.439E-02    0.342E-02
DAV:   9    -0.845948715706E+03    0.17802E-04   -0.10833E-05  3920   0.267E-02    0.593E-02
DAV:  10    -0.845948713954E+03    0.17523E-05   -0.14240E-05  3856   0.181E-02
   1 F= -.84594871E+03 E0= -.84594871E+03  d E =-.440874E-21

Electric field gradients (V/A^2)
---------------------------------------------------------------------
 ion       V_xx      V_yy      V_zz      V_xy      V_xz      V_yz
---------------------------------------------------------------------
   1     138.758   -56.118   -82.641   -16.974    31.717     5.625
   2     138.758   -56.118   -82.641    16.974    31.717    -5.625
   3     138.758   -56.118   -82.641   -16.974    31.717     5.625
   4     138.758   -56.118   -82.641    16.974    31.717    -5.625
   5     -70.021   116.541   -46.519   -42.671    -7.806    64.133
   6     -70.021   116.541   -46.519    42.671    -7.806   -64.133
   7     -70.021   116.541   -46.519   -42.671    -7.806    64.133
   8     -70.021   116.541   -46.519    42.671    -7.806   -64.133
   9      -9.360    -8.500    17.860    -1.045   -18.467    -2.930
  10      -9.360    -8.500    17.860     1.045   -18.467     2.930
  11     -74.211   -65.451   139.662    -5.666    -3.887    22.127
  12     -74.211   -65.451   139.662     5.666    -3.887   -22.127
  13     -74.211   -65.451   139.662    -5.666    -3.887    22.127
  14     -74.211   -65.451   139.662     5.666    -3.887   -22.127
  15      -8.407    -0.220     8.627     0.771     7.583     6.836
  16      -8.407    -0.220     8.627    -0.771     7.583    -6.836
  17      -8.407    -0.220     8.627     0.771     7.583     6.836
  18      -8.407    -0.220     8.627    -0.771     7.583    -6.836
  19     -76.631   135.652   -59.021    37.373     1.721    -5.199
  20     -76.631   135.652   -59.021   -37.373     1.721     5.199
  21      -5.655     6.831    -1.176     4.183    -5.564   -13.070
  22      -5.655     6.831    -1.176    -4.183    -5.564    13.070
  23      71.561   -68.503    -3.058    -8.553  -101.018     2.465
  24      71.561   -68.503    -3.058     8.553  -101.018    -2.465
  25      71.561   -68.503    -3.058    -8.553  -101.018     2.465
  26      71.561   -68.503    -3.058     8.553  -101.018    -2.465
  27      12.828   -10.110    -2.719   -17.398    -4.000    -6.300
  28      12.828   -10.110    -2.719    17.398    -4.000     6.300
  29      12.828   -10.110    -2.719   -17.398    -4.000    -6.300
  30      12.828   -10.110    -2.719    17.398    -4.000     6.300
  31     -21.546   -87.368   108.914     9.542    65.538    12.018
  32     -21.546   -87.368   108.914    -9.542    65.538   -12.018
  33     -21.546   -87.368   108.914     9.542    65.538    12.018
  34     -21.546   -87.368   108.914    -9.542    65.538   -12.018
  35     -76.631   135.652   -59.021   -37.373     1.721     5.199
  36     -76.631   135.652   -59.021    37.373     1.721    -5.199
  37    -134.824   -18.855   153.680  -252.413   -85.465   -56.301
  38    -134.824   -18.855   153.680   252.413   -85.465    56.301
  39    -134.824   -18.855   153.680  -252.413   -85.465   -56.301
  40    -134.824   -18.855   153.680   252.413   -85.465    56.301
  41     -13.925   -61.772    75.697   231.226   106.177  -134.900
  42     -13.925   -61.772    75.697  -231.226   106.177   134.900
  43     -13.925   -61.772    75.697   231.226   106.177  -134.900
  44     -13.925   -61.772    75.697  -231.226   106.177   134.900
  45     -22.442    38.858   -16.416   -50.875    29.605  -116.804
  46     -22.442    38.858   -16.416    50.875    29.605   116.804
  47     -22.442    38.858   -16.416   -50.875    29.605  -116.804
  48     -22.442    38.858   -16.416    50.875    29.605   116.804
  49      52.952   -17.956   -34.996    -4.498   -28.564   -28.179
  50      52.952   -17.956   -34.996     4.498   -28.564    28.179
  51      52.952   -17.956   -34.996    -4.498   -28.564   -28.179
  52      52.952   -17.956   -34.996     4.498   -28.564    28.179
```

For an error bar it is repeated in LAK, on a 4×3×2 mesh of k-points. Its settings, its last cycles and its gradients are:

```
ENCUT = 600
LASPH = True
EDIFF = 1.0399999999999999e-05
ISMEAR = 0
SIGMA = 0.03
METAGGA = LAK
LEFG = True

       N       E                     dE             d eps       ncg     rms          rms(c)
DAV:   8     0.198789405933E+03   -0.22673E-04   -0.22048E-04  8448   0.727E-02    0.354E-02
DAV:   9     0.198789385421E+03   -0.20512E-04   -0.33958E-05  4912   0.268E-02    0.477E-02
DAV:  10     0.198789378285E+03   -0.71354E-05   -0.85603E-06  3856   0.196E-02
   1 F= 0.19878938E+03 E0= 0.19878938E+03  d E =-.340936E-70

Electric field gradients (V/A^2)
---------------------------------------------------------------------
 ion       V_xx      V_yy      V_zz      V_xy      V_xz      V_yz
---------------------------------------------------------------------
   1     138.631   -56.524   -82.107   -17.498    31.091     5.093
   2     138.631   -56.524   -82.107    17.498    31.091    -5.093
   3     138.631   -56.524   -82.107   -17.498    31.091     5.093
   4     138.631   -56.524   -82.107    17.498    31.091    -5.093
   5     -70.304   116.607   -46.303   -41.848    -7.853    62.934
   6     -70.304   116.607   -46.303    41.848    -7.853   -62.934
   7     -70.304   116.607   -46.303   -41.848    -7.853    62.934
   8     -70.304   116.607   -46.303    41.848    -7.853   -62.934
   9      -8.423    -8.494    16.917    -1.850   -19.937    -2.509
  10      -8.423    -8.494    16.917     1.850   -19.937     2.509
  11     -74.126   -64.304   138.430    -5.898    -4.771    23.278
  12     -74.126   -64.304   138.430     5.898    -4.771   -23.278
  13     -74.126   -64.304   138.430    -5.898    -4.771    23.278
  14     -74.126   -64.304   138.430     5.898    -4.771   -23.278
  15      -8.321    -0.519     8.840     1.101     8.430     7.545
  16      -8.321    -0.519     8.840    -1.101     8.430    -7.545
  17      -8.321    -0.519     8.840     1.101     8.430     7.545
  18      -8.321    -0.519     8.840    -1.101     8.430    -7.545
  19     -76.862   135.260   -58.398    36.506     1.957    -6.017
  20     -76.862   135.260   -58.398   -36.506     1.957     6.017
  21      -6.123     7.254    -1.131     4.463    -5.812   -13.959
  22      -6.123     7.254    -1.131    -4.463    -5.812    13.959
  23      70.799   -68.102    -2.697    -8.039  -100.063     2.168
  24      70.799   -68.102    -2.697     8.039  -100.063    -2.168
  25      70.799   -68.102    -2.697    -8.039  -100.063     2.168
  26      70.799   -68.102    -2.697     8.039  -100.063    -2.168
  27      13.134    -9.696    -3.438   -18.143    -3.930    -6.601
  28      13.134    -9.696    -3.438    18.143    -3.930     6.601
  29      13.134    -9.696    -3.438   -18.143    -3.930    -6.601
  30      13.134    -9.696    -3.438    18.143    -3.930     6.601
  31     -21.559   -86.366   107.925     9.121    66.481    11.526
  32     -21.559   -86.366   107.925    -9.121    66.481   -11.526
  33     -21.559   -86.366   107.925     9.121    66.481    11.526
  34     -21.559   -86.366   107.925    -9.121    66.481   -11.526
  35     -76.862   135.260   -58.398   -36.506     1.957     6.017
  36     -76.862   135.260   -58.398    36.506     1.957    -6.017
  37    -137.424   -19.271   156.695  -257.108   -85.471   -56.887
  38    -137.424   -19.271   156.695   257.108   -85.471    56.887
  39    -137.424   -19.271   156.695  -257.108   -85.471   -56.887
  40    -137.424   -19.271   156.695   257.108   -85.471    56.887
  41     -14.418   -63.034    77.452   235.550   107.785  -136.806
  42     -14.418   -63.034    77.452  -235.550   107.785   136.806
  43     -14.418   -63.034    77.452   235.550   107.785  -136.806
  44     -14.418   -63.034    77.452  -235.550   107.785   136.806
  45     -24.466    41.053   -16.587   -50.328    29.780  -120.966
  46     -24.466    41.053   -16.587    50.328    29.780   120.966
  47     -24.466    41.053   -16.587   -50.328    29.780  -120.966
  48     -24.466    41.053   -16.587    50.328    29.780   120.966
  49      54.360   -18.554   -35.805    -5.858   -31.411   -26.895
  50      54.360   -18.554   -35.805     5.858   -31.411    26.895
  51      54.360   -18.554   -35.805    -5.858   -31.411   -26.895
  52      54.360   -18.554   -35.805     5.858   -31.411    26.895
```

At Ta1, atom 45 of the table, the tensor's principal values are -41.11, -109.76 and 150.87 V/Å². As 1 V/Å² is 10²⁰ V/m², Vzz = 15.087×10²¹ V/m², and η = |-4.111 − (-10.976)|/15.087 = 0.46. Its coupling is C_Q = eQVzz/h = 0.02418 × (3170) × (15.087) = 1156.423 MHz.

| Site | Atoms | Vzz (10²¹ V/m²) | η |
| --- | --- | --- | --- |
| O1 | 4 | +14.449 ± 0.019 | 0.23 ± 0.01 |
| O2 | 4 | +14.721 ± 0.092 | 0.11 ± <0.01 |
| O3 | 2 | +2.732 ± 0.060 | 0.40 ± 0.03 |
| O4 | 4 | +14.211 ± 0.091 | 0.09 ± <0.01 |
| O5 | 4 | +1.454 ± 0.115 | 0.60 ± 0.05 |
| O6 | 4 | +14.216 ± 0.063 | 0.17 ± 0.01 |
| O7 | 2 | +1.836 ± 0.122 | 0.28 ± 0.01 |
| O8 | 4 | +14.228 ± 0.133 | 0.05 ± <0.01 |
| O9 | 4 | -2.231 ± 0.085 | 0.99 ± 0.02 |
| O10 | 4 | +13.712 ± 0.024 | 0.29 ± 0.01 |
| Se1 | 4 | -35.621 ± 0.611 | 0.06 ± <0.01 |
| Se2 | 4 | -34.079 ± 0.596 | 0.16 ± <0.01 |
| Ta1 | 4 | +15.087 ± 0.442 | 0.46 ± <0.01 |
| Ta2 | 4 | -6.178 ± 0.253 | 0.99 ± 0.04 |

| Site | Nucleus | C_Q (MHz) | Lines with no applied or hyperfine field (MHz) |
| --- | --- | --- | --- |
| O1 | ¹⁷O | -8.94 ± 0.01 | 1.42, 2.65 |
| O2 | ¹⁷O | -9.11 ± 0.06 | 1.38, 2.73 |
| O3 | ¹⁷O | -1.69 ± 0.04 | 0.30, 0.49 |
| O4 | ¹⁷O | -8.80 ± 0.06 | 1.33, 2.64 |
| O5 | ¹⁷O | -0.900 ± 0.071 | 0.179, 0.255 |
| O6 | ¹⁷O | -8.80 ± 0.04 | 1.36, 2.62 |
| O7 | ¹⁷O | -1.14 ± 0.08 | 0.18, 0.34 |
| O8 | ¹⁷O | -8.81 ± 0.08 | 1.32, 2.64 |
| O9 | ¹⁷O | +1.38 ± 0.05 | 0.36, 0.37 |
| O10 | ¹⁷O | -8.49 ± 0.02 | 1.39, 2.50 |
| Ta1 | ¹⁸¹Ta | +1156.4 ± 33.9 | 129.3, 153.8, 242.5 |
| Ta2 | ¹⁸¹Ta | -473.5 ± 19.4 | 90.2, 63.7, 90.7 |

### Ta2O5, a competing phase

Within 0.02 Å its space group is C2/c, and its cell of 14 atoms has these vectors in Å, which fix x, y and z: a₁ = (0.0000, 4.8447, 0.0000); a₂ = (-1.3693, 0.0000, 5.3380); a₃ = (6.3977, -2.4223, 0.0069). Each atom's number in VASP's tables for this cell (a supercell has its own), its site and its fractional coordinates are:

```
  1 O1    0.72216 0.87229 0.58955
  2 O1    0.13261 0.62771 0.41045
  3 O1    0.27784 0.12771 0.41045
  4 O1    0.86739 0.37229 0.58955
  5 O2    0.90309 0.25000 0.00000
  6 O2    0.09691 0.75000 0.00000
  7 O3    0.33362 0.03150 0.78243
  8 O3    0.55119 0.46850 0.21757
  9 O3    0.66638 0.96850 0.21757
 10 O3    0.44880 0.53150 0.78243
 11 Ta1   0.38552 0.76401 0.27945
 12 Ta1   0.10607 0.73599 0.72055
 13 Ta1   0.61448 0.23599 0.72055
 14 Ta1   0.89393 0.26401 0.27945
```

| Site | Atoms in the cell | Neighbours (within 1.2 times either atom's nearest, as they are or scaled by covalent radii, with no atom but hydrogen between; a cation among anions lists only those) |
| --- | --- | --- |
| O1 | 4 | 3 Ta at 1.99–2.14 Å |
| O2 | 2 | 2 Ta at 1.91 Å |
| O3 | 4 | 2 Ta at 1.84–1.98 Å |
| Ta1 | 4 | 6 O at 1.84–2.14 Å |

The main run is in r²SCAN, on a 5×5×4 mesh of k-points. Its settings, its last cycles and its gradients are:

```
ENCUT = 600
LASPH = True
EDIFF = 2.8e-06
ISMEAR = 0
SIGMA = 0.03
METAGGA = R2SCAN
LEFG = True

       N       E                     dE             d eps       ncg     rms          rms(c)
DAV:   6    -0.307847757861E+03    0.22370E-04   -0.13164E-04 10948   0.144E-01    0.417E-02
DAV:   7    -0.307847750372E+03    0.74890E-05   -0.17628E-05  8942   0.527E-02    0.180E-02
DAV:   8    -0.307847748076E+03    0.22958E-05   -0.38553E-06  5540   0.223E-02
   1 F= -.30784775E+03 E0= -.30784775E+03  d E =-.783066E-65

Electric field gradients (V/A^2)
---------------------------------------------------------------------
 ion       V_xx      V_yy      V_zz      V_xy      V_xz      V_yz
---------------------------------------------------------------------
   1       5.426    -6.541     1.115    23.980     7.757   -25.400
   2       5.425    -6.540     1.116   -23.981     7.756    25.401
   3       5.426    -6.541     1.115    23.980     7.757   -25.400
   4       5.425    -6.540     1.116   -23.981     7.756    25.401
   5      16.083    -3.888   -12.195    -0.003    11.956    -0.001
   6      16.083    -3.888   -12.195    -0.003    11.956    -0.001
   7      -7.331     7.155     0.177    -9.649    -1.668     9.840
   8      -7.332     7.156     0.175     9.644    -1.668    -9.841
   9      -7.331     7.155     0.177    -9.649    -1.668     9.840
  10      -7.332     7.156     0.175     9.644    -1.668    -9.841
  11      12.994     4.950   -17.944    46.722    89.817    30.707
  12      12.996     4.949   -17.945   -46.722    89.818   -30.707
  13      12.994     4.950   -17.944    46.722    89.817    30.707
  14      12.996     4.949   -17.945   -46.722    89.818   -30.707
```

For an error bar it is repeated in LAK, on a 5×5×4 mesh of k-points. Its settings, its last cycles and its gradients are:

```
ENCUT = 600
LASPH = True
EDIFF = 2.8e-06
ISMEAR = 0
SIGMA = 0.03
METAGGA = LAK
LEFG = True

       N       E                     dE             d eps       ncg     rms          rms(c)
DAV:   8     0.878817139790E+02   -0.31048E-05   -0.69209E-05 11228   0.625E-02    0.445E-02
DAV:   9     0.878817099617E+02   -0.40173E-05   -0.71889E-06  6172   0.278E-02    0.208E-02
DAV:  10     0.878817095661E+02   -0.39563E-06   -0.19895E-06  5452   0.227E-02
   1 F= 0.87881710E+02 E0= 0.87881710E+02  d E =-.822634E-38

Electric field gradients (V/A^2)
---------------------------------------------------------------------
 ion       V_xx      V_yy      V_zz      V_xy      V_xz      V_yz
---------------------------------------------------------------------
   1       5.311    -6.310     0.999    24.471     7.401   -24.815
   2       5.310    -6.309     0.999   -24.470     7.400    24.816
   3       5.311    -6.310     0.999    24.471     7.401   -24.815
   4       5.310    -6.309     0.999   -24.470     7.400    24.816
   5      18.061    -4.729   -13.331    -0.002    11.110    -0.001
   6      18.061    -4.729   -13.331    -0.002    11.110    -0.001
   7      -8.584     6.753     1.831    -9.526    -1.634    11.335
   8      -8.584     6.754     1.830     9.523    -1.634   -11.337
   9      -8.584     6.753     1.831    -9.526    -1.634    11.335
  10      -8.584     6.754     1.830     9.523    -1.634   -11.337
  11      11.509     5.632   -17.141    49.465    92.757    26.928
  12      11.511     5.631   -17.142   -49.466    92.758   -26.928
  13      11.509     5.632   -17.141    49.465    92.757    26.928
  14      11.511     5.631   -17.142   -49.466    92.758   -26.928
```

At Ta1, atom 11 of the table, the tensor's principal values are -22.23, -94.15 and 116.38 V/Å². As 1 V/Å² is 10²⁰ V/m², Vzz = 11.638×10²¹ V/m², and η = |-2.223 − (-9.415)|/11.638 = 0.62. Its coupling is C_Q = eQVzz/h = 0.02418 × (3170) × (11.638) = 892.031 MHz.

| Site | Atoms | Vzz (10²¹ V/m²) | η |
| --- | --- | --- | --- |
| O1 | 4 | -4.054 ± 0.034 | 0.45 ± 0.02 |
| O2 | 2 | +2.046 ± 0.113 | 0.62 ± 0.06 |
| O3 | 4 | +1.737 ± 0.123 | 0.50 ± 0.02 |
| Ta1 | 4 | +11.638 ± 0.178 | 0.62 ± 0.04 |

| Site | Nucleus | C_Q (MHz) | Lines with no applied or hyperfine field (MHz) |
| --- | --- | --- | --- |
| O1 | ¹⁷O | +2.51 ± 0.02 | 0.45, 0.73 |
| O2 | ¹⁷O | -1.27 ± 0.07 | 0.26, 0.36 |
| O3 | ¹⁷O | -1.08 ± 0.08 | 0.20, 0.31 |
| Ta1 | ¹⁸¹Ta | +892.0 ± 13.6 | 120.8, 116.2, 183.5 |

### O2, a competing phase

Within 0.02 Å its space group is R-3m, and its cell of 2 atoms has these vectors in Å, which fix x, y and z: a₁ = (-3.2703, 0.0000, 0.0000); a₂ = (1.6352, -2.8322, 0.0000); a₃ = (1.6352, 0.9441, 3.6710). Each atom's number in VASP's tables for this cell (a supercell has its own), its site and its fractional coordinates are:

```
  1 O1    0.10980 0.05490 0.16470
  2 O1    0.89020 0.94510 0.83530
```

| Site | Atoms in the cell | Neighbours (within 1.2 times either atom's nearest, as they are or scaled by covalent radii, with no atom but hydrogen between; a cation among anions lists only those) |
| --- | --- | --- |
| O1 | 2 | 1 O at 1.21 Å |

The main run is in r²SCAN, on a 9×8×6 mesh of k-points. Its settings, its last cycles and its gradients are:

```
ENCUT = 600
LASPH = True
EDIFF = 4e-07
ISMEAR = 0
SIGMA = 0.03
ISPIN = 2
METAGGA = R2SCAN
LEFG = True
LHYPERFINE = True
NGYROMAG = 1

       N       E                     dE             d eps       ncg     rms          rms(c)
DAV:  15    -0.120691594870E+02   -0.13552E-05   -0.99385E-06 14744   0.377E-02    0.489E-03
DAV:  16    -0.120691608308E+02   -0.13437E-05   -0.92574E-07 14242   0.118E-02    0.346E-03
DAV:  17    -0.120691605150E+02    0.31571E-06   -0.14457E-07 11144   0.641E-03
   1 F= -.12069161E+02 E0= -.12069161E+02  d E =-.159663E-26  mag=     2.0000

Electric field gradients (V/A^2)
---------------------------------------------------------------------
 ion       V_xx      V_yy      V_zz      V_xy      V_xz      V_yz
---------------------------------------------------------------------
   1     -71.823   -71.840   143.664    -0.005    -0.002     0.001
   2     -71.820   -71.837   143.657    -0.005    -0.002     0.001
```

For an error bar it is repeated in LAK, on a 9×8×6 mesh of k-points. Its settings, its last cycles and its gradients are:

```
ENCUT = 600
LASPH = True
EDIFF = 4e-07
ISMEAR = 0
SIGMA = 0.03
ISPIN = 2
METAGGA = LAK
LEFG = True
LHYPERFINE = True
NGYROMAG = 1

       N       E                     dE             d eps       ncg     rms          rms(c)
DAV:  17    -0.962789203596E+01   -0.45433E-06   -0.70591E-07 13420   0.119E-02    0.170E-03
DAV:  18    -0.962789300109E+01   -0.96513E-06   -0.20511E-07 15018   0.674E-03    0.552E-04
DAV:  19    -0.962789300622E+01   -0.51315E-08   -0.20755E-08  9162   0.255E-03
   1 F= -.96278930E+01 E0= -.96278930E+01  d E =-.819705E-43  mag=     2.0000

Electric field gradients (V/A^2)
---------------------------------------------------------------------
 ion       V_xx      V_yy      V_zz      V_xy      V_xz      V_yz
---------------------------------------------------------------------
   1     -70.917   -70.929   141.845    -0.003    -0.002     0.000
   2     -70.913   -70.925   141.839    -0.003    -0.002     0.000
```

In r²SCAN, every nucleus was given a gyromagnetic ratio of 1 MHz/T, so a coupling in MHz, times half of the cell's moment of 2.000 μB, is a field in tesla.

```
Fermi contact (isotropic) hyperfine coupling parameter (MHz)
 -------------------------------------------------------------
  ion      A_pw      A_1PS     A_1AE     A_1c      A_tot
 -------------------------------------------------------------
   1      13.245    13.246    24.215   -13.183    24.214
   2      13.245    13.246    24.215   -13.183    24.214

Dipolar hyperfine coupling parameters (MHz)
 ---------------------------------------------------------------------
  ion      A_xx      A_yy      A_zz      A_xy      A_xz      A_yz
 ---------------------------------------------------------------------
   1       8.236     8.237   -16.473     0.000    -0.000    -0.000
   2       8.236     8.237   -16.473     0.000    -0.000    -0.000
```

In LAK, every nucleus was given a gyromagnetic ratio of 1 MHz/T, so a coupling in MHz, times half of the cell's moment of 2.000 μB, is a field in tesla.

```
Fermi contact (isotropic) hyperfine coupling parameter (MHz)
 -------------------------------------------------------------
  ion      A_pw      A_1PS     A_1AE     A_1c      A_tot
 -------------------------------------------------------------
   1      13.328    13.312    27.298   -13.112    27.314
   2      13.328    13.312    27.298   -13.112    27.314

Dipolar hyperfine coupling parameters (MHz)
 ---------------------------------------------------------------------
  ion      A_xx      A_yy      A_zz      A_xy      A_xz      A_yz
 ---------------------------------------------------------------------
   1       8.178     8.179   -16.357     0.000    -0.000    -0.000
   2       8.178     8.179   -16.357     0.000    -0.000    -0.000
```

At O1, atom 1 of the table, the tensor's principal values are -71.82, -71.84 and 143.66 V/Å². As 1 V/Å² is 10²⁰ V/m², Vzz = 14.366×10²¹ V/m², and η = |-7.182 − (-7.184)|/14.366 = 0.00. Its coupling is C_Q = eQVzz/h = 0.02418 × (-25.6) × (14.366) = -8.893 MHz.

| Site | Atoms | Vzz (10²¹ V/m²) | η |
| --- | --- | --- | --- |
| O1 | 2 | +14.366 ± 0.182 | 0.00 ± <0.01 |

| Site | Nucleus | C_Q (MHz) | Lines with no applied or hyperfine field (MHz) |
| --- | --- | --- | --- |
| O1 | ¹⁷O | -8.89 ± 0.11 | 1.33, 2.67 |

A contact field is the valence coupling A_tot and the core's A_1c together. The table's values are r²SCAN's, but for its last column. At O1 the field is (24.214 + (-13.183)) × 1.000 = 11.03 T. A negative field opposes the cell's net magnetic moment. Moments are those inside a sphere round each atom.

| Site | Moment (μB) | Valence part (T) | Core part (T) | Contact field (T) | Largest dipolar part (T) | Contact field in LAK (T) |
| --- | --- | --- | --- | --- | --- | --- |
| O1 | +0.584 | +24.21 | -13.18 | +11.03 ± 3.17 | -16.47 | +14.20 |

### Pictures

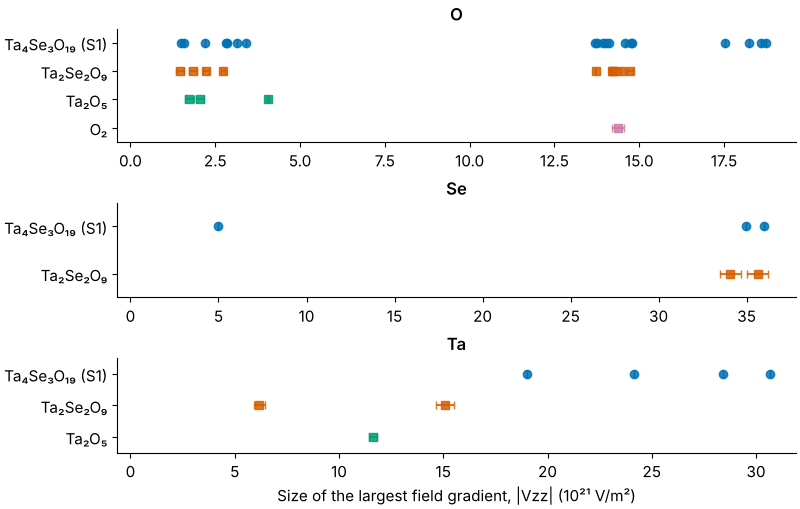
The size of the largest principal field gradient, |Vzz|, at each site of Ta4Se3O19 (S1), as circles, and of its competing phases, as squares, in VASP's r²SCAN. A bar is the change to LAK. Each element has its own scale.


Each is the whole time from the start to the converged result. Like runs can differ several times over from one machine to another.

```
```

Further known sources of error: the PAW files or their frozen cores.

## Core-level photoemission of Ta4Se3O19, polymorph S1

A core electron's binding energy is the cost of taking it out, and has two parts. The first is the depth of its level in the ground state, which follows the electrostatic potential at the atom. The second is the energy that the other electrons gain as they screen the hole. The second's change between crystals can outweigh the first's, so both are calculated. What the hole adds to the depth is E(hole) − E(ground) + the level in that supercell + the images' correction, or in a metal less the Fermi level in place of that correction. Softer PAW files move the zero of all levels, so a supercell's level differs from that in the crystal's own cell.

The depths come from the crystal's own cell, in r²SCAN at a cutoff of 500 eV, on the structure that r²SCAN+rVV10 relaxed. They are repeated in LAK, a meta-GGA of another design, for an error bar. A level includes exchange and correlation, and feels the potential over its own shell, so its shifts differ from shell to shell, and from those of the electrostatic potential at the core. The holes are made one at a time in supercells, in the same functional at 450 eV with the atoms held, and with softer PAW files for the atoms that only screen. They are made on sites that are picked to differ in depth and in neighbours, and each other site takes the screening of the one that is most like it in both.

Every energy with a hole holds a constant of that atom's PAW file, so the sums below aren't binding energies, and only their differences between crystals or sites have meaning. Each crystal's energies are counted from its own valence top, or from its Fermi level if it has no gap. A spectrometer counts from the Fermi level, whose place in a gap depends on the sample, so a measurement would shift all of one insulator's lines together, and their spacings are the safer test. Spin–orbit partners, multiplets and satellites aren't calculated.

Polymorph S1 has the space group P1 and 26 atoms in its cell.

Spins in S1 are parallel (ferromagnetic), as relaxed, which need not be the lowest order; in O2 are parallel (ferromagnetic), as relaxed, which need not be the lowest order. No phase here has a Hubbard U.

For reference, Ta2Se2O9, Ta2O5 and O2 are relaxed in the same way and put through the same calculation. They made up the lowest mixture of competing phases at 0 K in the learned potential of the structure search. DFT may favour another mixture, so a sample that split could hold other phases, with other spectra.

### Ta4Se3O19, polymorph S1

Within 0.02 Å its space group is P1, and its cell of 26 atoms has these vectors in Å, which fix x, y and z: a₁ = (7.0923, 0.0090, -0.0065); a₂ = (3.1595, 6.3775, -0.0123); a₃ = (0.1628, 2.3744, 7.8694). Each atom's number in VASP's tables for this cell (a supercell has its own), its site and its fractional coordinates are:

(This output is printed above, under “Field gradients at the nuclei of Ta4Se3O19, polymorph S1”.)

(This table is printed above, under “Field gradients at the nuclei of Ta4Se3O19, polymorph S1”.)

The ground state in r²SCAN, on a 4×4×3 mesh, where the highest filled level is at 1.9341 and the lowest empty one at 4.7317 eV. Its core levels, by atom, are:

```
       N       E                     dE             d eps       ncg     rms          rms(c)
DAV:  23    -0.411491456408E+03    0.36539E-06   -0.85539E-06  8616   0.202E-02
   1 F= -.41149146E+03 E0= -.41149146E+03  d E =-.336248E-26  mag=     2.0000

the core state eigenenergies are
   1-  1s   -515.8619
   2-  1s   -514.6494
   3-  1s   -515.7045
   4-  1s   -515.5966
   5-  1s   -514.6715
   6-  1s   -515.8781
   7-  1s   -515.4792
   8-  1s   -515.2686
   9-  1s   -514.9961
  10-  1s   -515.0964
  11-  1s   -515.9307
  12-  1s   -518.8283
  13-  1s   -515.2057
  14-  1s   -515.7328
  15-  1s   -515.2233
  16-  1s   -518.7362
  17-  1s   -514.8207
  18-  1s   -515.0430
  19-  1s   -514.9121
  20-  1s -12572.0407  2s  -1625.8565  2p  -1433.7678  3s   -217.9937  3p   -156.6806
       3d    -54.8976
  21-  1s -12572.6892  2s  -1626.4749  2p  -1434.3906  3s   -218.5491  3p   -157.2337
       3d    -55.4435
  22-  1s -12573.4112  2s  -1627.1231  2p  -1435.0320  3s   -219.5403  3p   -158.2281
       3d    -56.4282
  23-  1s -67526.1976  2s -11634.7089  2p -10203.2984  3s  -2677.3536  3p  -2250.2154
       3d  -1753.0904  4s   -550.7155  4p   -409.7339  4d   -228.7925  4f    -27.7269
  24-  1s -67526.3746  2s -11634.8869  2p -10203.4765  3s  -2677.5277  3p  -2250.3894
       3d  -1753.2651  4s   -550.8826  4p   -409.9003  4d   -228.9583  4f    -27.8888
  25-  1s -67526.5191  2s -11635.0364  2p -10203.6257  3s  -2677.6812  3p  -2250.5431
       3d  -1753.4183  4s   -551.0478  4p   -410.0670  4d   -229.1269  4f    -28.0614
  26-  1s -67526.3482  2s -11634.8579  2p -10203.4474  3s  -2677.5028  3p  -2250.3647
       3d  -1753.2394  4s   -550.8686  4p   -409.8874  4d   -228.9465  4f    -27.8822
```

The ground state in LAK, on a 4×4×3 mesh, where the highest filled level is at 2.0500 and the lowest empty one at 4.8873 eV. Its core levels, by atom, are:

```
       N       E                     dE             d eps       ncg     rms          rms(c)
DAV:  25     0.826457099133E+02    0.44606E-05   -0.10781E-05  9080   0.189E-02
   1 F= 0.82645710E+02 E0= 0.82645710E+02  d E =-.101618E-26  mag=     2.0000

the core state eigenenergies are
   1-  1s   -516.4732
   2-  1s   -515.1814
   3-  1s   -516.3235
   4-  1s   -516.1946
   5-  1s   -515.1973
   6-  1s   -516.4808
   7-  1s   -516.0741
   8-  1s   -515.8575
   9-  1s   -515.5521
  10-  1s   -515.6487
  11-  1s   -516.5474
  12-  1s   -519.5121
  13-  1s   -515.7942
  14-  1s   -516.3254
  15-  1s   -515.8186
  16-  1s   -519.4178
  17-  1s   -515.3752
  18-  1s   -515.5999
  19-  1s   -515.4576
  20-  1s -12586.2526  2s  -1633.0734  2p  -1441.7963  3s   -221.4135  3p   -159.7989
       3d    -57.2490
  21-  1s -12586.9164  2s  -1633.7078  2p  -1442.4348  3s   -221.9850  3p   -160.3685
       3d    -57.8119
  22-  1s -12587.7118  2s  -1634.4275  2p  -1443.1444  3s   -222.9965  3p   -161.3749
       3d    -58.7923
  23-  1s -67558.5819  2s -11654.4393  2p -10224.8409  3s  -2685.8775  3p  -2259.2016
       3d  -1763.3540  4s   -554.7978  4p   -413.7888  4d   -232.7989  4f    -30.7377
  24-  1s -67558.7617  2s -11654.6200  2p -10225.0217  3s  -2686.0544  3p  -2259.3785
       3d  -1763.5315  4s   -554.9680  4p   -413.9584  4d   -232.9676  4f    -30.9014
  25-  1s -67558.9216  2s -11654.7857  2p -10225.1872  3s  -2686.2248  3p  -2259.5489
       3d  -1763.7014  4s   -555.1510  4p   -414.1429  4d   -233.1536  4f    -31.0900
  26-  1s -67558.7398  2s -11654.5951  2p -10224.9968  3s  -2686.0336  3p  -2259.3578
       3d  -1763.5099  4s   -554.9578  4p   -413.9494  4d   -232.9599  4f    -30.9008
```

A level's depth is the highest filled level less its own energy:

| Site | Shell | Depth in r²SCAN (eV) | Depth in LAK (eV) |
| --- | --- | --- | --- |
| O1 | 1s | 517.796 | 518.523 |
| O2 | 1s | 516.583 | 517.231 |
| O3 | 1s | 517.639 | 518.373 |
| O4 | 1s | 517.531 | 518.245 |
| O5 | 1s | 516.606 | 517.247 |
| O6 | 1s | 517.812 | 518.531 |
| O7 | 1s | 517.413 | 518.124 |
| O8 | 1s | 517.203 | 517.907 |
| O9 | 1s | 516.930 | 517.602 |
| O10 | 1s | 517.030 | 517.699 |
| O11 | 1s | 517.865 | 518.597 |
| O12 | 1s | 520.762 | 521.562 |
| O13 | 1s | 517.140 | 517.844 |
| O14 | 1s | 517.667 | 518.375 |
| O15 | 1s | 517.157 | 517.869 |
| O16 | 1s | 520.670 | 521.468 |
| O17 | 1s | 516.755 | 517.425 |
| O18 | 1s | 516.977 | 517.650 |
| O19 | 1s | 516.846 | 517.508 |
| Se1 | 3d | 56.832 | 59.299 |
| Se2 | 3d | 57.378 | 59.862 |
| Se3 | 3d | 58.362 | 60.842 |
| Ta1 | 4f | 29.661 | 32.788 |
| Ta2 | 4f | 29.823 | 32.951 |
| Ta3 | 4f | 29.995 | 33.140 |
| Ta4 | 4f | 29.816 | 32.951 |

Its holes are made in a supercell of 78 atoms, in which a hole's images lie at least 9.7 Å away. The electron leaves the cell, whose charge a uniform background cancels.

The charge's images are screened by the electrons' permittivity, which r²SCAN gives, for independent particles and at zero frequency, as:

```
  frequency dependent      REAL DIELECTRIC FUNCTION (independent particle, no local field effects) density-density
     E(ev)        X           Y           Z
  ------------------------------------------------
    0.000000    4.203233    4.340933    4.369247
```

Only the diagonal is shown and used.

With it, Ewald's sum for a point charge in this supercell gives 0.468 eV, which the images have taken off the hole's energy and is added back.

A hole in O8's 1s shell, on a 2×2×2 mesh, with a net moment of 6 μB before it. The net moment is held, since making a hole flips no spin. The settings with the hole are below, and then the last cycles without it and with it.

```
ENCUT = 450
LREAL = Auto
NBANDS = 279
ISMEAR = 0
SIGMA = 0.03
ISPIN = 2
METAGGA = R2SCAN
ICORELEVEL = 2
CLNT = 1
CLN = 1
CLL = 0
CLZ = 1
NELECT = 528.0
NUPDOWN = 6

       N       E                     dE             d eps       ncg     rms          rms(c)
DAV:  21    -0.120137729944E+04    0.86562E-04   -0.61695E-04 10200   0.646E-02    0.661E-02
DAV:  22    -0.120137724513E+04    0.54310E-04   -0.35366E-04  8025   0.418E-02
   1 F= -.12013772E+04 E0= -.12013772E+04  d E =-.362283E-13  mag=     6.0000
the core state eigenenergies are
   1-  1s   -517.0190

       N       E                     dE             d eps       ncg     rms          rms(c)
DAV:  13    -0.132977511462E+04   -0.14830E-03   -0.71912E-04 10290   0.734E-02    0.442E-02
DAV:  14    -0.132977512208E+04   -0.74539E-05   -0.11616E-04  7140   0.291E-02
   1 F= -.13297751E+04 E0= -.13297751E+04  d E =-.509793E-16  mag=     6.0000
```

VASP's list of core levels for the supercell without the hole has it at -517.0190 eV. So the hole adds (-1329.775) − (-1201.377) + (-517.019) + 0.468 = -644.949 eV to the level's depth.

A hole in O12's 1s shell, on a 2×2×2 mesh, with a net moment of 6 μB before it. The atom's own moment goes from 0.60 to 0.20 μB. The net moment is held, since making a hole flips no spin. The hole pulls an empty level down to the valence top or below it, and the gap, which is negative if an empty level of one spin lies under a filled one of the other, goes from 2.77 to 0.01 eV. Electrons flow into that level, and the charge may spread. The settings with the hole are below, and then the last cycles without it and with it.

```
ENCUT = 450
LREAL = Auto
NBANDS = 279
ISMEAR = 0
SIGMA = 0.1
ISPIN = 2
METAGGA = R2SCAN
ICORELEVEL = 2
CLNT = 1
CLN = 1
CLL = 0
CLZ = 1
NELECT = 528.0
NUPDOWN = 6

       N       E                     dE             d eps       ncg     rms          rms(c)
DAV:  23    -0.120144431389E+04    0.82726E-04   -0.11104E-04  5445   0.350E-02    0.398E-02
DAV:  24    -0.120144430043E+04    0.13456E-04   -0.21503E-04  6735   0.328E-02
   1 F= -.12014443E+04 E0= -.12014443E+04  d E =-.391158E-14  mag=     6.0000
the core state eigenenergies are
   1-  1s   -520.5924

       N       E                     dE             d eps       ncg     rms          rms(c)
DAV:  49    -0.132655608442E+04   -0.92438E-03   -0.93174E-04  7515   0.505E-02    0.225E-01
DAV:  50    -0.132655606973E+04    0.14691E-04   -0.36968E-04  6555   0.311E-02
   1 F= -.13265561E+04 E0= -.13265215E+04  d E =-.691865E-01  mag=     6.0000
```

VASP's list of core levels for the supercell without the hole has it at -520.5924 eV. So the hole adds (-1326.521) − (-1201.444) + (-520.592) + 0.468 = -645.202 eV to the level's depth.

A hole in Se2's 3d shell, on a 2×2×2 mesh, with a net moment of 6 μB before it. The net moment is held, since making a hole flips no spin. The settings with the hole are below, and then the last cycles without it and with it.

```
ENCUT = 450
LREAL = Auto
NBANDS = 279
ISMEAR = 0
SIGMA = 0.03
ISPIN = 2
METAGGA = R2SCAN
ICORELEVEL = 2
CLNT = 2
CLN = 3
CLL = 2
CLZ = 1
NELECT = 528.0
NUPDOWN = 6

       N       E                     dE             d eps       ncg     rms          rms(c)
DAV:  23    -0.120138766078E+04    0.20987E-03   -0.54713E-04  9168   0.653E-02    0.587E-02
DAV:  24    -0.120138762820E+04    0.32577E-04   -0.16617E-04  5048   0.317E-02
   1 F= -.12013876E+04 E0= -.12013876E+04  d E =-.314024E-17  mag=     6.0000
the core state eigenenergies are
  58-  1s -12574.3152  2s  -1628.1033  2p  -1436.0187  3s   -220.1831  3p   -158.8680
       3d    -57.0783

       N       E                     dE             d eps       ncg     rms          rms(c)
DAV:  11    -0.124461249569E+04   -0.12528E-03   -0.16038E-03 11128   0.105E-01    0.674E-02
DAV:  12    -0.124461251216E+04   -0.16469E-04   -0.27749E-04  7576   0.442E-02
   1 F= -.12446125E+04 E0= -.12446125E+04  d E =-.776497E-25  mag=     6.0000
```

VASP's list of core levels for the supercell without the hole has it at -57.0783 eV. So the hole adds (-1244.613) − (-1201.388) + (-57.078) + 0.468 = -99.835 eV to the level's depth.

A hole in Se3's 3d shell, on a 2×2×2 mesh, with a net moment of 6 μB before it. The net moment is held, since making a hole flips no spin. The settings with the hole are below, and then the last cycles without it and with it.

```
ENCUT = 450
LREAL = Auto
NBANDS = 279
ISMEAR = 0
SIGMA = 0.03
ISPIN = 2
METAGGA = R2SCAN
ICORELEVEL = 2
CLNT = 2
CLN = 3
CLL = 2
CLZ = 1
NELECT = 528.0
NUPDOWN = 6

       N       E                     dE             d eps       ncg     rms          rms(c)
DAV:  21    -0.120139385232E+04   -0.20297E-04   -0.83550E-04  8944   0.664E-02    0.927E-02
DAV:  22    -0.120139380921E+04    0.43113E-04   -0.55719E-04  8048   0.513E-02
   1 F= -.12013938E+04 E0= -.12013938E+04  d E =-.487469E-17  mag=     6.0000
the core state eigenenergies are
  58-  1s -12575.0222  2s  -1628.7412  2p  -1436.6491  3s   -221.1728  3p   -159.8612
       3d    -58.0629

       N       E                     dE             d eps       ncg     rms          rms(c)
DAV:  10    -0.124388690620E+04    0.28352E-03   -0.11175E-03 10248   0.954E-02    0.833E-02
DAV:  11    -0.124388689819E+04    0.80099E-05   -0.49748E-04  8888   0.602E-02
   1 F= -.12438869E+04 E0= -.12438869E+04  d E =-.137509E-22  mag=     6.0000
```

VASP's list of core levels for the supercell without the hole has it at -58.0629 eV. So the hole adds (-1243.887) − (-1201.394) + (-58.063) + 0.468 = -100.088 eV to the level's depth.

The hole in Ta4 gave nothing, since the electrons didn't settle.

| Site | Depth (eV) | Hole taken from | What it adds (eV) | Sum (eV) |
| --- | --- | --- | --- | --- |
| O1 | 517.796 | O8 | -644.949 | -127.153 |
| O2 | 516.583 | O8 | -644.949 | -128.366 |
| O3 | 517.639 | O8 | -644.949 | -127.311 |
| O4 | 517.531 | O8 | -644.949 | -127.418 |
| O5 | 516.606 | O8 | -644.949 | -128.344 |
| O6 | 517.812 | O8 | -644.949 | -127.137 |
| O7 | 517.413 | O8 | -644.949 | -127.536 |
| O8 | 517.203 | O8 | -644.949 | -127.746 |
| O9 | 516.930 | O8 | -644.949 | -128.019 |
| O10 | 517.030 | O8 | -644.949 | -127.919 |
| O11 | 517.865 | O8 | -644.949 | -127.084 |
| O12 | 520.762 | O12 | -645.202 | -124.439 |
| O13 | 517.140 | O8 | -644.949 | -127.809 |
| O14 | 517.667 | O8 | -644.949 | -127.282 |
| O15 | 517.157 | O8 | -644.949 | -127.792 |
| O16 | 520.670 | O12 | -645.202 | -124.532 |
| O17 | 516.755 | O8 | -644.949 | -128.194 |
| O18 | 516.977 | O8 | -644.949 | -127.972 |
| O19 | 516.846 | O8 | -644.949 | -128.103 |
| Se1 | 56.832 | Se2 | -99.835 | -43.004 |
| Se2 | 57.378 | Se2 | -99.835 | -42.458 |
| Se3 | 58.362 | Se3 | -100.088 | -41.726 |

### Ta2Se2O9, a competing phase

Within 0.02 Å its space group is P21/c, and its cell of 52 atoms has these vectors in Å, which fix x, y and z: a₁ = (7.1478, 0.0000, -0.0003); a₂ = (0.0000, 7.4119, 0.0000); a₃ = (-3.2967, 0.0000, 13.9807). Each atom's number in VASP's tables for this cell (a supercell has its own), its site and its fractional coordinates are:

(This output is printed above, under “Field gradients at the nuclei of Ta4Se3O19, polymorph S1”.)

(This table is printed above, under “Field gradients at the nuclei of Ta4Se3O19, polymorph S1”.)

The ground state in r²SCAN, on a 4×3×2 mesh, where the highest filled level is at 1.9379 and the lowest empty one at 5.7026 eV. Its core levels, by atom, are:

```
       N       E                     dE             d eps       ncg     rms          rms(c)
DAV:   9    -0.845917557185E+03   -0.62515E-05   -0.12881E-05  3656   0.240E-02
   1 F= -.84591756E+03 E0= -.84591756E+03  d E =-.166498E-25

the core state eigenenergies are
   1-  1s   -515.4065
   2-  1s   -515.4065
   3-  1s   -515.4065
   4-  1s   -515.4065
   5-  1s   -515.4638
   6-  1s   -515.4638
   7-  1s   -515.4638
   8-  1s   -515.4638
   9-  1s   -514.8870
  10-  1s   -514.8870
  11-  1s   -515.4158
  12-  1s   -515.4158
  13-  1s   -515.4158
  14-  1s   -515.4158
  15-  1s   -514.8992
  16-  1s   -514.8992
  17-  1s   -514.8992
  18-  1s   -514.8992
  19-  1s   -515.2494
  20-  1s   -515.2494
  21-  1s   -514.9858
  22-  1s   -514.9858
  23-  1s   -515.3665
  24-  1s   -515.3665
  25-  1s   -515.3665
  26-  1s   -515.3665
  27-  1s   -514.9905
  28-  1s   -514.9905
  29-  1s   -514.9905
  30-  1s   -514.9905
  31-  1s   -515.4578
  32-  1s   -515.4578
  33-  1s   -515.4578
  34-  1s   -515.4578
  35-  1s   -515.2494
  36-  1s   -515.2494
  37-  1s -12572.3161  2s  -1626.1135  2p  -1434.0278  3s   -218.2055  3p   -156.8909
       3d    -55.1034
  38-  1s -12572.3161  2s  -1626.1135  2p  -1434.0278  3s   -218.2055  3p   -156.8909
       3d    -55.1034
  39-  1s -12572.3161  2s  -1626.1135  2p  -1434.0278  3s   -218.2055  3p   -156.8909
       3d    -55.1034
  40-  1s -12572.3161  2s  -1626.1135  2p  -1434.0278  3s   -218.2055  3p   -156.8909
       3d    -55.1034
  41-  1s -12572.4796  2s  -1626.2643  2p  -1434.1805  3s   -218.3284  3p   -157.0128
       3d    -55.2222
  42-  1s -12572.4796  2s  -1626.2643  2p  -1434.1805  3s   -218.3284  3p   -157.0128
       3d    -55.2222
  43-  1s -12572.4796  2s  -1626.2643  2p  -1434.1805  3s   -218.3284  3p   -157.0128
       3d    -55.2222
  44-  1s -12572.4796  2s  -1626.2643  2p  -1434.1805  3s   -218.3284  3p   -157.0128
       3d    -55.2222
  45-  1s -67526.2109  2s -11634.7328  2p -10203.3216  3s  -2677.3873  3p  -2250.2492
       3d  -1753.1230  4s   -550.7743  4p   -409.7957  4d   -228.8581  4f    -27.8017
  46-  1s -67526.2109  2s -11634.7328  2p -10203.3216  3s  -2677.3873  3p  -2250.2492
       3d  -1753.1230  4s   -550.7743  4p   -409.7957  4d   -228.8581  4f    -27.8017
  47-  1s -67526.2109  2s -11634.7328  2p -10203.3216  3s  -2677.3873  3p  -2250.2492
       3d  -1753.1230  4s   -550.7743  4p   -409.7957  4d   -228.8581  4f    -27.8017
  48-  1s -67526.2109  2s -11634.7328  2p -10203.3216  3s  -2677.3873  3p  -2250.2492
       3d  -1753.1230  4s   -550.7743  4p   -409.7957  4d   -228.8581  4f    -27.8017
  49-  1s -67526.3776  2s -11634.8965  2p -10203.4857  3s  -2677.5436  3p  -2250.4055
       3d  -1753.2803  4s   -550.9173  4p   -409.9374  4d   -228.9982  4f    -27.9354
  50-  1s -67526.3776  2s -11634.8965  2p -10203.4857  3s  -2677.5436  3p  -2250.4055
       3d  -1753.2803  4s   -550.9173  4p   -409.9374  4d   -228.9982  4f    -27.9354
  51-  1s -67526.3776  2s -11634.8965  2p -10203.4857  3s  -2677.5436  3p  -2250.4055
       3d  -1753.2803  4s   -550.9173  4p   -409.9374  4d   -228.9982  4f    -27.9354
  52-  1s -67526.3776  2s -11634.8965  2p -10203.4857  3s  -2677.5436  3p  -2250.4055
       3d  -1753.2803  4s   -550.9173  4p   -409.9374  4d   -228.9982  4f    -27.9354
```

The ground state in LAK, on a 4×3×2 mesh, where the highest filled level is at 2.0554 and the lowest empty one at 6.0168 eV. Its core levels, by atom, are:

```
       N       E                     dE             d eps       ncg     rms          rms(c)
DAV:  14     0.198656878657E+03   -0.26828E-05   -0.33774E-06  3168   0.989E-03
   1 F= 0.19865688E+03 E0= 0.19865688E+03  d E =-.204711E-18

the core state eigenenergies are
   1-  1s   -515.9852
   2-  1s   -515.9852
   3-  1s   -515.9852
   4-  1s   -515.9852
   5-  1s   -516.0531
   6-  1s   -516.0531
   7-  1s   -516.0531
   8-  1s   -516.0531
   9-  1s   -515.4299
  10-  1s   -515.4299
  11-  1s   -516.0065
  12-  1s   -516.0065
  13-  1s   -516.0065
  14-  1s   -516.0065
  15-  1s   -515.4456
  16-  1s   -515.4456
  17-  1s   -515.4456
  18-  1s   -515.4456
  19-  1s   -515.8323
  20-  1s   -515.8323
  21-  1s   -515.5250
  22-  1s   -515.5250
  23-  1s   -515.9711
  24-  1s   -515.9711
  25-  1s   -515.9711
  26-  1s   -515.9711
  27-  1s   -515.5399
  28-  1s   -515.5399
  29-  1s   -515.5399
  30-  1s   -515.5399
  31-  1s   -516.0527
  32-  1s   -516.0527
  33-  1s   -516.0527
  34-  1s   -516.0527
  35-  1s   -515.8323
  36-  1s   -515.8323
  37-  1s -12586.5360  2s  -1633.3389  2p  -1442.0646  3s   -221.6346  3p   -160.0189
       3d    -57.4651
  38-  1s -12586.5360  2s  -1633.3389  2p  -1442.0646  3s   -221.6345  3p   -160.0188
       3d    -57.4650
  39-  1s -12586.5360  2s  -1633.3389  2p  -1442.0646  3s   -221.6345  3p   -160.0188
       3d    -57.4650
  40-  1s -12586.5360  2s  -1633.3389  2p  -1442.0646  3s   -221.6346  3p   -160.0189
       3d    -57.4651
  41-  1s -12586.7013  2s  -1633.4917  2p  -1442.2192  3s   -221.7597  3p   -160.1430
       3d    -57.5861
  42-  1s -12586.7013  2s  -1633.4917  2p  -1442.2192  3s   -221.7597  3p   -160.1430
       3d    -57.5861
  43-  1s -12586.7013  2s  -1633.4917  2p  -1442.2192  3s   -221.7597  3p   -160.1430
       3d    -57.5861
  44-  1s -12586.7013  2s  -1633.4917  2p  -1442.2192  3s   -221.7597  3p   -160.1430
       3d    -57.5861
  45-  1s -67558.6034  2s -11654.4721  2p -10224.8730  3s  -2685.9209  3p  -2259.2452
       3d  -1763.3962  4s   -554.8677  4p   -413.8618  4d   -232.8755  4f    -30.8227
  46-  1s -67558.6034  2s -11654.4721  2p -10224.8730  3s  -2685.9209  3p  -2259.2452
       3d  -1763.3962  4s   -554.8677  4p   -413.8618  4d   -232.8755  4f    -30.8227
  47-  1s -67558.6034  2s -11654.4721  2p -10224.8730  3s  -2685.9209  3p  -2259.2452
       3d  -1763.3962  4s   -554.8677  4p   -413.8618  4d   -232.8755  4f    -30.8227
  48-  1s -67558.6034  2s -11654.4721  2p -10224.8730  3s  -2685.9209  3p  -2259.2452
       3d  -1763.3962  4s   -554.8677  4p   -413.8618  4d   -232.8755  4f    -30.8227
  49-  1s -67558.7727  2s -11654.6381  2p -10225.0394  3s  -2686.0792  3p  -2259.4034
       3d  -1763.5555  4s   -555.0121  4p   -414.0048  4d   -233.0168  4f    -30.9567
  50-  1s -67558.7727  2s -11654.6381  2p -10225.0394  3s  -2686.0792  3p  -2259.4034
       3d  -1763.5555  4s   -555.0121  4p   -414.0048  4d   -233.0168  4f    -30.9567
  51-  1s -67558.7727  2s -11654.6381  2p -10225.0394  3s  -2686.0792  3p  -2259.4034
       3d  -1763.5555  4s   -555.0121  4p   -414.0048  4d   -233.0168  4f    -30.9567
  52-  1s -67558.7727  2s -11654.6381  2p -10225.0394  3s  -2686.0792  3p  -2259.4034
       3d  -1763.5555  4s   -555.0121  4p   -414.0048  4d   -233.0168  4f    -30.9567
```

A level's depth is the highest filled level less its own energy:

| Site | Shell | Depth in r²SCAN (eV) | Depth in LAK (eV) |
| --- | --- | --- | --- |
| O1 | 1s | 517.344 | 518.041 |
| O2 | 1s | 517.402 | 518.108 |
| O3 | 1s | 516.825 | 517.485 |
| O4 | 1s | 517.354 | 518.062 |
| O5 | 1s | 516.837 | 517.501 |
| O6 | 1s | 517.187 | 517.888 |
| O7 | 1s | 516.924 | 517.580 |
| O8 | 1s | 517.304 | 518.026 |
| O9 | 1s | 516.928 | 517.595 |
| O10 | 1s | 517.396 | 518.108 |
| Se1 | 3d | 57.041 | 59.520 |
| Se2 | 3d | 57.160 | 59.642 |
| Ta1 | 4f | 29.740 | 32.878 |
| Ta2 | 4f | 29.873 | 33.012 |

Its holes are made in a supercell of 104 atoms, in which a hole's images lie at least 10.3 Å away. The electron leaves the cell, whose charge a uniform background cancels.

The charge's images are screened by the electrons' permittivity, which r²SCAN gives, for independent particles and at zero frequency, as:

```
  frequency dependent      REAL DIELECTRIC FUNCTION (independent particle, no local field effects) density-density
     E(ev)        X           Y           Z          XY          YZ          ZX
  --------------------------------------------------------------------------------------------------------------
    0.000000    4.355903    4.346185    4.491846    0.000000    0.000000   -0.010758
```

With it, Ewald's sum for a point charge in this supercell gives 0.396 eV, which the images have taken off the hole's energy and is added back.

A hole in O2's 1s shell, on a 2×2×2 mesh. The settings with the hole are below, and then the last cycles without it and with it.

```
ENCUT = 450
LREAL = Auto
NBANDS = 368
ISMEAR = 0
SIGMA = 0.03
METAGGA = R2SCAN
ICORELEVEL = 2
CLNT = 1
CLN = 1
CLL = 0
CLZ = 1
NELECT = 704.0

       N       E                     dE             d eps       ncg     rms          rms(c)
DAV:   6    -0.164841095987E+04   -0.43549E-04   -0.11753E-02  7935   0.234E-01    0.155E-01
DAV:   7    -0.164841098047E+04   -0.20604E-04   -0.91301E-04  6465   0.745E-02
   1 F= -.16484110E+04 E0= -.16484110E+04  d E =-.182315E-29
the core state eigenenergies are
   1-  1s   -517.1334

       N       E                     dE             d eps       ncg     rms          rms(c)
DAV:  13    -0.177664674360E+04   -0.17911E-03   -0.37840E-03  6240   0.127E-01    0.105E-01
DAV:  14    -0.177664664073E+04    0.10287E-03   -0.43343E-04  5805   0.512E-02
   1 F= -.17766466E+04 E0= -.17766466E+04  d E =-.364893E-17
```

VASP's list of core levels for the supercell without the hole has it at -517.1334 eV. So the hole adds (-1776.647) − (-1648.411) + (-517.133) + 0.396 = -644.973 eV to the level's depth.

A hole in O3's 1s shell, on a 2×2×2 mesh. The settings with the hole are below, and then the last cycles without it and with it.

```
ENCUT = 450
LREAL = Auto
NBANDS = 368
ISMEAR = 0
SIGMA = 0.03
METAGGA = R2SCAN
ICORELEVEL = 2
CLNT = 1
CLN = 1
CLL = 0
CLZ = 1
NELECT = 704.0

       N       E                     dE             d eps       ncg     rms          rms(c)
DAV:   7    -0.164840144810E+04   -0.42987E-04   -0.12686E-03  7305   0.801E-02    0.898E-02
DAV:   8    -0.164840144797E+04    0.12427E-06   -0.58620E-04  6480   0.550E-02
   1 F= -.16484014E+04 E0= -.16484014E+04  d E =-.471764E-28
the core state eigenenergies are
   1-  1s   -516.5428

       N       E                     dE             d eps       ncg     rms          rms(c)
DAV:  14    -0.177737079144E+04    0.50917E-03   -0.17086E-03  7680   0.949E-02    0.713E-02
DAV:  15    -0.177737076817E+04    0.23273E-04   -0.69868E-04  6210   0.628E-02
   1 F= -.17773708E+04 E0= -.17773708E+04  d E =-.278658E-25
```

VASP's list of core levels for the supercell without the hole has it at -516.5428 eV. So the hole adds (-1777.371) − (-1648.401) + (-516.543) + 0.396 = -645.116 eV to the level's depth.

A hole in Se2's 3d shell, on a 2×2×2 mesh. The settings with the hole are below, and then the last cycles without it and with it.

```
ENCUT = 450
LREAL = Auto
NBANDS = 368
ISMEAR = 0
SIGMA = 0.03
METAGGA = R2SCAN
ICORELEVEL = 2
CLNT = 2
CLN = 3
CLL = 2
CLZ = 1
NELECT = 704.0

       N       E                     dE             d eps       ncg     rms          rms(c)
DAV:   7    -0.164843335896E+04   -0.22194E-03   -0.12651E-03  6056   0.716E-02    0.827E-02
DAV:   8    -0.164843333814E+04    0.20815E-04   -0.38021E-04  4576   0.441E-02
   1 F= -.16484333E+04 E0= -.16484333E+04  d E =-.569180E-18
the core state eigenenergies are
  73-  1s -12574.0174  2s  -1627.8036  2p  -1435.7195  3s   -219.8717  3p   -158.5562
       3d    -56.7660

       N       E                     dE             d eps       ncg     rms          rms(c)
DAV:  13    -0.169191002770E+04    0.28705E-03   -0.10761E-03  6872   0.108E-01    0.481E-02
DAV:  14    -0.169190995959E+04    0.68107E-04   -0.51115E-04  4928   0.728E-02
   1 F= -.16919100E+04 E0= -.16919100E+04  d E =-.422564E-32
```

VASP's list of core levels for the supercell without the hole has it at -56.7660 eV. So the hole adds (-1691.910) − (-1648.433) + (-56.766) + 0.396 = -99.847 eV to the level's depth.

The hole in Ta1 gave nothing, since the electrons didn't settle.

A hole in Ta2's 4f shell, on a 2×2×2 mesh. The settings with the hole are below, and then the last cycles without it and with it.

```
ENCUT = 450
LREAL = Auto
NBANDS = 369
ISMEAR = 0
SIGMA = 0.03
NELECT = 706.0
METAGGA = R2SCAN
ICORELEVEL = 2
CLNT = 3
CLN = 4
CLL = 3
CLZ = 1

       N       E                     dE             d eps       ncg     rms          rms(c)
DAV:   7    -0.165102914275E+04    0.14152E-05   -0.12888E-03  7144   0.791E-02    0.116E-01
DAV:   8    -0.165102912606E+04    0.16683E-04   -0.14546E-04  3456   0.280E-02
   1 F= -.16510291E+04 E0= -.16510291E+04  d E =-.282998E-39
the core state eigenenergies are
  89-  1s -67527.8729  2s -11636.3873  2p -10204.9770  3s  -2679.0286  3p  -2251.8904
       3d  -1754.7660  4s   -552.3935  4p   -411.4127  4d   -230.4724  4f    -29.4049

       N       E                     dE             d eps       ncg     rms          rms(c)
DAV:  53    -0.184484605916E+04    0.14484E-03   -0.30718E-03  5288   0.103E-01    0.102E+00
DAV:  54    -0.184484608728E+04   -0.28116E-04   -0.36536E-04  4128   0.361E-02
   1 F= -.18448461E+04 E0= -.18448461E+04  d E =-.243565E-76
```

VASP's list of core levels for the supercell without the hole has it at -29.4049 eV. So the hole adds (-1844.846) − (-1651.029) + (-29.405) + 0.396 = -222.826 eV to the level's depth.

| Site | Depth (eV) | Hole taken from | What it adds (eV) | Sum (eV) |
| --- | --- | --- | --- | --- |
| O1 | 517.344 | O2 | -644.973 | -127.629 |
| O2 | 517.402 | O2 | -644.973 | -127.572 |
| O3 | 516.825 | O3 | -645.116 | -128.292 |
| O4 | 517.354 | O2 | -644.973 | -127.620 |
| O5 | 516.837 | O3 | -645.116 | -128.279 |
| O6 | 517.187 | O2 | -644.973 | -127.786 |
| O7 | 516.924 | O3 | -645.116 | -128.193 |
| O8 | 517.304 | O2 | -644.973 | -127.669 |
| O9 | 516.928 | O3 | -645.116 | -128.188 |
| O10 | 517.396 | O2 | -644.973 | -127.578 |
| Se1 | 57.041 | Se2 | -99.847 | -42.806 |
| Se2 | 57.160 | Se2 | -99.847 | -42.687 |
| Ta1 | 29.740 | Ta2 | -222.826 | -193.087 |
| Ta2 | 29.873 | Ta2 | -222.826 | -192.953 |

### Ta2O5, a competing phase

Within 0.02 Å its space group is C2/c, and its cell of 14 atoms has these vectors in Å, which fix x, y and z: a₁ = (0.0000, 4.8447, 0.0000); a₂ = (-1.3693, 0.0000, 5.3380); a₃ = (6.3977, -2.4223, 0.0069). Each atom's number in VASP's tables for this cell (a supercell has its own), its site and its fractional coordinates are:

(This output is printed above, under “Field gradients at the nuclei of Ta4Se3O19, polymorph S1”.)

(This table is printed above, under “Field gradients at the nuclei of Ta4Se3O19, polymorph S1”.)

The ground state in r²SCAN, on a 5×5×4 mesh, where the highest filled level is at 4.3530 and the lowest empty one at 8.0581 eV. Its core levels, by atom, are:

```
       N       E                     dE             d eps       ncg     rms          rms(c)
DAV:  10    -0.307837949703E+03   -0.17830E-05   -0.76828E-06  5764   0.123E-02
   1 F= -.30783795E+03 E0= -.30783795E+03  d E =-.937258E-12

the core state eigenenergies are
   1-  1s   -512.5635
   2-  1s   -512.5635
   3-  1s   -512.5635
   4-  1s   -512.5635
   5-  1s   -512.6398
   6-  1s   -512.6398
   7-  1s   -512.3980
   8-  1s   -512.3980
   9-  1s   -512.3980
  10-  1s   -512.3980
  11-  1s -67523.7410  2s -11632.2578  2p -10200.8468  3s  -2674.9108  3p  -2247.7727
       3d  -1750.6466  4s   -548.2895  4p   -407.3098  4d   -226.3707  4f    -25.3120
  12-  1s -67523.7410  2s -11632.2578  2p -10200.8468  3s  -2674.9108  3p  -2247.7727
       3d  -1750.6466  4s   -548.2895  4p   -407.3098  4d   -226.3707  4f    -25.3120
  13-  1s -67523.7410  2s -11632.2578  2p -10200.8468  3s  -2674.9108  3p  -2247.7727
       3d  -1750.6466  4s   -548.2895  4p   -407.3098  4d   -226.3707  4f    -25.3120
  14-  1s -67523.7410  2s -11632.2578  2p -10200.8468  3s  -2674.9108  3p  -2247.7727
       3d  -1750.6466  4s   -548.2895  4p   -407.3098  4d   -226.3707  4f    -25.3120
```

The ground state in LAK, on a 5×5×4 mesh, where the highest filled level is at 4.5264 and the lowest empty one at 8.4525 eV. Its core levels, by atom, are:

```
       N       E                     dE             d eps       ncg     rms          rms(c)
DAV:  10     0.878310425949E+02   -0.97865E-06   -0.20698E-06  4524   0.128E-02
   1 F= 0.87831043E+02 E0= 0.87831043E+02  d E =-.281199E-30

the core state eigenenergies are
   1-  1s   -513.0154
   2-  1s   -513.0123
   3-  1s   -513.0154
   4-  1s   -513.0123
   5-  1s   -513.1086
   6-  1s   -513.1086
   7-  1s   -512.8526
   8-  1s   -512.8529
   9-  1s   -512.8526
  10-  1s   -512.8529
  11-  1s -67556.0501  2s -11651.9131  2p -10222.3141  3s  -2683.3606  3p  -2256.6848
       3d  -1760.8359  4s   -552.2995  4p   -411.2926  4d   -230.3051  4f    -28.2517
  12-  1s -67556.0501  2s -11651.9131  2p -10222.3141  3s  -2683.3606  3p  -2256.6848
       3d  -1760.8359  4s   -552.2996  4p   -411.2926  4d   -230.3051  4f    -28.2517
  13-  1s -67556.0501  2s -11651.9131  2p -10222.3141  3s  -2683.3606  3p  -2256.6848
       3d  -1760.8359  4s   -552.2995  4p   -411.2926  4d   -230.3051  4f    -28.2517
  14-  1s -67556.0501  2s -11651.9131  2p -10222.3141  3s  -2683.3606  3p  -2256.6848
       3d  -1760.8359  4s   -552.2996  4p   -411.2926  4d   -230.3051  4f    -28.2517
```

A level's depth is the highest filled level less its own energy:

| Site | Shell | Depth in r²SCAN (eV) | Depth in LAK (eV) |
| --- | --- | --- | --- |
| O1 | 1s | 516.916 | 517.540 |
| O2 | 1s | 516.993 | 517.635 |
| O3 | 1s | 516.751 | 517.379 |
| Ta1 | 4f | 29.665 | 32.778 |

Its holes are made in a supercell of 70 atoms, in which a hole's images lie at least 9.7 Å away. The electron leaves the cell, whose charge a uniform background cancels.

The charge's images are screened by the electrons' permittivity, which r²SCAN gives, for independent particles and at zero frequency, as:

```
  frequency dependent      REAL DIELECTRIC FUNCTION (independent particle, no local field effects) density-density
     E(ev)        X           Y           Z          XY          YZ          ZX
  --------------------------------------------------------------------------------------------------------------
    0.000000    5.322574    5.264067    5.492670    0.000000    0.000000   -0.382248
```

With it, Ewald's sum for a point charge in this supercell gives 0.411 eV, which the images have taken off the hole's energy and is added back.

A hole in O1's 1s shell, on a 2×2×2 mesh. The settings with the hole are below, and then the last cycles without it and with it.

```
ENCUT = 450
LREAL = Auto
NBANDS = 271
ISMEAR = 0
SIGMA = 0.03
METAGGA = R2SCAN
ICORELEVEL = 2
CLNT = 1
CLN = 1
CLL = 0
CLZ = 1
NELECT = 520.0

       N       E                     dE             d eps       ncg     rms          rms(c)
DAV:   7    -0.148651038788E+04   -0.59124E-04   -0.22017E-03  4762   0.101E-01    0.738E-02
DAV:   8    -0.148651035060E+04    0.37285E-04   -0.14675E-04  2768   0.443E-02
   1 F= -.14865104E+04 E0= -.14865104E+04  d E =-.145212E-30
the core state eigenenergies are
   1-  1s   -515.5562

       N       E                     dE             d eps       ncg     rms          rms(c)
DAV:  12    -0.161652017235E+04    0.32282E-03   -0.13782E-03  5400   0.104E-01    0.625E-02
DAV:  13    -0.161652022534E+04   -0.52982E-04   -0.32456E-04  3392   0.414E-02
   1 F= -.16165202E+04 E0= -.16165202E+04  d E =-.398486E-23
```

VASP's list of core levels for the supercell without the hole has it at -515.5562 eV. So the hole adds (-1616.520) − (-1486.510) + (-515.556) + 0.411 = -645.155 eV to the level's depth.

A hole in O2's 1s shell, on a 2×2×2 mesh. The settings with the hole are below, and then the last cycles without it and with it.

```
ENCUT = 450
LREAL = Auto
NBANDS = 271
ISMEAR = 0
SIGMA = 0.03
METAGGA = R2SCAN
ICORELEVEL = 2
CLNT = 1
CLN = 1
CLL = 0
CLZ = 1
NELECT = 520.0

       N       E                     dE             d eps       ncg     rms          rms(c)
DAV:   7    -0.148651905633E+04   -0.81473E-05   -0.32203E-03  5234   0.126E-01    0.802E-02
DAV:   8    -0.148651904064E+04    0.15696E-04   -0.10406E-04  2560   0.451E-02
   1 F= -.14865190E+04 E0= -.14865190E+04  d E =-.251826E-32
the core state eigenenergies are
   1-  1s   -515.6480

       N       E                     dE             d eps       ncg     rms          rms(c)
DAV:  13    -0.161653891548E+04    0.37068E-03   -0.15208E-03  4784   0.104E-01    0.616E-02
DAV:  14    -0.161653892546E+04   -0.99832E-05   -0.17782E-04  3232   0.327E-02
   1 F= -.16165389E+04 E0= -.16165389E+04  d E =-.322043E-34
```

VASP's list of core levels for the supercell without the hole has it at -515.6480 eV. So the hole adds (-1616.539) − (-1486.519) + (-515.648) + 0.411 = -645.256 eV to the level's depth.

A hole in O3's 1s shell, on a 2×2×2 mesh. The settings with the hole are below, and then the last cycles without it and with it.

```
ENCUT = 450
LREAL = Auto
NBANDS = 271
ISMEAR = 0
SIGMA = 0.03
METAGGA = R2SCAN
ICORELEVEL = 2
CLNT = 1
CLN = 1
CLL = 0
CLZ = 1
NELECT = 520.0

       N       E                     dE             d eps       ncg     rms          rms(c)
DAV:   7    -0.148651721147E+04   -0.74932E-05   -0.28778E-03  4938   0.117E-01    0.799E-02
DAV:   8    -0.148651717710E+04    0.34365E-04   -0.11383E-04  2552   0.464E-02
   1 F= -.14865172E+04 E0= -.14865172E+04  d E =-.573783E-33
the core state eigenenergies are
   1-  1s   -515.4014

       N       E                     dE             d eps       ncg     rms          rms(c)
DAV:  13    -0.161679098939E+04    0.20329E-03   -0.84564E-04  4280   0.858E-02    0.510E-02
DAV:  14    -0.161679098594E+04    0.34430E-05   -0.23678E-04  3536   0.391E-02
   1 F= -.16167910E+04 E0= -.16167910E+04  d E =-.921692E-28
```

VASP's list of core levels for the supercell without the hole has it at -515.4014 eV. So the hole adds (-1616.791) − (-1486.517) + (-515.401) + 0.411 = -645.264 eV to the level's depth.

A hole in Ta1's 4f shell, on a 2×2×2 mesh. The settings with the hole are below, and then the last cycles without it and with it.

```
ENCUT = 450
LREAL = Auto
NBANDS = 272
ISMEAR = 0
SIGMA = 0.03
NELECT = 522.0
METAGGA = R2SCAN
ICORELEVEL = 2
CLNT = 2
CLN = 4
CLL = 3
CLZ = 1

       N       E                     dE             d eps       ncg     rms          rms(c)
DAV:   7    -0.148913287373E+04   -0.37708E-05   -0.20158E-03  5352   0.120E-01    0.780E-02
DAV:   8    -0.148913286489E+04    0.88372E-05   -0.15659E-04  2824   0.363E-02
   1 F= -.14891329E+04 E0= -.14891329E+04  d E =-.264518E-21
the core state eigenenergies are
  51-  1s -67526.5390  2s -11635.0505  2p -10203.6400  3s  -2677.6966  3p  -2250.5585
       3d  -1753.4331  4s   -551.0650  4p   -410.0842  4d   -229.1438  4f    -28.0799

       N       E                     dE             d eps       ncg     rms          rms(c)
DAV:  20    -0.168433100312E+04    0.84489E-04   -0.14173E-04  3064   0.263E-02    0.167E+00
DAV:  21    -0.168433101034E+04   -0.72245E-05   -0.26043E-05  2712   0.125E-02
   1 F= -.16843310E+04 E0= -.16843310E+04  d E =-.227189E-14
```

VASP's list of core levels for the supercell without the hole has it at -28.0799 eV. So the hole adds (-1684.331) − (-1489.133) + (-28.080) + 0.411 = -222.867 eV to the level's depth.

| Site | Depth (eV) | Hole taken from | What it adds (eV) | Sum (eV) |
| --- | --- | --- | --- | --- |
| O1 | 516.916 | O1 | -645.155 | -128.238 |
| O2 | 516.993 | O2 | -645.256 | -128.264 |
| O3 | 516.751 | O3 | -645.264 | -128.513 |
| Ta1 | 29.665 | Ta1 | -222.867 | -193.202 |

### O2, a competing phase

Within 0.02 Å its space group is R-3m, and its cell of 2 atoms has these vectors in Å, which fix x, y and z: a₁ = (-3.2703, 0.0000, 0.0000); a₂ = (1.6352, -2.8322, 0.0000); a₃ = (1.6352, 0.9441, 3.6710). Each atom's number in VASP's tables for this cell (a supercell has its own), its site and its fractional coordinates are:

```
  1 O1    0.10980 0.05490 0.16470
  2 O1    0.89020 0.94510 0.83530
```

| Site | Atoms in the cell | Neighbours (within 1.2 times either atom's nearest, as they are or scaled by covalent radii, with no atom but hydrogen between; a cation among anions lists only those) |
| --- | --- | --- |
| O1 | 2 | 1 O at 1.21 Å |

The ground state in r²SCAN, on a 9×8×6 mesh, where the highest filled level is at -2.2103 and the lowest empty one at -0.0007 eV. Its core levels, by atom, are:

```
       N       E                     dE             d eps       ncg     rms          rms(c)
DAV:  20    -0.120685609256E+02    0.39924E-06   -0.12949E-08  6818   0.103E-03
   1 F= -.12068561E+02 E0= -.12068561E+02  d E =-.408706E-26  mag=     2.0000

the core state eigenenergies are
   1-  1s   -522.9663
   2-  1s   -522.9658
```

The ground state in LAK, on a 9×8×6 mesh, where the highest filled level is at -2.2824 and the lowest empty one at 0.0135 eV. Its core levels, by atom, are:

```
       N       E                     dE             d eps       ncg     rms          rms(c)
DAV:  21    -0.963666946779E+01    0.21985E-06   -0.57986E-09  6794   0.106E-03
   1 F= -.96366695E+01 E0= -.96366695E+01  d E =-.613191E-42  mag=     2.0000

the core state eigenenergies are
   1-  1s   -523.7727
   2-  1s   -523.7722
```

A level's depth is the highest filled level less its own energy:

| Site | Shell | Depth in r²SCAN (eV) | Depth in LAK (eV) |
| --- | --- | --- | --- |
| O1 | 1s | 520.756 | 521.490 |

Its holes are made in a supercell of 28 atoms, in which a hole's images lie at least 8.7 Å away. The electron leaves the cell, whose charge a uniform background cancels.

The charge's images are screened by the electrons' permittivity, which r²SCAN gives, for independent particles and at zero frequency, as:

```
  frequency dependent      REAL DIELECTRIC FUNCTION (independent particle, no local field effects) density-density
     E(ev)        X           Y           Z          XY          YZ          ZX
  --------------------------------------------------------------------------------------------------------------
    0.000000    1.557050    1.557050    2.690042   -0.000000   -0.000000    0.000000
```

With it, Ewald's sum for a point charge in this supercell gives 1.418 eV, which the images have taken off the hole's energy and is added back.

A hole in O1's 1s shell, on a 3×3×3 mesh, with a net moment of 28 μB before it. The atom's own moment goes from 0.58 to 0.33 μB. The net moment is held, since making a hole flips no spin. The hole pulls an empty level down to the valence top or below it, and the gap, which is negative if an empty level of one spin lies under a filled one of the other, goes from 2.26 to -3.94 eV. Electrons flow into that level, and the charge may spread. The settings with the hole are below, and then the last cycles without it and with it.

```
ENCUT = 450
LREAL = Auto
NBANDS = 106
ISMEAR = 0
SIGMA = 0.1
ISPIN = 2
METAGGA = R2SCAN
ICORELEVEL = 2
CLNT = 1
CLN = 1
CLL = 0
CLZ = 1
NELECT = 168.0
NUPDOWN = 28

       N       E                     dE             d eps       ncg     rms          rms(c)
DAV:  13    -0.166369034755E+03   -0.22424E-02   -0.28670E-03  2892   0.236E-01    0.706E-02
DAV:  14    -0.166369046126E+03   -0.11371E-04   -0.27438E-04  2824   0.680E-02
   1 F= -.16636905E+03 E0= -.16636905E+03  d E =-.157345E-14  mag=    28.0000
the core state eigenenergies are
   1-  1s   -523.7839

       N       E                     dE             d eps       ncg     rms          rms(c)
DAV:  20    -0.286127112569E+03   -0.54299E-04   -0.65011E-05  2200   0.332E-02    0.315E-02
DAV:  21    -0.286127101070E+03    0.11499E-04   -0.63034E-06  1560   0.123E-02
   1 F= -.28612710E+03 E0= -.28611318E+03  d E =-.278506E-01  mag=    28.0000
```

VASP's list of core levels for the supercell without the hole has it at -523.7839 eV. So the hole adds (-286.113) − (-166.369) + (-523.784) + 1.418 = -642.110 eV to the level's depth.

| Site | Depth (eV) | Hole taken from | What it adds (eV) | Sum (eV) |
| --- | --- | --- | --- | --- |
| O1 | 520.756 | O1 | -642.110 | -121.355 |

### Shifts

The mean of O's sums in Ta2Se2O9, weighted by atoms, is -127.840 eV. So O1's line lies at -127.153 − (-127.840) = +0.69 eV from it. The column without the hole is the same difference of the depths alone, and the error bar is how much that changes in LAK.

| Element | Reference | Mean of its sums (eV) |
| --- | --- | --- |
| O | Ta2Se2O9 | -127.840 |
| Se | Ta2Se2O9 | -42.746 |

| Line | Phase | Site | Atoms | Reference | Shift (eV) | That shell's level, without the hole (eV) | Own hole |
| --- | --- | --- | --- | --- | --- | --- | --- |
| O 1s | S1 | O1 | 1 | Ta2Se2O9 | +0.69 ± 0.50 | +0.62 | no |
| O 1s | S1 | O2 | 1 | Ta2Se2O9 | -0.53 ± 0.51 | -0.60 | no |
| O 1s | S1 | O3 | 1 | Ta2Se2O9 | +0.53 ± 0.51 | +0.46 | no |
| O 1s | S1 | O4 | 1 | Ta2Se2O9 | +0.42 ± 0.49 | +0.35 | no |
| O 1s | S1 | O5 | 1 | Ta2Se2O9 | -0.50 ± 0.52 | -0.58 | no |
| O 1s | S1 | O6 | 1 | Ta2Se2O9 | +0.70 ± 0.49 | +0.63 | no |
| O 1s | S1 | O7 | 1 | Ta2Se2O9 | +0.30 ± 0.49 | +0.23 | no |
| O 1s | S1 | O8 | 1 | Ta2Se2O9 | +0.09 ± 0.48 | +0.02 | yes |
| O 1s | S1 | O9 | 1 | Ta2Se2O9 | -0.18 ± 0.49 | -0.25 | no |
| O 1s | S1 | O10 | 1 | Ta2Se2O9 | -0.08 ± 0.49 | -0.15 | no |
| O 1s | S1 | O11 | 1 | Ta2Se2O9 | +0.76 ± 0.51 | +0.68 | no |
| O 1s | S1 | O12 | 1 | Ta2Se2O9 | +3.40 ± 0.57 | +3.58 | yes |
| O 1s | S1 | O13 | 1 | Ta2Se2O9 | +0.03 ± 0.48 | -0.04 | no |
| O 1s | S1 | O14 | 1 | Ta2Se2O9 | +0.56 ± 0.48 | +0.49 | no |
| O 1s | S1 | O15 | 1 | Ta2Se2O9 | +0.05 ± 0.49 | -0.02 | no |
| O 1s | S1 | O16 | 1 | Ta2Se2O9 | +3.31 ± 0.57 | +3.49 | no |
| O 1s | S1 | O17 | 1 | Ta2Se2O9 | -0.35 ± 0.49 | -0.43 | no |
| O 1s | S1 | O18 | 1 | Ta2Se2O9 | -0.13 ± 0.49 | -0.20 | no |
| O 1s | S1 | O19 | 1 | Ta2Se2O9 | -0.26 ± 0.50 | -0.33 | no |
| O 1s | Ta2Se2O9 | O1 | 4 | Ta2Se2O9 | +0.21 ± <0.01 | +0.16 | no |
| O 1s | Ta2Se2O9 | O2 | 4 | Ta2Se2O9 | +0.27 ± 0.01 | +0.22 | yes |
| O 1s | Ta2Se2O9 | O3 | 2 | Ta2Se2O9 | -0.45 ± 0.03 | -0.36 | yes |
| O 1s | Ta2Se2O9 | O4 | 4 | Ta2Se2O9 | +0.22 ± 0.02 | +0.17 | no |
| O 1s | Ta2Se2O9 | O5 | 4 | Ta2Se2O9 | -0.44 ± 0.03 | -0.34 | no |
| O 1s | Ta2Se2O9 | O6 | 4 | Ta2Se2O9 | +0.05 ± 0.01 | +0.01 | no |
| O 1s | Ta2Se2O9 | O7 | 2 | Ta2Se2O9 | -0.35 ± 0.04 | -0.26 | no |
| O 1s | Ta2Se2O9 | O8 | 4 | Ta2Se2O9 | +0.17 ± 0.03 | +0.12 | no |
| O 1s | Ta2Se2O9 | O9 | 4 | Ta2Se2O9 | -0.35 ± 0.03 | -0.25 | no |
| O 1s | Ta2Se2O9 | O10 | 4 | Ta2Se2O9 | +0.26 ± 0.02 | +0.21 | no |
| O 1s | Ta2O5 | O1 | 4 | Ta2Se2O9 | -0.40 ± 0.07 | -0.26 | yes |
| O 1s | Ta2O5 | O2 | 2 | Ta2Se2O9 | -0.42 ± 0.05 | -0.19 | yes |
| O 1s | Ta2O5 | O3 | 4 | Ta2Se2O9 | -0.67 ± 0.06 | -0.43 | yes |
| O 1s | O2 | O1 | 2 | Ta2Se2O9 | +6.49 ± 1.46 | +3.57 | yes |
| Se 3d | S1 | Se1 | 1 | Ta2Se2O9 | -0.26 ± 0.01 | -0.27 | no |
| Se 3d | S1 | Se2 | 1 | Ta2Se2O9 | +0.29 ± <0.01 | +0.28 | yes |
| Se 3d | S1 | Se3 | 1 | Ta2Se2O9 | +1.02 ± <0.01 | +1.26 | yes |
| Se 3d | Ta2Se2O9 | Se1 | 4 | Ta2Se2O9 | -0.06 ± <0.01 | -0.06 | no |
| Se 3d | Ta2Se2O9 | Se2 | 4 | Ta2Se2O9 | +0.06 ± <0.01 | +0.06 | yes |

Where a hole closes the gap in one of two crystals that are compared, that crystal's correction for images is added to the ± of that line's shifts and spacings, and where it does in both, the difference between their corrections is.

The spacing of two elements' lines needs no valence top, and no correction for images while both holes stay compact, so its change from a competing phase is the surer mark. Its error bar is how much the same change, taken from the depths alone, differs in LAK.

| Lines | Phase | Competing phase | Difference of the mean sums (eV) | The same in the competing phase (eV) | Change (eV) |
| --- | --- | --- | --- | --- | --- |
| Se 3d − O 1s | S1 | Ta2Se2O9 | 84.981 | 85.094 | -0.11 ± 0.48 |

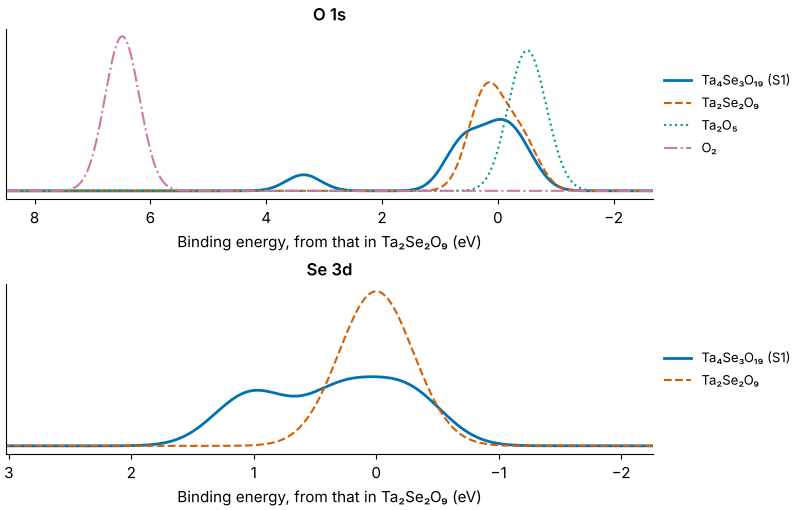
The core-level photoemission lines of Ta4Se3O19 (S1) and of its competing phases, with a core hole, in r²SCAN. Each crystal's energies are counted from its own valence top, or Fermi level if it has no gap, so unless both are metals, an offset between two crystals' lines includes the difference between those zeros. Each panel's zero is the mean line of the phase that its axis names. Lines are drawn 0.7 eV wide, without spin–orbit partners or satellites.


Each is the whole time from the start to the converged result. Like runs can differ several times over from one machine to another.

```
```

## Valence photoemission of Ta4Se3O19, polymorph S1

An X-ray ejects a valence electron from close to a nucleus, where its orbital is much as in the free atom. So the spectrum is the density of filled states, with each element's s, p, d and f parts weighted by that atomic shell's cross-section: I(E) = Σ (σ/s) × D(E), with s the share that is explained below. The weights fall at different rates as the photons harden, so two photon energies tell the orbitals apart.

The states are from r²SCAN, at a cutoff of 500 eV, on the structure that r²SCAN+rVV10 relaxed, and are repeated in LAK, a meta-GGA of another design, for an error bar. Their energies are Kohn–Sham levels, which put localised bands at too small a binding energy. Spin–orbit splitting, satellites, lifetimes and the angle of emission are left out. Spectra are broadened to 0.6 eV at half height.

A cross-section is for a whole electron, while D(E) counts only the part of each state that lies inside the atoms' spheres. So each cross-section is divided by the share of the free atom's orbital that lies inside the same sphere. That is rough where the share is small, as for a cation's empty outer shells.

Nothing bound by more than 34 eV is shown. The line of Ta 4f is missing too, since that shell is frozen, though it would lie among these bands and could be the tallest.

Polymorph S1 has the space group P1 and 26 atoms in its cell.

Spins in S1 are parallel (ferromagnetic), as relaxed, which need not be the lowest order; in O2 are parallel (ferromagnetic), as relaxed, which need not be the lowest order. No phase here has a Hubbard U.

For reference, Ta2Se2O9, Ta2O5 and O2 are relaxed in the same way and put through the same calculation. They made up the lowest mixture of competing phases at 0 K in the learned potential of the structure search. DFT may favour another mixture, so a sample that split could hold other phases, with other spectra.

The cross-sections are calculated for free atoms in their ground configurations, in the Hartree–Fock–Slater model, without relativity. For each electron of a shell l they are σ = (4π²αω/3)[l R(l − 1)² + (l + 1) R(l + 1)²]/(2l + 1), with R the radial dipole integral to the continuum. Each orbital is given the cross-section of the element's outermost shell of that kind. Where the filled s or p shell beneath is in the valence too, states within 6 eV of that deep band's peak are given the deep shell's cross-section instead. A d or f part with no such shell in the valence is mostly the neighbours' tails, and gets no weight.

| Shell | Level in the free atom (eV) | Barns per electron at 1.5 keV | Barns per electron at 6 keV | Radius set for the sphere (Å) | Share inside it |
| --- | --- | --- | --- | --- | --- |
| O 2s | -29.2 | 934 | 18.3 | 0.85 | 0.85 |
| O 2p | -14.2 | 63.5 | 0.31 | 0.85 | 0.778 |
| Se 4s | -20.4 | 1070 | 63.6 | 1.2 | 0.805 |
| Se 4p | -9.6 | 695 | 18 | 1.2 | 0.602 |
| Ta 6s | -6.4 | 252 | 19.2 | 1.45 | 0.276 |
| Ta 6p | -3.3 | 106 | 7.02 | 1.45 | 0.0776 |
| Ta 5d | -8.0 | 1380 | 42.3 | 1.45 | 0.845 |

### Ta4Se3O19, polymorph S1

In r²SCAN, on a 5×5×4 mesh, the highest filled level is at 1.9229 eV. The settings and the last cycles are below, and then, as a sample of VASP's projections, those of the highest filled band of spin up at the first k-point. The atoms are 19 O, 3 Se, 4 Ta, in that order.

```
ENCUT = 500
ISMEAR = 0
SIGMA = 0.03
ISPIN = 2
METAGGA = R2SCAN
LORBIT = 1
RWIGS = 0.85 1.2 1.45

       N       E                     dE             d eps       ncg     rms          rms(c)
DAV:  21    -0.411491889714E+03    0.12138E-03   -0.29596E-04 32707   0.966E-02    0.166E-01
DAV:  22    -0.411491874393E+03    0.15321E-04   -0.20041E-05 15648   0.295E-02
   1 F= -.41149187E+03 E0= -.41149187E+03  d E =-.814277E-34  mag=     2.0000

band    93 # energy    1.85230750 # occ.  1.00000000
ion      s     py     pz     px    dxy    dyz    dz2    dxz  x2-y2  fy3x2   fxyz   fyz2    fz3   fxz2   fzx2    fx3    tot
    1  0.000  0.000  0.005  0.000  0.000  0.000  0.000  0.000  0.000  0.000  0.000  0.000  0.000  0.000  0.000  0.000  0.005
    2  0.000  0.001  0.009  0.000  0.000  0.000  0.000  0.000  0.000  0.000  0.000  0.000  0.000  0.000  0.000  0.000  0.010
    3  0.000  0.000  0.000  0.001  0.000  0.000  0.000  0.000  0.000  0.000  0.000  0.000  0.000  0.000  0.000  0.000  0.002
    4  0.001  0.004  0.005  0.010  0.000  0.000  0.000  0.000  0.000  0.000  0.000  0.000  0.000  0.000  0.000  0.000  0.020
    5  0.000  0.001  0.000  0.000  0.000  0.000  0.000  0.000  0.000  0.000  0.000  0.000  0.000  0.000  0.000  0.000  0.001
    6  0.000  0.023  0.005  0.010  0.000  0.000  0.000  0.000  0.000  0.000  0.000  0.000  0.000  0.000  0.000  0.000  0.039
    7  0.000  0.019  0.011  0.008  0.000  0.000  0.000  0.000  0.000  0.000  0.000  0.000  0.000  0.000  0.000  0.000  0.037
    8  0.000  0.015  0.001  0.014  0.000  0.000  0.000  0.000  0.000  0.000  0.000  0.000  0.000  0.000  0.000  0.000  0.030
    9  0.000  0.003  0.005  0.017  0.000  0.000  0.000  0.000  0.000  0.000  0.000  0.000  0.000  0.000  0.000  0.000  0.025
   10  0.000  0.014  0.016  0.011  0.000  0.000  0.000  0.000  0.000  0.000  0.000  0.000  0.000  0.000  0.000  0.000  0.040
   11  0.000  0.000  0.001  0.000  0.000  0.000  0.000  0.000  0.000  0.000  0.000  0.000  0.000  0.000  0.000  0.000  0.002
   12  0.000  0.068  0.005  0.039  0.000  0.000  0.000  0.000  0.001  0.000  0.000  0.000  0.000  0.000  0.000  0.001  0.114
   13  0.000  0.001  0.001  0.116  0.000  0.000  0.000  0.000  0.000  0.000  0.000  0.000  0.000  0.000  0.000  0.000  0.118
   14  0.000  0.000  0.018  0.006  0.000  0.000  0.000  0.000  0.000  0.000  0.000  0.000  0.000  0.000  0.000  0.000  0.024
   15  0.000  0.003  0.006  0.020  0.000  0.000  0.000  0.000  0.000  0.000  0.000  0.000  0.000  0.000  0.000  0.000  0.029
   16  0.000  0.076  0.001  0.038  0.000  0.000  0.000  0.000  0.001  0.000  0.000  0.000  0.000  0.000  0.000  0.000  0.117
   17  0.000  0.006  0.003  0.003  0.000  0.000  0.000  0.000  0.000  0.000  0.000  0.000  0.000  0.000  0.000  0.000  0.011
   18  0.000  0.006  0.003  0.008  0.000  0.000  0.000  0.000  0.000  0.000  0.000  0.000  0.000  0.000  0.000  0.000  0.017
   19  0.000  0.016  0.014  0.003  0.000  0.000  0.000  0.000  0.000  0.000  0.000  0.000  0.000  0.000  0.000  0.000  0.034
   20  0.012  0.005  0.000  0.019  0.004  0.000  0.001  0.000  0.001  0.001  0.000  0.002  0.000  0.000  0.000  0.000  0.045
   21  0.013  0.007  0.005  0.004  0.001  0.001  0.001  0.001  0.000  0.000  0.000  0.001  0.000  0.000  0.000  0.000  0.035
   22  0.000  0.000  0.000  0.000  0.000  0.001  0.000  0.000  0.000  0.000  0.000  0.000  0.000  0.000  0.000  0.000  0.002
   23  0.000  0.000  0.000  0.000  0.000  0.000  0.000  0.000  0.000  0.000  0.000  0.001  0.000  0.000  0.000  0.000  0.002
   24  0.000  0.000  0.000  0.000  0.000  0.001  0.000  0.000  0.000  0.000  0.000  0.000  0.000  0.000  0.000  0.000  0.002
   25  0.000  0.000  0.000  0.001  0.001  0.001  0.002  0.000  0.000  0.000  0.001  0.000  0.000  0.001  0.000  0.000  0.008
   26  0.001  0.000  0.000  0.001  0.001  0.000  0.001  0.000  0.000  0.000  0.001  0.000  0.001  0.000  0.000  0.000  0.007
tot    0.027  0.267  0.112  0.331  0.008  0.003  0.005  0.003  0.004  0.002  0.002  0.004  0.002  0.002  0.001  0.002  0.776
```

The run in LAK gave nothing, since the electrons didn't settle.

The filled states of r²SCAN, per eV and atom, summed from VASP's projections with a Gaussian of standard deviation 0.15 eV, and the two spectra in barns per eV and atom, are below. Rows with next to no filled states are left out.

| Binding energy (eV) | O s | O p | Se s | Se p | Se d | Se f | Ta s | Ta p | Ta d | Ta f | At 1.5 keV | At 6 keV |
| --- | --- | --- | --- | --- | --- | --- | --- | --- | --- | --- | --- | --- |
| -0.4 | 0.000 | 0.001 | 0.000 | 0.000 | 0.000 | 0.000 | 0.000 | 0.000 | 0.000 | 0.000 | 4.77 | 0.124 |
| -0.2 | 0.000 | 0.031 | 0.001 | 0.002 | 0.001 | 0.000 | 0.000 | 0.000 | 0.001 | 0.001 | 17.6 | 0.441 |
| 0.0 | 0.000 | 0.181 | 0.005 | 0.010 | 0.003 | 0.002 | 0.000 | 0.001 | 0.003 | 0.003 | 41.7 | 0.991 |
| 0.2 | 0.001 | 0.410 | 0.006 | 0.013 | 0.005 | 0.003 | 0.000 | 0.002 | 0.007 | 0.007 | 70.8 | 1.6 |
| 0.4 | 0.002 | 0.627 | 0.005 | 0.012 | 0.007 | 0.004 | 0.001 | 0.005 | 0.012 | 0.013 | 96 | 2.11 |
| 0.6 | 0.004 | 0.713 | 0.005 | 0.013 | 0.009 | 0.006 | 0.001 | 0.007 | 0.016 | 0.017 | 110 | 2.44 |
| 0.8 | 0.004 | 0.676 | 0.003 | 0.010 | 0.008 | 0.007 | 0.001 | 0.008 | 0.017 | 0.016 | 113 | 2.55 |
| 1.0 | 0.004 | 0.589 | 0.002 | 0.007 | 0.007 | 0.007 | 0.001 | 0.008 | 0.019 | 0.015 | 110 | 2.58 |
| 1.2 | 0.003 | 0.528 | 0.002 | 0.006 | 0.007 | 0.006 | 0.002 | 0.009 | 0.022 | 0.013 | 110 | 2.73 |
| 1.4 | 0.004 | 0.500 | 0.001 | 0.006 | 0.008 | 0.005 | 0.002 | 0.010 | 0.028 | 0.013 | 116 | 3.04 |
| 1.6 | 0.004 | 0.473 | 0.001 | 0.006 | 0.010 | 0.004 | 0.002 | 0.012 | 0.034 | 0.012 | 125 | 3.45 |
| 1.8 | 0.004 | 0.444 | 0.001 | 0.006 | 0.012 | 0.003 | 0.002 | 0.013 | 0.039 | 0.011 | 134 | 3.87 |
| 2.0 | 0.005 | 0.431 | 0.001 | 0.007 | 0.013 | 0.003 | 0.003 | 0.016 | 0.042 | 0.011 | 145 | 4.33 |
| 2.2 | 0.005 | 0.445 | 0.001 | 0.008 | 0.014 | 0.003 | 0.003 | 0.018 | 0.048 | 0.010 | 157 | 4.8 |
| 2.4 | 0.006 | 0.442 | 0.002 | 0.009 | 0.015 | 0.003 | 0.004 | 0.018 | 0.055 | 0.009 | 165 | 5.13 |
| 2.6 | 0.005 | 0.378 | 0.002 | 0.008 | 0.012 | 0.002 | 0.004 | 0.018 | 0.053 | 0.007 | 167 | 5.29 |
| 2.8 | 0.005 | 0.336 | 0.002 | 0.008 | 0.010 | 0.002 | 0.005 | 0.018 | 0.056 | 0.007 | 168 | 5.45 |
| 3.0 | 0.005 | 0.306 | 0.001 | 0.008 | 0.008 | 0.001 | 0.006 | 0.018 | 0.060 | 0.006 | 174 | 5.71 |
| 3.2 | 0.005 | 0.306 | 0.001 | 0.011 | 0.008 | 0.001 | 0.007 | 0.017 | 0.066 | 0.006 | 186 | 6.07 |
| 3.4 | 0.006 | 0.318 | 0.001 | 0.013 | 0.008 | 0.001 | 0.008 | 0.016 | 0.076 | 0.006 | 199 | 6.47 |
| 3.6 | 0.006 | 0.308 | 0.001 | 0.013 | 0.007 | 0.001 | 0.009 | 0.015 | 0.081 | 0.006 | 207 | 6.75 |
| 3.8 | 0.006 | 0.299 | 0.001 | 0.012 | 0.006 | 0.001 | 0.011 | 0.015 | 0.085 | 0.006 | 208 | 6.81 |
| 4.0 | 0.006 | 0.258 | 0.001 | 0.012 | 0.005 | 0.001 | 0.011 | 0.013 | 0.079 | 0.005 | 201 | 6.61 |
| 4.2 | 0.006 | 0.242 | 0.001 | 0.012 | 0.004 | 0.001 | 0.013 | 0.013 | 0.081 | 0.005 | 180 | 5.96 |
| 4.4 | 0.004 | 0.156 | 0.002 | 0.013 | 0.002 | 0.000 | 0.008 | 0.007 | 0.050 | 0.003 | 152 | 5.01 |
| 4.6 | 0.003 | 0.132 | 0.003 | 0.023 | 0.002 | 0.000 | 0.008 | 0.004 | 0.035 | 0.002 | 143 | 4.7 |
| 4.8 | 0.004 | 0.200 | 0.004 | 0.028 | 0.001 | 0.000 | 0.014 | 0.007 | 0.061 | 0.003 | 155 | 5.05 |
| 5.0 | 0.003 | 0.199 | 0.003 | 0.027 | 0.001 | 0.000 | 0.013 | 0.005 | 0.056 | 0.003 | 154 | 4.96 |
| 5.2 | 0.003 | 0.165 | 0.003 | 0.035 | 0.001 | 0.000 | 0.008 | 0.003 | 0.038 | 0.001 | 137 | 4.26 |
| 5.4 | 0.003 | 0.126 | 0.002 | 0.032 | 0.001 | 0.000 | 0.006 | 0.002 | 0.027 | 0.001 | 124 | 3.71 |
| 5.6 | 0.007 | 0.134 | 0.001 | 0.046 | 0.002 | 0.000 | 0.005 | 0.003 | 0.022 | 0.001 | 135 | 3.91 |
| 5.8 | 0.012 | 0.192 | 0.001 | 0.070 | 0.004 | 0.000 | 0.006 | 0.006 | 0.027 | 0.002 | 168 | 4.74 |
| 6.0 | 0.017 | 0.247 | 0.001 | 0.090 | 0.004 | 0.000 | 0.007 | 0.006 | 0.035 | 0.003 | 196 | 5.45 |
| 6.2 | 0.020 | 0.264 | 0.001 | 0.091 | 0.003 | 0.000 | 0.007 | 0.005 | 0.037 | 0.002 | 192 | 5.3 |
| 6.4 | 0.013 | 0.177 | 0.000 | 0.059 | 0.002 | 0.000 | 0.005 | 0.003 | 0.026 | 0.001 | 157 | 4.32 |
| 6.6 | 0.008 | 0.110 | 0.000 | 0.043 | 0.001 | 0.000 | 0.005 | 0.002 | 0.016 | 0.000 | 122 | 3.39 |
| 6.8 | 0.009 | 0.122 | 0.001 | 0.046 | 0.001 | 0.000 | 0.006 | 0.002 | 0.016 | 0.000 | 105 | 2.92 |
| 7.0 | 0.010 | 0.138 | 0.001 | 0.041 | 0.001 | 0.000 | 0.005 | 0.002 | 0.015 | 0.000 | 90.5 | 2.45 |
| 7.2 | 0.010 | 0.164 | 0.000 | 0.022 | 0.001 | 0.000 | 0.003 | 0.001 | 0.008 | 0.000 | 66.4 | 1.68 |
| 7.4 | 0.004 | 0.173 | 0.000 | 0.008 | 0.000 | 0.000 | 0.001 | 0.000 | 0.003 | 0.000 | 38.7 | 0.874 |
| 7.6 | 0.001 | 0.071 | 0.000 | 0.002 | 0.000 | 0.000 | 0.000 | 0.000 | 0.001 | 0.000 | 17.3 | 0.343 |
| 7.8 | 0.000 | 0.006 | 0.000 | 0.000 | 0.000 | 0.000 | 0.000 | 0.000 | 0.000 | 0.000 | 5.44 | 0.0982 |
| 10.0 | 0.001 | 0.001 | 0.001 | 0.000 | 0.000 | 0.000 | 0.000 | 0.000 | 0.000 | 0.000 | 24 | 1.01 |
| 10.2 | 0.015 | 0.011 | 0.016 | 0.000 | 0.000 | 0.000 | 0.000 | 0.001 | 0.002 | 0.000 | 79.9 | 3.39 |
| 10.4 | 0.065 | 0.050 | 0.077 | 0.000 | 0.000 | 0.000 | 0.002 | 0.003 | 0.007 | 0.001 | 155 | 6.67 |
| 10.6 | 0.078 | 0.059 | 0.108 | 0.001 | 0.000 | 0.000 | 0.003 | 0.004 | 0.008 | 0.002 | 184 | 8.03 |
| 10.8 | 0.032 | 0.024 | 0.050 | 0.000 | 0.000 | 0.000 | 0.002 | 0.002 | 0.004 | 0.001 | 155 | 6.85 |
| 11.0 | 0.029 | 0.023 | 0.049 | 0.001 | 0.000 | 0.000 | 0.002 | 0.002 | 0.005 | 0.001 | 128 | 5.76 |
| 11.2 | 0.042 | 0.033 | 0.070 | 0.001 | 0.000 | 0.000 | 0.002 | 0.002 | 0.007 | 0.001 | 108 | 4.86 |
| 11.4 | 0.011 | 0.009 | 0.019 | 0.000 | 0.000 | 0.000 | 0.001 | 0.001 | 0.002 | 0.000 | 63.3 | 2.86 |
| 11.6 | 0.001 | 0.000 | 0.001 | 0.000 | 0.000 | 0.000 | 0.000 | 0.000 | 0.000 | 0.000 | 21.4 | 0.965 |
| 12.2 | 0.002 | 0.000 | 0.000 | 0.000 | 0.000 | 0.000 | 0.000 | 0.000 | 0.000 | 0.000 | 12.7 | 0.249 |
| 12.4 | 0.027 | 0.004 | 0.000 | 0.000 | 0.000 | 0.000 | 0.000 | 0.000 | 0.000 | 0.000 | 32.5 | 0.635 |
| 12.6 | 0.068 | 0.010 | 0.000 | 0.000 | 0.000 | 0.000 | 0.000 | 0.000 | 0.000 | 0.000 | 44.9 | 0.877 |
| 12.8 | 0.029 | 0.004 | 0.000 | 0.000 | 0.000 | 0.000 | 0.000 | 0.000 | 0.000 | 0.000 | 33.5 | 0.654 |
| 13.0 | 0.002 | 0.000 | 0.000 | 0.000 | 0.000 | 0.000 | 0.000 | 0.000 | 0.000 | 0.000 | 13.5 | 0.264 |
| 14.6 | 0.006 | 0.001 | 0.000 | 0.000 | 0.000 | 0.000 | 0.000 | 0.000 | 0.000 | 0.000 | 20.1 | 0.391 |
| 14.8 | 0.049 | 0.006 | 0.000 | 0.000 | 0.000 | 0.000 | 0.000 | 0.000 | 0.000 | 0.000 | 41 | 0.796 |
| 15.0 | 0.064 | 0.008 | 0.000 | 0.000 | 0.000 | 0.000 | 0.000 | 0.000 | 0.000 | 0.000 | 45.1 | 0.875 |
| 15.2 | 0.014 | 0.002 | 0.000 | 0.000 | 0.000 | 0.000 | 0.000 | 0.000 | 0.000 | 0.000 | 26.7 | 0.52 |
| 15.4 | 0.001 | 0.000 | 0.000 | 0.000 | 0.000 | 0.000 | 0.000 | 0.000 | 0.000 | 0.000 | 8.57 | 0.167 |
| 16.2 | 0.004 | 0.000 | 0.000 | 0.000 | 0.000 | 0.000 | 0.000 | 0.000 | 0.000 | 0.000 | 19.7 | 0.492 |
| 16.4 | 0.035 | 0.000 | 0.000 | 0.000 | 0.000 | 0.000 | 0.000 | 0.004 | 0.001 | 0.001 | 53.9 | 1.34 |
| 16.6 | 0.084 | 0.000 | 0.000 | 0.000 | 0.000 | 0.000 | 0.000 | 0.008 | 0.003 | 0.002 | 105 | 2.61 |
| 16.8 | 0.097 | 0.000 | 0.000 | 0.000 | 0.000 | 0.000 | 0.001 | 0.008 | 0.005 | 0.003 | 187 | 4.61 |
| 17.0 | 0.235 | 0.001 | 0.000 | 0.001 | 0.000 | 0.000 | 0.003 | 0.018 | 0.016 | 0.006 | 317 | 7.78 |
| 17.2 | 0.381 | 0.002 | 0.000 | 0.002 | 0.001 | 0.000 | 0.006 | 0.027 | 0.028 | 0.009 | 444 | 10.9 |
| 17.4 | 0.416 | 0.002 | 0.001 | 0.003 | 0.001 | 0.000 | 0.008 | 0.025 | 0.032 | 0.009 | 489 | 11.9 |
| 17.6 | 0.344 | 0.002 | 0.001 | 0.002 | 0.001 | 0.000 | 0.011 | 0.016 | 0.027 | 0.007 | 432 | 10.5 |
| 17.8 | 0.251 | 0.001 | 0.000 | 0.002 | 0.001 | 0.000 | 0.012 | 0.008 | 0.020 | 0.004 | 312 | 7.5 |
| 18.0 | 0.087 | 0.001 | 0.000 | 0.001 | 0.000 | 0.000 | 0.005 | 0.002 | 0.006 | 0.001 | 204 | 4.79 |
| 18.2 | 0.083 | 0.001 | 0.000 | 0.007 | 0.002 | 0.000 | 0.001 | 0.001 | 0.003 | 0.000 | 206 | 4.54 |
| 18.4 | 0.282 | 0.005 | 0.000 | 0.025 | 0.009 | 0.002 | 0.003 | 0.002 | 0.008 | 0.001 | 303 | 6.52 |
| 18.6 | 0.345 | 0.006 | 0.000 | 0.032 | 0.011 | 0.002 | 0.004 | 0.004 | 0.008 | 0.001 | 369 | 7.93 |
| 18.8 | 0.296 | 0.005 | 0.000 | 0.028 | 0.009 | 0.002 | 0.004 | 0.004 | 0.005 | 0.001 | 346 | 7.42 |
| 19.0 | 0.152 | 0.004 | 0.000 | 0.018 | 0.005 | 0.001 | 0.002 | 0.001 | 0.002 | 0.000 | 313 | 6.68 |
| 19.2 | 0.299 | 0.009 | 0.000 | 0.043 | 0.012 | 0.002 | 0.003 | 0.002 | 0.003 | 0.000 | 329 | 6.98 |
| 19.4 | 0.314 | 0.009 | 0.000 | 0.045 | 0.012 | 0.002 | 0.003 | 0.002 | 0.003 | 0.000 | 297 | 6.3 |
| 19.6 | 0.097 | 0.003 | 0.000 | 0.014 | 0.004 | 0.001 | 0.001 | 0.000 | 0.001 | 0.000 | 174 | 3.69 |
| 19.8 | 0.007 | 0.000 | 0.000 | 0.001 | 0.000 | 0.000 | 0.000 | 0.000 | 0.000 | 0.000 | 60.4 | 1.28 |
| 20.6 | 0.002 | 0.000 | 0.001 | 0.000 | 0.000 | 0.000 | 0.000 | 0.000 | 0.000 | 0.000 | 33.5 | 1.15 |
| 20.8 | 0.038 | 0.003 | 0.019 | 0.002 | 0.000 | 0.001 | 0.000 | 0.000 | 0.000 | 0.000 | 98 | 3.35 |
| 21.0 | 0.120 | 0.009 | 0.058 | 0.006 | 0.000 | 0.002 | 0.001 | 0.001 | 0.001 | 0.000 | 172 | 5.9 |
| 21.2 | 0.136 | 0.009 | 0.066 | 0.007 | 0.000 | 0.002 | 0.001 | 0.001 | 0.002 | 0.000 | 191 | 6.54 |
| 21.4 | 0.078 | 0.005 | 0.038 | 0.004 | 0.000 | 0.001 | 0.001 | 0.001 | 0.001 | 0.000 | 135 | 4.6 |
| 21.6 | 0.011 | 0.001 | 0.005 | 0.001 | 0.000 | 0.000 | 0.000 | 0.000 | 0.000 | 0.000 | 58.3 | 1.99 |
| 22.2 | 0.001 | 0.000 | 0.001 | 0.000 | 0.000 | 0.000 | 0.000 | 0.000 | 0.000 | 0.000 | 21.1 | 0.812 |
| 22.4 | 0.018 | 0.002 | 0.014 | 0.000 | 0.000 | 0.001 | 0.000 | 0.000 | 0.000 | 0.000 | 65.7 | 2.53 |
| 22.6 | 0.082 | 0.010 | 0.062 | 0.000 | 0.000 | 0.003 | 0.000 | 0.000 | 0.000 | 0.000 | 111 | 4.28 |
| 22.8 | 0.064 | 0.007 | 0.048 | 0.000 | 0.000 | 0.002 | 0.000 | 0.000 | 0.000 | 0.000 | 102 | 3.92 |
| 23.0 | 0.008 | 0.001 | 0.006 | 0.000 | 0.000 | 0.000 | 0.000 | 0.000 | 0.000 | 0.000 | 50.2 | 1.93 |
| 25.6 | 0.001 | 0.000 | 0.000 | 0.000 | 0.000 | 0.000 | 0.000 | 0.000 | 0.000 | 0.000 | 10.9 | 0.209 |
| 25.8 | 0.020 | 0.006 | 0.000 | 0.000 | 0.000 | 0.000 | 0.000 | 0.000 | 0.000 | 0.000 | 31.6 | 0.608 |
| 26.0 | 0.073 | 0.020 | 0.000 | 0.000 | 0.000 | 0.000 | 0.000 | 0.000 | 0.000 | 0.000 | 49.7 | 0.956 |
| 26.2 | 0.045 | 0.013 | 0.000 | 0.000 | 0.000 | 0.000 | 0.000 | 0.000 | 0.000 | 0.000 | 42.2 | 0.812 |
| 26.4 | 0.005 | 0.001 | 0.000 | 0.000 | 0.000 | 0.000 | 0.000 | 0.000 | 0.000 | 0.000 | 19.4 | 0.372 |
| 27.0 | 0.002 | 0.000 | 0.000 | 0.000 | 0.000 | 0.000 | 0.000 | 0.000 | 0.000 | 0.000 | 13.3 | 0.257 |
| 27.2 | 0.027 | 0.006 | 0.000 | 0.000 | 0.000 | 0.000 | 0.000 | 0.000 | 0.000 | 0.000 | 35.8 | 0.69 |
| 27.4 | 0.078 | 0.018 | 0.000 | 0.000 | 0.000 | 0.000 | 0.000 | 0.000 | 0.000 | 0.000 | 52 | 1 |
| 27.6 | 0.039 | 0.009 | 0.000 | 0.000 | 0.000 | 0.000 | 0.000 | 0.000 | 0.000 | 0.000 | 40.8 | 0.787 |
| 27.8 | 0.003 | 0.001 | 0.000 | 0.000 | 0.000 | 0.000 | 0.000 | 0.000 | 0.000 | 0.000 | 17.3 | 0.334 |

The peaks at 1.5 keV are below.

| Phase | Binding energy (eV) | In LAK (eV) | Height (b/eV per atom) | Made of |
| --- | --- | --- | --- | --- |
| S1 | 3.7 | none | 209 | Ta d 64%, O p 12% |
| S1 | 4.9 | none | 157 | Ta d 54%, Se p 20% |
| S1 | 6.1 | none | 199 | Se p 47%, Ta d 27% |
| S1 | 10.6 | none | 184 | Se s 55%, O s 34% |
| S1 | 12.6 | none | 44.9 | O s 99% |
| S1 | 14.9 | none | 46.4 | O s 99% |
| S1 | 17.4 | none | 489 | O s 82% |
| S1 | 18.6 | none | 369 | O s 86% |
| S1 | 19.2 | none | 329 | O s 85%, Se p 12% |
| S1 | 21.1 | none | 192 | O s 60%, Se s 35% |
| S1 | 22.7 | none | 115 | O s 52%, Se s 47% |
| S1 | 26.0 | none | 49.7 | O s 98% |
| S1 | 27.4 | none | 52 | O s 98% |

### Ta2Se2O9, a competing phase

In r²SCAN, on a 4×4×2 mesh, the highest filled level is at 1.9401 eV. The settings and the last cycles are below, and then, as a sample of VASP's projections, those of the highest filled band at the first k-point. The atoms are 36 O, 8 Se, 8 Ta, in that order.

```
ENCUT = 500
ISMEAR = 0
SIGMA = 0.03
METAGGA = R2SCAN
LORBIT = 1
RWIGS = 0.85 1.2 1.45

       N       E                     dE             d eps       ncg     rms          rms(c)
DAV:   7    -0.845914997667E+03    0.36193E-04   -0.71326E-04 11400   0.127E-01    0.875E-02
DAV:   8    -0.845914978776E+03    0.18891E-04   -0.10722E-04  6312   0.599E-02
   1 F= -.84591498E+03 E0= -.84591498E+03  d E =-.294141E-22

band   184 # energy    1.90005396 # occ.  2.00000000
ion      s     py     pz     px    dxy    dyz    dz2    dxz  x2-y2  fy3x2   fxyz   fyz2    fz3   fxz2   fzx2    fx3    tot
    1  0.000  0.003  0.005  0.006  0.000  0.000  0.000  0.000  0.000  0.000  0.000  0.000  0.000  0.000  0.000  0.000  0.014
    2  0.000  0.003  0.005  0.006  0.000  0.000  0.000  0.000  0.000  0.000  0.000  0.000  0.000  0.000  0.000  0.000  0.014
    3  0.000  0.003  0.005  0.006  0.000  0.000  0.000  0.000  0.000  0.000  0.000  0.000  0.000  0.000  0.000  0.000  0.014
    4  0.000  0.003  0.005  0.006  0.000  0.000  0.000  0.000  0.000  0.000  0.000  0.000  0.000  0.000  0.000  0.000  0.014
    5  0.000  0.009  0.000  0.028  0.000  0.000  0.000  0.000  0.000  0.000  0.000  0.000  0.000  0.000  0.000  0.000  0.037
    6  0.000  0.009  0.000  0.028  0.000  0.000  0.000  0.000  0.000  0.000  0.000  0.000  0.000  0.000  0.000  0.000  0.037
    7  0.000  0.009  0.000  0.028  0.000  0.000  0.000  0.000  0.000  0.000  0.000  0.000  0.000  0.000  0.000  0.000  0.037
    8  0.000  0.009  0.000  0.028  0.000  0.000  0.000  0.000  0.000  0.000  0.000  0.000  0.000  0.000  0.000  0.000  0.037
    9  0.000  0.000  0.000  0.000  0.000  0.000  0.000  0.000  0.000  0.000  0.000  0.000  0.000  0.000  0.000  0.000  0.000
   10  0.000  0.000  0.000  0.000  0.000  0.000  0.000  0.000  0.000  0.000  0.000  0.000  0.000  0.000  0.000  0.000  0.000
   11  0.000  0.004  0.002  0.000  0.000  0.000  0.000  0.000  0.000  0.000  0.000  0.000  0.000  0.000  0.000  0.000  0.006
   12  0.000  0.004  0.002  0.000  0.000  0.000  0.000  0.000  0.000  0.000  0.000  0.000  0.000  0.000  0.000  0.000  0.006
   13  0.000  0.004  0.002  0.000  0.000  0.000  0.000  0.000  0.000  0.000  0.000  0.000  0.000  0.000  0.000  0.000  0.006
   14  0.000  0.004  0.002  0.000  0.000  0.000  0.000  0.000  0.000  0.000  0.000  0.000  0.000  0.000  0.000  0.000  0.006
   15  0.000  0.005  0.001  0.007  0.000  0.000  0.000  0.000  0.000  0.000  0.000  0.000  0.000  0.000  0.000  0.000  0.013
   16  0.000  0.005  0.001  0.007  0.000  0.000  0.000  0.000  0.000  0.000  0.000  0.000  0.000  0.000  0.000  0.000  0.013
   17  0.000  0.005  0.001  0.007  0.000  0.000  0.000  0.000  0.000  0.000  0.000  0.000  0.000  0.000  0.000  0.000  0.013
   18  0.000  0.005  0.001  0.007  0.000  0.000  0.000  0.000  0.000  0.000  0.000  0.000  0.000  0.000  0.000  0.000  0.013
   19  0.000  0.009  0.008  0.027  0.000  0.000  0.000  0.000  0.000  0.000  0.000  0.000  0.000  0.000  0.000  0.000  0.043
   20  0.000  0.009  0.008  0.027  0.000  0.000  0.000  0.000  0.000  0.000  0.000  0.000  0.000  0.000  0.000  0.000  0.043
   21  0.000  0.000  0.000  0.000  0.000  0.000  0.000  0.000  0.000  0.000  0.000  0.000  0.000  0.000  0.000  0.000  0.000
   22  0.000  0.000  0.000  0.000  0.000  0.000  0.000  0.000  0.000  0.000  0.000  0.000  0.000  0.000  0.000  0.000  0.000
   23  0.000  0.009  0.000  0.004  0.000  0.000  0.000  0.000  0.000  0.000  0.000  0.000  0.000  0.000  0.000  0.000  0.013
   24  0.000  0.009  0.000  0.004  0.000  0.000  0.000  0.000  0.000  0.000  0.000  0.000  0.000  0.000  0.000  0.000  0.013
   25  0.000  0.009  0.000  0.004  0.000  0.000  0.000  0.000  0.000  0.000  0.000  0.000  0.000  0.000  0.000  0.000  0.013
   26  0.000  0.009  0.000  0.004  0.000  0.000  0.000  0.000  0.000  0.000  0.000  0.000  0.000  0.000  0.000  0.000  0.013
   27  0.000  0.008  0.004  0.016  0.000  0.000  0.000  0.000  0.000  0.000  0.000  0.000  0.000  0.000  0.000  0.000  0.028
   28  0.000  0.008  0.004  0.016  0.000  0.000  0.000  0.000  0.000  0.000  0.000  0.000  0.000  0.000  0.000  0.000  0.028
   29  0.000  0.008  0.004  0.016  0.000  0.000  0.000  0.000  0.000  0.000  0.000  0.000  0.000  0.000  0.000  0.000  0.028
   30  0.000  0.008  0.004  0.016  0.000  0.000  0.000  0.000  0.000  0.000  0.000  0.000  0.000  0.000  0.000  0.000  0.028
   31  0.000  0.000  0.002  0.010  0.000  0.000  0.000  0.000  0.000  0.000  0.000  0.000  0.000  0.000  0.000  0.000  0.012
   32  0.000  0.000  0.002  0.010  0.000  0.000  0.000  0.000  0.000  0.000  0.000  0.000  0.000  0.000  0.000  0.000  0.012
   33  0.000  0.000  0.002  0.010  0.000  0.000  0.000  0.000  0.000  0.000  0.000  0.000  0.000  0.000  0.000  0.000  0.012
   34  0.000  0.000  0.002  0.010  0.000  0.000  0.000  0.000  0.000  0.000  0.000  0.000  0.000  0.000  0.000  0.000  0.012
   35  0.000  0.009  0.008  0.027  0.000  0.000  0.000  0.000  0.000  0.000  0.000  0.000  0.000  0.000  0.000  0.000  0.043
   36  0.000  0.009  0.008  0.027  0.000  0.000  0.000  0.000  0.000  0.000  0.000  0.000  0.000  0.000  0.000  0.000  0.043
   37  0.003  0.003  0.001  0.002  0.002  0.000  0.000  0.000  0.000  0.000  0.000  0.000  0.000  0.000  0.000  0.000  0.012
   38  0.003  0.003  0.001  0.002  0.002  0.000  0.000  0.000  0.000  0.000  0.000  0.000  0.000  0.000  0.000  0.000  0.012
   39  0.003  0.003  0.001  0.002  0.002  0.000  0.000  0.000  0.000  0.000  0.000  0.000  0.000  0.000  0.000  0.000  0.012
   40  0.003  0.003  0.001  0.002  0.002  0.000  0.000  0.000  0.000  0.000  0.000  0.000  0.000  0.000  0.000  0.000  0.012
   41  0.002  0.002  0.000  0.001  0.001  0.000  0.000  0.000  0.000  0.000  0.000  0.000  0.000  0.000  0.000  0.000  0.008
   42  0.002  0.002  0.000  0.001  0.001  0.000  0.000  0.000  0.000  0.000  0.000  0.000  0.000  0.000  0.000  0.000  0.008
   43  0.002  0.002  0.000  0.001  0.001  0.000  0.000  0.000  0.000  0.000  0.000  0.000  0.000  0.000  0.000  0.000  0.008
   44  0.002  0.002  0.000  0.001  0.001  0.000  0.000  0.000  0.000  0.000  0.000  0.000  0.000  0.000  0.000  0.000  0.008
   45  0.000  0.000  0.000  0.000  0.000  0.000  0.000  0.000  0.000  0.000  0.000  0.000  0.000  0.000  0.000  0.001  0.003
   46  0.000  0.000  0.000  0.000  0.000  0.000  0.000  0.000  0.000  0.000  0.000  0.000  0.000  0.000  0.000  0.001  0.003
   47  0.000  0.000  0.000  0.000  0.000  0.000  0.000  0.000  0.000  0.000  0.000  0.000  0.000  0.000  0.000  0.001  0.003
   48  0.000  0.000  0.000  0.000  0.000  0.000  0.000  0.000  0.000  0.000  0.000  0.000  0.000  0.000  0.000  0.001  0.003
   49  0.000  0.000  0.000  0.000  0.000  0.000  0.001  0.000  0.000  0.001  0.000  0.000  0.000  0.000  0.000  0.000  0.003
   50  0.000  0.000  0.000  0.000  0.000  0.000  0.001  0.000  0.000  0.001  0.000  0.000  0.000  0.000  0.000  0.000  0.003
   51  0.000  0.000  0.000  0.000  0.000  0.000  0.001  0.000  0.000  0.001  0.000  0.000  0.000  0.000  0.000  0.000  0.003
   52  0.000  0.000  0.000  0.000  0.000  0.000  0.001  0.000  0.000  0.001  0.000  0.000  0.000  0.000  0.000  0.000  0.003
tot    0.021  0.205  0.090  0.409  0.014  0.003  0.004  0.002  0.002  0.004  0.002  0.001  0.005  0.002  0.000  0.006  0.769
```

In LAK, on a 4×4×2 mesh, the highest filled level is at 2.0594 eV. The settings and the last cycles are below, and then, as a sample of VASP's projections, those of the highest filled band at the first k-point. The atoms are 36 O, 8 Se, 8 Ta, in that order.

```
ENCUT = 500
ISMEAR = 0
SIGMA = 0.03
METAGGA = LAK
LORBIT = 1
RWIGS = 0.85 1.2 1.45

       N       E                     dE             d eps       ncg     rms          rms(c)
DAV:   9     0.198659094599E+03   -0.73320E-04   -0.12233E-04  6016   0.348E-02    0.347E-02
DAV:  10     0.198659074142E+03   -0.20457E-04   -0.15735E-05  4920   0.271E-02
   1 F= 0.19865907E+03 E0= 0.19865907E+03  d E =-.326730E-16

band   184 # energy    2.01343809 # occ.  2.00000000
ion      s     py     pz     px    dxy    dyz    dz2    dxz  x2-y2  fy3x2   fxyz   fyz2    fz3   fxz2   fzx2    fx3    tot
    1  0.000  0.002  0.005  0.006  0.000  0.000  0.000  0.000  0.000  0.000  0.000  0.000  0.000  0.000  0.000  0.000  0.014
    2  0.000  0.002  0.005  0.006  0.000  0.000  0.000  0.000  0.000  0.000  0.000  0.000  0.000  0.000  0.000  0.000  0.014
    3  0.000  0.002  0.005  0.006  0.000  0.000  0.000  0.000  0.000  0.000  0.000  0.000  0.000  0.000  0.000  0.000  0.014
    4  0.000  0.002  0.005  0.006  0.000  0.000  0.000  0.000  0.000  0.000  0.000  0.000  0.000  0.000  0.000  0.000  0.014
    5  0.000  0.009  0.000  0.027  0.000  0.000  0.000  0.000  0.000  0.000  0.000  0.000  0.000  0.000  0.000  0.000  0.036
    6  0.000  0.009  0.000  0.027  0.000  0.000  0.000  0.000  0.000  0.000  0.000  0.000  0.000  0.000  0.000  0.000  0.037
    7  0.000  0.009  0.000  0.027  0.000  0.000  0.000  0.000  0.000  0.000  0.000  0.000  0.000  0.000  0.000  0.000  0.037
    8  0.000  0.009  0.000  0.027  0.000  0.000  0.000  0.000  0.000  0.000  0.000  0.000  0.000  0.000  0.000  0.000  0.036
    9  0.000  0.000  0.000  0.000  0.000  0.000  0.000  0.000  0.000  0.000  0.000  0.000  0.000  0.000  0.000  0.000  0.000
   10  0.000  0.000  0.000  0.000  0.000  0.000  0.000  0.000  0.000  0.000  0.000  0.000  0.000  0.000  0.000  0.000  0.000
   11  0.000  0.004  0.002  0.000  0.000  0.000  0.000  0.000  0.000  0.000  0.000  0.000  0.000  0.000  0.000  0.000  0.006
   12  0.000  0.004  0.002  0.000  0.000  0.000  0.000  0.000  0.000  0.000  0.000  0.000  0.000  0.000  0.000  0.000  0.006
   13  0.000  0.004  0.002  0.000  0.000  0.000  0.000  0.000  0.000  0.000  0.000  0.000  0.000  0.000  0.000  0.000  0.006
   14  0.000  0.004  0.002  0.000  0.000  0.000  0.000  0.000  0.000  0.000  0.000  0.000  0.000  0.000  0.000  0.000  0.006
   15  0.000  0.005  0.000  0.007  0.000  0.000  0.000  0.000  0.000  0.000  0.000  0.000  0.000  0.000  0.000  0.000  0.013
   16  0.000  0.005  0.001  0.007  0.000  0.000  0.000  0.000  0.000  0.000  0.000  0.000  0.000  0.000  0.000  0.000  0.013
   17  0.000  0.005  0.001  0.007  0.000  0.000  0.000  0.000  0.000  0.000  0.000  0.000  0.000  0.000  0.000  0.000  0.013
   18  0.000  0.005  0.000  0.007  0.000  0.000  0.000  0.000  0.000  0.000  0.000  0.000  0.000  0.000  0.000  0.000  0.013
   19  0.000  0.009  0.007  0.027  0.000  0.000  0.000  0.000  0.000  0.000  0.000  0.000  0.000  0.000  0.000  0.000  0.043
   20  0.000  0.009  0.007  0.027  0.000  0.000  0.000  0.000  0.000  0.000  0.000  0.000  0.000  0.000  0.000  0.000  0.043
   21  0.000  0.000  0.000  0.000  0.000  0.000  0.000  0.000  0.000  0.000  0.000  0.000  0.000  0.000  0.000  0.000  0.000
   22  0.000  0.000  0.000  0.000  0.000  0.000  0.000  0.000  0.000  0.000  0.000  0.000  0.000  0.000  0.000  0.000  0.000
   23  0.000  0.008  0.000  0.004  0.000  0.000  0.000  0.000  0.000  0.000  0.000  0.000  0.000  0.000  0.000  0.000  0.013
   24  0.000  0.009  0.000  0.004  0.000  0.000  0.000  0.000  0.000  0.000  0.000  0.000  0.000  0.000  0.000  0.000  0.013
   25  0.000  0.009  0.000  0.004  0.000  0.000  0.000  0.000  0.000  0.000  0.000  0.000  0.000  0.000  0.000  0.000  0.013
   26  0.000  0.008  0.000  0.004  0.000  0.000  0.000  0.000  0.000  0.000  0.000  0.000  0.000  0.000  0.000  0.000  0.013
   27  0.000  0.008  0.004  0.016  0.000  0.000  0.000  0.000  0.000  0.000  0.000  0.000  0.000  0.000  0.000  0.000  0.028
   28  0.000  0.008  0.004  0.016  0.000  0.000  0.000  0.000  0.000  0.000  0.000  0.000  0.000  0.000  0.000  0.000  0.028
   29  0.000  0.008  0.004  0.016  0.000  0.000  0.000  0.000  0.000  0.000  0.000  0.000  0.000  0.000  0.000  0.000  0.028
   30  0.000  0.008  0.004  0.016  0.000  0.000  0.000  0.000  0.000  0.000  0.000  0.000  0.000  0.000  0.000  0.000  0.028
   31  0.000  0.000  0.002  0.010  0.000  0.000  0.000  0.000  0.000  0.000  0.000  0.000  0.000  0.000  0.000  0.000  0.012
   32  0.000  0.000  0.002  0.010  0.000  0.000  0.000  0.000  0.000  0.000  0.000  0.000  0.000  0.000  0.000  0.000  0.012
   33  0.000  0.000  0.002  0.010  0.000  0.000  0.000  0.000  0.000  0.000  0.000  0.000  0.000  0.000  0.000  0.000  0.012
   34  0.000  0.000  0.002  0.010  0.000  0.000  0.000  0.000  0.000  0.000  0.000  0.000  0.000  0.000  0.000  0.000  0.012
   35  0.000  0.009  0.007  0.027  0.000  0.000  0.000  0.000  0.000  0.000  0.000  0.000  0.000  0.000  0.000  0.000  0.043
   36  0.000  0.009  0.007  0.027  0.000  0.000  0.000  0.000  0.000  0.000  0.000  0.000  0.000  0.000  0.000  0.000  0.043
   37  0.003  0.003  0.001  0.003  0.002  0.000  0.000  0.000  0.000  0.000  0.000  0.000  0.000  0.000  0.000  0.000  0.012
   38  0.003  0.003  0.001  0.003  0.002  0.000  0.000  0.000  0.000  0.000  0.000  0.000  0.000  0.000  0.000  0.000  0.012
   39  0.003  0.003  0.001  0.003  0.002  0.000  0.000  0.000  0.000  0.000  0.000  0.000  0.000  0.000  0.000  0.000  0.012
   40  0.003  0.003  0.001  0.003  0.002  0.000  0.000  0.000  0.000  0.000  0.000  0.000  0.000  0.000  0.000  0.000  0.012
   41  0.002  0.002  0.000  0.001  0.001  0.000  0.000  0.000  0.000  0.000  0.000  0.000  0.000  0.000  0.000  0.000  0.008
   42  0.002  0.002  0.000  0.001  0.001  0.000  0.000  0.000  0.000  0.000  0.000  0.000  0.000  0.000  0.000  0.000  0.008
   43  0.002  0.002  0.000  0.001  0.001  0.000  0.000  0.000  0.000  0.000  0.000  0.000  0.000  0.000  0.000  0.000  0.008
   44  0.002  0.002  0.000  0.001  0.001  0.000  0.000  0.000  0.000  0.000  0.000  0.000  0.000  0.000  0.000  0.000  0.008
   45  0.000  0.000  0.000  0.000  0.000  0.000  0.000  0.000  0.000  0.000  0.000  0.000  0.000  0.000  0.000  0.000  0.002
   46  0.000  0.000  0.000  0.000  0.000  0.000  0.000  0.000  0.000  0.000  0.000  0.000  0.000  0.000  0.000  0.000  0.002
   47  0.000  0.000  0.000  0.000  0.000  0.000  0.000  0.000  0.000  0.000  0.000  0.000  0.000  0.000  0.000  0.000  0.002
   48  0.000  0.000  0.000  0.000  0.000  0.000  0.000  0.000  0.000  0.000  0.000  0.000  0.000  0.000  0.000  0.000  0.002
   49  0.000  0.000  0.000  0.000  0.000  0.000  0.001  0.000  0.000  0.001  0.000  0.000  0.000  0.000  0.000  0.000  0.003
   50  0.000  0.000  0.000  0.000  0.000  0.000  0.001  0.000  0.000  0.001  0.000  0.000  0.000  0.000  0.000  0.000  0.003
   51  0.000  0.000  0.000  0.000  0.000  0.000  0.001  0.000  0.000  0.001  0.000  0.000  0.000  0.000  0.000  0.000  0.003
   52  0.000  0.000  0.000  0.000  0.000  0.000  0.001  0.000  0.000  0.001  0.000  0.000  0.000  0.000  0.000  0.000  0.003
tot    0.021  0.206  0.088  0.406  0.014  0.003  0.004  0.002  0.002  0.004  0.002  0.001  0.005  0.002  0.000  0.006  0.765
```

The filled states of r²SCAN, per eV and atom, summed from VASP's projections with a Gaussian of standard deviation 0.15 eV, and the two spectra in barns per eV and atom, are below. Rows with next to no filled states are left out.

| Binding energy (eV) | O s | O p | Se s | Se p | Se d | Se f | Ta s | Ta p | Ta d | Ta f | At 1.5 keV | At 6 keV |
| --- | --- | --- | --- | --- | --- | --- | --- | --- | --- | --- | --- | --- |
| -0.4 | 0.000 | 0.003 | 0.000 | 0.000 | 0.000 | 0.000 | 0.000 | 0.000 | 0.000 | 0.000 | 7.87 | 0.218 |
| -0.2 | 0.000 | 0.055 | 0.002 | 0.004 | 0.001 | 0.001 | 0.000 | 0.000 | 0.001 | 0.001 | 26.3 | 0.716 |
| 0.0 | 0.001 | 0.253 | 0.010 | 0.018 | 0.006 | 0.003 | 0.000 | 0.002 | 0.003 | 0.004 | 54.3 | 1.43 |
| 0.2 | 0.001 | 0.401 | 0.011 | 0.021 | 0.007 | 0.004 | 0.000 | 0.002 | 0.005 | 0.007 | 78.8 | 1.97 |
| 0.4 | 0.001 | 0.514 | 0.008 | 0.018 | 0.006 | 0.005 | 0.001 | 0.004 | 0.007 | 0.011 | 97.1 | 2.33 |
| 0.6 | 0.002 | 0.634 | 0.008 | 0.023 | 0.008 | 0.007 | 0.001 | 0.006 | 0.011 | 0.015 | 113 | 2.7 |
| 0.8 | 0.003 | 0.678 | 0.007 | 0.021 | 0.009 | 0.007 | 0.001 | 0.008 | 0.015 | 0.018 | 124 | 3.01 |
| 1.0 | 0.003 | 0.645 | 0.005 | 0.016 | 0.011 | 0.007 | 0.002 | 0.009 | 0.019 | 0.017 | 130 | 3.23 |
| 1.2 | 0.004 | 0.631 | 0.004 | 0.013 | 0.013 | 0.007 | 0.002 | 0.012 | 0.024 | 0.015 | 134 | 3.49 |
| 1.4 | 0.005 | 0.606 | 0.004 | 0.012 | 0.013 | 0.006 | 0.002 | 0.014 | 0.029 | 0.014 | 137 | 3.71 |
| 1.6 | 0.005 | 0.519 | 0.003 | 0.011 | 0.012 | 0.005 | 0.002 | 0.013 | 0.030 | 0.012 | 138 | 3.83 |
| 1.8 | 0.006 | 0.486 | 0.003 | 0.011 | 0.012 | 0.004 | 0.003 | 0.013 | 0.033 | 0.011 | 139 | 3.95 |
| 2.0 | 0.006 | 0.480 | 0.002 | 0.011 | 0.013 | 0.004 | 0.004 | 0.013 | 0.039 | 0.011 | 139 | 4.02 |
| 2.2 | 0.005 | 0.387 | 0.002 | 0.009 | 0.011 | 0.003 | 0.003 | 0.012 | 0.038 | 0.009 | 136 | 4 |
| 2.4 | 0.004 | 0.318 | 0.002 | 0.010 | 0.009 | 0.002 | 0.002 | 0.011 | 0.038 | 0.007 | 137 | 4.1 |
| 2.6 | 0.004 | 0.317 | 0.002 | 0.013 | 0.008 | 0.002 | 0.003 | 0.012 | 0.050 | 0.007 | 146 | 4.43 |
| 2.8 | 0.004 | 0.309 | 0.002 | 0.013 | 0.007 | 0.002 | 0.003 | 0.011 | 0.059 | 0.006 | 155 | 4.72 |
| 3.0 | 0.003 | 0.266 | 0.002 | 0.012 | 0.006 | 0.001 | 0.003 | 0.009 | 0.059 | 0.006 | 163 | 5.04 |
| 3.2 | 0.004 | 0.261 | 0.001 | 0.015 | 0.005 | 0.001 | 0.005 | 0.012 | 0.062 | 0.006 | 182 | 5.88 |
| 3.4 | 0.006 | 0.301 | 0.002 | 0.023 | 0.004 | 0.001 | 0.011 | 0.023 | 0.070 | 0.008 | 220 | 7.42 |
| 3.6 | 0.008 | 0.367 | 0.002 | 0.030 | 0.004 | 0.001 | 0.016 | 0.031 | 0.089 | 0.011 | 260 | 8.95 |
| 3.8 | 0.010 | 0.365 | 0.003 | 0.029 | 0.004 | 0.001 | 0.017 | 0.028 | 0.098 | 0.010 | 280 | 9.6 |
| 4.0 | 0.010 | 0.342 | 0.003 | 0.026 | 0.004 | 0.001 | 0.015 | 0.024 | 0.107 | 0.009 | 267 | 9.02 |
| 4.2 | 0.008 | 0.266 | 0.002 | 0.021 | 0.003 | 0.000 | 0.009 | 0.017 | 0.094 | 0.006 | 213 | 7.08 |
| 4.4 | 0.003 | 0.105 | 0.001 | 0.011 | 0.001 | 0.000 | 0.003 | 0.006 | 0.039 | 0.002 | 143 | 4.64 |
| 4.6 | 0.002 | 0.059 | 0.004 | 0.026 | 0.001 | 0.000 | 0.001 | 0.002 | 0.015 | 0.001 | 113 | 3.54 |
| 4.8 | 0.003 | 0.119 | 0.008 | 0.062 | 0.002 | 0.000 | 0.003 | 0.003 | 0.024 | 0.001 | 135 | 4.1 |
| 5.0 | 0.004 | 0.161 | 0.010 | 0.082 | 0.002 | 0.000 | 0.005 | 0.004 | 0.031 | 0.001 | 161 | 4.85 |
| 5.2 | 0.005 | 0.162 | 0.008 | 0.077 | 0.002 | 0.000 | 0.005 | 0.003 | 0.032 | 0.001 | 159 | 4.74 |
| 5.4 | 0.004 | 0.103 | 0.003 | 0.046 | 0.002 | 0.000 | 0.003 | 0.002 | 0.019 | 0.001 | 150 | 4.41 |
| 5.6 | 0.008 | 0.160 | 0.001 | 0.067 | 0.004 | 0.000 | 0.006 | 0.005 | 0.023 | 0.002 | 177 | 5.16 |
| 5.8 | 0.012 | 0.267 | 0.001 | 0.107 | 0.006 | 0.000 | 0.013 | 0.008 | 0.043 | 0.003 | 235 | 6.88 |
| 6.0 | 0.013 | 0.308 | 0.001 | 0.118 | 0.007 | 0.001 | 0.016 | 0.007 | 0.062 | 0.002 | 281 | 8.24 |
| 6.2 | 0.012 | 0.313 | 0.001 | 0.116 | 0.007 | 0.000 | 0.017 | 0.006 | 0.074 | 0.002 | 280 | 8.25 |
| 6.4 | 0.008 | 0.239 | 0.001 | 0.087 | 0.005 | 0.000 | 0.017 | 0.004 | 0.059 | 0.001 | 221 | 6.59 |
| 6.6 | 0.003 | 0.111 | 0.001 | 0.040 | 0.002 | 0.000 | 0.009 | 0.001 | 0.028 | 0.000 | 129 | 3.88 |
| 6.8 | 0.000 | 0.017 | 0.000 | 0.006 | 0.000 | 0.000 | 0.001 | 0.000 | 0.004 | 0.000 | 51.2 | 1.55 |
| 7.0 | 0.000 | 0.001 | 0.000 | 0.000 | 0.000 | 0.000 | 0.000 | 0.000 | 0.000 | 0.000 | 12.7 | 0.385 |
| 10.4 | 0.006 | 0.004 | 0.010 | 0.000 | 0.000 | 0.000 | 0.000 | 0.000 | 0.001 | 0.000 | 95.7 | 4.36 |
| 10.6 | 0.058 | 0.043 | 0.100 | 0.000 | 0.000 | 0.000 | 0.003 | 0.004 | 0.007 | 0.001 | 244 | 11.1 |
| 10.8 | 0.139 | 0.102 | 0.240 | 0.001 | 0.000 | 0.000 | 0.006 | 0.009 | 0.019 | 0.003 | 364 | 16.6 |
| 11.0 | 0.106 | 0.079 | 0.185 | 0.001 | 0.000 | 0.000 | 0.005 | 0.007 | 0.015 | 0.002 | 321 | 14.7 |
| 11.2 | 0.023 | 0.017 | 0.041 | 0.000 | 0.000 | 0.000 | 0.001 | 0.001 | 0.003 | 0.000 | 167 | 7.62 |
| 11.4 | 0.001 | 0.001 | 0.002 | 0.000 | 0.000 | 0.000 | 0.000 | 0.000 | 0.000 | 0.000 | 50.4 | 2.3 |
| 16.8 | 0.001 | 0.000 | 0.000 | 0.000 | 0.000 | 0.000 | 0.000 | 0.000 | 0.000 | 0.000 | 47.4 | 1.16 |
| 17.0 | 0.040 | 0.000 | 0.000 | 0.000 | 0.000 | 0.000 | 0.000 | 0.003 | 0.003 | 0.001 | 198 | 4.86 |
| 17.2 | 0.356 | 0.002 | 0.000 | 0.003 | 0.001 | 0.000 | 0.004 | 0.025 | 0.028 | 0.009 | 472 | 11.6 |
| 17.4 | 0.738 | 0.004 | 0.002 | 0.007 | 0.002 | 0.000 | 0.013 | 0.051 | 0.051 | 0.018 | 648 | 15.9 |
| 17.6 | 0.436 | 0.003 | 0.001 | 0.005 | 0.001 | 0.000 | 0.013 | 0.029 | 0.023 | 0.011 | 518 | 12.8 |
| 17.8 | 0.080 | 0.001 | 0.000 | 0.001 | 0.000 | 0.000 | 0.004 | 0.005 | 0.003 | 0.002 | 259 | 6.38 |
| 18.0 | 0.011 | 0.000 | 0.000 | 0.001 | 0.000 | 0.000 | 0.000 | 0.000 | 0.000 | 0.000 | 164 | 3.73 |
| 18.2 | 0.135 | 0.002 | 0.000 | 0.012 | 0.004 | 0.001 | 0.000 | 0.001 | 0.005 | 0.000 | 336 | 7.15 |
| 18.4 | 0.623 | 0.010 | 0.000 | 0.054 | 0.019 | 0.003 | 0.003 | 0.005 | 0.021 | 0.002 | 639 | 13.6 |
| 18.6 | 0.825 | 0.012 | 0.001 | 0.071 | 0.024 | 0.004 | 0.011 | 0.006 | 0.024 | 0.002 | 758 | 16.2 |
| 18.8 | 0.462 | 0.006 | 0.000 | 0.038 | 0.013 | 0.002 | 0.013 | 0.003 | 0.010 | 0.000 | 560 | 12.1 |
| 19.0 | 0.107 | 0.001 | 0.000 | 0.009 | 0.003 | 0.000 | 0.004 | 0.000 | 0.001 | 0.000 | 262 | 5.69 |
| 19.2 | 0.007 | 0.000 | 0.000 | 0.001 | 0.000 | 0.000 | 0.000 | 0.000 | 0.000 | 0.000 | 76.3 | 1.67 |
| 20.6 | 0.009 | 0.001 | 0.004 | 0.000 | 0.000 | 0.000 | 0.000 | 0.000 | 0.000 | 0.000 | 94.2 | 3.21 |
| 20.8 | 0.112 | 0.008 | 0.054 | 0.006 | 0.000 | 0.002 | 0.000 | 0.001 | 0.002 | 0.000 | 258 | 8.78 |
| 21.0 | 0.327 | 0.022 | 0.157 | 0.017 | 0.000 | 0.005 | 0.002 | 0.003 | 0.004 | 0.000 | 405 | 13.8 |
| 21.2 | 0.258 | 0.017 | 0.123 | 0.013 | 0.000 | 0.004 | 0.002 | 0.002 | 0.002 | 0.000 | 369 | 12.6 |
| 21.4 | 0.064 | 0.004 | 0.030 | 0.003 | 0.000 | 0.001 | 0.001 | 0.001 | 0.000 | 0.000 | 198 | 6.75 |
| 21.6 | 0.004 | 0.000 | 0.002 | 0.000 | 0.000 | 0.000 | 0.000 | 0.000 | 0.000 | 0.000 | 62.4 | 2.13 |

The peaks at 1.5 keV are below. A peak's place in LAK is the energy that has the same share of the electrons above it.

| Phase | Binding energy (eV) | In LAK (eV) | Height (b/eV per atom) | Made of |
| --- | --- | --- | --- | --- |
| Ta2Se2O9 | 3.8 ± <0.1 | 3.8 | 280 | Ta d 56%, Ta p 13%, Se p 11%, O p 10% |
| Ta2Se2O9 | 6.1 ± 0.1 | 6.2 | 287 | Se p 44%, Ta d 35% |
| Ta2Se2O9 | 10.9 ± 0.1 | 11.0 | 365 | Se s 60%, O s 29% |
| Ta2Se2O9 | 17.4 ± 0.5 | 17.9 | 648 | O s 82% |
| Ta2Se2O9 | 18.6 ± 0.5 | 19.1 | 758 | O s 87% |
| Ta2Se2O9 | 21.1 ± 0.4 | 21.5 | 414 | O s 60%, Se s 35% |

### Ta2O5, a competing phase

In r²SCAN, on a 6×5×5 mesh, the highest filled level is at 4.3530 eV. The settings and the last cycles are below, and then, as a sample of VASP's projections, those of the highest filled band at the first k-point. The atoms are 10 O, 4 Ta, in that order.

```
ENCUT = 500
ISMEAR = 0
SIGMA = 0.03
METAGGA = R2SCAN
LORBIT = 1
RWIGS = 0.85 1.45

       N       E                     dE             d eps       ncg     rms          rms(c)
DAV:   7    -0.307837454852E+03    0.86887E-04   -0.36252E-04 17056   0.196E-01    0.254E-01
DAV:   8    -0.307837443177E+03    0.11675E-04   -0.73814E-05 12296   0.548E-02
   1 F= -.30783744E+03 E0= -.30783744E+03  d E =-.411251E-11

band    56 # energy    4.35298234 # occ.  2.00000000
ion      s     py     pz     px    dxy    dyz    dz2    dxz  x2-y2  fy3x2   fxyz   fyz2    fz3   fxz2   fzx2    fx3    tot
    1  0.000  0.052  0.018  0.033  0.000  0.000  0.000  0.000  0.000  0.000  0.000  0.000  0.000  0.000  0.000  0.000  0.103
    2  0.000  0.052  0.018  0.033  0.000  0.000  0.000  0.000  0.000  0.000  0.000  0.000  0.000  0.000  0.000  0.000  0.103
    3  0.000  0.052  0.018  0.033  0.000  0.000  0.000  0.000  0.000  0.000  0.000  0.000  0.000  0.000  0.000  0.000  0.103
    4  0.000  0.052  0.018  0.033  0.000  0.000  0.000  0.000  0.000  0.000  0.000  0.000  0.000  0.000  0.000  0.000  0.103
    5  0.000  0.034  0.000  0.000  0.000  0.000  0.000  0.000  0.000  0.000  0.000  0.000  0.000  0.000  0.000  0.000  0.034
    6  0.000  0.034  0.000  0.000  0.000  0.000  0.000  0.000  0.000  0.000  0.000  0.000  0.000  0.000  0.000  0.000  0.034
    7  0.000  0.032  0.020  0.010  0.000  0.000  0.000  0.000  0.000  0.000  0.000  0.000  0.000  0.000  0.000  0.000  0.063
    8  0.000  0.032  0.020  0.010  0.000  0.000  0.000  0.000  0.000  0.000  0.000  0.000  0.000  0.000  0.000  0.000  0.063
    9  0.000  0.032  0.020  0.010  0.000  0.000  0.000  0.000  0.000  0.000  0.000  0.000  0.000  0.000  0.000  0.000  0.063
   10  0.000  0.032  0.020  0.010  0.000  0.000  0.000  0.000  0.000  0.000  0.000  0.000  0.000  0.000  0.000  0.000  0.063
   11  0.000  0.000  0.000  0.000  0.002  0.001  0.000  0.000  0.002  0.000  0.000  0.000  0.000  0.000  0.000  0.000  0.006
   12  0.000  0.000  0.000  0.000  0.002  0.001  0.000  0.000  0.002  0.000  0.000  0.000  0.000  0.000  0.000  0.000  0.006
   13  0.000  0.000  0.000  0.000  0.002  0.001  0.000  0.000  0.002  0.000  0.000  0.000  0.000  0.000  0.000  0.000  0.006
   14  0.000  0.000  0.000  0.000  0.002  0.001  0.000  0.000  0.002  0.000  0.000  0.000  0.000  0.000  0.000  0.000  0.006
tot    0.002  0.404  0.153  0.175  0.007  0.003  0.001  0.001  0.008  0.001  0.001  0.000  0.001  0.000  0.000  0.000  0.755
```

In LAK, on a 6×5×5 mesh, the highest filled level is at 4.5262 eV. The settings and the last cycles are below, and then, as a sample of VASP's projections, those of the highest filled band at the first k-point. The atoms are 10 O, 4 Ta, in that order.

```
ENCUT = 500
ISMEAR = 0
SIGMA = 0.03
METAGGA = LAK
LORBIT = 1
RWIGS = 0.85 1.45

       N       E                     dE             d eps       ncg     rms          rms(c)
DAV:   6     0.878314731514E+02   -0.62777E-04   -0.28224E-04 14904   0.157E-01    0.280E-01
DAV:   7     0.878314597352E+02   -0.13416E-04   -0.19473E-05  8168   0.433E-02
   1 F= 0.87831460E+02 E0= 0.87831460E+02  d E =-.213886E-39

band    56 # energy    4.52617576 # occ.  2.00000000
ion      s     py     pz     px    dxy    dyz    dz2    dxz  x2-y2  fy3x2   fxyz   fyz2    fz3   fxz2   fzx2    fx3    tot
    1  0.000  0.051  0.018  0.033  0.000  0.000  0.000  0.000  0.000  0.000  0.000  0.000  0.000  0.000  0.000  0.000  0.101
    2  0.000  0.051  0.018  0.033  0.000  0.000  0.000  0.000  0.000  0.000  0.000  0.000  0.000  0.000  0.000  0.000  0.101
    3  0.000  0.051  0.018  0.033  0.000  0.000  0.000  0.000  0.000  0.000  0.000  0.000  0.000  0.000  0.000  0.000  0.101
    4  0.000  0.051  0.018  0.033  0.000  0.000  0.000  0.000  0.000  0.000  0.000  0.000  0.000  0.000  0.000  0.000  0.101
    5  0.000  0.034  0.000  0.000  0.000  0.000  0.000  0.000  0.000  0.000  0.000  0.000  0.000  0.000  0.000  0.000  0.035
    6  0.000  0.034  0.000  0.000  0.000  0.000  0.000  0.000  0.000  0.000  0.000  0.000  0.000  0.000  0.000  0.000  0.035
    7  0.000  0.032  0.020  0.011  0.000  0.000  0.000  0.000  0.000  0.000  0.000  0.000  0.000  0.000  0.000  0.000  0.063
    8  0.000  0.032  0.020  0.011  0.000  0.000  0.000  0.000  0.000  0.000  0.000  0.000  0.000  0.000  0.000  0.000  0.063
    9  0.000  0.032  0.020  0.011  0.000  0.000  0.000  0.000  0.000  0.000  0.000  0.000  0.000  0.000  0.000  0.000  0.063
   10  0.000  0.032  0.020  0.011  0.000  0.000  0.000  0.000  0.000  0.000  0.000  0.000  0.000  0.000  0.000  0.000  0.063
   11  0.000  0.000  0.000  0.000  0.002  0.001  0.000  0.000  0.002  0.000  0.000  0.000  0.000  0.000  0.000  0.000  0.006
   12  0.000  0.000  0.000  0.000  0.002  0.001  0.000  0.000  0.002  0.000  0.000  0.000  0.000  0.000  0.000  0.000  0.006
   13  0.000  0.000  0.000  0.000  0.002  0.001  0.000  0.000  0.002  0.000  0.000  0.000  0.000  0.000  0.000  0.000  0.006
   14  0.000  0.000  0.000  0.000  0.002  0.001  0.000  0.000  0.002  0.000  0.000  0.000  0.000  0.000  0.000  0.000  0.006
tot    0.002  0.403  0.152  0.175  0.006  0.003  0.001  0.001  0.008  0.001  0.001  0.000  0.001  0.000  0.000  0.000  0.753
```

The filled states of r²SCAN, per eV and atom, summed from VASP's projections with a Gaussian of standard deviation 0.15 eV, and the two spectra in barns per eV and atom, are below. Rows with next to no filled states are left out.

| Binding energy (eV) | O s | O p | Ta s | Ta p | Ta d | Ta f | At 1.5 keV | At 6 keV |
| --- | --- | --- | --- | --- | --- | --- | --- | --- |
| -0.4 | 0.000 | 0.001 | 0.000 | 0.000 | 0.000 | 0.000 | 1.9 | 0.0362 |
| -0.2 | 0.000 | 0.015 | 0.000 | 0.000 | 0.000 | 0.000 | 9.12 | 0.181 |
| 0.0 | 0.000 | 0.120 | 0.000 | 0.001 | 0.003 | 0.002 | 28.9 | 0.598 |
| 0.2 | 0.001 | 0.386 | 0.001 | 0.004 | 0.013 | 0.011 | 63.5 | 1.38 |
| 0.4 | 0.001 | 0.669 | 0.001 | 0.008 | 0.028 | 0.023 | 101 | 2.32 |
| 0.6 | 0.002 | 0.695 | 0.002 | 0.011 | 0.037 | 0.027 | 126 | 3.1 |
| 0.8 | 0.002 | 0.613 | 0.002 | 0.014 | 0.039 | 0.029 | 139 | 3.67 |
| 1.0 | 0.002 | 0.590 | 0.002 | 0.018 | 0.044 | 0.030 | 149 | 4.26 |
| 1.2 | 0.003 | 0.536 | 0.002 | 0.021 | 0.050 | 0.027 | 164 | 5.02 |
| 1.4 | 0.003 | 0.506 | 0.003 | 0.027 | 0.058 | 0.024 | 189 | 6.15 |
| 1.6 | 0.003 | 0.575 | 0.004 | 0.038 | 0.075 | 0.027 | 223 | 7.55 |
| 1.8 | 0.004 | 0.625 | 0.006 | 0.047 | 0.087 | 0.029 | 244 | 8.51 |
| 2.0 | 0.005 | 0.534 | 0.007 | 0.043 | 0.079 | 0.025 | 244 | 8.62 |
| 2.2 | 0.005 | 0.472 | 0.008 | 0.037 | 0.078 | 0.021 | 238 | 8.43 |
| 2.4 | 0.005 | 0.453 | 0.010 | 0.036 | 0.085 | 0.020 | 239 | 8.4 |
| 2.6 | 0.005 | 0.425 | 0.009 | 0.034 | 0.091 | 0.018 | 240 | 8.4 |
| 2.8 | 0.005 | 0.392 | 0.010 | 0.031 | 0.092 | 0.015 | 235 | 8.22 |
| 3.0 | 0.005 | 0.344 | 0.010 | 0.027 | 0.086 | 0.013 | 230 | 8 |
| 3.2 | 0.005 | 0.335 | 0.010 | 0.026 | 0.093 | 0.012 | 232 | 8.04 |
| 3.4 | 0.005 | 0.326 | 0.012 | 0.025 | 0.097 | 0.011 | 244 | 8.49 |
| 3.6 | 0.005 | 0.339 | 0.016 | 0.027 | 0.108 | 0.011 | 265 | 9.26 |
| 3.8 | 0.005 | 0.368 | 0.019 | 0.029 | 0.127 | 0.011 | 284 | 9.92 |
| 4.0 | 0.005 | 0.351 | 0.020 | 0.025 | 0.129 | 0.010 | 284 | 9.92 |
| 4.2 | 0.004 | 0.302 | 0.021 | 0.019 | 0.115 | 0.007 | 271 | 9.43 |
| 4.4 | 0.003 | 0.277 | 0.023 | 0.015 | 0.109 | 0.006 | 269 | 9.34 |
| 4.6 | 0.003 | 0.301 | 0.028 | 0.014 | 0.126 | 0.005 | 300 | 10.3 |
| 4.8 | 0.002 | 0.349 | 0.031 | 0.014 | 0.167 | 0.005 | 361 | 12.2 |
| 5.0 | 0.002 | 0.422 | 0.034 | 0.014 | 0.230 | 0.005 | 415 | 13.8 |
| 5.2 | 0.002 | 0.401 | 0.033 | 0.012 | 0.232 | 0.004 | 406 | 13.6 |
| 5.4 | 0.001 | 0.301 | 0.034 | 0.008 | 0.164 | 0.003 | 324 | 11 |
| 5.6 | 0.001 | 0.192 | 0.031 | 0.004 | 0.094 | 0.002 | 204 | 7.07 |
| 5.8 | 0.000 | 0.053 | 0.010 | 0.001 | 0.024 | 0.001 | 94.2 | 3.35 |
| 6.0 | 0.000 | 0.004 | 0.001 | 0.000 | 0.002 | 0.000 | 28.7 | 1.04 |
| 16.4 | 0.002 | 0.000 | 0.000 | 0.000 | 0.000 | 0.000 | 50.6 | 1.26 |
| 16.6 | 0.055 | 0.000 | 0.000 | 0.005 | 0.002 | 0.002 | 200 | 4.97 |
| 16.8 | 0.355 | 0.001 | 0.002 | 0.033 | 0.012 | 0.012 | 487 | 12.1 |
| 17.0 | 0.721 | 0.002 | 0.006 | 0.064 | 0.032 | 0.022 | 783 | 19.4 |
| 17.2 | 0.769 | 0.003 | 0.009 | 0.059 | 0.051 | 0.020 | 917 | 22.6 |
| 17.4 | 0.691 | 0.003 | 0.012 | 0.046 | 0.057 | 0.016 | 874 | 21.3 |
| 17.6 | 0.514 | 0.002 | 0.011 | 0.028 | 0.044 | 0.010 | 770 | 18.5 |
| 17.8 | 0.518 | 0.002 | 0.012 | 0.016 | 0.052 | 0.006 | 710 | 16.8 |
| 18.0 | 0.577 | 0.002 | 0.018 | 0.012 | 0.059 | 0.005 | 655 | 15.3 |
| 18.2 | 0.404 | 0.001 | 0.021 | 0.008 | 0.033 | 0.003 | 522 | 12.3 |
| 18.4 | 0.244 | 0.001 | 0.020 | 0.005 | 0.012 | 0.002 | 352 | 8.48 |
| 18.6 | 0.157 | 0.001 | 0.016 | 0.003 | 0.004 | 0.001 | 215 | 5.31 |
| 18.8 | 0.083 | 0.000 | 0.010 | 0.001 | 0.001 | 0.001 | 119 | 2.99 |
| 19.0 | 0.030 | 0.000 | 0.004 | 0.000 | 0.000 | 0.000 | 54.5 | 1.38 |
| 19.2 | 0.004 | 0.000 | 0.001 | 0.000 | 0.000 | 0.000 | 18.4 | 0.471 |

The peaks at 1.5 keV are below. A peak's place in LAK is the energy that has the same share of the electrons above it.

| Phase | Binding energy (eV) | In LAK (eV) | Height (b/eV per atom) | Made of |
| --- | --- | --- | --- | --- |
| Ta2O5 | 5.1 ± <0.1 | 5.1 | 421 | Ta d 81% |
| Ta2O5 | 17.2 ± 0.5 | 17.7 | 917 | O s 83% |

### O2, a competing phase

In r²SCAN, on a 11×10×7 mesh, the highest filled level is at -2.2158 eV. The settings and the last cycles are below, and then, as a sample of VASP's projections, those of the highest filled band of spin up at the first k-point. The atoms are 2 O, in that order.

```
ENCUT = 500
ISMEAR = 0
SIGMA = 0.03
ISPIN = 2
METAGGA = R2SCAN
LORBIT = 1
RWIGS = 0.85

       N       E                     dE             d eps       ncg     rms          rms(c)
DAV:  16    -0.120687163899E+02   -0.73709E-05   -0.11570E-06 24330   0.117E-02    0.458E-03
DAV:  17    -0.120687153364E+02    0.10535E-05   -0.20346E-07 12566   0.649E-03
   1 F= -.12068715E+02 E0= -.12068715E+02  d E =-.143466E-40  mag=     2.0000

band     7 # energy   -2.36360379 # occ.  1.00000000
ion      s     py     pz     px    dxy    dyz    dz2    dxz  x2-y2    tot
    1  0.000  0.303  0.000  0.091  0.000  0.004  0.000  0.001  0.000  0.399
    2  0.000  0.303  0.000  0.091  0.000  0.004  0.000  0.001  0.000  0.399
tot    0.000  0.606  0.000  0.182  0.000  0.008  0.000  0.002  0.000  0.798
```

In LAK, on a 11×10×7 mesh, the highest filled level is at -2.2888 eV. The settings and the last cycles are below, and then, as a sample of VASP's projections, those of the highest filled band of spin up at the first k-point. The atoms are 2 O, in that order.

```
ENCUT = 500
ISMEAR = 0
SIGMA = 0.03
ISPIN = 2
METAGGA = LAK
LORBIT = 1
RWIGS = 0.85

       N       E                     dE             d eps       ncg     rms          rms(c)
DAV:  18    -0.963679969870E+01    0.36321E-05   -0.22697E-07 17510   0.716E-03    0.244E-03
DAV:  19    -0.963680103088E+01   -0.13322E-05   -0.56280E-08 11936   0.271E-03
   1 F= -.96368010E+01 E0= -.96368010E+01  d E =-.282274E-15  mag=     2.0000

band     7 # energy   -2.44045791 # occ.  1.00000000
ion      s     py     pz     px    dxy    dyz    dz2    dxz  x2-y2    tot
    1  0.000  0.205  0.000  0.189  0.000  0.003  0.000  0.002  0.000  0.398
    2  0.000  0.205  0.000  0.189  0.000  0.003  0.000  0.002  0.000  0.398
tot    0.000  0.410  0.000  0.377  0.000  0.005  0.000  0.005  0.000  0.797
```

The filled states of r²SCAN, per eV and atom, summed from VASP's projections with a Gaussian of standard deviation 0.15 eV, and the two spectra in barns per eV and atom, are below. Rows with next to no filled states are left out.

| Binding energy (eV) | O s | O p | O d | At 1.5 keV | At 6 keV |
| --- | --- | --- | --- | --- | --- |
| -0.4 | 0.000 | 0.003 | 0.000 | 4.43 | 0.0218 |
| -0.2 | 0.000 | 0.076 | 0.001 | 17.3 | 0.0853 |
| 0.0 | 0.000 | 0.495 | 0.006 | 41.1 | 0.203 |
| 0.2 | 0.000 | 0.969 | 0.012 | 62.6 | 0.31 |
| 0.4 | 0.001 | 0.897 | 0.012 | 67.3 | 0.337 |
| 0.6 | 0.001 | 0.731 | 0.010 | 56.6 | 0.286 |
| 0.8 | 0.001 | 0.484 | 0.007 | 37.8 | 0.193 |
| 1.0 | 0.000 | 0.138 | 0.002 | 18.4 | 0.0944 |
| 1.2 | 0.000 | 0.012 | 0.000 | 5.87 | 0.0302 |
| 3.8 | 0.000 | 0.003 | 0.000 | 3.59 | 0.0178 |
| 4.0 | 0.000 | 0.064 | 0.002 | 13.8 | 0.0688 |
| 4.2 | 0.000 | 0.388 | 0.009 | 32.1 | 0.163 |
| 4.4 | 0.001 | 0.751 | 0.018 | 48.1 | 0.249 |
| 4.6 | 0.002 | 0.660 | 0.015 | 50.9 | 0.276 |
| 4.8 | 0.003 | 0.454 | 0.011 | 45.8 | 0.269 |
| 5.0 | 0.004 | 0.464 | 0.011 | 42.5 | 0.275 |
| 5.2 | 0.005 | 0.478 | 0.011 | 41.1 | 0.314 |
| 5.4 | 0.008 | 0.254 | 0.006 | 45 | 0.47 |
| 5.6 | 0.032 | 0.283 | 0.005 | 61.9 | 0.802 |
| 5.8 | 0.056 | 0.461 | 0.007 | 80.4 | 1.1 |
| 6.0 | 0.051 | 0.443 | 0.007 | 80.8 | 1.11 |
| 6.2 | 0.034 | 0.306 | 0.005 | 65.8 | 0.895 |
| 6.4 | 0.020 | 0.195 | 0.003 | 59.6 | 0.766 |
| 6.6 | 0.026 | 0.334 | 0.006 | 84.9 | 0.988 |
| 6.8 | 0.061 | 1.111 | 0.020 | 129 | 1.39 |
| 7.0 | 0.059 | 1.530 | 0.028 | 143 | 1.43 |
| 7.2 | 0.023 | 0.926 | 0.017 | 113 | 1.03 |
| 7.4 | 0.009 | 0.606 | 0.011 | 77.9 | 0.626 |
| 7.6 | 0.010 | 0.701 | 0.013 | 57.2 | 0.423 |
| 7.8 | 0.006 | 0.400 | 0.007 | 37 | 0.267 |
| 8.0 | 0.001 | 0.061 | 0.001 | 16.1 | 0.116 |
| 8.2 | 0.000 | 0.002 | 0.000 | 4.18 | 0.0302 |
| 12.0 | 0.019 | 0.003 | 0.000 | 116 | 2.25 |
| 12.2 | 0.232 | 0.034 | 0.002 | 315 | 6.11 |
| 12.4 | 0.647 | 0.096 | 0.005 | 500 | 9.68 |
| 12.6 | 0.535 | 0.080 | 0.004 | 478 | 9.27 |
| 12.8 | 0.206 | 0.031 | 0.002 | 289 | 5.6 |
| 13.0 | 0.046 | 0.007 | 0.000 | 115 | 2.23 |
| 13.2 | 0.004 | 0.001 | 0.000 | 30.9 | 0.6 |
| 14.4 | 0.010 | 0.001 | 0.000 | 102 | 1.98 |
| 14.6 | 0.183 | 0.022 | 0.002 | 306 | 5.95 |
| 14.8 | 0.679 | 0.084 | 0.008 | 526 | 10.2 |
| 15.0 | 0.636 | 0.079 | 0.007 | 527 | 10.2 |
| 15.2 | 0.214 | 0.027 | 0.002 | 317 | 6.15 |
| 15.4 | 0.032 | 0.004 | 0.000 | 117 | 2.28 |
| 15.6 | 0.002 | 0.000 | 0.000 | 27.3 | 0.53 |
| 25.6 | 0.028 | 0.008 | 0.001 | 184 | 3.55 |
| 25.8 | 0.388 | 0.110 | 0.015 | 469 | 9.03 |
| 26.0 | 0.969 | 0.273 | 0.037 | 651 | 12.5 |
| 26.2 | 0.444 | 0.125 | 0.017 | 493 | 9.48 |
| 26.4 | 0.038 | 0.011 | 0.001 | 204 | 3.92 |
| 26.6 | 0.001 | 0.000 | 0.000 | 50.4 | 0.971 |
| 27.0 | 0.026 | 0.006 | 0.001 | 185 | 3.57 |
| 27.2 | 0.385 | 0.091 | 0.012 | 478 | 9.23 |
| 27.4 | 1.008 | 0.238 | 0.031 | 674 | 13 |
| 27.6 | 0.476 | 0.112 | 0.014 | 516 | 9.96 |
| 27.8 | 0.041 | 0.010 | 0.001 | 216 | 4.16 |
| 28.0 | 0.001 | 0.000 | 0.000 | 49.1 | 0.947 |

The peaks at 1.5 keV are below. A peak's place in LAK is the energy that has the same share of the electrons above it.

| Phase | Binding energy (eV) | In LAK (eV) | Height (b/eV per atom) | Made of |
| --- | --- | --- | --- | --- |
| O2 | 0.4 ± <0.1 | 0.4 | 67.3 | O p 99% |
| O2 | 4.5 ± <0.1 | 4.5 | 51.2 | O p 97% |
| O2 | 5.9 ± 0.1 | 5.8 | 83.4 | O s 61%, O p 39% |
| O2 | 7.0 ± 0.1 | 7.1 | 143 | O p 65%, O s 35% |
| O2 | 12.5 ± 0.3 | 12.8 | 519 | O s 99% |
| O2 | 14.9 ± 0.5 | 15.4 | 563 | O s 99% |
| O2 | 26.0 ± 0.3 | 26.3 | 651 | O s 98% |
| O2 | 27.4 ± 0.5 | 27.9 | 674 | O s 98% |

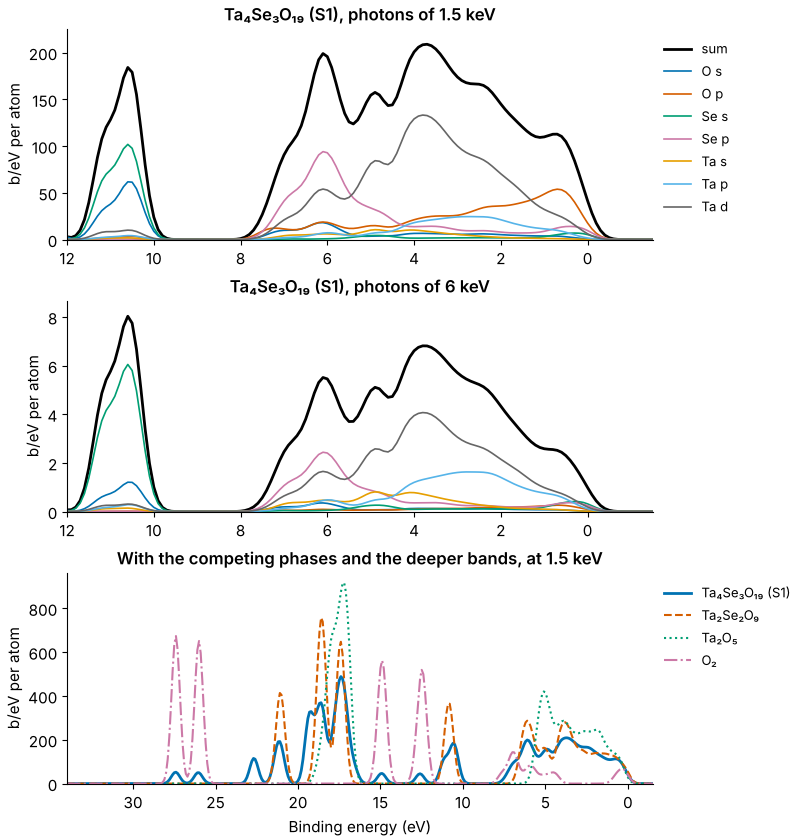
The valence photoemission of Ta4Se3O19 (S1) in r²SCAN without spin–orbit coupling, by orbital at two photon energies, and beside its competing phases. Each crystal's energies are counted from its own valence top, or Fermi level if it has no gap, and lines are drawn 0.6 eV wide. The first two panels are scaled to the upper band, so a deeper peak may run off them.


Each is the whole time from the start to the converged result. Like runs can differ several times over from one machine to another.

```
```

## X-ray absorption at the K edges of Ta4Se3O19, polymorph S1

At a K edge an X-ray lifts a 1s electron into the empty states that have p character at the same atom. The edge's place follows the atom's charge, and its shape the neighbours' arrangement, so it is a fingerprint of the site that needs no long-range order. An electron-loss spectrum at small angles has the same shape.

The hole pulls those states down, so it is put in. For each absorbing site a supercell is converged in r²SCAN at a cutoff of 450 eV, with the atoms held and one electron taken from that atom's 1s shell. With that density held, many more bands are found on a mesh at least as fine, and VASP sums the dipole transitions into the imaginary permittivity ε₂. It prints that multiplied by the factor CH_AMPLIFICATION, and the cross-section is σ = ωε₂V/c, with V the supercell's volume.

A transition's energy is the cost of making the hole, plus the empty level's own energy, which in a metal is counted from the Fermi level. That holds a constant of the absorber's PAW file, so only differences between crystals have meaning. The absorbing atom can have a fuller PAW file than the others, with its hole or without, so one supercell's energy and count of electrons can differ from one absorbing element to the next. The holes are made on sites that are picked to differ in the ground state's core levels and in neighbours, and each stands for the sites that are most like it in both. Quadrupole transitions, spin–orbit coupling, vibrations, multiplets and the hole's lifetime are left out.

Polymorph S1 has the space group P1 and 26 atoms in its cell.

Spins in S1 are parallel (ferromagnetic), as relaxed, which need not be the lowest order; in O2 are parallel (ferromagnetic), as relaxed, which need not be the lowest order. No phase here has a Hubbard U.

For reference, Ta2Se2O9, Ta2O5 and O2 are relaxed in the same way and put through the same calculation. They made up the lowest mixture of competing phases at 0 K in the learned potential of the structure search. DFT may favour another mixture, so a sample that split could hold other phases, with other spectra.

### Ta4Se3O19, polymorph S1

Within 0.02 Å its space group is P1, and its cell of 26 atoms has these vectors in Å, which fix x, y and z: a₁ = (7.0923, 0.0090, -0.0065); a₂ = (3.1595, 6.3775, -0.0123); a₃ = (0.1628, 2.3744, 7.8694). Each atom's number in VASP's tables for this cell (a supercell has its own), its site and its fractional coordinates are:

(This output is printed above, under “Field gradients at the nuclei of Ta4Se3O19, polymorph S1”.)

(This table is printed above, under “Field gradients at the nuclei of Ta4Se3O19, polymorph S1”.)

Its holes are made in a supercell of 78 atoms, in which a hole's images lie at least 9.7 Å away. The electron leaves the cell, whose charge a uniform background cancels.

With this electronic permittivity, from r²SCAN for independent particles, the images' energy is 0.468 eV.

```
  frequency dependent      REAL DIELECTRIC FUNCTION (independent particle, no local field effects) density-density
     E(ev)        X           Y           Z
  ------------------------------------------------
    0.000000    4.203233    4.340933    4.369247
```

Only the diagonal is shown and used.

A hole in O8's 1s shell, on a 2×2×2 mesh, with a net moment of 6 μB before it. The net moment is held, since making a hole flips no spin. The settings with the hole are below, and then the last cycles without it and with it.

(This output is printed above, under “Core-level photoemission of Ta4Se3O19, polymorph S1”.)

The transitions use 900 bands on a 3×3×3 mesh, and are amplified 10000 times. These are VASP's rows round the strongest, with the energy in eV on its own scale and ε₂ along xx, yy and zz, cut of the off-diagonal columns, which aren't used:

```
    518.301562691118      0.000629620215      0.001996897150      0.002535814203
    518.325005857130      0.005989534243      0.019000325578      0.024063371613
    518.348449023142      0.038057198686      0.120769563890      0.152538502557
    518.371892189155      0.162797865764      0.516840752870      0.651146466621
    518.395335355167      0.472763421232      1.501523170657      1.887626721400
    518.418778521179      0.939283059333      2.984104540981      3.745336104251
    518.442221687191      1.284447495023      4.081195615527      5.116857725530
    518.465664853203      1.212763834960      3.853283802731      4.828163999824
    518.489108019216      0.790499913778      2.511141934449      3.145280568439
    518.512551185228      0.355129699067      1.125945876640      1.410088121766
    518.535994351240      0.113439627922      0.346770484731      0.436368437860
    518.559437517252      0.043112836559      0.078861864714      0.109006243745
    518.582880683265      0.066941297167      0.030354770617      0.069750131782
```

In the strongest row the mean of xx, yy and zz is 3.49, so before any further broadening σ = 518.4 eV × (3.49/10000) × 1068 Å³/(ħc = 1973.3 eV Å) = 9.8 Mb, as 1 Å² is 100 Mb. The table's scale differs from the bands' by a constant, and on theirs that row is at 3.74 eV.

With the PAW file's arbitrary constant, the hole changes the energy by (-1329.775) − (-1201.377) = -128.398 eV, and the lowest empty level is at 2.923 eV. So on the scale with that constant, which isn't the photon's energy, the transitions begin at -125.475 eV. This site stands for O1, O2, O3, O4, O5, O6, O7, O8, O9, O10, O11, O13, O14, O15, O17, O18, O19.

A hole in O12's 1s shell, on a 2×2×2 mesh, with a net moment of 6 μB before it. The atom's own moment goes from 0.60 to 0.20 μB. The net moment is held, since making a hole flips no spin. The hole pulls an empty level down to the valence top or below it, and the gap, which is negative if an empty level of one spin lies under a filled one of the other, goes from 2.77 to 0.01 eV. Electrons flow into that level, and the charge may spread. The settings with the hole are below, and then the last cycles without it and with it.

(This output is printed above, under “Core-level photoemission of Ta4Se3O19, polymorph S1”.)

The transitions use 900 bands on a 3×3×3 mesh, and are amplified 10000 times. These are VASP's rows round the strongest, with the energy in eV on its own scale and ε₂ along xx, yy and zz, cut of the off-diagonal columns, which aren't used:

```
    514.888214029599      0.211843040984      0.335070582919      0.180030396741
    514.911502870131      0.286654571350      0.456691778728      0.321475142623
    514.934791710664      0.485012699279      0.665486865878      1.055293887279
    514.958080551196      1.122702368682      1.367232953989      3.456439188178
    514.981369391729      2.545728852909      3.291576723974      8.171067804228
    515.004658232261      4.424126586259      6.468560423491     13.128536079897
    515.027947072794      5.506050791953      9.047925601332     14.259381469538
    515.051235913326      4.814039350914      8.659460360197     10.501736433785
    515.074524753859      2.912486226187      5.571840275919      5.259117017216
    515.097813594391      1.199900833270      2.383918197069      1.791648702179
    515.121102434924      0.331888923254      0.673327879875      0.414301884291
    515.144391275457      0.060979219611      0.124971372312      0.064747130246
    515.167680115989      0.007389251809      0.015199239391      0.006801122568
```

In the strongest row the mean of xx, yy and zz is 9.6, so before any further broadening σ = 515.0 eV × (9.6/10000) × 1068 Å³/(ħc = 1973.3 eV Å) = 26.8 Mb, as 1 Å² is 100 Mb. The table's scale differs from the bands' by a constant, and on theirs that row is at 0.32 eV.

With the PAW file's arbitrary constant, the hole changes the energy by (-1326.521) − (-1201.444) = -125.077 eV, and the lowest empty level is at 0.303 eV. So on the scale with that constant, which isn't the photon's energy, the transitions begin at -124.774 eV. This site stands for O12, O16.

A hole in Se2's 1s shell, on a 2×2×2 mesh, with a net moment of 6 μB before it. The net moment is held, since making a hole flips no spin. The settings with the hole are below, and then the last cycles without it and with it.

```
ENCUT = 450
LREAL = Auto
NBANDS = 279
ISMEAR = 0
SIGMA = 0.03
ISPIN = 2
METAGGA = R2SCAN
ICORELEVEL = 2
CLNT = 2
CLN = 1
CLL = 0
CLZ = 1
NELECT = 528.0
NUPDOWN = 6

       N       E                     dE             d eps       ncg     rms          rms(c)
DAV:  23    -0.120138764656E+04    0.12299E-03   -0.27031E-04  7890   0.442E-02    0.553E-02
DAV:  24    -0.120138762779E+04    0.18772E-04   -0.23723E-04  6585   0.344E-02
   1 F= -.12013876E+04 E0= -.12013876E+04  d E =-.283159E-34  mag=     6.0000
the core state eigenenergies are
  58-  1s -12574.3178  2s  -1628.1056  2p  -1436.0210  3s   -220.1850  3p   -158.8698
       3d    -57.0801

       N       E                     dE             d eps       ncg     rms          rms(c)
DAV:  10    -0.891225819550E+03   -0.40674E-03   -0.25877E-03 10335   0.124E-01    0.811E-02
DAV:  11    -0.891225882875E+03   -0.63325E-04   -0.48818E-04  9765   0.581E-02
   1 F= -.89122588E+03 E0= -.89122588E+03  d E =-.148629E-19  mag=     6.0000
```

The transitions use 900 bands on a 3×3×3 mesh, and are amplified 6e+06 times. These are VASP's rows round the strongest, with the energy in eV on its own scale and ε₂ along xx, yy and zz, cut of the off-diagonal columns, which aren't used:

```
  12505.815724193193      0.002099881739      0.000160685299      0.001912424168
  12505.840420149725      0.030479832152      0.002274888216      0.027986328658
  12505.865116106257      0.277381101879      0.020038528368      0.257321661404
  12505.889812062789      1.591521799915      0.110263828095      1.495174816931
  12505.914508019321      5.794246156957      0.380882049414      5.525818274389
  12505.939203975855     13.479672361708      0.830746655248     13.079029035172
  12505.963899932387     20.185375906201      1.151805192853     19.963317370413
  12505.988595888919     19.594300800857      1.022687640403     19.775965999500
  12506.013291845451     12.402616234218      0.586043196342     12.777414578030
  12506.037987801983      5.137085974684      0.218343235098      5.397604008726
  12506.062683758517      1.392339419895      0.053197106880      1.489189051583
  12506.087379715049      0.245964736884      0.008498846079      0.267065756986
  12506.112075671581      0.028113520875      0.000889025566      0.030893962179
```

In the strongest row the mean of xx, yy and zz is 13.8, so before any further broadening σ = 12506.0 eV × (13.8/6e+06) × 1068 Å³/(ħc = 1973.3 eV Å) = 1.55 Mb, as 1 Å² is 100 Mb. The table's scale differs from the bands' by a constant, and on theirs that row is at 2.42 eV.

With the PAW file's arbitrary constant, the hole changes the energy by (-891.226) − (-1201.388) = 310.162 eV, and the lowest empty level is at 1.869 eV. So on the scale with that constant, which isn't the photon's energy, the transitions begin at 312.031 eV. This site stands for Se1, Se2.

A hole in Se3's 1s shell, on a 2×2×2 mesh, with a net moment of 6 μB before it. The net moment is held, since making a hole flips no spin. The settings with the hole are below, and then the last cycles without it and with it.

```
ENCUT = 450
LREAL = Auto
NBANDS = 279
ISMEAR = 0
SIGMA = 0.03
ISPIN = 2
METAGGA = R2SCAN
ICORELEVEL = 2
CLNT = 2
CLN = 1
CLL = 0
CLZ = 1
NELECT = 528.0
NUPDOWN = 6

       N       E                     dE             d eps       ncg     rms          rms(c)
DAV:  21    -0.120139384330E+04    0.16375E-04   -0.80353E-04  9990   0.646E-02    0.825E-02
DAV:  22    -0.120139377301E+04    0.70285E-04   -0.64295E-04  9300   0.522E-02
   1 F= -.12013938E+04 E0= -.12013938E+04  d E =-.638158E-11  mag=     6.0000
the core state eigenenergies are
  58-  1s -12575.0273  2s  -1628.7456  2p  -1436.6536  3s   -221.1762  3p   -159.8645
       3d    -58.0661

       N       E                     dE             d eps       ncg     rms          rms(c)
DAV:  10    -0.890872135546E+03    0.97574E-04   -0.24353E-03 11190   0.129E-01    0.818E-02
DAV:  11    -0.890872121335E+03    0.14211E-04   -0.50264E-04  9555   0.602E-02
   1 F= -.89087212E+03 E0= -.89087212E+03  d E =-.297863E-14  mag=     6.0000
```

The transitions use 900 bands on a 3×3×3 mesh, and are amplified 6e+06 times. These are VASP's rows round the strongest, with the energy in eV on its own scale and ε₂ along xx, yy and zz, cut of the off-diagonal columns, which aren't used:

```
  12507.292837051054      2.645555308888      0.952413686732      3.169219999892
  12507.317529512415      4.370481642537      1.787211713096      5.160312802686
  12507.342221973777      5.674877304451      2.487821333181      6.381693120554
  12507.366914435139      6.328296723256      2.630101438509      6.113372352471
  12507.391606896501      7.032010940462      2.451044751179      4.933057012214
  12507.416299357861      8.170300100941      2.732534626718      3.876891582776
  12507.440991819223      8.819861141860      3.879697950726      3.123666625949
  12507.465684280585      7.979138040117      5.494745184700      2.323764443155
  12507.490376741946      6.015145261253      6.598127203168      1.510963146794
  12507.515069203308      4.007913001238      6.364848225561      0.966029894993
  12507.539761664670      2.703457738839      5.184318613649      0.794653006214
  12507.564454126032      2.375448173748      4.183375555615      0.928114613616
  12507.589146587392      2.662489891191      3.628024717397      1.163719605133
```

In the strongest row the mean of xx, yy and zz is 5.27, so before any further broadening σ = 12507.4 eV × (5.27/6e+06) × 1068 Å³/(ħc = 1973.3 eV Å) = 0.595 Mb, as 1 Å² is 100 Mb. The table's scale differs from the bands' by a constant, and on theirs that row is at 3.90 eV.

With the PAW file's arbitrary constant, the hole changes the energy by (-890.872) − (-1201.394) = 310.522 eV, and the lowest empty level is at 1.852 eV. So on the scale with that constant, which isn't the photon's energy, the transitions begin at 312.374 eV. This site stands for Se3.

### Ta2Se2O9, a competing phase

Within 0.02 Å its space group is P21/c, and its cell of 52 atoms has these vectors in Å, which fix x, y and z: a₁ = (7.1478, 0.0000, -0.0003); a₂ = (0.0000, 7.4119, 0.0000); a₃ = (-3.2967, 0.0000, 13.9807). Each atom's number in VASP's tables for this cell (a supercell has its own), its site and its fractional coordinates are:

(This output is printed above, under “Field gradients at the nuclei of Ta4Se3O19, polymorph S1”.)

(This table is printed above, under “Field gradients at the nuclei of Ta4Se3O19, polymorph S1”.)

Its holes are made in a supercell of 104 atoms, in which a hole's images lie at least 10.3 Å away. The electron leaves the cell, whose charge a uniform background cancels.

With this electronic permittivity, from r²SCAN for independent particles, the images' energy is 0.396 eV.

(This output is printed above, under “Core-level photoemission of Ta4Se3O19, polymorph S1”.)

A hole in O2's 1s shell, on a 2×2×2 mesh. The settings with the hole are below, and then the last cycles without it and with it.

(This output is printed above, under “Core-level photoemission of Ta4Se3O19, polymorph S1”.)

The transitions use 1200 bands on a 3×3×2 mesh, and are amplified 10000 times. These are VASP's rows round the strongest, with the energy in eV on its own scale and ε₂ along xx, yy and zz, cut of the off-diagonal columns, which aren't used:

```
    518.145552907019      0.001578122575      0.028978983905      0.002163381080
    518.168860202086      0.009806283430      0.181709074285      0.013442184776
    518.192167497154      0.041352137801      0.774409649098      0.056597421070
    518.215474792221      0.119747878669      2.268331322759      0.163172534759
    518.238782087288      0.241060496642      4.617999515981      0.325523788604
    518.262089382356      0.341313067077      6.604701197342      0.453957983526
    518.285396677423      0.343306625255      6.698241573817      0.446752041075
    518.308703972490      0.246854251851      4.846911394185      0.312664885151
    518.332011267558      0.126883199543      2.503136053314      0.156137004129
    518.355318562625      0.046251881238      0.915730278279      0.055421844333
    518.378625857692      0.011786089460      0.233998432262      0.013823802424
    518.401933152760      0.002064111875      0.041068790952      0.002384105287
    518.425240447827      0.000244543205      0.004873131608      0.000279608205
```

In the strongest row the mean of xx, yy and zz is 2.5, so before any further broadening σ = 518.3 eV × (2.5/10000) × 1481 Å³/(ħc = 1973.3 eV Å) = 9.71 Mb, as 1 Å² is 100 Mb. The table's scale differs from the bands' by a constant, and on theirs that row is at 3.58 eV.

With the PAW file's arbitrary constant, the hole changes the energy by (-1776.647) − (-1648.411) = -128.236 eV, and the lowest empty level is at 3.543 eV. So on the scale with that constant, which isn't the photon's energy, the transitions begin at -124.693 eV. This site stands for O1, O2, O4, O6, O8, O10.

A hole in O3's 1s shell, on a 2×2×2 mesh. The settings with the hole are below, and then the last cycles without it and with it.

(This output is printed above, under “Core-level photoemission of Ta4Se3O19, polymorph S1”.)

The transitions use 1200 bands on a 3×3×2 mesh, and are amplified 10000 times. These are VASP's rows round the strongest, with the energy in eV on its own scale and ε₂ along xx, yy and zz, cut of the off-diagonal columns, which aren't used:

```
    519.156066706079      0.142705044620      0.556709371119      0.415683036811
    519.179445678060      0.184405671870      0.500778994691      0.541386183888
    519.202824650040      0.233817723216      0.481864128573      0.686039758414
    519.226203622021      0.294040522561      0.535550827022      0.848826173004
    519.249582594001      0.364384593954      0.649051812444      1.009015197601
    519.272961565982      0.432562485166      0.775937052302      1.133739459366
    519.296340537963      0.467607078350      0.852804424364      1.171044206545
    519.319719509943      0.425233454102      0.807169223863      1.028559419888
    519.343098481924      0.304852823219      0.625166383636      0.706030873678
    519.366477453905      0.174934685797      0.402200760534      0.373119192653
    519.389856425885      0.094360381711      0.246510219446      0.173883192735
    519.413235397866      0.059471218164      0.165581852706      0.095008971855
    519.436614369847      0.043901155144      0.112631512200      0.067584764423
```

In the strongest row the mean of xx, yy and zz is 0.83, so before any further broadening σ = 519.3 eV × (0.83/10000) × 1481 Å³/(ħc = 1973.3 eV Å) = 3.24 Mb, as 1 Å² is 100 Mb. The table's scale differs from the bands' by a constant, and on theirs that row is at 4.59 eV.

With the PAW file's arbitrary constant, the hole changes the energy by (-1777.371) − (-1648.401) = -128.969 eV, and the lowest empty level is at 3.639 eV. So on the scale with that constant, which isn't the photon's energy, the transitions begin at -125.330 eV. This site stands for O3, O5, O7, O9.

A hole in Se2's 1s shell, on a 2×2×2 mesh. The settings with the hole are below, and then the last cycles without it and with it.

```
ENCUT = 450
LREAL = Auto
NBANDS = 368
ISMEAR = 0
SIGMA = 0.03
METAGGA = R2SCAN
ICORELEVEL = 2
CLNT = 2
CLN = 1
CLL = 0
CLZ = 1
NELECT = 704.0

       N       E                     dE             d eps       ncg     rms          rms(c)
DAV:   6    -0.164843330081E+04    0.13569E-03   -0.12418E-02  6750   0.215E-01    0.159E-01
DAV:   7    -0.164843335331E+04   -0.52508E-04   -0.10151E-03  6270   0.718E-02
   1 F= -.16484334E+04 E0= -.16484334E+04  d E =-.502959E-31
the core state eigenenergies are
  73-  1s -12574.0236  2s  -1627.8089  2p  -1435.7249  3s   -219.8755  3p   -158.5599
       3d    -56.7695

       N       E                     dE             d eps       ncg     rms          rms(c)
DAV:  12    -0.133851563595E+04    0.47074E-03   -0.16684E-03  7875   0.152E-01    0.489E-02
DAV:  13    -0.133851558037E+04    0.55584E-04   -0.99580E-04  6540   0.747E-02
   1 F= -.13385156E+04 E0= -.13385156E+04  d E =-.620270E-17
```

The transitions use 1200 bands on a 3×3×2 mesh, and are amplified 6e+06 times. These are VASP's rows round the strongest, with the energy in eV on its own scale and ε₂ along xx, yy and zz, cut of the off-diagonal columns, which aren't used:

```
  12505.818839608157      1.633664542268      2.550351731644     13.856145529141
  12505.843513249480      2.727164765971      4.233568143806     22.961320946596
  12505.868186890802      2.978251892023      4.489544368660     23.471134369442
  12505.892860532123      3.049749586007      3.893179241964     14.806315785167
  12505.917534173446      5.672796060750      5.607901908072      5.778957190492
  12505.942207814769     12.018880508506     11.074532266367      1.428068468611
  12505.966881456090     17.475635098185     15.966375842178      0.270106323086
  12505.991555097413     15.923095921479     14.533420366275      0.077365948533
  12506.016228738736      8.998380438118      8.211397059678      0.033758124818
  12506.040902380058      3.149165148563      2.873484921895      0.011330335573
  12506.065576021379      0.682089475031      0.622349434371      0.002414059234
  12506.090249662702      0.091379271529      0.083374890170      0.000318912102
  12506.114923304025      0.007567623850      0.006904872057      0.000026047461
```

In the strongest row the mean of xx, yy and zz is 11.2, so before any further broadening σ = 12506.0 eV × (11.2/6e+06) × 1481 Å³/(ħc = 1973.3 eV Å) = 1.76 Mb, as 1 Å² is 100 Mb. The table's scale differs from the bands' by a constant, and on theirs that row is at 2.43 eV.

With the PAW file's arbitrary constant, the hole changes the energy by (-1338.516) − (-1648.433) = 309.918 eV, and the lowest empty level is at 2.312 eV. So on the scale with that constant, which isn't the photon's energy, the transitions begin at 312.230 eV. This site stands for Se1, Se2.

### Ta2O5, a competing phase

Within 0.02 Å its space group is C2/c, and its cell of 14 atoms has these vectors in Å, which fix x, y and z: a₁ = (0.0000, 4.8447, 0.0000); a₂ = (-1.3693, 0.0000, 5.3380); a₃ = (6.3977, -2.4223, 0.0069). Each atom's number in VASP's tables for this cell (a supercell has its own), its site and its fractional coordinates are:

(This output is printed above, under “Field gradients at the nuclei of Ta4Se3O19, polymorph S1”.)

(This table is printed above, under “Field gradients at the nuclei of Ta4Se3O19, polymorph S1”.)

Its holes are made in a supercell of 70 atoms, in which a hole's images lie at least 9.7 Å away. The electron leaves the cell, whose charge a uniform background cancels.

With this electronic permittivity, from r²SCAN for independent particles, the images' energy is 0.411 eV.

(This output is printed above, under “Core-level photoemission of Ta4Se3O19, polymorph S1”.)

A hole in O1's 1s shell, on a 2×2×2 mesh. The settings with the hole are below, and then the last cycles without it and with it.

(This output is printed above, under “Core-level photoemission of Ta4Se3O19, polymorph S1”.)

The transitions use 736 bands on a 3×3×3 mesh, and are amplified 10000 times. These are VASP's rows round the strongest, with the energy in eV on its own scale and ε₂ along xx, yy and zz, cut of the off-diagonal columns, which aren't used:

```
    524.121979414598      0.161162569991      0.383947572233      0.676186718488
    524.145008315387      0.261236604957      0.500599532332      0.894542224361
    524.168037216176      0.419990121116      0.636425680324      1.101201265720
    524.191066116965      0.651873960081      0.801412473502      1.312476438053
    524.214095017754      0.927386015139      0.934727331146      1.442655926280
    524.237123918543      1.183342913764      0.969650377626      1.428434889508
    524.260152819332      1.352549268000      0.925890683678      1.317258721340
    524.283181720121      1.409135177714      0.870613865423      1.176715006738
    524.306210620910      1.418690643986      0.845791874673      1.059222783009
    524.329239521699      1.404598199292      0.842372999621      0.960462155433
    524.352268422488      1.251169985224      0.812804701111      0.806328418841
    524.375297323278      0.940193514013      0.737181650720      0.599975900797
    524.398326224067      0.660273212311      0.658266380592      0.443701045397
```

In the strongest row the mean of xx, yy and zz is 1.2, so before any further broadening σ = 524.3 eV × (1.2/10000) × 827 Å³/(ħc = 1973.3 eV Å) = 2.63 Mb, as 1 Å² is 100 Mb. The table's scale differs from the bands' by a constant, and on theirs that row is at 9.56 eV.

With the PAW file's arbitrary constant, the hole changes the energy by (-1616.520) − (-1486.510) = -130.010 eV, and the lowest empty level is at 5.052 eV. So on the scale with that constant, which isn't the photon's energy, the transitions begin at -124.958 eV. This site stands for O1.

A hole in O2's 1s shell, on a 2×2×2 mesh. The settings with the hole are below, and then the last cycles without it and with it.

(This output is printed above, under “Core-level photoemission of Ta4Se3O19, polymorph S1”.)

The transitions use 736 bands on a 3×3×3 mesh, and are amplified 10000 times. These are VASP's rows round the strongest, with the energy in eV on its own scale and ε₂ along xx, yy and zz, cut of the off-diagonal columns, which aren't used:

```
    519.852873164127      0.122415521507      0.346173366204      0.129208389155
    519.875954822275      0.046368126640      0.831514400845      0.074208421895
    519.899036480422      0.021989715093      1.721013719629      0.099957664175
    519.922118138570      0.023412970061      2.682203847055      0.187534930302
    519.945199796717      0.029726881839      3.330688437742      0.301008601516
    519.968281454864      0.034972855965      3.636140564730      0.411714105663
    519.991363113012      0.042312280738      3.684216248659      0.512308826631
    520.014444771159      0.053676737080      3.409778477968      0.615472938201
    520.037526429307      0.065446774816      2.814705764989      0.729133476583
    520.060608087454      0.073051022855      2.103389092420      0.830406070801
    520.083689745602      0.074920121459      1.545294753472      0.889054340591
    520.106771403749      0.071743261256      1.241213328786      0.899994567300
    520.129853061897      0.066430412491      1.056708541638      0.872522231748
```

In the strongest row the mean of xx, yy and zz is 1.41, so before any further broadening σ = 520.0 eV × (1.41/10000) × 827 Å³/(ħc = 1973.3 eV Å) = 3.08 Mb, as 1 Å² is 100 Mb. The table's scale differs from the bands' by a constant, and on theirs that row is at 5.29 eV.

With the PAW file's arbitrary constant, the hole changes the energy by (-1616.539) − (-1486.519) = -130.020 eV, and the lowest empty level is at 4.980 eV. So on the scale with that constant, which isn't the photon's energy, the transitions begin at -125.040 eV. This site stands for O2.

A hole in O3's 1s shell, on a 2×2×2 mesh. The settings with the hole are below, and then the last cycles without it and with it.

(This output is printed above, under “Core-level photoemission of Ta4Se3O19, polymorph S1”.)

The transitions use 736 bands on a 3×3×3 mesh, and are amplified 10000 times. These are VASP's rows round the strongest, with the energy in eV on its own scale and ε₂ along xx, yy and zz, cut of the off-diagonal columns, which aren't used:

```
    519.497511731801      0.000299020038      0.000620126031      0.000798650026
    519.520665619045      0.002880800960      0.005930195370      0.007553865531
    519.543819506290      0.018580337898      0.038136321080      0.048022904919
    519.566973393534      0.080384109581      0.165144904369      0.205631473136
    519.590127280778      0.233772102234      0.482006114823      0.594005040968
    519.613281168022      0.458526846800      0.949195923325      1.158959889812
    519.636435055266      0.612285207896      1.265323210465      1.529245334508
    519.659588942511      0.579826516040      1.159869244295      1.369788937163
    519.682742829755      0.471674244936      0.793040633022      0.848875979463
    519.705896716999      0.533260819145      0.561704124476      0.402834264660
    519.729050604243      0.869219269705      0.623762358688      0.213743141178
    519.752204491487      1.282313768492      0.807348728924      0.179123493648
    519.775358378732      1.402355744569      0.847793705087      0.163627660656
```

In the strongest row the mean of xx, yy and zz is 1.14, so before any further broadening σ = 519.6 eV × (1.14/10000) × 827 Å³/(ħc = 1973.3 eV Å) = 2.47 Mb, as 1 Å² is 100 Mb. The table's scale differs from the bands' by a constant, and on theirs that row is at 4.93 eV.

With the PAW file's arbitrary constant, the hole changes the energy by (-1616.791) − (-1486.517) = -130.274 eV, and the lowest empty level is at 4.914 eV. So on the scale with that constant, which isn't the photon's energy, the transitions begin at -125.360 eV. This site stands for O3.

### O2, a competing phase

Within 0.02 Å its space group is R-3m, and its cell of 2 atoms has these vectors in Å, which fix x, y and z: a₁ = (-3.2703, 0.0000, 0.0000); a₂ = (1.6352, -2.8322, 0.0000); a₃ = (1.6352, 0.9441, 3.6710). Each atom's number in VASP's tables for this cell (a supercell has its own), its site and its fractional coordinates are:

```
  1 O1    0.10980 0.05490 0.16470
  2 O1    0.89020 0.94510 0.83530
```

| Site | Atoms in the cell | Neighbours (within 1.2 times either atom's nearest, as they are or scaled by covalent radii, with no atom but hydrogen between; a cation among anions lists only those) |
| --- | --- | --- |
| O1 | 2 | 1 O at 1.21 Å |

Its holes are made in a supercell of 28 atoms, in which a hole's images lie at least 8.7 Å away. The electron leaves the cell, whose charge a uniform background cancels.

With this electronic permittivity, from r²SCAN for independent particles, the images' energy is 1.418 eV.

(This output is printed above, under “Core-level photoemission of Ta4Se3O19, polymorph S1”.)

A hole in O1's 1s shell, on a 3×3×3 mesh, with a net moment of 28 μB before it. The atom's own moment goes from 0.58 to 0.33 μB. The net moment is held, since making a hole flips no spin. The hole pulls an empty level down to the valence top or below it, and the gap, which is negative if an empty level of one spin lies under a filled one of the other, goes from 2.26 to -3.94 eV. Electrons flow into that level, and the charge may spread. The settings with the hole are below, and then the last cycles without it and with it.

(This output is printed above, under “Core-level photoemission of Ta4Se3O19, polymorph S1”.)

The transitions use 368 bands on a 4×4×4 mesh, and are amplified 10000 times. These are VASP's rows round the strongest, with the energy in eV on its own scale and ε₂ along xx, yy and zz, cut of the off-diagonal columns, which aren't used:

```
    507.978762463251      0.050044449043      0.050044449043      0.000000343907
    508.002767397122      0.453073771663      0.453073771664      0.000000074326
    508.026772330992      2.972212854662      2.972212854669      0.000000187056
    508.050777264863     12.361405271058     12.361405271085      0.000000746472
    508.074782198733     32.484286973898     32.484286973968      0.000001922355
    508.098787132604     53.933231478163     53.933231478279      0.000003124595
    508.122792066475     56.573123583362     56.573123583484      0.000003204383
    508.146797000345     37.490981427224     37.490981427304      0.000002073418
    508.170801934216     15.696298761669     15.696298761703      0.000000846497
    508.194806868087      4.151556462531      4.151556462540      0.000000218055
    508.218811801957      0.693674950456      0.693674950458      0.000000035441
    508.242816735828      0.073218250013      0.073218250013      0.000000003635
    508.266821669698      0.004881875824      0.004881875824      0.000000000235
```

In the strongest row the mean of xx, yy and zz is 37.7, so before any further broadening σ = 508.1 eV × (37.7/10000) × 476 Å³/(ħc = 1973.3 eV Å) = 46.2 Mb, as 1 Å² is 100 Mb. The table's scale differs from the bands' by a constant, and on theirs that row is at -6.58 eV.

With the PAW file's arbitrary constant, the hole changes the energy by (-286.113) − (-166.369) = -119.744 eV, and the lowest empty level is at -6.596 eV. So on the scale with that constant, which isn't the photon's energy, the transitions begin at -126.340 eV. This site stands for O1.

### The spectra

Each is the mean over directions and sites, broadened by a Gaussian of 0.7 eV and a Lorentzian of 0.4 eV. Energies are counted from where the reference's curve first reaches half its greatest height. Two crystals' maxima need not be the same features. So the reference's whole curve is moved, in steps of 0.01 eV up to 4 either way, and scaled, until it fits the other best by least squares, leaving out the last 4 eV. The misfit is the root mean square of what is left, as a share of the curve's own, and the shift is given only where that is under 15%. Transitions are kept up to 20 eV above the lowest empty level, or until bands run out, so an edge with weak low states ends soon after its main peak. A charged cell's images would raise a tightly bound final state by their energy and lower a free one by as much, so they aren't corrected for. The error bar is the largest of the difference between two crystals' image energies, the fit's own uncertainty, taken as half the range of shifts whose misfit is within a tenth of the best, and the spectra's step of 0.05 eV. Ta's edge in Ta4Se3O19 wasn't calculated. In S1 these sites' edges stand in for their element's other sites: O8 and O12 (of 19 sites); Se2 and Se3 (of 3 sites). A hole on O closes or all but closes the gap in Ta4Se3O19, O2, so its charge may spread there.

#### O

The curves' zero, the half height of Ta2Se2O9's, lies at -125.02 eV on the scale with the file's constant. The cross-sections are in Mb per atom.

| Energy (eV) | Ta4Se3O19 (S1) | Ta2Se2O9 | Ta2O5 | O2 |
| --- | --- | --- | --- | --- |
| -4.30 | 0.00623 | 0.0055 | 0.00446 | 0.0321 |
| -4.05 | 0.00731 | 0.00639 | 0.0052 | 0.0385 |
| -3.80 | 0.00846 | 0.00745 | 0.00603 | 0.047 |
| -3.55 | 0.00973 | 0.00861 | 0.00697 | 0.0587 |
| -3.30 | 0.0112 | 0.0101 | 0.00807 | 0.0755 |
| -3.05 | 0.0131 | 0.0118 | 0.00938 | 0.101 |
| -2.80 | 0.0154 | 0.0138 | 0.011 | 0.143 |
| -2.55 | 0.0184 | 0.0161 | 0.013 | 0.223 |
| -2.30 | 0.0221 | 0.0191 | 0.0156 | 0.4 |
| -2.05 | 0.0267 | 0.023 | 0.0191 | 0.843 |
| -1.80 | 0.0329 | 0.0281 | 0.0242 | 1.8 |
| -1.55 | 0.0415 | 0.0352 | 0.0319 | 3.08 |
| -1.30 | 0.0546 | 0.0456 | 0.0458 | 3.65 |
| -1.05 | 0.0766 | 0.0624 | 0.0731 | 2.86 |
| -0.80 | 0.118 | 0.0935 | 0.13 | 1.58 |
| -0.55 | 0.205 | 0.16 | 0.234 | 0.731 |
| -0.30 | 0.402 | 0.312 | 0.384 | 0.361 |
| -0.05 | 0.777 | 0.6 | 0.569 | 0.211 |
| +0.20 | 1.24 | 0.958 | 0.758 | 0.143 |
| +0.45 | 1.48 | 1.19 | 0.877 | 0.105 |
| +0.70 | 1.37 | 1.22 | 0.868 | 0.0827 |
| +0.95 | 1.1 | 1.15 | 0.761 | 0.0682 |
| +1.20 | 0.891 | 1.03 | 0.635 | 0.0611 |
| +1.45 | 0.786 | 0.873 | 0.537 | 0.0583 |
| +1.70 | 0.72 | 0.741 | 0.469 | 0.0557 |
| +1.95 | 0.644 | 0.659 | 0.414 | 0.0544 |
| +2.20 | 0.574 | 0.622 | 0.363 | 0.0548 |
| +2.45 | 0.55 | 0.604 | 0.318 | 0.0568 |
| +2.70 | 0.579 | 0.572 | 0.282 | 0.0605 |
| +2.95 | 0.637 | 0.513 | 0.252 | 0.0665 |
| +3.20 | 0.673 | 0.45 | 0.228 | 0.0754 |
| +3.45 | 0.64 | 0.404 | 0.218 | 0.0886 |
| +3.70 | 0.534 | 0.371 | 0.246 | 0.109 |
| +3.95 | 0.411 | 0.342 | 0.342 | 0.14 |
| +4.20 | 0.332 | 0.311 | 0.52 | 0.195 |
| +4.45 | 0.322 | 0.276 | 0.746 | 0.304 |
| +4.70 | 0.364 | 0.253 | 0.919 | 0.556 |
| +4.95 | 0.423 | 0.276 | 0.986 | 1.16 |
| +5.20 | 0.476 | 0.388 | 0.985 | 2.23 |
| +5.45 | 0.533 | 0.608 | 0.952 | 3.22 |
| +5.70 | 0.588 | 0.844 | 0.898 | 3.2 |
| +5.95 | 0.602 | 0.942 | 0.841 | 2.23 |
| +6.20 | 0.564 | 0.878 | 0.799 | 1.36 |
| +6.45 | 0.509 | 0.771 | 0.766 | 1.19 |
| +6.70 | 0.477 | 0.694 | 0.736 | 1.76 |
| +6.95 | 0.471 | 0.639 | 0.712 | 2.71 |
| +7.20 | 0.489 | 0.591 | 0.697 | 3.07 |
| +7.45 | 0.538 | 0.567 | 0.684 | 2.37 |
| +7.70 | 0.634 | 0.581 | 0.669 | 1.31 |
| +7.95 | 0.765 | 0.623 | 0.656 | 0.626 |
| +8.20 | 0.87 | 0.673 | 0.651 | 0.325 |
| +8.45 | 0.895 | 0.725 | 0.653 | 0.202 |
| +8.70 | 0.866 | 0.783 | 0.657 | 0.144 |
| +8.95 | 0.825 | 0.831 | 0.657 | 0.112 |
| +9.20 | 0.766 | 0.844 | 0.653 | 0.0953 |
| +9.45 | 0.701 | 0.813 | 0.648 | 0.0895 |
| +9.70 | 0.648 | 0.765 | 0.644 | 0.0943 |
| +9.95 | 0.603 | 0.729 | 0.639 | 0.107 |
| +10.20 | 0.566 | 0.708 | 0.633 | 0.126 |
| +10.45 | 0.553 | 0.689 | 0.632 | 0.156 |
| +10.70 | 0.563 | 0.663 | 0.644 | 0.201 |
| +10.95 | 0.578 | 0.629 | 0.673 | 0.255 |
| +11.20 | 0.591 | 0.604 | 0.713 | 0.306 |
| +11.45 | 0.601 | 0.594 | 0.749 | 0.356 |
| +11.70 | 0.612 | 0.585 | 0.772 | 0.401 |
| +11.95 | 0.628 | 0.568 | 0.778 | 0.44 |
| +12.20 | 0.655 | 0.544 | 0.768 | 0.466 |
| +12.45 | 0.681 | 0.52 | 0.737 | 0.487 |
| +12.70 | 0.691 | 0.501 | 0.693 | 0.496 |
| +12.95 | 0.685 | 0.483 | 0.65 | 0.48 |
| +13.20 | 0.668 | 0.459 | 0.61 | 0.454 |
| +13.45 | 0.643 | 0.43 | 0.565 | 0.447 |
| +13.70 | 0.605 | 0.404 | 0.515 | 0.452 |
| +13.95 | 0.558 | 0.388 | 0.477 | 0.453 |
| +14.20 | 0.511 | 0.38 | 0.455 | 0.446 |
| +14.45 | 0.476 | 0.375 | 0.44 | 0.429 |
| +14.70 | 0.453 | 0.371 | 0.421 | 0.409 |
| +14.95 | 0.437 | 0.37 | 0.394 | 0.401 |
| +15.20 | 0.426 | 0.371 | 0.365 | 0.413 |
| +15.45 | 0.425 | 0.371 | 0.34 | 0.432 |
| +15.70 | 0.431 | 0.367 | 0.322 | 0.442 |
| +15.95 | 0.438 | 0.36 | 0.312 | 0.441 |
| +16.20 | 0.44 | 0.354 | 0.304 | 0.442 |
| +16.45 | 0.438 | 0.356 | 0.298 | 0.443 |
| +16.70 | 0.431 | 0.362 | 0.291 | 0.443 |
| +16.95 | 0.42 | 0.368 | 0.284 | 0.44 |
| +17.20 | 0.407 | 0.369 | 0.274 | 0.426 |
| +17.45 | 0.39 | 0.368 | 0.259 | 0.395 |
| +17.70 | 0.372 | 0.362 | 0.242 |  |
| +17.95 | 0.355 | 0.354 | 0.228 |  |
| +18.20 | 0.341 | 0.35 | 0.222 |  |
| +18.45 |  | 0.352 | 0.223 |  |

#### Se

The curves' zero, the half height of Ta2Se2O9's, lies at 311.84 eV on the scale with the file's constant. The cross-sections are in Mb per atom.

| Energy (eV) | Ta4Se3O19 (S1) | Ta2Se2O9 |
| --- | --- | --- |
| -2.80 | 0.00176 | 0.0024 |
| -2.55 | 0.00212 | 0.00281 |
| -2.30 | 0.00253 | 0.00333 |
| -2.05 | 0.00305 | 0.00402 |
| -1.80 | 0.00373 | 0.00495 |
| -1.55 | 0.00469 | 0.00626 |
| -1.30 | 0.00612 | 0.00821 |
| -1.05 | 0.00849 | 0.0113 |
| -0.80 | 0.0131 | 0.017 |
| -0.55 | 0.0235 | 0.0291 |
| -0.30 | 0.0467 | 0.0588 |
| -0.05 | 0.0859 | 0.124 |
| +0.20 | 0.127 | 0.218 |
| +0.45 | 0.15 | 0.275 |
| +0.70 | 0.149 | 0.246 |
| +0.95 | 0.132 | 0.182 |
| +1.20 | 0.114 | 0.145 |
| +1.45 | 0.0977 | 0.119 |
| +1.70 | 0.0773 | 0.082 |
| +1.95 | 0.0617 | 0.0511 |
| +2.20 | 0.066 | 0.0377 |
| +2.45 | 0.0858 | 0.0336 |
| +2.70 | 0.103 | 0.0289 |
| +2.95 | 0.108 | 0.0224 |
| +3.20 | 0.101 | 0.0171 |
| +3.45 | 0.0841 | 0.0138 |
| +3.70 | 0.0633 | 0.0119 |
| +3.95 | 0.0455 | 0.0108 |
| +4.20 | 0.0335 | 0.01 |
| +4.45 | 0.0259 | 0.00922 |
| +4.70 | 0.0206 | 0.00818 |
| +4.95 | 0.0166 | 0.00705 |
| +5.20 | 0.0136 | 0.00604 |
| +5.45 | 0.0113 | 0.00526 |
| +5.70 | 0.0095 | 0.00473 |
| +5.95 | 0.00816 | 0.00443 |
| +6.20 | 0.0074 | 0.00427 |
| +6.45 | 0.00728 | 0.00413 |
| +6.70 | 0.0079 | 0.00454 |
| +6.95 | 0.00889 | 0.00608 |
| +7.20 | 0.0102 | 0.00849 |
| +7.45 | 0.0115 | 0.0111 |
| +7.70 | 0.0129 | 0.0139 |
| +7.95 | 0.0143 | 0.0165 |
| +8.20 | 0.0157 | 0.0192 |
| +8.45 | 0.0172 | 0.0221 |
| +8.70 | 0.0186 | 0.025 |
| +8.95 | 0.0198 | 0.0276 |
| +9.20 | 0.0208 | 0.0288 |
| +9.45 | 0.021 | 0.0288 |
| +9.70 | 0.0205 | 0.0284 |
| +9.95 | 0.0196 | 0.0286 |
| +10.20 | 0.0188 | 0.029 |
| +10.45 | 0.0188 | 0.0291 |
| +10.70 | 0.0199 | 0.0293 |
| +10.95 | 0.0215 | 0.0298 |
| +11.20 | 0.0229 | 0.0308 |
| +11.45 | 0.0234 | 0.0325 |
| +11.70 | 0.0233 | 0.0344 |
| +11.95 | 0.0229 | 0.035 |
| +12.20 | 0.0228 | 0.0335 |
| +12.45 | 0.0234 | 0.031 |
| +12.70 | 0.0246 | 0.029 |
| +12.95 | 0.0259 | 0.0275 |
| +13.20 | 0.027 | 0.0258 |
| +13.45 | 0.0279 | 0.0242 |
| +13.70 | 0.0288 | 0.0231 |
| +13.95 | 0.0299 | 0.0224 |
| +14.20 | 0.0313 | 0.0222 |
| +14.45 | 0.0326 | 0.0223 |
| +14.70 | 0.0334 | 0.0226 |
| +14.95 | 0.0332 | 0.0225 |
| +15.20 | 0.032 | 0.0218 |
| +15.45 | 0.0305 | 0.0204 |
| +15.70 | 0.0289 | 0.0187 |
| +15.95 | 0.0272 | 0.0173 |
| +16.20 | 0.0257 | 0.0165 |
| +16.45 | 0.0246 | 0.0163 |
| +16.70 | 0.024 | 0.0165 |
| +16.95 | 0.0237 | 0.017 |
| +17.20 | 0.0237 | 0.0179 |
| +17.45 | 0.0238 | 0.0189 |
| +17.70 | 0.024 | 0.0197 |
| +17.95 | 0.0243 | 0.0196 |
| +18.20 | 0.0248 | 0.0188 |
| +18.45 | 0.025 | 0.0182 |
| +18.70 | 0.0247 | 0.0184 |
| +18.95 | 0.0241 | 0.0193 |
| +19.20 |  | 0.0203 |

| Element | Phase | Reference | Up to five most prominent maxima, in eV (height in Mb) | Misfit to the reference (%) | Shift that aligns them (eV) |
| --- | --- | --- | --- | --- | --- |
| O | Ta4Se3O19 (S1) | Ta2Se2O9 | +0.5 (1.48), +3.2 (0.673), +5.9 (0.604), +8.4 (0.896), +12.7 (0.691) | 21.0 | shapes differ |
| O | Ta2Se2O9 | Ta2Se2O9 | +0.6 (1.23), +5.9 (0.942), +9.1 (0.845) | the reference |  |
| O | Ta2O5 | Ta2Se2O9 | +0.5 (0.889), +5.0 (0.991), +11.9 (0.778) | 32.8 | shapes differ |
| O | O2 | Ta2Se2O9 | -1.3 (3.65), +5.5 (3.37), +7.1 (3.09), +12.6 (0.496) | 66.6 | shapes differ |
| Se | Ta4Se3O19 (S1) | Ta2Se2O9 | +0.5 (0.152), +2.9 (0.108), +14.7 (0.0335) | 47.5 | shapes differ |
| Se | Ta2Se2O9 | Ta2Se2O9 | +0.5 (0.276), +11.9 (0.035) | the reference |  |

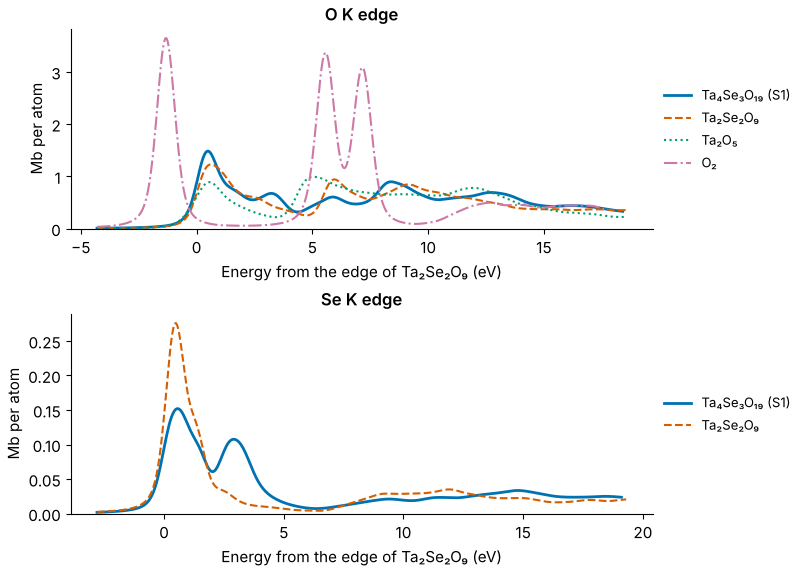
The K edges of a powder of Ta4Se3O19 (S1) and of its competing phases, with a whole core hole, in r²SCAN. Lines are broadened by a Gaussian of 0.7 eV and a Lorentzian of 0.4 eV. The hole's lifetime isn't included, and would blur a heavy element's edge much more.

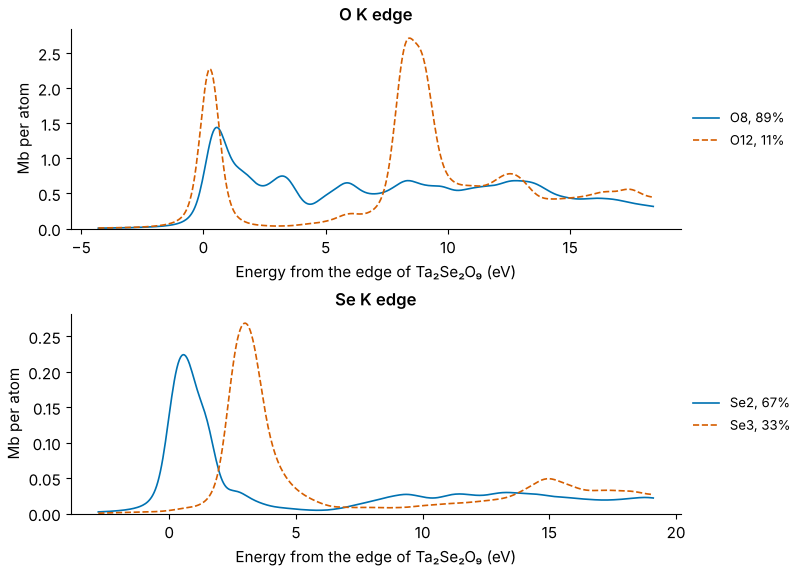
The K edges of single sites of Ta4Se3O19 (S1), each with the share of the element's atoms that it stands for.


Each is the whole time from the start to the converged result. Like runs can differ several times over from one machine to another.

```
```

Further known sources of error: forms, sites, paths or phases that the search missed; a numerical error that none of the above covers.

## Surface energies, cleavage and equilibrium shape of Ta₄Se₃O₁₉, polymorph S1

### Set-up

The slabs are cut from polymorph S1, as DFT relaxed it. All the spins start parallel. No other order or filling of the orbitals was tried in the slabs. No U is applied. Miller indices refer to the conventional P1 cell with a = 7.092, b = 7.117 and c = 8.221 Å, α = 74.6°, β = 88.9° and γ = 63.6°.

A face's energy γ is what it costs to make a unit of its area, found from a slab with two faces: γ = (E_slab − N e_crystal)/2A, where the slab has N atoms and A is the area of one side. It sets which faces a crystal shows, where it cleaves, and how much small particles or thin films pay for their surface.

The many faces and cuts are ranked first in PET-OMat, an open machine-learned potential trained on PBE and PBE+U, with the D3 dispersion correction added. The faces tried are the lattice's densest planes and those whose planes of atoms lie furthest apart. Each is cut between every two planes of atoms, through a plane whose atoms can be shared between the two sides, and along the path that breaks the weakest bonds, which needn't be flat. Every slab has the crystal's own composition. The lowest cuts are relaxed with their middle held, first in their own symmetry and then after a random shake of 0.1 Å.

### The ranking in PET-OMat

| Face | Spacing of lattice planes (Å) | Widest empty space between planes of atoms (Å) | Faces of its kind, with their opposites |
| --- | --- | --- | --- |
| (001) | 7.87 | 0.89 | 2 |
| (100) | 6.31 | 0.59 | 2 |
| (010) | 6.11 | 0.63 | 2 |
| (110) | 5.95 | 0.61 | 2 |
| (011) | 5.68 | 0.79 | 2 |
| (1 0 −1) | 5.22 | 0.86 | 2 |
| (111) | 5.20 | 0.56 | 2 |
| (101) | 4.67 | 0.62 | 2 |
| (1 1 −1) | 4.40 | 0.72 | 2 |
| (0 1 −1) | 4.27 | 0.53 | 2 |
| (012) | 3.85 | 0.66 | 2 |

For the cuts that were relaxed the program returned the following, with energies in J/m². Each relaxation has at most 90 steps, and a shake is kept only if it gains over 0.02 J/m² and 4%. A result is rejected if an atom moves over 3 Å, atoms come too close, the slab swells by 2.4 Å or its surface energy falls below −0.03 J/m², which may also drop a real reconstruction. Broken bonds are counted for one surface cell, whose area is given. A bond's cutoff is put in the widest gap among that pair's distances in the crystal, between 1.15 and 1.4 times the shortest, which gives 1.54 Å for O–O, 2.07 Å for Se–O and 2.40 Å for Ta–O.

| Face | Atoms | Area (Å²) | Like sides | Broken bonds | Largest move (Å) | As cut | Relaxed | Shaken |
| --- | --- | --- | --- | --- | --- | --- | --- | --- |
| (011) | 156 | 125.3 | no | 4 Ta–O, 2 Se–O | 2.05 | 1.328 | 0.509 | 0.507 |
| (011) | 78 | 62.7 | no | 2 Ta–O, 1 Se–O | 2.05 | 1.328 | 0.509 | 0.507 |
| (011) | 78 | 62.7 | no | 2 Ta–O, 1 Se–O | 1.22 | 1.520 | 0.521 | 0.517 |
| (111) | 78 | 68.5 | no | 5 Ta–O | 2.58 | 1.747 | 0.527 | 0.523 |
| (011) | 78 | 62.7 | no | 3 Ta–O | 1.25 | 1.300 | 0.576 | 0.575 |
| (001) | 52 | 45.2 | no | 4 Ta–O | 1.56 | 1.695 | 0.576 | 0.576 |
| (100) | 78 | 56.4 | no | 3 Ta–O | 1.76 | 1.327 | 0.581 | 0.581 |
| (010) | 156 | 116.6 | no | 5 Se–O, 3 Ta–O | 1.94 | 1.776 | 0.585 | 0.583 |
| (101) | 78 | 76.2 | no | 5 Ta–O, 1 Se–O | 2.34 | 2.008 | 0.675 | 0.600 |
| (011) | 78 | 62.7 | no | 3 Ta–O | 1.49 | 1.313 | 0.629 | 0.629 |
| (110) | 78 | 59.8 | no | 4 Ta–O | 1.78 | 1.570 | 0.631 | 0.631 |
| (010) | 78 | 58.3 | no | 2 Se–O, 2 Ta–O | 2.23 | 1.719 | 0.631 | 0.629 |
| (010) | 156 | 116.6 | no | 4 Se–O, 4 Ta–O | 2.22 | 1.719 | 0.631 | 0.629 |
| (1 1 −1) | 78 | 80.9 | no | 6 Ta–O | 1.32 | 1.608 | 0.644 | 0.644 |
| (010) | 156 | 116.6 | no | 5 Se–O, 3 Ta–O | 2.11 | 1.804 | 0.645 | 0.641 |
| (012) | 78 | 92.4 | no | 7 Ta–O | 2.34 | 2.083 | 0.658 | 0.658 |
| (001) | 52 | 45.2 | no | 3 Ta–O, 1 Se–O | 1.65 | 1.974 | 0.665 | 0.665 |
| (100) | 156 | 112.8 | no | 2 Ta–O, 4 Se–O | 2.05 | 1.499 | 0.671 | 0.653 |
| (100) | 78 | 56.4 | no | 2 Se–O, 1 Ta–O | 1.33 | 1.487 | 0.680 (cut to 40 steps, as more were rejected) | rejected |
| (111) | 78 | 68.5 | no | 6 Ta–O | 2.95 | 1.658 | 0.681 | rejected |
| (101) | 156 | 152.4 | no | 3 Se–O, 9 Ta–O | 2.30 | 2.075 | 0.687 | 0.684 |
| (101) | 156 | 152.4 | no | 10 Ta–O, 2 Se–O | 2.42 | 2.078 | 0.775 | 0.693 |
| (101) | 78 | 76.2 | no | 5 Ta–O, 1 Se–O | 2.42 | 2.078 | 0.775 | 0.693 |
| (111) | 78 | 68.5 | no | 3 Ta–O, 2 Se–O | 1.33 | 1.685 | 0.702 | 0.680 |
| (100) | 78 | 56.4 | no | 1 Ta–O, 2 Se–O | 2.00 | 1.517 | 0.735 | 0.734 |
| (1 1 −1) | 78 | 80.9 | no | 3 Se–O, 3 Ta–O | 2.78 | 1.973 | 0.763 | 0.754 |
| (101) | 78 | 76.2 | no | 6 Ta–O | 2.48 | 2.059 | 0.802 | 0.766 |
| (100) | 78 | 56.4 | no | 1 Ta–O, 2 Se–O | 2.05 | 1.517 | 0.774 | 0.772 |
| (012) | 156 | 184.8 | no | 14 Ta–O | 2.26 | 2.094 | 0.775 | 0.760 |
| (111) | 156 | 137.0 | no | 4 Ta–O, 6 Se–O | 1.39 | 1.924 | 0.807 | 0.806 |
| (111) | 78 | 68.5 | no | 2 Ta–O, 3 Se–O | 1.49 | 1.902 | 0.842 | 0.840 |
| (110) | 78 | 59.8 | no | 4 Ta–O | 1.70 | 1.947 | 0.852 | 0.849 |
| (001) | 52 | 45.2 | no | 3 Ta–O | 1.59 | 1.802 | 0.888 | 0.888 |
| (001) | 104 | 90.4 | no | 2 Ta–O, 4 Se–O | 2.81 | 1.772 | 0.902 | 0.901 |
| (0 1 −1) | 156 | 166.8 | no | 5 Se–O, 7 Ta–O | 2.69 | 1.987 | 0.983 | 0.909 |
| (012) | 78 | 92.4 | no | 6 Ta–O | 1.37 | 1.732 | 0.922 | 0.922 |
| (0 1 −1) | 78 | 83.4 | no | 2 Se–O, 4 Ta–O | 2.55 | 1.907 | 0.929 | rejected |
| (1 0 −1) | 78 | 68.1 | no | 4 Ta–O, 1 Se–O | 1.75 | 1.774 | 0.930 | 0.930 |
| (1 0 −1) | 156 | 136.2 | no | 8 Ta–O, 2 Se–O | 1.75 | 1.774 | 0.930 | 0.930 |
| (1 1 −1) | 156 | 161.9 | no | 5 Se–O, 7 Ta–O | 2.78 | 1.955 | 0.933 | 0.932 |
| (010) | 78 | 58.3 | no | 4 Ta–O | 1.50 | 1.873 | 0.941 | 0.926 |
| (1 1 −1) | 78 | 80.9 | no | 3 Se–O, 3 Ta–O | 2.05 | 1.869 | 0.942 | 0.942 |
| (1 0 −1) | 156 | 136.2 | no | 8 Ta–O, 2 Se–O | 1.98 | 1.876 | 0.953 | 0.951 |
| (001) | 52 | 45.2 | no | 1 Ta–O, 2 Se–O | 1.26 | 1.579 | 0.960 | 0.960 |
| (012) | 78 | 92.4 | no | 4 Ta–O, 2 Se–O | 1.89 | 1.673 | 0.975 | 0.974 |
| (0 1 −1) | 156 | 166.8 | no | 8 Ta–O, 4 Se–O | 1.97 | 1.942 | 0.992 | 0.983 |
| (110) | 78 | 59.8 | no | 3 Ta–O, 1 Se–O | 1.06 | 1.706 | 0.995 | 0.978 |
| (012) | 78 | 92.4 | no | 6 Ta–O | 2.25 | 2.145 | 0.998 (cut to 40 steps, as more were rejected) | rejected |
| (1 0 −1) | 156 | 136.2 | no | 8 Ta–O, 2 Se–O | 2.42 | 1.913 | 1.006 | 1.000 |
| (110) | 78 | 59.8 | no | 1 Se–O, 4 Ta–O | 1.43 | 2.222 | 1.020 | 1.015 |
| (110) | 78 | 59.8 | no | 1 Se–O, 3 Ta–O | 1.70 | 2.210 | 1.022 | 1.013 |
| (0 1 −1) | 78 | 83.4 | no | 6 Ta–O | 2.26 | 2.438 | 1.044 (cut to 40 steps, as more were rejected) | rejected |
| (1 0 −1) | 78 | 68.1 | no | 5 Ta–O | 1.24 | 1.835 | 1.069 | 1.068 |
| (0 1 −1) | 78 | 83.4 | no | 4 Ta–O, 2 Se–O | 1.27 | 1.996 | 1.104 | 1.104 |
| (1 1 −1) | 78 | 80.9 | no | 4 Ta–O, 2 Se–O | 1.57 | 1.927 | 1.137 | 1.137 |
| (012) | 78 | 92.4 | no | 6 Ta–O, 1 Se–O | 1.69 | 2.072 | 1.177 | 1.177 |
| (111) | 78 | 68.5 | no | 5 Ta–O | 2.20 | 2.515 | 1.354 | 1.295 |
| (110) | 78 | 59.8 | no | 4 Ta–O, 1 O–O | 2.32 | 2.206 | 1.314 | 1.290 |
| (1 1 −1) | 78 | 80.9 | no | 6 Ta–O | 2.14 | 2.315 | 1.409 | 1.407 |
| (1 0 −1) | 78 | 68.1 | no | 5 Ta–O | 1.41 | 2.517 | 1.419 | 1.416 |

A face's best cut is its lowest, though a tie within 5% goes to one with like sides, and then to the one with fewest atoms.

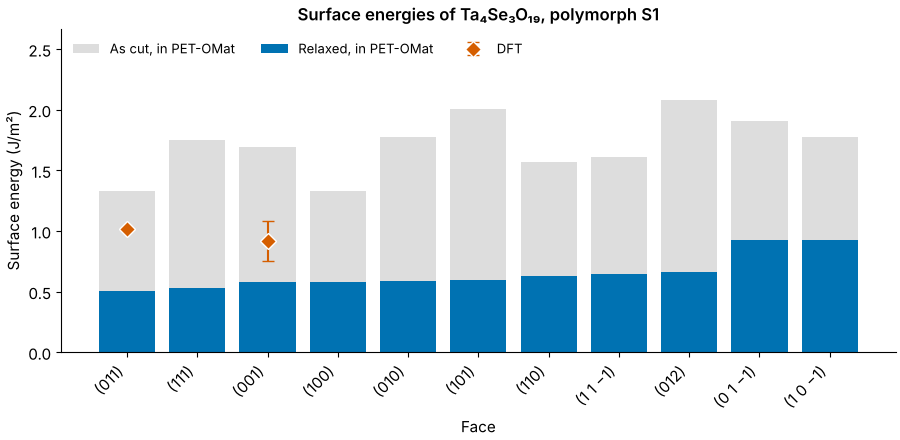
The energy of each face's best cut, before and after relaxing in PET-OMat, and in DFT for the faces that were run there, with their numerical errors where those are larger than the markers.

### The equilibrium shape

By Wulff's construction, the shape of least surface energy for its volume has each face at a distance from the centre in proportion to its γ. A face whose plane lies outside the others' doesn't appear. Where a slab's sides differ, both get their mean energy.

| Face | γ (J/m²) | Share of the area |
| --- | --- | --- |
| (011) | 0.509 | 19% |
| (111) | 0.527 | 14% |
| (001) | 0.576 | 15% |
| (100) | 0.581 | 16% |
| (010) | 0.585 | 12% |
| (101) | 0.600 | 7% |
| (110) | 0.631 | 7% |
| (1 1 −1) | 0.644 | 10% |
| (012) | 0.658 | none |
| (0 1 −1) | 0.929 | none |
| (1 0 −1) | 0.930 | none |

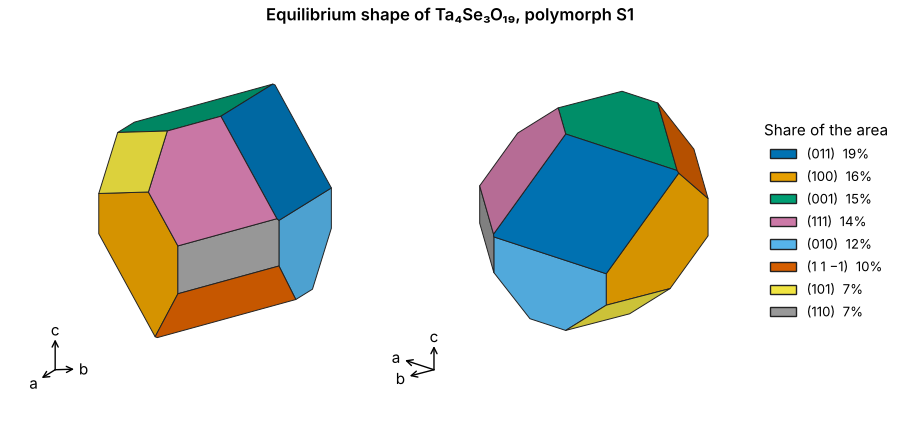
The equilibrium shape by Wulff's construction from PET-OMat's surface energies, seen from two directions. Faces that symmetry makes equal share a colour with their opposites, and the arrows are the cell's edges.

The mean over the area is Σ share × γ = 0.570 J/m², and the faces' spread about it is 8% of that. With the distances in units of γ, the shape has an area of 5.374 and a volume of 1.021, so its shape factor A/V^(2/3) is 5.30, against (36π)^(1/3) = 4.84 for a sphere. The crystal has 13.69 Å³ an atom, so a particle whose volume is that of a cube of side L has a surface energy per atom of 35.58 meV/Å² × 5.30 × 13.69 Å³/L, which is 52 meV for 5 nm, 13 meV for 20 nm and 3 meV for 100 nm.

### Slabs in DFT

The faces (001) and (011) are calculated in r²SCAN+rVV10, in VASP with a 600 eV cutoff. Each run starts from PET-OMat's slab. After each DFT point, the next geometry is the least of PET-OMat's energy with its slope corrected to DFT's forces, within 0.2 Å.

#### The (001) face

The slab has 52 atoms in 2 repeats of the crystal, and as cut is 15.5 Å thick between its outermost atoms, with 14.9 Å of vacuum. Its surface cell is 7.092 by 7.117 Å at 63.6°, with an area of 45.20 Å², and its k-mesh is 3×3×1. The cut breaks 4 Ta–O bonds in each surface cell. For speed the projectors are applied in real space, here and in the crystal's run. Its two sides differ, so a dipole correction is applied, and the energy is the mean of the two. The 19 atoms nearest the middle are held.

The crystal itself is calculated first, in a cell with the same surface vectors and a 3×3×3 mesh, so that errors of the mesh cancel. VASP printed:

```
  FREE ENERGIE OF THE ION-ELECTRON SYSTEM (eV)
  ---------------------------------------------------
  free  energy   TOTEN  =      -405.59337261 eV

  energy  without entropy=     -405.59337261  energy(sigma->0) =     -405.59337261

 POSITION                                       TOTAL-FORCE (eV/Angst)
 -----------------------------------------------------------------------------------
      2.30784      3.29038      5.48402        -0.001503      0.010184     -0.005307
      6.90665      3.59090      4.81189         0.036808      0.007602      0.010079
      4.30474      2.26129      3.95113        -0.001320      0.000072     -0.005393
      3.50079      1.45095      1.43876         0.011245     -0.000365     -0.002669
      5.37651      7.00259      5.00984         0.031614      0.025082      0.017996
      2.23677      3.45025      0.50663         0.007433      0.010689     -0.000249
      1.65904      2.58554      2.93802        -0.004561     -0.011055      0.003328
      5.96049      2.61193      1.76180         0.003499     -0.002924      0.007304
      8.91496      6.21552      1.08187         0.001551      0.003816      0.001030
      9.84413      7.30022      3.66617        -0.009746      0.000302      0.012154
      4.58287      2.60899      6.64565        -0.003420     -0.005108      0.000020
      3.61966      4.84227      2.52672         0.005607      0.004526      0.001196
      6.13831      4.92834      7.06469        -0.003486      0.003459     -0.003251
      4.45788      4.72294      5.01549         0.003777      0.001484     -0.001128
      6.79414      4.69913      0.52682         0.012127      0.000558      0.004446
      4.58692      5.54301      2.34178        -0.001370     -0.005747     -0.000884
      7.32650      5.91495      3.41455        -0.001824      0.006456      0.001165
      3.20763      7.79650      6.45352        -0.000193      0.005646      0.000607
      8.00314      6.31002      5.98678         0.005701     -0.002219      0.008832
      5.50293      3.59294      0.44534        -0.029367      0.009561     -0.015337
      1.89177      1.99339      1.38518        -0.011558     -0.012434      0.002144
      3.93694      3.18249      5.23703         0.010585     -0.032155     -0.024599
      6.53164      5.46382      5.11680        -0.038736     -0.000688     -0.012809
      0.78360      1.93065      4.73759        -0.027665     -0.021315     -0.002649
      8.72745      7.34838      7.42772         0.000906      0.005234      0.002851
      5.13236      0.87902      2.49744         0.003896     -0.000660      0.001124
 -----------------------------------------------------------------------------------
    total drift:                               -0.031768     -0.031293     -0.048223
```

Its 26 atoms have −405.5934 eV, or −15.59975 eV each, and its largest force is 0.044 eV/Å. Those leftover forces are taken off the slab's, and the work that they do is added back to its energy, so that only the face moves the atoms.

The slab's point 1:

```
       N       E                     dE             d eps       ncg     rms          rms(c)
DAV:   1    -0.808251966891E+03   -0.80825E+03   -0.19697E+01  6864   0.163E+01    0.120E+02
DAV:   2    -0.806266359378E+03    0.19856E+01   -0.28329E+00  7296   0.904E+00    0.831E+01
DAV:   3    -0.806252863903E+03    0.13495E-01   -0.74615E+00  7120   0.934E+00    0.260E+01
DAV:   4    -0.806089548689E+03    0.16332E+00   -0.55468E-01  7240   0.339E+00    0.175E+01
DAV:   5    -0.805760041747E+03    0.32951E+00   -0.67645E-01  7400   0.339E+00    0.411E+00
DAV:   6    -0.805726889282E+03    0.33152E-01   -0.14074E-01  7360   0.143E+00    0.607E-01
DAV:   7    -0.805725043283E+03    0.18460E-02   -0.13997E-02  7728   0.574E-01    0.876E-01
DAV:   8    -0.805725291683E+03   -0.24840E-03   -0.17449E-03  7280   0.144E-01    0.246E-01
DAV:   9    -0.805725470165E+03   -0.17848E-03   -0.37606E-04  7328   0.987E-02    0.201E-01
DAV:  10    -0.805725694981E+03   -0.22482E-03   -0.19668E-04  6824   0.665E-02    0.671E-02
DAV:  11    -0.805725830015E+03   -0.13503E-03   -0.75748E-05  5456   0.505E-02    0.493E-02
DAV:  12    -0.805725896301E+03   -0.66286E-04   -0.70834E-05  5328   0.314E-02    0.270E-02
DAV:  13    -0.805725948720E+03   -0.52419E-04   -0.14685E-05  4072   0.221E-02    0.128E-02
DAV:  14    -0.805726060108E+03   -0.11139E-03   -0.42535E-05  4760   0.361E-02    0.987E-03
DAV:  15    -0.805726136092E+03   -0.75984E-04   -0.50668E-05  5152   0.251E-02    0.839E-03
DAV:  16    -0.805726164042E+03   -0.27950E-04   -0.13711E-05  3904   0.173E-02    0.611E-03
DAV:  17    -0.805726183613E+03   -0.19571E-04   -0.28308E-05  4440   0.292E-02    0.486E-03
DAV:  18    -0.805726191785E+03   -0.81719E-05   -0.24168E-05  4480   0.181E-02
   1 F= -.80572619E+03 E0= -.80572619E+03  d E =-.510820E-12  mag=     4.0000

  FREE ENERGIE OF THE ION-ELECTRON SYSTEM (eV)
  ---------------------------------------------------
  free  energy   TOTEN  =      -805.72619178 eV

  energy  without entropy=     -805.72619178  energy(sigma->0) =     -805.72619178

 dipolmoment           0.000000      0.000000      0.063105 electrons x Angstroem

 POSITION                                       TOTAL-FORCE (eV/Angst)
 -----------------------------------------------------------------------------------
      7.56106      1.13332      6.84849         0.363549      0.426439      1.108518
      5.06485      1.71173      7.62281        -0.719886      0.799829      0.562417
      7.28494      3.64693      8.37233        -0.151218      0.215573      0.316467
      2.40334      0.42402      8.74739         0.151565     -0.119930      0.143026
      4.68284      4.39413      8.47351         0.156873     -0.465038     -0.069964
      2.59825      3.01832      8.22660         0.771221     -0.234081      0.053240
      8.05313      6.07132      9.83201        -0.097584      0.001492      0.011291
      7.04555      1.33899     10.05107        -0.085801     -0.059555      0.070817
      4.40121      2.41814     10.19934         0.105611     -0.213481     -0.205717
      5.96084      4.75267     10.89327         0.101981      0.063584     -0.209257
      9.45324      5.84549     12.19418         0.044143      0.039340     -0.054422
      3.72254      0.64675     12.08433        -0.048560     -0.050858     -0.040578
      5.90599      2.20466     12.73876        -0.229043     -0.394831     -0.983232
      3.65941      3.81355     13.09566         0.018280      0.065795     -0.186429
      6.11911      4.97453     13.41870         0.105542      0.296769     -0.019957
      1.57795      1.53215     13.99868         0.053038      0.019041     -0.030494
      0.61069      0.83141     14.18362        -0.063886     -0.012595      0.047590
      8.91000      4.94814     14.59492        -0.016575     -0.102571     -0.190320
      4.31753      1.90410     15.07145        -0.012501      0.038605     -0.128397
      6.83516      3.28936     15.32307        -0.203121     -0.066708     -0.206486
      4.46337      4.62389     15.60802         0.100739     -0.138105     -0.545178
      7.06528      5.95350     16.46879        -0.059628      0.055007      0.098438
      2.36754      2.99173     16.66674         0.050102      0.019095     -0.327283
      1.44891      0.71208     16.67239         0.110152     -0.020769     -0.029509
      9.55880      5.65298     17.14092        -0.037136      0.034062     -0.221581
      4.99417      2.29916     17.64368        -0.383025     -0.367932     -0.024789
      7.37272      3.78626     18.12920         0.128960      0.054725     -0.285468
      4.74198      4.89371     18.27766        -0.110418      0.159386     -0.188363
      3.00682      1.01994     18.77379         0.132191     -0.072424     -0.186011
      6.76325      1.66485     19.87242        -0.138504      0.144482      0.009248
      4.31185      2.68806     20.37280        -0.252610      0.001932     -0.282755
      5.97106      4.55029     20.51305         0.050777     -0.295538     -0.399255
      3.07650      5.46748     20.66315        -0.072125      0.548174      0.150198
      2.92187      0.82281     21.41931         0.057435      0.163911     -0.274395
      8.38958      3.66911     22.01939         0.010049     -0.018011      1.600498
      8.45011      3.58744     23.24397        -0.067714      0.111277     -1.388792
      7.45506      0.89989     22.32694        -0.391329     -0.316334     -0.672699
      4.99585      4.85647     23.18700         0.023184      0.516451     -0.980083
      4.24248      2.77829      8.53042        -0.009458      0.108097     -0.097659
      5.60694      5.94488     12.13727         0.028075      0.002251      0.109415
      9.14272      4.35599     13.04207        -0.003955      0.490931      0.031219
      4.09557      5.54509     16.89392         0.026027     -0.604240      0.834667
      2.78124      1.99869     20.13100        -0.105869     -0.072777      0.362011
      6.23898      0.59863     21.18526         0.760377     -0.347753      0.050354
      0.97606      1.78385      8.37278        -0.193561     -0.233406     -0.912487
      6.53140      5.20658      9.11738        -0.146641     -0.114683     -0.062730
      5.55644      0.98684     11.12536         0.030074     -0.029856      0.191071
      5.29099      3.24162     14.15434        -0.194816     -0.413477      0.679650
      8.03455      4.29325     16.39449         0.559273      0.035975      0.292631
      3.52267      1.45296     16.77370        -0.087101      0.396498      0.909988
      5.84119      3.26356     19.08422         0.030939      0.116969      0.704595
      4.87331      5.64383     21.64311        -0.088093     -0.160737      0.866941
 -----------------------------------------------------------------------------------
    total drift:                                0.005762      0.008722      0.010744
```

The slab's point 2:

```
       N       E                     dE             d eps       ncg     rms          rms(c)
DAV:   1    -0.764877486026E+03   -0.76488E+03   -0.67801E+03  6704   0.317E+02    0.250E+01
DAV:   2    -0.805658928652E+03   -0.40781E+02   -0.35193E+02  7080   0.619E+01    0.168E+01
DAV:   3    -0.805430939896E+03    0.22799E+00   -0.12059E+01  7148   0.142E+01    0.106E+01
DAV:   4    -0.805923391866E+03   -0.49245E+00   -0.13078E+00  7504   0.408E+00    0.807E+00
DAV:   5    -0.806008512369E+03   -0.85121E-01   -0.56035E-01  7264   0.281E+00    0.529E+00
DAV:   6    -0.805931261158E+03    0.77251E-01   -0.10343E+00  7160   0.395E+00    0.246E+00
DAV:   7    -0.805995010977E+03   -0.63750E-01   -0.25934E-01  7344   0.203E+00    0.117E+00
DAV:   8    -0.806007987548E+03   -0.12977E-01   -0.40059E-02  7464   0.678E-01    0.829E-01
DAV:   9    -0.806010289855E+03   -0.23023E-02   -0.49295E-03  7648   0.376E-01    0.472E-01
DAV:  10    -0.806011136859E+03   -0.84700E-03   -0.32945E-03  7456   0.316E-01    0.213E-01
DAV:  11    -0.806011604917E+03   -0.46806E-03   -0.21739E-03  7344   0.244E-01    0.904E-02
DAV:  12    -0.806011902128E+03   -0.29721E-03   -0.91550E-04  6880   0.116E-01    0.770E-02
DAV:  13    -0.806011972295E+03   -0.70167E-04   -0.36906E-05  4592   0.300E-02    0.723E-02
DAV:  14    -0.806012433014E+03   -0.46072E-03   -0.13568E-04  6296   0.779E-02    0.249E-02
DAV:  15    -0.806012632905E+03   -0.19989E-03   -0.11848E-04  6360   0.495E-02    0.189E-02
DAV:  16    -0.806012706720E+03   -0.73815E-04   -0.37297E-05  4312   0.256E-02    0.145E-02
DAV:  17    -0.806012796290E+03   -0.89570E-04   -0.14112E-05  4232   0.264E-02    0.968E-03
DAV:  18    -0.806012918172E+03   -0.12188E-03   -0.31135E-05  4784   0.307E-02    0.686E-03
DAV:  19    -0.806012980642E+03   -0.62471E-04   -0.35141E-05  4784   0.235E-02    0.495E-03
DAV:  20    -0.806012993696E+03   -0.13054E-04   -0.10804E-05  3608   0.160E-02
   1 F= -.80601299E+03 E0= -.80601299E+03  d E =-.110245E-36  mag=     3.9998

  FREE ENERGIE OF THE ION-ELECTRON SYSTEM (eV)
  ---------------------------------------------------
  free  energy   TOTEN  =      -806.01299370 eV

  energy  without entropy=     -806.01299370  energy(sigma->0) =     -806.01299370

 dipolmoment           0.000000      0.000000     -0.053026 electrons x Angstroem
```

The slab's point 3:

```
       N       E                     dE             d eps       ncg     rms          rms(c)
DAV:   1    -0.806002351695E+03   -0.80600E+03   -0.77251E-06  3408   0.231E-02    0.809E-02
DAV:   2    -0.806002390480E+03   -0.38785E-04   -0.11612E-05  3696   0.238E-02    0.642E-02
DAV:   3    -0.806002503347E+03   -0.11287E-03   -0.10576E-04  5816   0.833E-02    0.152E-02
DAV:   4    -0.806002539688E+03   -0.36341E-04   -0.91707E-05  6032   0.325E-02    0.193E-02
DAV:   5    -0.806002596016E+03   -0.56328E-04   -0.86366E-06  4112   0.366E-02    0.971E-03
DAV:   6    -0.806002689464E+03   -0.93448E-04   -0.34672E-05  4976   0.367E-02    0.816E-03
DAV:   7    -0.806002749080E+03   -0.59616E-04   -0.38386E-05  4768   0.250E-02    0.793E-03
DAV:   8    -0.806002787808E+03   -0.38729E-04   -0.13301E-05  3688   0.166E-02    0.516E-03
DAV:   9    -0.806002852075E+03   -0.64267E-04   -0.14194E-05  4120   0.252E-02    0.575E-03
DAV:  10    -0.806002898204E+03   -0.46128E-04   -0.17703E-05  4272   0.154E-02    0.410E-03
DAV:  11    -0.806002916567E+03   -0.18363E-04   -0.43966E-06  3440   0.122E-02    0.393E-03
DAV:  12    -0.806002946569E+03   -0.30002E-04   -0.74678E-06  3512   0.998E-03    0.425E-03
DAV:  13    -0.806002984430E+03   -0.37861E-04   -0.59291E-06  3872   0.108E-02    0.433E-03
DAV:  14    -0.806003018664E+03   -0.34233E-04   -0.11579E-05  4128   0.105E-02    0.432E-03
DAV:  15    -0.806003031307E+03   -0.12644E-04   -0.41792E-06  3568   0.990E-03
   1 F= -.80600303E+03 E0= -.80600303E+03  d E =-.474309E-13  mag=     4.0000

  FREE ENERGIE OF THE ION-ELECTRON SYSTEM (eV)
  ---------------------------------------------------
  free  energy   TOTEN  =      -806.00303131 eV

  energy  without entropy=     -806.00303131  energy(sigma->0) =     -806.00303131

 dipolmoment           0.000000      0.000000      0.045214 electrons x Angstroem
```

The slab's point 4, which is its lowest:

```
       N       E                     dE             d eps       ncg     rms          rms(c)
DAV:   1    -0.806024488943E+03   -0.80602E+03   -0.11881E-05  3824   0.293E-02    0.137E-01
DAV:   2    -0.806024501916E+03   -0.12974E-04   -0.39491E-05  4808   0.475E-02    0.106E-01
DAV:   3    -0.806024571923E+03   -0.70007E-04   -0.53785E-04  7880   0.160E-01    0.389E-02
DAV:   4    -0.806024627499E+03   -0.55576E-04   -0.26116E-04  6560   0.492E-02    0.465E-02
DAV:   5    -0.806024753721E+03   -0.12622E-03   -0.80687E-05  5240   0.130E-01    0.160E-02
DAV:   6    -0.806024825863E+03   -0.72143E-04   -0.23958E-04  6136   0.495E-02    0.183E-02
DAV:   7    -0.806024873060E+03   -0.47197E-04   -0.69576E-05  5184   0.270E-02    0.118E-02
DAV:   8    -0.806024946012E+03   -0.72952E-04   -0.11034E-05  4072   0.218E-02    0.830E-03
DAV:   9    -0.806025025105E+03   -0.79093E-04   -0.20543E-05  4112   0.170E-02    0.524E-03
DAV:  10    -0.806025043781E+03   -0.18676E-04   -0.66725E-06  3656   0.135E-02    0.395E-03
DAV:  11    -0.806025087915E+03   -0.44134E-04   -0.68766E-06  3472   0.119E-02    0.392E-03
DAV:  12    -0.806025112360E+03   -0.24445E-04   -0.52225E-06  3944   0.110E-02    0.396E-03
DAV:  13    -0.806025151948E+03   -0.39588E-04   -0.54085E-06  3552   0.108E-02    0.285E-03
DAV:  14    -0.806025174521E+03   -0.22572E-04   -0.49363E-06  3840   0.967E-03    0.248E-03
DAV:  15    -0.806025186201E+03   -0.11680E-04   -0.28102E-06  3464   0.823E-03
   1 F= -.80602519E+03 E0= -.80602519E+03  d E =-.113619E-28  mag=     4.0000

  FREE ENERGIE OF THE ION-ELECTRON SYSTEM (eV)
  ---------------------------------------------------
  free  energy   TOTEN  =      -806.02518620 eV

  energy  without entropy=     -806.02518620  energy(sigma->0) =     -806.02518620

 dipolmoment           0.000000      0.000000     -0.064419 electrons x Angstroem

 POSITION                                       TOTAL-FORCE (eV/Angst)
 -----------------------------------------------------------------------------------
      7.50232      1.16021      7.18053         0.141250     -0.074290     -0.085165
      4.86485      1.77171      7.45336         0.067054      0.077414      0.067928
      7.36034      3.58859      8.63783        -0.016611      0.052355      0.035853
      2.57649      0.46230      8.80454        -0.010638      0.012453      0.079403
      4.85567      4.41150      8.36041        -0.019095      0.026563      0.084135
      2.68030      3.13340      8.42660         0.058132     -0.083719     -0.003743
      8.16202      6.05687      9.86605         0.020298      0.042890      0.037969
      7.22699      1.26869     10.24619        -0.028528      0.011069      0.032515
      4.62639      2.41823     10.12332         0.130602     -0.030896      0.059076
      5.95232      4.80583     10.92329        -0.065014     -0.005785      0.029372
      9.48045      5.84771     12.23694         0.005731     -0.039157      0.039472
      3.73449      0.67190     12.05775        -0.001400      0.026171      0.108377
      5.90599      2.20466     12.73876        -0.128791     -0.185834     -0.569922
      3.65941      3.81355     13.09566         0.097207     -0.065779     -0.134304
      6.11911      4.97453     13.41870         0.262515      0.336084      0.203027
      1.57795      1.53215     13.99868         0.051769      0.048592      0.001082
      0.61069      0.83141     14.18362        -0.085201      0.020657      0.103983
      8.91000      4.94814     14.59492        -0.062761     -0.169164     -0.097739
      4.31753      1.90410     15.07145         0.006717      0.054969     -0.162483
      6.83516      3.28936     15.32307        -0.238055     -0.088492     -0.245112
      4.46337      4.62389     15.60802         0.080318     -0.135303     -0.476737
      7.06528      5.95350     16.46879        -0.079540      0.135556      0.161448
      2.36754      2.99173     16.66674         0.091368      0.039797     -0.356831
      1.44891      0.71208     16.67239         0.064886     -0.015992     -0.084708
      9.55880      5.65298     17.14092         0.005645      0.010010     -0.147256
      4.99417      2.29916     17.64368        -0.470118     -0.354578     -0.247788
      7.37164      3.77331     18.10698        -0.022356     -0.020157      0.038087
      4.76875      4.92765     18.26814         0.009552     -0.011135      0.022110
      2.98874      1.07299     18.76496        -0.048852      0.002287      0.042391
      6.64535      1.65028     19.82946         0.015527      0.007675      0.007941
      4.17821      2.90386     20.25647         0.024774     -0.071954      0.082901
      6.07778      4.55214     20.48095        -0.043606      0.010025      0.054926
      3.16181      5.49972     20.59327         0.078411     -0.017484      0.069546
      3.06289      0.87789     21.34696        -0.059379     -0.014076      0.059684
      8.58958      3.86911     22.42341         0.025514      0.051332     -0.062264
      8.25011      3.38744     23.47586        -0.027686      0.021385      0.143993
      0.49581      0.95815     22.14459         0.125273      0.009896      0.158854
      5.17351      5.01609     23.12098        -0.022398      0.009551     -0.034415
      4.31758      2.84308      8.49387        -0.121560      0.018926     -0.109764
      5.61135      5.99281     12.17947        -0.053622     -0.060363     -0.174482
      9.14272      4.35599     13.04207         0.064124      0.470111      0.131141
      4.09557      5.54509     16.89392        -0.015183     -0.327212      0.454393
      2.72533      2.06025     20.11292         0.057203      0.033004     -0.094983
      6.29858      0.55406     21.15274        -0.112888      0.041010     -0.155147
      1.12430      1.78645      8.60108        -0.098815      0.037183      0.002740
      6.61661      5.20645      9.19610        -0.009822     -0.048544     -0.123603
      5.61972      0.98532     11.15587         0.034478     -0.003428     -0.164093
      5.29099      3.24162     14.15434        -0.253796     -0.320507      0.663891
      8.03455      4.29325     16.39449         0.653848      0.025053     -0.050808
      3.52267      1.45296     16.77370        -0.072940      0.496941      0.723669
      5.83036      3.28011     19.07606        -0.039007      0.010194     -0.093996
      4.99654      5.71464     21.56432         0.035467      0.004696     -0.024566
 -----------------------------------------------------------------------------------
    total drift:                               -0.012787      0.018157     -0.023171

 magnetization (x)

# of ion       s       p       d       f       tot
--------------------------------------------------
    1        0.000   0.000  -0.000   0.000   0.000
    2        0.000   0.000  -0.000   0.000   0.000
    3       -0.000  -0.000  -0.000   0.000  -0.000
    4       -0.000   0.000  -0.000   0.000   0.000
    5        0.000   0.000   0.000   0.000   0.000
    6        0.000   0.000   0.000   0.000   0.000
    7        0.000   0.001   0.000   0.000   0.001
    8        0.000   0.000   0.000   0.000   0.000
    9        0.000   0.000   0.000   0.000   0.000
   10       -0.000  -0.002  -0.000   0.000  -0.002
   11        0.001   0.009   0.000   0.000   0.010
   12        0.000   0.005   0.000   0.000   0.006
   13        0.000   0.007   0.000   0.000   0.008
   14        0.000   0.001   0.000   0.000   0.001
   15        0.000  -0.000  -0.000   0.000  -0.000
   16        0.017   0.768   0.011   0.000   0.796
   17        0.019   0.882   0.008   0.000   0.909
   18       -0.000   0.001  -0.000   0.000   0.001
   19        0.000   0.005   0.000   0.000   0.005
   20       -0.000   0.002   0.000   0.000   0.002
   21        0.000   0.003   0.000   0.000   0.004
   22       -0.000   0.000  -0.000   0.000   0.000
   23        0.000   0.006   0.000   0.000   0.006
   24       -0.000   0.003   0.000   0.000   0.003
   25        0.000   0.000   0.000   0.000   0.000
   26        0.000   0.000  -0.000   0.000   0.000
   27        0.000   0.000   0.000   0.000   0.000
   28       -0.000  -0.000  -0.000   0.000  -0.000
   29        0.000   0.003   0.000   0.000   0.003
   30        0.000   0.001   0.000   0.000   0.001
   31        0.000   0.001   0.000   0.000   0.001
   32        0.000   0.001   0.000   0.000   0.001
   33        0.000   0.001   0.000   0.000   0.001
   34       -0.000  -0.000   0.000   0.000  -0.000
   35        0.018   0.791   0.011   0.000   0.820
   36        0.020   0.887   0.008   0.000   0.915
   37        0.000   0.001   0.000   0.000   0.001
   38       -0.000   0.000  -0.000   0.000   0.000
   39        0.000   0.000   0.000   0.000   0.000
   40       -0.001   0.000  -0.000   0.000  -0.001
   41        0.001   0.001   0.000   0.000   0.002
   42       -0.000  -0.000  -0.000   0.000  -0.000
   43        0.001   0.001   0.000   0.000   0.002
   44        0.000   0.000   0.000   0.000   0.000
   45        0.000   0.000   0.000   0.000   0.000
   46       -0.000  -0.000  -0.000  -0.000  -0.000
   47        0.000   0.000   0.001   0.000   0.001
   48       -0.000   0.000  -0.001   0.000  -0.001
   49        0.000  -0.000  -0.001   0.000  -0.001
   50       -0.000  -0.000  -0.000   0.000  -0.000
   51        0.000   0.000   0.000   0.000   0.000
   52       -0.000  -0.000  -0.000   0.000  -0.000
--------------------------------------------------
tot          0.077   3.379   0.038   0.000   3.495
```

The slab's point 5:

```
       N       E                     dE             d eps       ncg     rms          rms(c)
DAV:   1    -0.764279578928E+03   -0.76428E+03   -0.74719E+03  6672   0.333E+02    0.251E+01
DAV:   2    -0.806126522104E+03   -0.41847E+02   -0.36285E+02  7192   0.606E+01    0.162E+01
DAV:   3    -0.805528220876E+03    0.59830E+00   -0.12365E+01  7184   0.140E+01    0.106E+01
DAV:   4    -0.805973995316E+03   -0.44577E+00   -0.12853E+00  7560   0.404E+00    0.824E+00
DAV:   5    -0.806020050174E+03   -0.46055E-01   -0.16314E+00  7208   0.493E+00    0.381E+00
DAV:   6    -0.805958799571E+03    0.61251E-01   -0.66796E-01  7544   0.272E+00    0.296E+00
DAV:   7    -0.805991288358E+03   -0.32489E-01   -0.14912E-01  7288   0.197E+00    0.174E+00
DAV:   8    -0.806006514075E+03   -0.15226E-01   -0.70054E-02  7312   0.104E+00    0.849E-01
DAV:   9    -0.806008644639E+03   -0.21306E-02   -0.13397E-02  7816   0.589E-01    0.441E-01
DAV:  10    -0.806007541353E+03    0.11033E-02   -0.48987E-03  7360   0.365E-01    0.261E-01
DAV:  11    -0.806006080025E+03    0.14613E-02   -0.23977E-03  7352   0.310E-01    0.141E-01
DAV:  12    -0.806004886021E+03    0.11940E-02   -0.14256E-03  7120   0.240E-01    0.936E-02
DAV:  13    -0.806004439369E+03    0.44665E-03   -0.11922E-03  7000   0.177E-01    0.804E-02
DAV:  14    -0.806004235771E+03    0.20360E-03   -0.39683E-04  6944   0.113E-01    0.784E-02
DAV:  15    -0.806004098740E+03    0.13703E-03   -0.13302E-04  5856   0.150E-01    0.383E-02
DAV:  16    -0.806004079695E+03    0.19046E-04   -0.49379E-04  6912   0.126E-01    0.227E-02
DAV:  17    -0.806004149445E+03   -0.69751E-04   -0.35236E-04  6768   0.637E-02    0.342E-02
DAV:  18    -0.806004175439E+03   -0.25993E-04   -0.15660E-05  4232   0.423E-02    0.186E-02
DAV:  19    -0.806004273446E+03   -0.98007E-04   -0.63401E-05  5200   0.320E-02    0.101E-02
DAV:  20    -0.806004353322E+03   -0.79876E-04   -0.42887E-05  4648   0.210E-02    0.678E-03
DAV:  21    -0.806004400530E+03   -0.47208E-04   -0.17757E-05  4376   0.163E-02    0.554E-03
DAV:  22    -0.806004446269E+03   -0.45739E-04   -0.21081E-05  4328   0.158E-02    0.514E-03
DAV:  23    -0.806004469514E+03   -0.23245E-04   -0.12189E-05  4208   0.140E-02    0.394E-03
DAV:  24    -0.806004483422E+03   -0.13909E-04   -0.12869E-05  4192   0.150E-02
   1 F= -.80600448E+03 E0= -.80600448E+03  d E =-.108790E-38  mag=     3.9999

  FREE ENERGIE OF THE ION-ELECTRON SYSTEM (eV)
  ---------------------------------------------------
  free  energy   TOTEN  =      -806.00448342 eV

  energy  without entropy=     -806.00448342  energy(sigma->0) =     -806.00448342

 dipolmoment           0.000000      0.000000      0.037077 electrons x Angstroem
```

The slab's point 6:

```
       N       E                     dE             d eps       ncg     rms          rms(c)
DAV:   1    -0.806015868432E+03   -0.80602E+03   -0.10190E-05  3624   0.243E-02    0.106E-01
DAV:   2    -0.806015899226E+03   -0.30795E-04   -0.33294E-05  4600   0.480E-02    0.825E-02
DAV:   3    -0.806016047008E+03   -0.14778E-03   -0.50647E-04  7864   0.156E-01    0.406E-02
DAV:   4    -0.806016073059E+03   -0.26051E-04   -0.22147E-04  6288   0.443E-02    0.357E-02
DAV:   5    -0.806016191294E+03   -0.11824E-03   -0.37222E-05  4816   0.894E-02    0.186E-02
DAV:   6    -0.806016288567E+03   -0.97273E-04   -0.17082E-04  6728   0.605E-02    0.182E-02
DAV:   7    -0.806016340718E+03   -0.52151E-04   -0.65763E-05  5552   0.300E-02    0.109E-02
DAV:   8    -0.806016381331E+03   -0.40613E-04   -0.12796E-05  3968   0.234E-02    0.717E-03
DAV:   9    -0.806016417136E+03   -0.35805E-04   -0.19849E-05  4400   0.177E-02    0.482E-03
DAV:  10    -0.806016428210E+03   -0.11074E-04   -0.74374E-06  3456   0.144E-02
   1 F= -.80601643E+03 E0= -.80601643E+03  d E =-.851658E-18  mag=     3.9999

  FREE ENERGIE OF THE ION-ELECTRON SYSTEM (eV)
  ---------------------------------------------------
  free  energy   TOTEN  =      -806.01642821 eV

  energy  without entropy=     -806.01642821  energy(sigma->0) =     -806.01642821

 dipolmoment           0.000000      0.000000     -0.060149 electrons x Angstroem
```

The slab's point 7:

```
       N       E                     dE             d eps       ncg     rms          rms(c)
DAV:   1    -0.760334277057E+03   -0.76033E+03   -0.84614E+03  6752   0.360E+02    0.272E+01
DAV:   2    -0.806105439342E+03   -0.45771E+02   -0.41162E+02  7256   0.679E+01    0.161E+01
DAV:   3    -0.805652171990E+03    0.45327E+00   -0.13852E+01  7168   0.152E+01    0.110E+01
DAV:   4    -0.806053504556E+03   -0.40133E+00   -0.14400E+00  7608   0.428E+00    0.851E+00
DAV:   5    -0.805977730863E+03    0.75774E-01   -0.20894E+00  7080   0.581E+00    0.373E+00
DAV:   6    -0.805931209435E+03    0.46521E-01   -0.68560E-01  7600   0.279E+00    0.313E+00
DAV:   7    -0.805966953627E+03   -0.35744E-01   -0.10694E-01  7336   0.169E+00    0.213E+00
DAV:   8    -0.805989709455E+03   -0.22756E-01   -0.12777E-01  7144   0.155E+00    0.731E-01
DAV:   9    -0.805991494378E+03   -0.17849E-02   -0.22849E-02  7648   0.630E-01    0.459E-01
DAV:  10    -0.805989935899E+03    0.15585E-02   -0.39911E-03  7432   0.331E-01    0.350E-01
DAV:  11    -0.805988756328E+03    0.11796E-02   -0.21950E-03  7512   0.325E-01    0.191E-01
DAV:  12    -0.805986956699E+03    0.17996E-02   -0.18232E-03  7816   0.348E-01    0.829E-02
DAV:  13    -0.805986361563E+03    0.59514E-03   -0.20438E-03  7128   0.230E-01    0.693E-02
DAV:  14    -0.805986282185E+03    0.79378E-04   -0.87070E-04  6960   0.126E-01    0.912E-02
DAV:  15    -0.805986136443E+03    0.14574E-03   -0.96532E-05  5704   0.115E-01    0.603E-02
DAV:  16    -0.805986192285E+03   -0.55842E-04   -0.31036E-04  7056   0.126E-01    0.241E-02
DAV:  17    -0.805986333103E+03   -0.14082E-03   -0.35438E-04  6696   0.674E-02    0.333E-02
DAV:  18    -0.805986366204E+03   -0.33101E-04   -0.32589E-05  4328   0.255E-02    0.336E-02
DAV:  19    -0.805986450294E+03   -0.84090E-04   -0.20718E-05  4232   0.267E-02    0.222E-02
DAV:  20    -0.805986573167E+03   -0.12287E-03   -0.50393E-05  5016   0.281E-02    0.124E-02
DAV:  21    -0.805986619363E+03   -0.46196E-04   -0.28050E-05  4776   0.201E-02    0.112E-02
DAV:  22    -0.805986646914E+03   -0.27551E-04   -0.10172E-05  3648   0.148E-02    0.727E-03
DAV:  23    -0.805986723024E+03   -0.76110E-04   -0.20658E-05  4272   0.170E-02    0.427E-03
DAV:  24    -0.805986775891E+03   -0.52867E-04   -0.15188E-05  4368   0.144E-02    0.449E-03
DAV:  25    -0.805986792700E+03   -0.16809E-04   -0.12267E-05  4160   0.136E-02    0.538E-03
DAV:  26    -0.805986814416E+03   -0.21716E-04   -0.90014E-06  3760   0.119E-02    0.541E-03
DAV:  27    -0.805986824062E+03   -0.96463E-05   -0.59000E-06  3592   0.117E-02
   1 F= -.80598682E+03 E0= -.80598682E+03  d E =-.542880E-39  mag=     3.9999

  FREE ENERGIE OF THE ION-ELECTRON SYSTEM (eV)
  ---------------------------------------------------
  free  energy   TOTEN  =      -805.98682406 eV

  energy  without entropy=     -805.98682406  energy(sigma->0) =     -805.98682406

 dipolmoment           0.000000      0.000000      0.049431 electrons x Angstroem
```

The slab's point 8:

```
       N       E                     dE             d eps       ncg     rms          rms(c)
DAV:   1    -0.806013277580E+03   -0.80601E+03   -0.14501E-03  7928   0.329E-01    0.157E-01
DAV:   2    -0.806013333986E+03   -0.56407E-04   -0.68699E-04  6656   0.752E-02    0.679E-02
DAV:   3    -0.806013397262E+03   -0.63276E-04   -0.55882E-05  5312   0.386E-02    0.416E-02
DAV:   4    -0.806013470235E+03   -0.72973E-04   -0.58507E-05  5008   0.278E-02    0.243E-02
DAV:   5    -0.806013524967E+03   -0.54732E-04   -0.14096E-05  4064   0.294E-02    0.120E-02
DAV:   6    -0.806013588556E+03   -0.63589E-04   -0.20800E-05  4264   0.215E-02    0.552E-03
DAV:   7    -0.806013630979E+03   -0.42423E-04   -0.11687E-05  3872   0.157E-02    0.549E-03
DAV:   8    -0.806013655927E+03   -0.24949E-04   -0.79675E-06  3672   0.171E-02    0.508E-03
DAV:   9    -0.806013687406E+03   -0.31478E-04   -0.11686E-05  3912   0.138E-02    0.472E-03
DAV:  10    -0.806013718322E+03   -0.30916E-04   -0.81071E-06  3824   0.140E-02    0.245E-03
DAV:  11    -0.806013735486E+03   -0.17164E-04   -0.70677E-06  3616   0.109E-02    0.233E-03
DAV:  12    -0.806013745426E+03   -0.99402E-05   -0.39424E-06  3320   0.110E-02
   1 F= -.80601375E+03 E0= -.80601375E+03  d E =-.182703E-14  mag=     4.0000

  FREE ENERGIE OF THE ION-ELECTRON SYSTEM (eV)
  ---------------------------------------------------
  free  energy   TOTEN  =      -806.01374543 eV

  energy  without entropy=     -806.01374543  energy(sigma->0) =     -806.01374543

 dipolmoment           0.000000      0.000000     -0.062772 electrons x Angstroem
```

For each point the relaxation's driver returned the following. Its force is the largest on a free atom, after the crystal's are taken off.

| Point | Energy (eV) | Work added back (eV) | Largest force (eV/Å) | Surface energy (J/m²) | Expected further fall (J/m²) | Electronic cycles |
| --- | --- | --- | --- | --- | --- | --- |
| 1 | −805.7262 | 0.0122 | 1.602 | 0.9699 | 0.0979 | 18 |
| 2 | −806.0130 | 0.0158 | 0.216 | 0.9197 | 0.0568 | 20 |
| 3 | −806.0030 | 0.0139 | 0.183 | 0.9211 | 0.0701 | 15 |
| 4 | −806.0252 | 0.0131 | 0.202 | 0.9171 | 0.0648 | 15 |
| 5 | −806.0045 | 0.0150 | 0.195 | 0.9211 | 0.0757 | 24 |
| 6 | −806.0164 | 0.0126 | 0.217 | 0.9185 | 0.0738 | 10 |
| 7 | −805.9868 | 0.0150 | 0.215 | 0.9242 | 0.0821 | 27 |
| 8 | −806.0137 | 0.0125 | 0.238 | 0.9190 | 0.0746 | 12 |

At the lowest point, γ = (E_slab + W − N e_crystal)/2A = (−806.0252 + (0.0131) − 52 × (−15.59975))/(2 × 45.20) = 0.05724 eV/Å², or 0.917 J/m². The later steps didn't lower it. PET-OMat gave 0.576. The largest force on a held atom is 0.88 eV/Å. The relaxation was stopped before it finished, and a further step is expected to gain 0.065 J/m², so this is an upper bound.

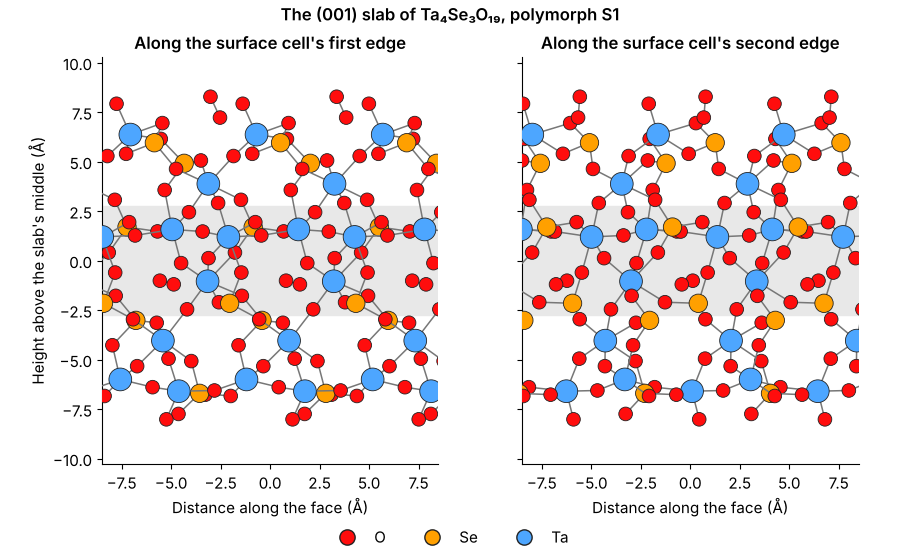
The (001) slab at its lowest point in DFT, seen edge on from two directions, with vacuum above and below. The grey band spans the atoms that were held where the crystal has them.

To test the thickness, the same cut is relaxed in PET-OMat with more repeats and a deeper skin of free atoms, in the cut's own symmetry. It returned:

| Atoms | Thickness (Å) | Energy (eV) | Crystal's energy per atom (eV) | γ (J/m²) |
| --- | --- | --- | --- | --- |
| 52 | 15.49 | −399.4002 | −7.743328 | 0.5765 |
| 78 | 23.37 | −601.1501 | −7.743328 | 0.5015 |
| 104 | 31.24 | −802.9301 | −7.743328 | 0.4211 |

The last repeat changes γ about as much as the one before, or more, so this test hasn't settled. The freed atoms may be relaxing as they would in the crystal, and not because of the face.

To test the mesh, the first point is run again on 4×4×1, with the crystal on 4×4×3. The crystal's energy and then the slab's:

```
  FREE ENERGIE OF THE ION-ELECTRON SYSTEM (eV)
  ---------------------------------------------------
  free  energy   TOTEN  =      -405.59352858 eV

  energy  without entropy=     -405.59352858  energy(sigma->0) =     -405.59352858

  FREE ENERGIE OF THE ION-ELECTRON SYSTEM (eV)
  ---------------------------------------------------
  free  energy   TOTEN  =      -805.72557421 eV

  energy  without entropy=     -805.72557421  energy(sigma->0) =     -805.72557421
```

With 0.0098 eV of work added back, they give 0.9696 J/m² against 0.9699, a change of −0.0003.

Once relaxed it has O outermost. The atom that moved most is O 37, by 1.72 Å. The atoms are numbered in the order of VASP's output. In the table x and y lie in the face and z is the height above the slab's middle, all in Å. The move is from the atom's place in the crystal, and a positive outward move is away from the middle. Neighbours are counted out to the bonds' cutoffs.

| Atom | x | y | z | Move | Outward | Neighbours in the crystal, as cut and relaxed |
| --- | --- | --- | --- | --- | --- | --- |
| O 1 | 7.502 | 1.160 | −8.017 | 0.899 | +0.269 | 2, 1, 1 |
| O 2 | 4.865 | 1.772 | −7.744 | 0.795 | +0.282 | 2, 1, 1 |
| O 3 | 7.360 | 3.589 | −6.559 | 0.456 | −0.042 | 2, 2, 2 |
| O 4 | 2.576 | 0.462 | −6.393 | 0.404 | −0.011 | 2, 2, 2 |
| O 5 | 4.856 | 4.412 | −6.837 | 0.669 | +0.439 | 2, 2, 2 |
| O 6 | 2.680 | 3.133 | −6.771 | 0.933 | +0.841 | 2, 2, 2 |
| O 7 | 8.162 | 6.057 | −5.331 | 0.314 | −0.095 | 2, 2, 2 |
| O 8 | 7.227 | 1.269 | −4.951 | 0.181 | −0.009 | 2, 2, 2 |
| O 9 | 4.626 | 2.418 | −5.074 | 0.363 | +0.306 | 2, 2, 2 |
| O 10 | 5.952 | 4.806 | −4.274 | 0.235 | −0.075 | 2, 2, 2 |
| O 11 | 9.480 | 5.848 | −2.960 | 0.082 | −0.073 | 2, 2, 2 |
| O 12 | 3.734 | 0.672 | −3.140 | 0.137 | +0.126 | 2, 2, 2 |
| O 13 | 5.906 | 2.205 | −2.458 | held |  | 2, 2, 2 |
| O 14 | 3.659 | 3.814 | −2.102 | held |  | 2, 2, 2 |
| O 15 | 6.119 | 4.975 | −1.779 | held |  | 2, 2, 2 |
| O 16 | 1.578 | 1.532 | −1.199 | held |  | 1, 1, 1 |
| O 17 | 0.611 | 0.831 | −1.014 | held |  | 1, 1, 1 |
| O 18 | 8.910 | 4.948 | −0.602 | held |  | 2, 2, 2 |
| O 19 | 4.318 | 1.904 | −0.126 | held |  | 2, 2, 2 |
| O 20 | 6.835 | 3.289 | 0.126 | held |  | 2, 2, 2 |
| O 21 | 4.463 | 4.624 | 0.411 | held |  | 2, 2, 2 |
| O 22 | 7.065 | 5.954 | 1.272 | held |  | 2, 2, 2 |
| O 23 | 2.368 | 2.992 | 1.469 | held |  | 2, 2, 2 |
| O 24 | 1.449 | 0.712 | 1.475 | held |  | 2, 2, 2 |
| O 25 | 9.559 | 5.653 | 1.944 | held |  | 2, 2, 2 |
| O 26 | 4.994 | 2.299 | 2.446 | held |  | 2, 2, 2 |
| O 27 | 7.372 | 3.773 | 2.910 | 0.082 | −0.003 | 2, 2, 2 |
| O 28 | 4.769 | 4.928 | 3.071 | 0.062 | −0.034 | 2, 2, 2 |
| O 29 | 2.989 | 1.073 | 3.568 | 0.214 | +0.043 | 2, 2, 2 |
| O 30 | 6.645 | 1.650 | 4.632 | 0.306 | −0.207 | 2, 2, 2 |
| O 31 | 4.178 | 2.904 | 5.059 | 0.341 | +0.200 | 2, 2, 2 |
| O 32 | 6.078 | 4.552 | 5.284 | 0.132 | −0.131 | 2, 2, 2 |
| O 33 | 3.162 | 5.500 | 5.396 | 1.014 | −0.375 | 2, 2, 2 |
| O 34 | 3.063 | 0.878 | 6.150 | 0.112 | +0.055 | 2, 2, 2 |
| O 35 | 8.590 | 3.869 | 7.226 | 0.602 | +0.552 | 1, 1, 1 |
| O 36 | 8.250 | 3.387 | 8.279 | 1.484 | +1.419 | 1, 1, 1 |
| O 37 | 7.588 | 0.958 | 6.947 | 1.718 | −0.323 | 2, 1, 2 |
| O 38 | 5.174 | 5.016 | 7.924 | 1.039 | +0.176 | 2, 1, 1 |
| Se 39 | 4.318 | 2.843 | −6.703 | 0.733 | +0.527 | 4, 4, 4 |
| Se 40 | 5.611 | 5.993 | −3.018 | 0.099 | −0.077 | 3, 3, 3 |
| Se 41 | 9.143 | 4.356 | −2.155 | held |  | 3, 3, 3 |
| Se 42 | 4.096 | 5.545 | 1.697 | held |  | 4, 4, 4 |
| Se 43 | 2.725 | 2.060 | 4.916 | 0.194 | +0.138 | 3, 3, 3 |
| Se 44 | 6.299 | 0.554 | 5.955 | 0.357 | +0.238 | 3, 3, 3 |
| Ta 45 | 8.217 | 1.786 | −6.596 | 0.378 | −0.080 | 6, 5, 5 |
| Ta 46 | 6.617 | 5.206 | −6.001 | 0.401 | −0.295 | 6, 5, 5 |
| Ta 47 | 5.620 | 0.985 | −4.041 | 0.082 | +0.056 | 6, 6, 6 |
| Ta 48 | 5.291 | 3.242 | −1.043 | held |  | 6, 6, 6 |
| Ta 49 | 8.035 | 4.293 | 1.197 | held |  | 6, 6, 6 |
| Ta 50 | 3.523 | 1.453 | 1.576 | held |  | 6, 6, 6 |
| Ta 51 | 5.830 | 3.280 | 3.879 | 0.126 | −0.009 | 6, 6, 6 |
| Ta 52 | 4.997 | 5.715 | 6.367 | 0.657 | −0.463 | 6, 4, 5 |

These are the cut slab's bonds that have an atom within 2 Å of the outermost ones, with the same pairs of atoms after relaxing.

| Bond | Count | Mean and range as cut (Å) | Relaxed (Å) |
| --- | --- | --- | --- |
| O–O | 1 | 1.209 (1.21) | 1.206 (1.21) |
| Se–O | 5 | 1.649 (1.62 to 1.68) | 1.661 (1.59 to 1.71) |
| Ta–O | 12 | 1.982 (1.86 to 2.20) | 1.942 (1.71 to 2.11) |

No surface stress is taken from this slab, since a held atom is under more than 0.5 eV/Å or has lost a neighbour.

#### The (011) face

The slab has 78 atoms in 3 repeats of the crystal, and as cut is 17.0 Å thick between its outermost atoms, with 14.9 Å of vacuum. Its surface cell is 7.092 by 9.334 Å at 71.2°, with an area of 62.67 Å², and its k-mesh is 3×2×1. The cut breaks 2 Ta–O bonds and 1 Se–O bond in each surface cell. For speed the projectors are applied in real space, here and in the crystal's run. Its two sides differ, so a dipole correction is applied, and the energy is the mean of the two. The 28 atoms nearest the middle are held.

The crystal itself is calculated first, in a cell with the same surface vectors and a 3×2×3 mesh, so that errors of the mesh cancel. VASP printed:

```
  FREE ENERGIE OF THE ION-ELECTRON SYSTEM (eV)
  ---------------------------------------------------
  free  energy   TOTEN  =      -405.59226960 eV

  energy  without entropy=     -405.59226960  energy(sigma->0) =     -405.59226960

 POSITION                                       TOTAL-FORCE (eV/Angst)
 -----------------------------------------------------------------------------------
      5.15819      7.95591      0.60162         0.002927      0.014328      0.003901
      9.75700      8.69122      0.56429         0.033968     -0.003682      0.007161
      7.31371      2.91190      4.66782        -0.005019      0.004362     -0.002528
      6.50976      4.78268      2.80534         0.006880      0.006819     -0.006506
      8.22685     10.06351      3.69409         0.029840     -0.003311      0.027287
      5.24574      6.52079      4.16367         0.008544      0.004466      0.004999
      4.66801      3.96180      4.49686        -0.004917     -0.000991     -0.012267
      8.96946      5.02184      3.98645         0.005184     -0.004089     -0.001947
      8.75633      4.37036      1.20976         0.001344      0.001497      0.001995
      2.59317      2.56003      3.34935        -0.010176     -0.008827     -0.001078
      7.43321      6.61155      0.52177        -0.006004      0.005698     -0.004348
      3.46104      2.45958      0.64200         0.003191      0.000845      0.001823
      8.98866      7.29100      2.77861        -0.007624      0.003587     -0.000795
      7.30822      9.02367      1.66540        -0.000562      0.001164     -0.005583
      9.80311      7.06969      5.28563         0.007894     -0.005706      0.002561
      4.42829      2.94245      1.18244         0.003433      0.002521     -0.005865
      7.16787      2.15541      2.00082        -0.003790      0.004132     -0.000044
      6.05798      9.13752      5.05682         0.000714      0.002625      0.002934
     10.85349      8.87864      3.52044         0.004559     -0.006970     -0.006032
      8.51190      6.64016      4.26299        -0.017235      0.003219      0.025516
      4.90074      5.07665      3.26435        -0.001451     -0.010276     -0.004314
      6.78728      8.12702      0.39336         0.017163     -0.023383      0.013071
      9.38199      9.26971      2.37154        -0.038930      0.011798     -0.012892
      6.80153     10.89689      4.73021        -0.027698     -0.004653     -0.023937
     11.57780      8.06605      5.09975        -0.003024      0.002829      0.001014
      8.14133      3.57974      2.77630         0.000792      0.001999     -0.004126
 -----------------------------------------------------------------------------------
    total drift:                                0.010275     -0.022121      0.054627
```

Its 26 atoms have −405.5923 eV, or −15.59970 eV each, and its largest force is 0.043 eV/Å. Those leftover forces are taken off the slab's, and the work that they do is added back to its energy, so that only the face moves the atoms.

The slab's point 1:

```
       N       E                     dE             d eps       ncg     rms          rms(c)
DAV:   1    -0.120883396778E+04   -0.12088E+04   -0.26010E-04  6765   0.522E-02    0.792E-02
DAV:   2    -0.120883405005E+04   -0.82278E-04   -0.21973E-04  5790   0.852E-02    0.214E-01
DAV:   3    -0.120883381119E+04    0.23886E-03   -0.20771E-04  5670   0.734E-02    0.410E-02
DAV:   4    -0.120883395441E+04   -0.14322E-03   -0.61177E-05  4800   0.246E-02    0.341E-02
DAV:   5    -0.120883393543E+04    0.18982E-04   -0.18406E-05  3765   0.163E-02
   1 F= -.12088339E+04 E0= -.12088291E+04  d E =-.975883E-02  mag=     1.3024

  FREE ENERGIE OF THE ION-ELECTRON SYSTEM (eV)
  ---------------------------------------------------
  free  energy   TOTEN  =     -1208.83393543 eV

  energy  without entropy=    -1208.82417660  energy(sigma->0) =    -1208.82905601

 dipolmoment           0.000000      0.000000     -0.392718 electrons x Angstroem

 POSITION                                       TOTAL-FORCE (eV/Angst)
 -----------------------------------------------------------------------------------
      2.11379      3.88513      7.03240        -0.294702      0.196934      0.456613
      6.07092      0.08889      6.88455        -0.130863     -0.303414     -0.836366
      7.21520      2.25821      8.11774        -0.193223     -0.421600     -0.137257
      8.54101      7.59670      8.99043         0.320606      0.028231     -0.143756
      6.88548      4.94430      9.01516        -0.284503     -0.201150     -0.024419
      2.65633      2.55798      9.54332        -0.141251      0.067428     -0.338939
      3.86812      8.74818      9.62510        -0.580776      0.327556     -0.578708
      5.07726      1.31465      9.69057         0.723028     -0.302950     -0.505045
      2.41319      5.18463      9.57103        -0.401037      0.328312     -0.016339
      5.31276      6.47676     10.38559         0.093409     -0.115231     -0.302503
      4.84996      3.93736     10.58837         0.136173      0.150964     -0.265520
      7.45384      2.86597     10.85817        -0.040099      0.063583     -0.252427
      3.07073      0.33060     11.27565        -0.017886     -0.058070     -0.201463
      2.70891      7.07796     11.37821        -0.229109     -0.096401     -0.389498
      0.54065      0.63980     12.39135         0.092071     -0.167611     -0.241452
      2.88244      2.80787     12.48040         0.200252     -0.186088     -0.569416
      5.37952      1.97028     12.42403        -0.069630      0.005682     -0.309635
      7.00604      5.38408     12.14196         0.280286      0.267658      0.902854
      7.59589      5.83556     13.10167        -0.341159     -0.232401     -0.415286
      4.83160      7.26347     13.12899        -0.056488     -0.036533     -0.798680
      7.46685      3.08093     13.58464         0.012827     -0.347182     -0.557630
      3.24314      5.04852     13.92005        -0.048552      0.145128      0.035277
      2.05495      1.34826     14.69784        -0.004533      0.011920     -0.084336
      9.67735      7.67579     14.72457        -0.014562      0.020195     -0.045409
      5.76077      5.45313     15.26859         0.000428      0.002307     -0.119003
      3.91978      2.93590     15.43968        -0.047032      0.008017     -0.071365
      8.38548      4.12077     15.61332         0.075331      0.015044      0.000227
      5.04472      7.91495     15.90568        -0.006507      0.050302      0.054577
      5.40437      0.57805     16.08290         0.010692     -0.076711     -0.071768
      7.83561      6.85491     16.41609        -0.002011      0.012768     -0.049628
      3.38897      5.80501     16.58706        -0.013565      0.011979     -0.048245
      6.21660      3.19478     16.97605         0.039365      0.038286     -0.035538
      2.86941      1.12695     17.20486        -0.113123     -0.076158     -0.040769
      3.66710      3.56192     18.11999         0.053702      0.040067      0.169874
      5.99089      5.64159     18.16251        -0.137468      0.220579      0.209010
      8.48441      4.90628     18.19984         0.153474      0.031022      0.009451
      9.79623      8.24579     18.24022         0.143084      0.069987      0.139479
      3.67115      8.72867     18.78066        -0.114305     -0.026755     -0.120182
      4.99023      1.32073     18.80798        -0.025022      0.103578      0.686206
      3.56805      5.97902     19.25208         0.103496      0.072125      0.234261
      6.69968      7.91793     19.64090        -0.244579     -0.090763      0.127567
      5.21561      4.48554     20.70518         0.117008      0.211068      0.260772
      2.67839      1.52562     20.38323         0.032719      0.092362      0.214173
      9.17410      8.64045     21.09646         0.105789     -0.039382      0.249870
      7.42476      5.81143     20.80395         0.030911     -0.066811      0.380739
      4.60380      7.26993     21.16404        -0.164678      0.182195      0.350664
      5.06700      2.16310     21.67749         0.148436      0.094819      0.188417
      2.16175      3.62239     21.91457        -0.552858     -0.180364     -0.129968
      1.11613      1.20003     22.51156        -0.066385     -0.213344     -0.280005
      6.73935      8.72608     22.35465         0.096708     -0.046171     -0.116818
      2.63038      6.22175     22.65872         0.176242      0.227743     -0.075596
      6.79716      3.78387     22.75485        -0.409781      0.213741     -0.154312
      7.05633      6.37380     23.58532         0.083002      0.024473      0.055980
      9.14512      8.49547     23.90612         0.110858      0.073481     -0.182858
      4.87587      7.80632     23.89023        -0.100784      0.001825     -0.136625
      2.55196      2.75323     25.12624         1.119109     -0.266346     -1.112730
      3.42907      2.51417     24.29652        -1.183792      0.132613      1.260975
      5.19105      5.05400      9.37070         0.078434      0.070430      0.391667
      8.63993      6.48972     10.27731         0.211784      0.163020      0.128852
      7.01916      2.18476     12.25185        -0.002882      0.089541      0.421954
      8.06833      7.96976     15.18358         0.034120      0.058076      0.093926
      1.57819      0.69742     16.18222         0.080634     -0.017860      0.032270
      3.02118      5.07738     17.99158         0.153442      0.120807      0.060357
      1.34951      2.20932     21.16432         0.483544      0.115848      0.085590
      5.11723      3.74100     22.22898         0.218701     -0.186485     -0.243059
      6.59140      8.06338     23.87703        -0.465772     -0.393049     -0.465685
      6.44852      0.59834      8.61037         0.272018      0.395243      2.022269
      1.37165      3.65343      8.59259         0.291463     -0.128159      0.399344
      3.82448      2.10175     10.91456        -0.415179      0.241608      1.114941
      4.54374      8.05023     11.26169         0.417786     -0.043214      1.325830
      2.44828      3.32697     14.29077        -0.014530      0.027240     -0.034751
      4.21660      6.47284     14.69553         0.097870      0.015838     -0.202175
      6.96016      4.95415     16.64944        -0.169343      0.029413      0.205982
      4.64409      2.12331     17.01899         0.134935     -0.214157      0.490496
      5.64405      6.32788     19.97665         0.283762     -0.665588     -1.178840
      4.51833      0.55450     20.49179         0.032819      0.530011     -0.394289
      3.26156      8.13948     22.63634         0.143402     -0.020389     -0.161290
      8.14654      5.27219     22.37285        -0.295753     -0.180712     -0.320884
 -----------------------------------------------------------------------------------
    total drift:                               -0.081736      0.028411     -0.101806

 magnetization (x)

# of ion       s       p       d       f       tot
--------------------------------------------------
    1       -0.002  -0.131   0.000   0.000  -0.133
    2       -0.012  -0.646   0.000   0.000  -0.658
    3       -0.004  -0.128   0.001   0.000  -0.132
    4       -0.003  -0.087  -0.000   0.000  -0.090
    5       -0.000  -0.010   0.000   0.000  -0.010
    6        0.000  -0.001   0.000   0.000  -0.001
    7       -0.000  -0.013   0.000   0.000  -0.013
    8        0.000   0.002   0.000   0.000   0.002
    9       -0.001  -0.045   0.000   0.000  -0.045
   10        0.001   0.003   0.000   0.000   0.004
   11        0.000  -0.002   0.000   0.000  -0.002
   12        0.000   0.001   0.000   0.000   0.002
   13       -0.000  -0.004   0.000   0.000  -0.004
   14       -0.001  -0.034  -0.000   0.000  -0.035
   15       -0.000   0.000   0.000   0.000   0.000
   16        0.000   0.000   0.000   0.000   0.000
   17       -0.000  -0.001   0.000   0.000  -0.001
   18        0.017   0.800   0.009   0.000   0.826
   19        0.018   0.804   0.009   0.000   0.831
   20       -0.000  -0.001   0.000   0.000  -0.001
   21       -0.000  -0.003   0.000   0.000  -0.003
   22        0.000   0.005   0.000   0.000   0.005
   23        0.000   0.012  -0.000   0.000   0.013
   24        0.000   0.001   0.000   0.000   0.001
   25        0.000   0.005   0.000   0.000   0.006
   26        0.000   0.005  -0.000   0.000   0.005
   27        0.000   0.004  -0.000   0.000   0.005
   28        0.000   0.006  -0.000   0.000   0.006
   29        0.001   0.006   0.000   0.000   0.006
   30       -0.000   0.001  -0.000   0.000   0.001
   31        0.000   0.004   0.000   0.000   0.005
   32        0.000   0.003  -0.000   0.000   0.004
   33        0.001   0.014   0.000   0.000   0.014
   34       -0.000   0.000  -0.000   0.000   0.000
   35        0.000   0.003  -0.000   0.000   0.003
   36       -0.000   0.000  -0.000   0.000   0.000
   37        0.018   0.848   0.009   0.000   0.875
   38        0.017   0.784   0.010   0.000   0.811
   39        0.001   0.032  -0.000   0.000   0.033
   40        0.000   0.004   0.000   0.000   0.004
   41        0.001   0.060  -0.000   0.000   0.061
   42        0.000   0.013  -0.000   0.000   0.013
   43        0.000   0.010  -0.000   0.000   0.010
   44        0.001   0.047  -0.000   0.000   0.048
   45        0.000   0.006  -0.000   0.000   0.006
   46        0.003   0.133  -0.000   0.000   0.135
   47        0.000   0.010  -0.000   0.000   0.011
   48       -0.000   0.003  -0.000   0.000   0.003
   49        0.000   0.010  -0.000   0.000   0.010
   50        0.001   0.040  -0.000   0.000   0.041
   51        0.001   0.044  -0.000   0.000   0.045
   52        0.000   0.005  -0.000   0.000   0.005
   53        0.000   0.007  -0.000   0.000   0.007
   54        0.003   0.140  -0.000   0.000   0.143
   55        0.001   0.027  -0.000   0.000   0.027
   56       -0.019  -0.853  -0.008   0.000  -0.880
   57       -0.019  -0.834  -0.008   0.000  -0.861
   58       -0.001  -0.000  -0.000   0.000  -0.001
   59       -0.007  -0.022  -0.003   0.000  -0.033
   60        0.000   0.000  -0.000   0.000   0.000
   61        0.001   0.001   0.000   0.000   0.002
   62        0.000   0.002   0.000   0.000   0.002
   63       -0.000  -0.000  -0.000   0.000  -0.000
   64        0.001  -0.000   0.000   0.000   0.000
   65       -0.001  -0.001   0.000   0.000  -0.001
   66       -0.000  -0.003  -0.001   0.000  -0.004
   67        0.011  -0.000   0.068  -0.008   0.071
   68        0.005  -0.001   0.034  -0.003   0.035
   69        0.000   0.000   0.001   0.000   0.001
   70        0.000  -0.000   0.002  -0.001   0.001
   71       -0.000  -0.000  -0.001   0.000  -0.001
   72        0.000   0.000   0.000   0.000   0.000
   73       -0.000   0.000  -0.001   0.000  -0.001
   74       -0.000   0.000  -0.002   0.000  -0.001
   75       -0.003  -0.000  -0.018   0.002  -0.019
   76       -0.002   0.000  -0.014   0.001  -0.014
   77       -0.004  -0.000  -0.025   0.002  -0.027
   78       -0.001   0.000  -0.005   0.001  -0.005
--------------------------------------------------
tot          0.023   1.090   0.055  -0.006   1.162
```

For each point the relaxation's driver returned the following. Its force is the largest on a free atom, after the crystal's are taken off.

| Point | Energy (eV) | Work added back (eV) | Largest force (eV/Å) | Surface energy (J/m²) | Expected further fall (J/m²) | Electronic cycles |
| --- | --- | --- | --- | --- | --- | --- |
| 1 | −1208.8291 | −0.0174 | 2.093 | 1.0138 | 0.1577 | 5 |

At the lowest point, γ = (E_slab + W − N e_crystal)/2A = (−1208.8291 + (−0.0174) − 78 × (−15.59970))/(2 × 62.67) = 0.06327 eV/Å², or 1.014 J/m². PET-OMat gave 0.509. The largest force on a held atom is 0.80 eV/Å. No step was taken in DFT, so this is its energy at PET-OMat's geometry, and a step is expected to gain 0.1577 J/m².

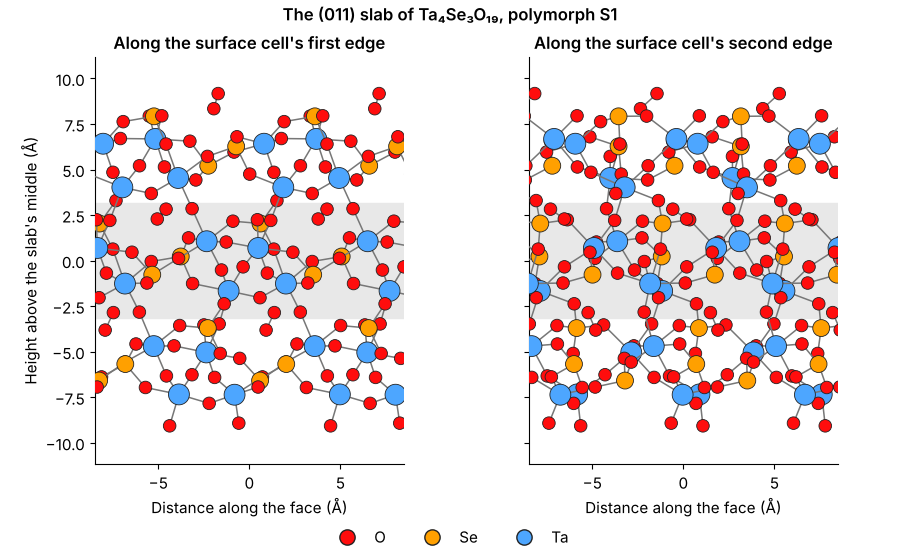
The (011) slab as PET-OMat relaxed it, seen edge on from two directions, with vacuum above and below. The grey band spans the atoms that were held where the crystal has them.

The crystal has a gap of 2.80 eV, but this slab has none. The vacuum levels of its two sides differ by 1.13 eV, so it is polar, and charge can cross it by an amount that depends on the thickness. PET-OMat has no long-range field and can't test that, so this γ is rough and has no error bar.

Once relaxed it has O outermost. The atom that moved most is O 2, by 2.05 Å. The atoms are numbered in the order of VASP's output. In the table x and y lie in the face and z is the height above the slab's middle, all in Å. The move is from the atom's place in the crystal, and a positive outward move is away from the middle. Neighbours are counted out to the bonds' cutoffs.

| Atom | x | y | z | Move | Outward | Neighbours in the crystal, as cut and relaxed |
| --- | --- | --- | --- | --- | --- | --- |
| O 1 | 2.114 | 3.885 | −8.922 | 0.782 | +0.418 | 2, 1, 1 |
| O 2 | 6.071 | 0.089 | −9.070 | 2.047 | +1.021 | 2, 1, 1 |
| O 3 | 7.215 | 2.258 | −7.837 | 0.167 | +0.123 | 2, 2, 2 |
| O 4 | 8.541 | 7.597 | −6.964 | 0.543 | +0.028 | 2, 2, 2 |
| O 5 | 6.885 | 4.944 | −6.940 | 0.410 | +0.030 | 2, 2, 2 |
| O 6 | 2.656 | 2.558 | −6.412 | 0.078 | +0.046 | 2, 2, 2 |
| O 7 | 0.859 | −0.088 | −6.330 | 0.216 | +0.136 | 2, 2, 2 |
| O 8 | 5.077 | 1.315 | −6.264 | 0.295 | +0.244 | 2, 2, 2 |
| O 9 | 2.413 | 5.185 | −6.384 | 0.862 | +0.656 | 2, 2, 2 |
| O 10 | 5.313 | 6.477 | −5.569 | 0.082 | +0.018 | 2, 2, 2 |
| O 11 | 4.850 | 3.937 | −5.366 | 0.236 | +0.149 | 2, 2, 2 |
| O 12 | 7.454 | 2.866 | −5.097 | 0.156 | +0.050 | 2, 2, 1 |
| O 13 | 3.071 | 0.331 | −4.679 | 0.042 | +0.021 | 2, 2, 2 |
| O 14 | 2.709 | 7.078 | −4.577 | 0.148 | +0.148 | 2, 2, 2 |
| O 15 | 0.541 | 0.640 | −3.563 | 0.071 | +0.050 | 2, 2, 2 |
| O 16 | 2.882 | 2.808 | −3.474 | 0.084 | +0.003 | 2, 2, 2 |
| O 17 | 5.380 | 1.970 | −3.531 | 0.123 | +0.097 | 2, 2, 2 |
| O 18 | 7.006 | 5.384 | −3.813 | 0.565 | +0.419 | 1, 1, 1 |
| O 19 | 7.596 | 5.836 | −2.853 | held |  | 1, 1, 1 |
| O 20 | 4.832 | 7.263 | −2.826 | held |  | 2, 2, 2 |
| O 21 | 7.467 | 3.081 | −2.370 | held |  | 2, 2, 2 |
| O 22 | 3.243 | 5.049 | −2.035 | held |  | 2, 2, 2 |
| O 23 | 2.055 | 1.348 | −1.257 | held |  | 2, 2, 2 |
| O 24 | 9.677 | 7.676 | −1.230 | held |  | 2, 2, 2 |
| O 25 | 5.761 | 5.453 | −0.686 | held |  | 2, 2, 2 |
| O 26 | 3.920 | 2.936 | −0.515 | held |  | 2, 2, 2 |
| O 27 | 8.385 | 4.121 | −0.342 | held |  | 2, 2, 2 |
| O 28 | 5.045 | 7.915 | −0.049 | held |  | 2, 2, 2 |
| O 29 | 5.404 | 0.578 | 0.128 | held |  | 2, 2, 2 |
| O 30 | 7.836 | 6.855 | 0.461 | held |  | 2, 2, 2 |
| O 31 | 3.389 | 5.805 | 0.632 | held |  | 2, 2, 2 |
| O 32 | 6.217 | 3.195 | 1.021 | held |  | 2, 2, 2 |
| O 33 | 2.869 | 1.127 | 1.250 | held |  | 2, 2, 2 |
| O 34 | 3.667 | 3.562 | 2.165 | held |  | 2, 2, 2 |
| O 35 | 5.991 | 5.642 | 2.208 | held |  | 2, 2, 2 |
| O 36 | 8.484 | 4.906 | 2.245 | held |  | 2, 2, 2 |
| O 37 | 9.796 | 8.246 | 2.285 | held |  | 1, 1, 1 |
| O 38 | 3.671 | 8.729 | 2.826 | held |  | 1, 1, 1 |
| O 39 | 4.990 | 1.321 | 2.853 | held |  | 2, 2, 2 |
| O 40 | 3.568 | 5.979 | 3.297 | 0.029 | −0.012 | 2, 2, 2 |
| O 41 | 6.700 | 7.918 | 3.686 | 0.293 | +0.042 | 2, 2, 2 |
| O 42 | 5.216 | 4.486 | 4.750 | 0.409 | +0.328 | 2, 2, 2 |
| O 43 | 2.678 | 1.526 | 4.428 | 0.218 | −0.020 | 2, 2, 2 |
| O 44 | 9.174 | 8.640 | 5.142 | 0.411 | +0.149 | 2, 2, 2 |
| O 45 | 7.425 | 5.811 | 4.849 | 0.462 | −0.315 | 2, 2, 2 |
| O 46 | 4.604 | 7.270 | 5.209 | 0.320 | −0.128 | 2, 2, 2 |
| O 47 | 5.067 | 2.163 | 5.723 | 0.252 | +0.093 | 2, 2, 2 |
| O 48 | 2.162 | 3.622 | 5.960 | 0.715 | +0.153 | 2, 2, 2 |
| O 49 | 1.116 | 1.200 | 6.557 | 0.550 | +0.416 | 2, 2, 2 |
| O 50 | 6.739 | 8.726 | 6.400 | 0.205 | +0.089 | 2, 2, 2 |
| O 51 | 2.630 | 6.222 | 6.704 | 0.364 | +0.004 | 2, 2, 2 |
| O 52 | 6.797 | 3.784 | 6.800 | 0.806 | −0.129 | 2, 2, 2 |
| O 53 | 7.056 | 6.374 | 7.630 | 0.318 | −0.214 | 2, 2, 2 |
| O 54 | 9.145 | 8.495 | 7.951 | 0.077 | +0.065 | 2, 1, 1 |
| O 55 | 4.876 | 7.806 | 7.935 | 0.316 | +0.011 | 2, 2, 2 |
| O 56 | 2.552 | 2.753 | 9.171 | 1.325 | +1.207 | 1, 1, 1 |
| O 57 | 3.429 | 2.514 | 8.342 | 0.511 | −0.163 | 1, 1, 1 |
| Se 58 | 5.191 | 5.054 | −6.584 | 0.321 | +0.134 | 3, 3, 3 |
| Se 59 | 8.640 | 6.490 | −5.678 | 0.300 | +0.226 | 3, 3, 3 |
| Se 60 | 7.019 | 2.185 | −3.703 | 0.095 | +0.061 | 4, 4, 4 |
| Se 61 | 8.068 | 7.970 | −0.771 | held |  | 3, 3, 3 |
| Se 62 | 1.578 | 0.697 | 0.227 | held |  | 3, 3, 3 |
| Se 63 | 3.021 | 5.077 | 2.037 | held |  | 4, 4, 4 |
| Se 64 | 1.350 | 2.209 | 5.209 | 0.413 | +0.302 | 3, 3, 3 |
| Se 65 | 5.117 | 3.741 | 6.274 | 0.544 | +0.368 | 3, 3, 3 |
| Se 66 | 6.591 | 8.063 | 7.922 | 0.462 | +0.206 | 4, 3, 3 |
| Ta 67 | 6.449 | 0.598 | −7.344 | 0.181 | +0.001 | 6, 5, 5 |
| Ta 68 | 8.464 | 3.653 | −7.362 | 0.538 | +0.424 | 6, 6, 5 |
| Ta 69 | 3.824 | 2.102 | −5.040 | 0.076 | +0.056 | 6, 6, 6 |
| Ta 70 | 4.544 | 8.050 | −4.693 | 0.099 | +0.078 | 6, 6, 6 |
| Ta 71 | 2.448 | 3.327 | −1.664 | held |  | 6, 6, 6 |
| Ta 72 | 4.217 | 6.473 | −1.259 | held |  | 6, 6, 6 |
| Ta 73 | 6.960 | 4.954 | 0.695 | held |  | 6, 6, 6 |
| Ta 74 | 4.644 | 2.123 | 1.064 | held |  | 6, 6, 6 |
| Ta 75 | 5.644 | 6.328 | 4.022 | 0.112 | +0.007 | 6, 6, 6 |
| Ta 76 | 4.518 | 0.554 | 4.537 | 0.187 | +0.117 | 6, 6, 6 |
| Ta 77 | 3.262 | 8.139 | 6.682 | 0.481 | +0.308 | 6, 6, 6 |
| Ta 78 | 8.147 | 5.272 | 6.418 | 0.532 | −0.325 | 6, 5, 5 |

These are the cut slab's bonds that have an atom within 2 Å of the outermost ones, with the same pairs of atoms after relaxing.

| Bond | Count | Mean and range as cut (Å) | Relaxed (Å) |
| --- | --- | --- | --- |
| O–O | 1 | 1.209 (1.21) | 1.231 (1.23) |
| Se–O | 3 | 1.643 (1.62 to 1.65) | 1.726 (1.67 to 1.78) |
| Ta–O | 14 | 2.009 (1.86 to 2.20) | 1.990 (1.74 to 2.60) |

No surface stress is taken from this slab, since a held atom is under more than 0.5 eV/Å or has lost a neighbour.

### What the slabs give

| Face | DFT (J/m²) | PET-OMat (J/m²) | Ratio | 2γ in DFT (meV/Å²) |
| --- | --- | --- | --- | --- |
| (001) | 0.917 | 0.576 | 1.59 | 114.5 |
| (011) | 1.014 | 0.509 | 1.99 | 126.5 |

The errors of (001) in J/m² are 0.065 for further relaxation, 0.155 for the thickness and 0.000 for the mesh, which combine as √(0.065² + 0.155² + 0.000²) = 0.168. The mesh's was found on (001), and is taken for every face. The error bars cover further relaxation, the thickness and the mesh. They don't cover the functional's own error.

The least work that parts the crystal along (001) is that of making two faces, 2γ = 1.834 J/m², or less once the slab is fully relaxed.

### Result

Of the 2 faces calculated in r²SCAN+rVV10, the lowest is (001) at 0.92 ± 0.17 J/m², with O outermost. Its cut breaks 4 Ta–O bonds in each surface cell. Making two such faces takes at most 2γ = 1.83 J/m², or 114 meV/Å². Next comes (011) at roughly 1.01 J/m². PET-OMat gives 0.58 and 0.51 for these. The error bars cover further relaxation, the thickness and the mesh. They don't cover the functional's own error. In PET-OMat the 11 faces run from 0.51 to 0.93 J/m².

By PET-OMat's energies the equilibrium crystal has the most area on (011) (19% of its area), (100) (16%) and (001) (15%), with a mean of 0.57 J/m².

### Limits

The faces are clean, in vacuum and at 0 K, and have the crystal's own composition. A rearrangement that one shake missed, a reconstruction in a larger cell, another termination or adsorbed molecules could lower them. The relaxation of (001) ended with forces of up to 0.20 eV/Å. Its next step was expected to gain 0.065 J/m², and later ones could gain more. The relaxation of (011) ended with forces of up to 2.09 eV/Å. Its next step was expected to gain 0.158 J/m², and later ones could gain more. (011) has one DFT point, at PET-OMat's geometry. The two sides of (001) differ, so its energy is their mean. The two sides of (011) differ, so its energy is their mean. In the (011) slab 2 moments ended over 0.7 μB from the crystal's. In PET-OMat an atom moves over 2 Å on (111), (101), (012) and (0 1 −1), which may be a reaction. DFT didn't check that, and the ranking depends on it. In PET-OMat the crystal itself gains by a distortion that fits the cell of (011), (111), (001), (100), (101), (110), (1 1 −1), (012), (0 1 −1) and (1 0 −1), enough to make over a tenth of those energies. PET-OMat's γ is far from DFT's, so its ranking, its choice of cuts and the shape are unreliable, and no error bar covers that. The (011) slab is polar and has lost the crystal's gap, so its γ may change with the thickness, and a real face would probably reconstruct or take up ions. Spin–orbit coupling is left out, though it is strong in Ta. PET-OMat's test of the thickness didn't settle on (001), so that part of its error bar is unsure.

